# Simulated properties of LiInAgAuI6, polymorph F1 (part 2 of 3)

The nominal charges in LiInAgAuI6 are Li +1, In +3, Ag +1, Au +1 and I -1. A structure search gave the polymorphs and their orderings their names. “The learned potential” is the interatomic potential of that search. PET-MAD and PET-OMat are open learned potentials, and are named wherever they're used. Our DFT code, like VASP, is a plane-wave DFT code. These logs supplement a report on the compound, whose other calculations supply the inputs that aren't derived here.

F1-1, one ordering of polymorph F1, as relaxed in r²SCAN+rVV10 with no U, in fractional coordinates:
P1; a 6.016, b 7.699, c 17.568, α 83.3, β 80.2, γ 67.7
Li 0.389 0.094 0.075
Li 0.058 0.432 0.402
In 0.050 0.926 0.914
In 0.724 0.263 0.237
Ag 0.965 0.615 0.584
Ag 0.694 0.747 0.740
Au 0.470 0.528 0.499
Au 0.336 0.685 0.657
I 0.808 0.790 0.038
I 0.502 0.946 0.603
I 0.112 0.760 0.432
I 0.474 0.623 0.881
I 0.134 0.230 0.952
I 0.483 0.129 0.363
I 0.871 0.289 0.541
I 0.465 0.401 0.115
I 0.812 0.057 0.787
I 0.143 0.960 0.200
I 0.159 0.437 0.725
I 0.803 0.567 0.276
Li has 4 I at 2.75–2.80 Å; In has 4 I at 2.74–2.75 Å; Ag has 4 I at 2.83–2.98 Å; Au has 2 I at 2.58–2.60 Å.
By those neighbours, no two Li share an anion; no two In share an anion; the Ag polyhedra share edges with one another and form isolated groups; no two Au share an anion. All the bonds between cations and anions together form sheets.

A calculation below may use another cell or other axes, or relax the structure again.

## Optical properties of LiInAgAuI6 in polymorph F1

Values are weighted means over 2 orderings of this polymorph, ordering F1-1 (P1) (69%) and ordering S9 (P1) (29%), which together stand for 98% of its weight at 300 K. Each one's share includes the orderings that it stands for, which have no DFT of their own.

### Ordering F1-1 (P1)

#### Set-up

The cell has 20 atoms, and these vectors in Å, which fix the axes x, y and z and all fractional coordinates: a₁ = (6.0156, -0.0099, 0.0031); a₂ = (2.9361, 7.1170, -0.0247); a₃ = (2.9899, 1.0397, 17.2808). The ground state is that of r²SCAN+rVV10 in VASP, at 600 eV on a 4×3×2 mesh, with 192 valence electrons.

```
       N       E                     dE             d eps       ncg     rms          rms(c)
DAV:   1    -0.492709642729E+03   -0.49271E+03   -0.66051E+00  5700   0.179E+01    0.597E+00
DAV:   2    -0.492605902110E+03    0.10374E+00   -0.76435E-01  6600   0.108E+01    0.503E+00
DAV:   3    -0.492613449710E+03   -0.75476E-02   -0.31415E-01  6465   0.417E+00    0.291E+00
DAV:   4    -0.492613268584E+03    0.18113E-03   -0.95054E-02  5715   0.514E+00    0.559E-01
DAV:   5    -0.492611463951E+03    0.18046E-02   -0.25591E-02  6135   0.198E+00    0.314E-01
DAV:   6    -0.492611528887E+03   -0.64936E-04   -0.71905E-03  6300   0.801E-01    0.281E-01
DAV:   7    -0.492611559911E+03   -0.31024E-04   -0.76092E-04  6150   0.219E-01    0.147E-01
DAV:   8    -0.492611574808E+03   -0.14897E-04   -0.14888E-04  6060   0.129E-01    0.506E-02
DAV:   9    -0.492611559113E+03    0.15695E-04   -0.17568E-04  6045   0.120E-01    0.236E-02
DAV:  10    -0.492611565035E+03   -0.59229E-05   -0.86088E-06  2865   0.306E-02
   1 F= -.49261157E+03 E0= -.49261157E+03  d E =-.805175E-16
```

Its density was then held while many empty bands were found on other meshes. ε₂ is the sum of the squared dipoles of all the vertical transitions at each energy, integrated by tetrahedra, and ε₁ follows from it by the Kramers–Kronig relation. This treats electrons and holes as independent, so it has no excitons, no local fields and no transitions that need a phonon. These are the optical run's main settings.

```
ENCUT = 600
NBANDS = 309
ISMEAR = -5
SIGMA = 0.03
METAGGA = R2SCAN
LUSE_VDW = True
BPARAM = 11.95
CPARAM = 0.0093
ICHARG = 11
LOPTICS = True
OMEGAMAX = 120
NEDOS = 12001
CSHIFT = 1e-06
```

#### Convergence

On the 4×3×2 mesh VASP's real part begins with the static tensor:

```
  frequency dependent      REAL DIELECTRIC FUNCTION (independent particle, no local field effects) density-density
     E(ev)        X           Y           Z          XY          YZ          ZX
    0.000000    4.801765    4.851487    4.806409   -0.022051   -0.229278    0.045149
```

On the 6×5×2 mesh VASP's real part begins with the static tensor:

```
  frequency dependent      REAL DIELECTRIC FUNCTION (independent particle, no local field effects) density-density
     E(ev)        X           Y           Z          XY          YZ          ZX
    0.000000    4.807429    4.849327    4.812816   -0.024631   -0.227516    0.045895
```

| Mesh | Distinct points | Bands | Complete to (eV) | Least direct gap (eV) | ε₁(0) along x | Along y | Along z | Mean |
| --- | --- | --- | --- | --- | --- | --- | --- | --- |
| 4×3×2 | 14 | 330 | 25.34 | 2.231 | 4.802 | 4.851 | 4.806 | 4.820 |
| 6×5×2 | 32 | 360 | 27.25 | 2.231 | 4.807 | 4.849 | 4.813 | 4.823 |

A run is complete up to its top band's lowest level, measured from the valence top. VASP rounds the number of bands up to suit its processors, so two meshes can have unlike numbers. The finer mesh is the one used from here on. As a check, the static limit was also summed directly from the dipoles at the mesh's points, as ε = 1 + (8π e²/V) Σ w r²/ΔE, where r² is the squared dipole as a mean over x, y and z, with e² = 14.400 eV Å, V = 740.44 Å³ and w each point's weight with its spins. That gives 4.825, against 4.823 from VASP. Up to 23 eV, where both runs are complete, this sum is 4.790 on the coarser mesh and 4.786 on the finer. The table shows how this sum and the oscillator strengths build up with the transitions' energy.

| Up to (eV) | ε₁(0) so far | Electrons' worth of strength |
| --- | --- | --- |
| 3 | 1.117 | 0.47 |
| 4 | 1.532 | 3.30 |
| 5 | 2.099 | 9.52 |
| 6 | 2.784 | 20.56 |
| 7 | 3.285 | 31.94 |
| 8 | 3.723 | 45.17 |
| 9 | 4.074 | 58.63 |
| 10 | 4.279 | 68.50 |
| 12 | 4.516 | 83.56 |
| 14 | 4.626 | 93.40 |
| 16 | 4.694 | 101.57 |
| 18 | 4.733 | 107.53 |
| 20 | 4.759 | 112.59 |
| 22 | 4.778 | 117.04 |
| 24 | 4.792 | 120.93 |
| 26 | 4.802 | 124.38 |
| 28 | 4.810 | 127.47 |
| 30 | 4.815 | 129.84 |
| all | 4.825 | 139.83 |

A complete set of bands would give about the cell's 192 electrons, so 52 are missing, all in transitions above 27.25 eV. One electron's strength at the energy ΔE adds (4π e² ħ²/mV)/ΔE² = 1.86 eV²/ΔE² to the static permittivity. So the permittivity here is too low, by at most 52 × 1.86/27.25² = 0.13, and by less as far as those transitions lie higher.

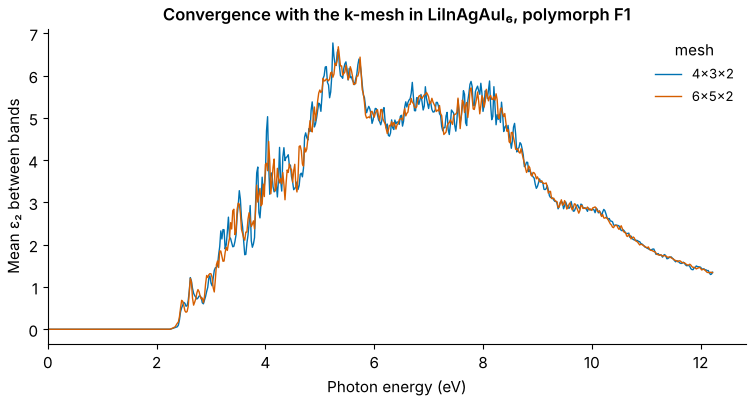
Ordering F1-1 (P1). The mean ε₂ of transitions between bands on each k-mesh, as calculated, with no shift and no further smoothing.

#### The gap

The band edges were sought on the finer mesh and in a further run at the held density, at Γ and at the band edges' own points. These are VASP's levels in eV round the gap, where the edges and the least direct gap lie.

```
 k-point     2 :       0.5000    0.0000    0.5000
  band No.  band energies     occupation
     95       1.5032      2.00000
     96       1.8695      2.00000
     97       4.1408      0.00000
     98       4.4172      0.00000
 k-point     3 :       0.0000    0.0000    0.0000
  band No.  band energies     occupation
     95       1.4713      2.00000
     96       1.5738      2.00000
     97       3.9543      0.00000
     98       4.4468      0.00000
 k-point     1 :       0.5000    0.0000    0.0000
  band No.  band energies     occupation
     95       1.4975      2.00000
     96       1.8636      2.00000
     97       4.0949      0.00000
     98       4.4494      0.00000
```

So r²SCAN+rVV10 has the valence top at (0.5, 0, 0.5) and the conduction bottom at Γ, and its gap is 3.9543 − 1.8695 = 2.085 eV. The least direct gap is 2.231 eV, at (0.5, 0, 0).

A semilocal functional tends to make gaps too narrow, so the levels were calculated again in the hybrid HSE06. A gap needs fewer k-points than a spectrum does. It was run at 500 eV on a 3×3×1 mesh, with the band edges' own points added at no weight where the mesh lacks them. r²SCAN was run first with the same settings and no rVV10, to give the starting orbitals and a gap to compare with.

```
 k-point     6 :       0.5000    0.0000    0.5000
  band No.  band energies     occupation
     95       1.5104      2.00000
     96       1.8761      2.00000
     97       4.1564      0.00000
     98       4.4305      0.00000
 k-point     1 :       0.0000    0.0000    0.0000
  band No.  band energies     occupation
     95       1.4776      2.00000
     96       1.5809      2.00000
     97       3.9816      0.00000
     98       4.4589      0.00000
```

Its gap is 3.9816 − 1.8761 = 2.105 eV, and its least direct gap among these few points 2.280 eV. The hybrid then took these settings and cycles.

```
ENCUT = 500
NBANDS = 120
GGA = PE
LHFCALC = True
HFSCREEN = 0.20787
PRECFOCK = Fast
```

```
       N       E                     dE             d eps       ncg     rms          rms(c)
DAV:   1    -0.500009953357E+02   -0.50001E+02   -0.26553E+00  2540   0.184E+01    0.596E+00
DAV:   2    -0.500522722174E+02   -0.51277E-01   -0.40644E-01  2580   0.234E+00    0.483E+00
DAV:   3    -0.500522167149E+02    0.55502E-04   -0.30306E-02  2880   0.127E+00    0.362E+00
DAV:   4    -0.500506309797E+02    0.15857E-02   -0.63270E-03  2640   0.754E-01    0.264E+00
DAV:   5    -0.500500988292E+02    0.53215E-03   -0.60746E-04  1140   0.375E-01    0.188E+00
DAV:   6    -0.500499696464E+02    0.12918E-03   -0.17421E-03  1640   0.275E-01    0.146E+00
DAV:   7    -0.500499351191E+02    0.34527E-04   -0.21243E-04  1080   0.178E-01
   1 F= -.50049935E+02 E0= -.50049935E+02  d E =-.284565E-23
```

These are its levels at every point that was run.

```
 k-point     1 :       0.0000    0.0000    0.0000
  band No.  band energies     occupation
     95       1.0463      2.00000
     96       1.1434      2.00000
     97       4.1510      0.00000
     98       4.6932      0.00000
 k-point     2 :       0.3333    0.0000    0.0000
  band No.  band energies     occupation
     95       1.0902      2.00000
     96       1.3579      2.00000
     97       4.4469      0.00000
     98       4.6010      0.00000
 k-point     3 :       0.0000    0.3333    0.0000
  band No.  band energies     occupation
     95       1.0650      2.00000
     96       1.2427      2.00000
     97       4.3387      0.00000
     98       4.6555      0.00000
 k-point     4 :       0.3333    0.3333    0.0000
  band No.  band energies     occupation
     95       1.2246      2.00000
     96       1.3309      2.00000
     97       4.4554      0.00000
     98       4.5932      0.00000
 k-point     5 :      -0.3333    0.3333    0.0000
  band No.  band energies     occupation
     95       1.1300      2.00000
     96       1.2604      2.00000
     97       4.4315      0.00000
     98       4.5562      0.00000
 k-point     6 :       0.5000    0.0000    0.5000
  band No.  band energies     occupation
     95       1.0634      2.00000
     96       1.4585      2.00000
     97       4.3623      0.00000
     98       4.6570      0.00000
```

The valence top lies at (0.5, 0, 0.5) and the conduction bottom at Γ, so the gap is 4.1510 − 1.4585 = 2.692 eV. Among these points the least direct gap is 2.904 eV, at (0.5, 0, 0.5). At the same settings the hybrid thus changes the gap by +0.587 eV. Those settings, with no rVV10, a lower cutoff and fewer points, take the gap from r²SCAN+rVV10's 2.085 to 2.106 eV, which no error bar here covers. Against the gap of the spectrum's own bands, HSE06's lies 2.6925 − 2.0848 = 0.6077 eV higher. Moving all their empty levels up by that puts their least direct gap at 2.231 + 0.608 = 2.84 eV.

For an error bar both were run again on a 2×2×1 mesh. First r²SCAN, then HSE06:

```
 k-point     5 :       0.5000    0.0000    0.5000
  band No.  band energies     occupation
     95       1.5119      2.00000
     96       1.8781      2.00000
     97       4.1564      0.00000
     98       4.4307      0.00000
 k-point     1 :       0.0000    0.0000    0.0000
  band No.  band energies     occupation
     95       1.4795      2.00000
     96       1.5828      2.00000
     97       3.9819      0.00000
     98       4.4590      0.00000
```

```
 k-point     5 :       0.5000    0.0000    0.5000
  band No.  band energies     occupation
     95       1.0646      2.00000
     96       1.4605      2.00000
     97       4.3640      0.00000
     98       4.6585      0.00000
 k-point     1 :       0.0000    0.0000    0.0000
  band No.  band energies     occupation
     95       1.0474      2.00000
     96       1.1442      2.00000
     97       4.1539      0.00000
     98       4.6948      0.00000
```

Here the gaps are 3.9819 − 1.8781 = 2.104 eV and 4.1539 − 1.4605 = 2.693 eV, so the hybrid's change is +0.590 eV. HSE06's gaps on the two meshes differ by |2.6925 − 2.6934| = 0.0009 eV.

Heavy atoms' orbitals make up part of the band edges, so r²SCAN was also run with spinors and spin–orbit coupling, self-consistently on a 3×3×1 mesh with the band edges' own points added. Without the coupling it gave edges that are already printed above. These are the edges with it, where each level holds one electron.

```
 k-point    10 :       0.5000    0.0000    0.5000
  band No.  band energies     occupation
    189       1.6324      1.00000
    190       1.6324      1.00000
    191       1.9706      1.00000
    192       1.9707      1.00000
    193       4.1821      0.00000
    194       4.1821      0.00000
    195       4.4570      0.00000
    196       4.4570      0.00000
 k-point     1 :       0.0000    0.0000    0.0000
  band No.  band energies     occupation
    189       1.5881      1.00000
    190       1.5881      1.00000
    191       1.7516      1.00000
    192       1.7516      1.00000
    193       4.0026      0.00000
    194       4.0026      0.00000
    195       4.4833      0.00000
    196       4.4833      0.00000
```

The gap goes from 3.9816 − 1.8761 = 2.105 eV to 4.0026 − 1.9707 = 2.032 eV, a change of -0.074 eV. Added to HSE06's gap, that gives 2.62 eV. The spectrum below leaves the coupling out.

#### Which transitions are allowed

A transition's oscillator strength along an axis is f = ΔE |r|² / (ħ²/2m), with r the dipole between its two states, read from VASP's file WAVEDER. It is added up over degenerate levels, for one spin. ħ²/2m is 3.810 eV Å². Here and below, physical constants are CODATA's. V1 is the highest filled band and C1 the lowest empty one. Here a transition counts as allowed if f reaches 0.05 along some axis, as forbidden if it stays under 0.001, and as weak in between. These are the lowest at the points of the further run, among those from at most the 11 highest filled bands to at most the 7 lowest empty ones, with r²SCAN+rVV10's own energies.

At (0.5, 0, 0):

| ΔE (eV) | From | To | r² along x, y, z (Å²) | f along x | f along y | f along z | Kind |
| --- | --- | --- | --- | --- | --- | --- | --- |
| 2.231 | V1 (I p 53%, Ag d 21% and Au d 21%) | C1 (In s 50% and I p 38%) | 0.0163, 0.0990, 0.0605 | 0.0096 | 0.0580 | 0.0355 | allowed |
| 2.586 | V1 (I p 53%, Ag d 21% and Au d 21%) | C2 (In s 49% and I p 44%) | 0.0404, 0.0156, 0.0001 | 0.0274 | 0.0106 | 0.0001 | weak |
| 2.597 | V2 (I p 62%, Au d 22% and Ag d 13%) | C1 (In s 50% and I p 38%) | 0.0082, 0.0022, 0.0551 | 0.0056 | 0.0015 | 0.0376 | weak |
| 2.667 | V3 (I p 56%, Au d 26% and Ag d 14%) | C1 (In s 50% and I p 38%) | 0.0316, 0.0050, 0.2973 | 0.0221 | 0.0035 | 0.2081 | allowed |
| 2.776 | V4 (I p 67%, Ag d 17% and Au d 13%) | C1 (In s 50% and I p 38%) | 0.0006, 0.0075, 0.0048 | 0.0004 | 0.0055 | 0.0035 | weak |
| 2.894 | V5 (I p 86%) | C1 (In s 50% and I p 38%) | 0.0122, 0.0000, 0.0314 | 0.0092 | 0.0000 | 0.0238 | weak |
| 2.952 | V2 (I p 62%, Au d 22% and Ag d 13%) | C2 (In s 49% and I p 44%) | 0.0308, 0.0064, 0.0004 | 0.0238 | 0.0050 | 0.0003 | weak |
| 2.977 | V6 (I p 84%) | C1 (In s 50% and I p 38%) | 0.0360, 0.0000, 0.0020 | 0.0282 | 0.0000 | 0.0016 | weak |
| 3.022 | V3 (I p 56%, Au d 26% and Ag d 14%) | C2 (In s 49% and I p 44%) | 0.0035, 0.0000, 0.1212 | 0.0028 | 0.0000 | 0.0961 | allowed |
| 3.040 | V1 (I p 53%, Ag d 21% and Au d 21%) | C3 (I p 44% and Au d 11%) | 0.0165, 0.2058, 0.0648 | 0.0132 | 0.1642 | 0.0517 | allowed |
| 3.073 | V7 (I p 63%, Ag d 17% and Au d 17%) | C1 (In s 50% and I p 38%) | 0.2790, 0.0134, 0.0554 | 0.2251 | 0.0108 | 0.0447 | allowed |
| 3.130 | V4 (I p 67%, Ag d 17% and Au d 13%) | C2 (In s 49% and I p 44%) | 0.0005, 0.0187, 0.0042 | 0.0004 | 0.0153 | 0.0034 | weak |

At (0.5, 0, 0.5):

| ΔE (eV) | From | To | r² along x, y, z (Å²) | f along x | f along y | f along z | Kind |
| --- | --- | --- | --- | --- | --- | --- | --- |
| 2.271 | V1 (I p 53%, Ag d 22% and Au d 21%) | C1 (In s 51% and I p 40%) | 0.0565, 0.0031, 0.1278 | 0.0337 | 0.0019 | 0.0762 | allowed |
| 2.548 | V1 (I p 53%, Ag d 22% and Au d 21%) | C2 (In s 47% and I p 42%) | 0.0038, 0.1257, 0.0250 | 0.0025 | 0.0840 | 0.0167 | allowed |
| 2.638 | V2 (I p 60%, Au d 24% and Ag d 13%) | C1 (In s 51% and I p 40%) | 0.0613, 0.0107, 0.0001 | 0.0424 | 0.0074 | 0.0001 | weak |
| 2.706 | V3 (I p 58%, Au d 25% and Ag d 13%) | C1 (In s 51% and I p 40%) | 0.0352, 0.0059, 0.0155 | 0.0250 | 0.0042 | 0.0110 | weak |
| 2.825 | V4 (I p 69%, Ag d 17% and Au d 12%) | C1 (In s 51% and I p 40%) | 0.0045, 0.0314, 0.0736 | 0.0033 | 0.0233 | 0.0545 | allowed |
| 2.914 | V2 (I p 60%, Au d 24% and Ag d 13%) | C2 (In s 47% and I p 42%) | 0.0006, 0.0034, 0.0773 | 0.0005 | 0.0026 | 0.0591 | allowed |
| 2.955 | V5 (I p 87%) | C1 (In s 51% and I p 40%) | 0.0005, 0.0003, 0.0007 | 0.0004 | 0.0002 | 0.0005 | forbidden |
| 2.983 | V3 (I p 58%, Au d 25% and Ag d 13%) | C2 (In s 47% and I p 42%) | 0.0115, 0.0040, 0.1497 | 0.0090 | 0.0031 | 0.1172 | allowed |
| 3.052 | V1 (I p 53%, Ag d 22% and Au d 21%) | C3 (I p 44% and Au d 10%) | 0.0156, 0.1966, 0.0638 | 0.0125 | 0.1575 | 0.0511 | allowed |
| 3.055 | V6 (I p 81%) | C1 (In s 51% and I p 40%) | 0.0429, 0.0140, 0.0397 | 0.0344 | 0.0112 | 0.0319 | weak |
| 3.101 | V4 (I p 69%, Ag d 17% and Au d 12%) | C2 (In s 47% and I p 42%) | 0.0130, 0.0228, 0.0012 | 0.0106 | 0.0186 | 0.0010 | weak |
| 3.135 | V7 (I p 64%, Au d 17% and Ag d 15%) | C1 (In s 51% and I p 40%) | 0.0464, 0.0811, 0.0079 | 0.0382 | 0.0667 | 0.0065 | allowed |

At Γ:

| ΔE (eV) | From | To | r² along x, y, z (Å²) | f along x | f along y | f along z | Kind |
| --- | --- | --- | --- | --- | --- | --- | --- |
| 2.380 | V1 (I p 63%, Ag d 22% and Au d 13%) | C1 (In s 45%, I p 36% and I s 11%) | 0.3162, 0.1251, 0.2440 | 0.1976 | 0.0781 | 0.1524 | allowed |
| 2.483 | V2 (I p 68%, Ag d 18% and Au d 11%) | C1 (In s 45%, I p 36% and I s 11%) | 0.3730, 0.0601, 0.4312 | 0.2431 | 0.0391 | 0.2810 | allowed |
| 2.610 | V3 (I p 64%, Ag d 16% and Au d 16%) | C1 (In s 45%, I p 36% and I s 11%) | 0.4723, 0.2049, 0.0488 | 0.3235 | 0.1403 | 0.0335 | allowed |
| 2.639 | V4 (I p 50%, Au d 32% and Ag d 11%) | C1 (In s 45%, I p 36% and I s 11%) | 0.2563, 0.0422, 0.1688 | 0.1775 | 0.0292 | 0.1169 | allowed |
| 2.805 | V5 (I p 70% and Au d 19%) | C1 (In s 45%, I p 36% and I s 11%) | 0.4029, 0.0200, 0.0707 | 0.2967 | 0.0147 | 0.0521 | allowed |
| 2.873 | V1 (I p 63%, Ag d 22% and Au d 13%) | C2 (In s 48% and I p 44%) | 0.0254, 0.0796, 0.0096 | 0.0192 | 0.0600 | 0.0072 | allowed |
| 2.877 | V6 (I p 78%) | C1 (In s 45%, I p 36% and I s 11%) | 0.0061, 0.0702, 0.5608 | 0.0046 | 0.0530 | 0.4234 | allowed |
| 2.939 | V7 (I p 80%) | C1 (In s 45%, I p 36% and I s 11%) | 0.0225, 0.9433, 0.0136 | 0.0174 | 0.7276 | 0.0105 | allowed |
| 2.975 | V2 (I p 68%, Ag d 18% and Au d 11%) | C2 (In s 48% and I p 44%) | 0.0003, 0.0012, 0.0072 | 0.0002 | 0.0010 | 0.0056 | weak |
| 2.985 | V8 (I p 80% and Ag d 11%) | C1 (In s 45%, I p 36% and I s 11%) | 0.0121, 0.7050, 0.2011 | 0.0095 | 0.5524 | 0.1575 | allowed |
| 3.083 | V9 (I p 70% and Au d 15%) | C1 (In s 45%, I p 36% and I s 11%) | 0.0354, 0.0093, 0.0002 | 0.0286 | 0.0075 | 0.0002 | weak |
| 3.102 | V3 (I p 64%, Ag d 16% and Au d 16%) | C2 (In s 48% and I p 44%) | 0.0100, 0.1390, 0.0004 | 0.0081 | 0.1132 | 0.0004 | allowed |

The lowest transition, at (0.5, 0, 0), goes from I p 53%, Ag d 21% and Au d 21% to In s 50% and I p 38%. It is allowed, with f = 0.058 along y.

#### The spectrum

These are rows of VASP's imaginary part, every 0.1 eV and then every 0.5, on the 6×5×2 mesh, from just under the gap, before any shift.

```
  frequency dependent IMAGINARY DIELECTRIC FUNCTION (independent particle, no local field effects) density-density
     E(ev)      X         Y         Z        XY        YZ        ZX
    2.000000    0.000000    0.000000    0.000000    0.000000    0.000000    0.000000
    2.100000    0.000000    0.000000    0.000000    0.000000    0.000000    0.000000
    2.200000    0.000000    0.000000    0.000000    0.000000    0.000000    0.000000
    2.300000    0.021726    0.025634    0.043800   -0.002574    0.011150   -0.024403
    2.400000    0.148404    0.160334    0.187237   -0.041371    0.026787   -0.077821
    2.500000    0.615364    0.407132    0.677081   -0.073297   -0.067941   -0.004935
    2.600000    0.844791    0.603777    1.088279   -0.158242    0.008860    0.033314
    2.700000    0.762216    0.449287    0.776754    0.122197   -0.013905    0.008981
    2.800000    0.805793    0.539871    0.990547    0.043850    0.077823   -0.001537
    2.900000    1.335036    0.788586    1.055059    0.308568    0.152590    0.167994
    3.000000    1.758315    0.919034    1.318296   -0.018547    0.223670   -0.102249
    3.100000    1.388015    1.791504    1.432266    0.175736    0.101988    0.182517
    3.200000    1.470715    1.762788    1.889214   -0.110166    0.172024    0.109130
    3.300000    1.776538    1.978521    1.754273   -0.130291    0.128737    0.231164
    3.400000    2.056114    2.432263    3.777926   -0.232504   -0.058053    0.288269
    3.500000    1.879517    2.836570    4.252341   -0.457713   -0.185307    0.069276
    3.600000    1.672282    2.290500    2.689938    0.208106   -0.778437    0.024425
    3.700000    2.472975    3.226239    2.678498   -0.022618   -0.881758    0.114639
    3.800000    2.103945    2.543255    2.408713   -0.219287   -1.039251    0.074401
    3.900000    3.520459    3.383839    3.355307   -0.205689   -0.610817    0.585483
    4.000000    4.323280    4.108097    3.408464   -0.134669   -1.060965    0.313822
    4.100000    3.376369    3.059176    2.770712   -0.169022   -0.555168    0.233410
    4.200000    3.468724    3.187675    3.227108   -0.052877   -0.186306    0.190917
    4.300000    3.348814    2.959655    3.394878    0.390115   -0.835977    0.352758
    4.400000    4.781484    3.303592    3.422389    0.119748   -0.811908    0.630939
    4.500000    3.509628    3.408816    3.356399   -0.081109   -0.637939    0.200245
    4.600000    3.628214    3.463897    3.642917   -0.116624   -1.016337    0.367387
    4.700000    4.049318    3.501838    3.913176   -0.003132   -0.259636    0.043162
    4.800000    4.664972    4.341509    4.922608    0.037217   -0.797502    0.459913
    4.900000    5.801373    5.354919    4.891007    0.158658   -0.854353    0.142231
    5.000000    6.123934    5.876510    5.033528    0.160218   -0.409848    0.020219
    5.100000    5.643561    6.474741    5.536230    0.482122   -0.233267   -0.389087
    5.200000    5.621279    6.639720    6.036253    0.475380   -0.587728   -0.212026
    5.300000    5.513089    6.819822    6.385514    0.207862   -0.742039   -0.543164
    5.400000    5.877870    6.837129    5.874150    0.361951   -0.817977   -0.015011
    5.500000    5.819704    6.696523    5.691211   -0.215763   -0.592307    0.316887
    5.600000    6.245275    6.547912    5.314559   -0.247983   -0.461053    0.353309
    5.700000    6.157571    6.399360    5.279927   -0.705732   -0.824985   -0.056386
    5.800000    5.814708    6.231341    4.688167   -0.245534   -0.866908    0.020632
    5.900000    5.497835    5.447972    4.176648   -0.038325   -0.630795    0.038521
    6.000000    4.955522    5.543520    4.512075    0.027259   -0.656527    0.215783
    6.100000    4.722184    5.365937    4.671249    0.206096   -0.653538   -0.049273
    6.200000    4.745809    5.464325    4.353524    0.152391   -0.527158    0.039531
    6.300000    4.764006    5.148378    4.505784    0.000354   -0.639000    0.048170
    6.400000    4.617220    5.138758    4.375245    0.023406   -0.424015    0.247794
    6.500000    4.746039    5.327706    4.882562    0.069147   -0.158710   -0.087152
    6.600000    4.795073    5.103833    5.484735    0.107937    0.004323   -0.302388
    6.700000    5.404352    5.300680    5.348067    0.028881   -0.195291   -0.418031
    6.800000    5.499375    5.416769    5.361086   -0.002300   -0.115831   -0.269403
    6.900000    5.357903    5.575923    5.527133   -0.180755   -0.162955   -0.181335
    7.000000    5.552442    5.439922    5.549322   -0.268538   -0.188829   -0.480306
    7.100000    5.332963    5.497267    5.120116   -0.097586   -0.436814   -0.421308
    7.200000    5.165244    5.325327    5.657299   -0.377411   -0.108082   -0.127244
    7.300000    4.611927    4.726798    4.660859   -0.237556   -0.136809    0.102009
    7.400000    4.666732    5.071507    5.155968   -0.452875   -0.207437   -0.077562
    7.500000    4.958782    5.423394    4.940949   -0.239536   -0.585547   -0.054197
    7.600000    4.866278    5.276946    4.998400    0.150863   -0.231920   -0.014214
    7.700000    5.799756    5.399098    5.301155    0.064696   -0.338085   -0.057647
    7.800000    5.329830    5.707660    5.366300   -0.046106   -0.211495    0.117810
    7.900000    5.662664    5.421696    6.039329    0.241410    0.147466   -0.214426
    8.000000    5.484126    5.418598    5.532789    0.072650    0.403899   -0.104892
    8.100000    5.336814    5.322397    5.459504   -0.098351    0.182230   -0.035922
    8.200000    5.523556    5.499784    5.632286   -0.080077    0.423147   -0.030634
    8.300000    5.114556    4.878432    4.856018   -0.037600    0.190196    0.009362
    8.400000    5.279696    5.310496    4.878184    0.152377    0.277353    0.242404
    8.500000    4.567843    4.343003    4.267821   -0.072841    0.024337    0.071024
    8.600000    4.493937    4.239652    4.103343   -0.061242   -0.023788   -0.039359
    8.700000    4.572424    3.932665    4.390726   -0.064706    0.281669   -0.026839
    8.800000    3.737947    3.514401    3.847950    0.013487    0.164823    0.006360
    8.900000    3.646817    3.363547    3.844199    0.064347    0.192304   -0.075037
    9.000000    3.765260    3.551402    3.537752    0.072859    0.317465   -0.076767
    9.100000    3.483388    3.332520    3.540250   -0.082857    0.251744   -0.119644
    9.200000    3.223568    2.999887    3.358235    0.017136    0.264241   -0.112977
    9.300000    3.060625    3.168679    3.044119    0.078611    0.134972   -0.031591
    9.400000    2.910872    2.794034    2.985244    0.055966    0.134089    0.027327
    9.500000    3.210191    2.801128    3.138134    0.048771    0.224026    0.063583
    9.600000    2.950679    2.814148    3.229747    0.073895    0.158855    0.062641
    9.700000    2.936333    2.894775    3.051062    0.025994    0.233871   -0.010809
    9.800000    2.955560    2.878733    2.966716    0.084465    0.161675   -0.009206
    9.900000    2.823512    2.833136    2.909984   -0.000641    0.130831   -0.003340
   10.000000    2.645309    2.833824    2.869635   -0.020257    0.197183   -0.004730
   10.100000    2.772483    2.764254    2.831160   -0.012481    0.161081   -0.064200
   10.200000    2.751678    2.751565    2.692554    0.014670    0.167642   -0.002457
   10.300000    2.567352    2.592044    2.605807    0.037633    0.138693    0.014139
   10.400000    2.359004    2.348427    2.475931    0.034285    0.091489    0.015905
   10.500000    2.341890    2.354992    2.401827    0.063512    0.113931    0.000456
   10.600000    2.314301    2.206059    2.356768    0.012204    0.104770   -0.009894
   10.700000    2.230036    2.148343    2.297986    0.076605    0.130921    0.006953
   10.800000    2.130821    2.053397    2.109592    0.063194    0.138367    0.015433
   10.900000    2.030403    1.980489    2.052951    0.025447    0.080008   -0.044356
   11.000000    1.902744    1.938680    1.963411    0.024228    0.094465    0.018050
   11.100000    1.841136    1.877111    1.899858   -0.011964    0.066662    0.032930
   11.200000    1.775404    1.718203    1.817294   -0.010856    0.053396   -0.002996
   11.300000    1.756647    1.665216    1.757932   -0.030468    0.062054   -0.058898
   11.400000    1.746163    1.622909    1.724644    0.017160    0.048377    0.000787
   11.500000    1.709452    1.588997    1.690445    0.023790    0.082964    0.016002
   11.600000    1.640991    1.577493    1.652890    0.009118    0.061863   -0.035166
   11.700000    1.588570    1.568762    1.573495    0.007628    0.008747   -0.038659
   11.800000    1.572047    1.525208    1.527474    0.040404   -0.024161   -0.011973
   11.900000    1.460789    1.449250    1.475672   -0.018765   -0.004343    0.006373
   12.000000    1.404432    1.462088    1.450083   -0.020097   -0.000924    0.022289
   12.100000    1.361964    1.351760    1.408931   -0.002840   -0.013881    0.011720
   12.200000    1.353498    1.336601    1.353890    0.037523    0.020600    0.000768
   12.500000    1.231334    1.247384    1.246628    0.016962    0.048480    0.008946
   13.000000    1.100267    1.058020    1.097426   -0.010844    0.043344   -0.003262
   13.500000    0.979407    0.960848    1.009183    0.000309    0.007574    0.020514
   14.000000    0.907883    0.910988    0.902194   -0.004391    0.026692    0.014738
   14.500000    0.918609    0.948417    0.942869    0.009755    0.004707    0.014907
   15.000000    0.772076    0.780475    0.797790    0.005801    0.021412   -0.014950
   15.500000    0.734617    0.725366    0.774197    0.004015    0.006635    0.007250
   16.000000    0.653012    0.654415    0.660806    0.010241    0.014344   -0.010081
   16.500000    0.598428    0.555918    0.547921   -0.001109    0.031337   -0.003452
   17.000000    0.524047    0.506221    0.503272    0.001382    0.031298   -0.000740
   17.500000    0.460493    0.431838    0.458388    0.006745    0.020813    0.001353
   18.000000    0.411108    0.411625    0.408748   -0.004793    0.031521    0.001722
   18.500000    0.374402    0.375274    0.372996   -0.001946    0.029507    0.004752
   19.000000    0.369679    0.359642    0.370529   -0.002167    0.025215   -0.005991
   19.500000    0.410311    0.370505    0.381220    0.000897    0.026923    0.005292
   20.000000    0.387814    0.404137    0.424381    0.002755    0.013788   -0.003366
   20.500000    0.308776    0.302761    0.325307    0.003641    0.027054    0.002995
   21.000000    0.289820    0.276046    0.288293    0.002104    0.020765    0.000066
   21.500000    0.299672    0.278936    0.285741    0.011187    0.020233    0.000394
   22.000000    0.281637    0.284890    0.283455    0.004304    0.006882    0.001988
   22.500000    0.253244    0.249691    0.257951    0.001866    0.005690    0.000983
   23.000000    0.240903    0.249040    0.247323    0.002134    0.012840    0.000195
   23.500000    0.229880    0.233441    0.237698    0.002490    0.013269    0.000666
   24.000000    0.224527    0.222137    0.222941    0.002329    0.012213   -0.001468
```

Every transition under 30 eV was moved up by the 0.608 eV that brings the gap to HSE06's, with its dipole kept, and ε₁ was found again. That takes the mean static permittivity from 4.82 to 4.47, with principal values from 4.27 to 4.68.

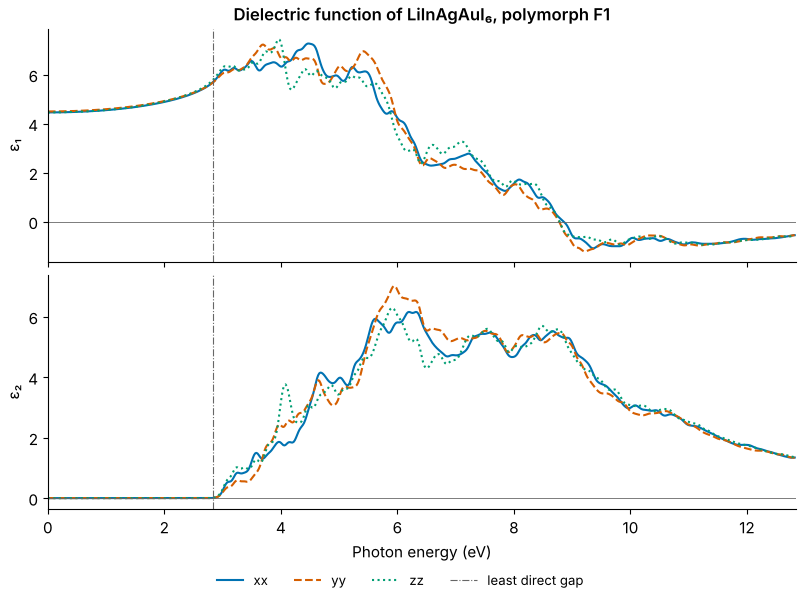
Ordering F1-1 (P1). The real (top) and imaginary (bottom) diagonal parts of the dielectric tensor from independent transitions in r²SCAN+rVV10, moved up by 0.61 eV to HSE06's gap, smoothed by 0.05 eV.

The table gives the tensor that results, in the axes above, each value as a mean over 0.02 eV. The complex index is n + ik = √ε, the absorption coefficient is α = 4πk/λ, and the reflectance face on is |(√ε − 1)/(√ε + 1)|². In the table n, k and α are those of the mean of the tensor's diagonal, and R is the mean over its three principal polarisations.

| Energy (eV) | ε₁ xx | ε₁ yy | ε₁ zz | ε₁ xy | ε₁ xz | ε₁ yz | ε₂ xx | ε₂ yy | ε₂ zz | ε₂ xy | ε₂ xz | ε₂ yz | n | k | α (1/µm) | R (%) |
| --- | --- | --- | --- | --- | --- | --- | --- | --- | --- | --- | --- | --- | --- | --- | --- | --- |
| 0.0 | 4.46 | 4.50 | 4.46 | -0.02 | 0.04 | -0.20 | 0.00 | 0.00 | 0.00 | 0.00 | 0.00 | 0.00 | 2.114 | 0.000 | 0.00 | 12.8 |
| 0.5 | 4.48 | 4.52 | 4.48 | -0.02 | 0.04 | -0.20 | 0.00 | 0.00 | 0.00 | 0.00 | 0.00 | 0.00 | 2.119 | 0.000 | 0.00 | 12.9 |
| 1.0 | 4.55 | 4.59 | 4.55 | -0.02 | 0.04 | -0.21 | 0.00 | 0.00 | 0.00 | 0.00 | 0.00 | 0.00 | 2.136 | 0.000 | 0.00 | 13.1 |
| 1.5 | 4.68 | 4.71 | 4.68 | -0.02 | 0.05 | -0.22 | 0.00 | 0.00 | 0.00 | 0.00 | 0.00 | 0.00 | 2.166 | 0.000 | 0.00 | 13.6 |
| 1.9 | 4.83 | 4.87 | 4.85 | -0.03 | 0.05 | -0.23 | 0.00 | 0.00 | 0.00 | 0.00 | 0.00 | 0.00 | 2.202 | 0.000 | 0.00 | 14.1 |
| 2.0 | 4.88 | 4.92 | 4.90 | -0.03 | 0.05 | -0.24 | 0.00 | 0.00 | 0.00 | 0.00 | 0.00 | 0.00 | 2.214 | 0.000 | 0.00 | 14.3 |
| 2.1 | 4.94 | 4.97 | 4.96 | -0.03 | 0.05 | -0.24 | 0.00 | 0.00 | 0.00 | 0.00 | 0.00 | 0.00 | 2.226 | 0.000 | 0.00 | 14.4 |
| 2.2 | 5.00 | 5.03 | 5.02 | -0.03 | 0.06 | -0.25 | 0.00 | 0.00 | 0.00 | 0.00 | 0.00 | 0.00 | 2.240 | 0.000 | 0.00 | 14.6 |
| 2.3 | 5.07 | 5.10 | 5.10 | -0.03 | 0.06 | -0.25 | 0.00 | 0.00 | 0.00 | 0.00 | 0.00 | 0.00 | 2.256 | 0.000 | 0.00 | 14.9 |
| 2.4 | 5.15 | 5.17 | 5.18 | -0.03 | 0.06 | -0.26 | 0.00 | 0.00 | 0.00 | 0.00 | 0.00 | 0.00 | 2.273 | 0.000 | 0.00 | 15.1 |
| 2.5 | 5.23 | 5.26 | 5.27 | -0.03 | 0.06 | -0.26 | 0.00 | 0.00 | 0.00 | 0.00 | 0.00 | 0.00 | 2.292 | 0.000 | 0.00 | 15.4 |
| 2.6 | 5.34 | 5.35 | 5.38 | -0.03 | 0.07 | -0.27 | 0.00 | 0.00 | 0.00 | 0.00 | 0.00 | 0.00 | 2.315 | 0.000 | 0.00 | 15.7 |
| 2.7 | 5.46 | 5.47 | 5.52 | -0.04 | 0.07 | -0.28 | 0.00 | 0.00 | 0.00 | 0.00 | 0.00 | 0.00 | 2.341 | 0.000 | 0.00 | 16.1 |
| 2.8 | 5.61 | 5.61 | 5.69 | -0.04 | 0.07 | -0.28 | 0.00 | 0.00 | 0.00 | 0.00 | 0.00 | 0.00 | 2.375 | 0.000 | 0.00 | 16.6 |
| 2.9 | 5.84 | 5.81 | 5.96 | -0.05 | 0.06 | -0.29 | 0.02 | 0.02 | 0.04 | 0.00 | -0.02 | 0.01 | 2.422 | 0.005 | 0.16 | 17.3 |
| 3.0 | 6.22 | 6.07 | 6.34 | -0.07 | 0.15 | -0.32 | 0.14 | 0.15 | 0.19 | -0.04 | -0.07 | 0.03 | 2.491 | 0.032 | 0.98 | 18.2 |
| 3.1 | 5.97 | 5.98 | 6.19 | 0.05 | 0.09 | -0.32 | 0.66 | 0.44 | 0.70 | -0.08 | 0.02 | -0.06 | 2.462 | 0.121 | 3.81 | 17.9 |
| 3.2 | 6.57 | 6.42 | 6.67 | -0.12 | 0.11 | -0.35 | 0.72 | 0.53 | 0.95 | -0.10 | 0.05 | 0.00 | 2.564 | 0.143 | 4.65 | 19.4 |
| 3.3 | 6.12 | 6.18 | 6.22 | 0.14 | 0.05 | -0.23 | 0.70 | 0.44 | 0.71 | 0.10 | 0.02 | -0.01 | 2.488 | 0.124 | 4.13 | 18.3 |
| 3.4 | 6.22 | 6.27 | 6.07 | 0.01 | 0.16 | -0.26 | 0.85 | 0.57 | 1.06 | 0.03 | -0.01 | 0.07 | 2.493 | 0.166 | 5.71 | 18.5 |
| 3.5 | 6.84 | 6.86 | 6.64 | 0.12 | 0.21 | -0.33 | 1.21 | 0.69 | 0.97 | 0.24 | 0.14 | 0.15 | 2.610 | 0.183 | 6.51 | 20.1 |
| 3.6 | 6.17 | 6.99 | 6.20 | -0.38 | -0.07 | -0.44 | 1.64 | 0.86 | 1.44 | 0.00 | -0.07 | 0.18 | 2.553 | 0.257 | 9.39 | 19.6 |
| 3.7 | 6.46 | 7.49 | 7.07 | -0.14 | 0.21 | -0.49 | 1.29 | 1.60 | 1.30 | 0.20 | 0.22 | 0.11 | 2.660 | 0.262 | 9.84 | 20.9 |
| 3.8 | 6.32 | 6.87 | 6.72 | -0.26 | 0.05 | -0.95 | 1.56 | 1.80 | 1.96 | -0.11 | 0.11 | 0.23 | 2.598 | 0.341 | 13.14 | 20.4 |
| 3.9 | 6.47 | 7.16 | 7.09 | -0.19 | 0.10 | -0.83 | 1.83 | 2.04 | 1.81 | -0.12 | 0.23 | 0.12 | 2.652 | 0.357 | 14.11 | 21.2 |
| 4.0 | 6.21 | 6.45 | 7.94 | -0.17 | 0.31 | -0.79 | 2.05 | 2.44 | 3.43 | -0.20 | 0.21 | -0.13 | 2.666 | 0.495 | 20.06 | 21.9 |
| 4.1 | 6.76 | 7.12 | 5.83 | -0.25 | -0.10 | -1.03 | 1.81 | 2.69 | 4.29 | -0.36 | 0.14 | -0.19 | 2.623 | 0.558 | 23.18 | 22.2 |
| 4.2 | 6.59 | 6.54 | 5.21 | 0.17 | 0.15 | -1.05 | 1.63 | 2.22 | 2.75 | 0.10 | 0.00 | -0.69 | 2.511 | 0.439 | 18.67 | 19.7 |
| 4.3 | 7.09 | 6.65 | 5.88 | -0.16 | 0.09 | -0.92 | 2.36 | 3.10 | 2.63 | -0.03 | 0.14 | -0.86 | 2.609 | 0.517 | 22.53 | 21.4 |
| 4.4 | 7.05 | 6.74 | 6.36 | -0.01 | 0.00 | -0.80 | 2.21 | 2.60 | 2.53 | -0.29 | 0.19 | -1.06 | 2.633 | 0.465 | 20.73 | 21.4 |
| 4.5 | 7.22 | 6.60 | 5.68 | 0.29 | 0.43 | -0.25 | 3.30 | 3.21 | 3.32 | -0.25 | 0.40 | -0.64 | 2.625 | 0.624 | 28.48 | 22.4 |
| 4.6 | 7.35 | 6.80 | 6.35 | 0.17 | -0.01 | -0.48 | 3.90 | 3.77 | 3.15 | -0.27 | 0.29 | -1.02 | 2.698 | 0.668 | 31.17 | 23.5 |
| 4.7 | 6.05 | 5.22 | 5.68 | 0.02 | -0.13 | -0.15 | 3.83 | 3.48 | 3.17 | -0.12 | 0.35 | -0.55 | 2.480 | 0.705 | 33.56 | 21.3 |
| 4.8 | 5.87 | 5.66 | 5.93 | 0.36 | 0.01 | -0.33 | 3.55 | 3.20 | 3.26 | -0.06 | 0.22 | -0.32 | 2.503 | 0.667 | 32.44 | 21.3 |
| 4.9 | 5.90 | 6.12 | 5.42 | 0.09 | 0.04 | -0.30 | 3.62 | 3.03 | 3.82 | 0.45 | 0.27 | -0.91 | 2.509 | 0.695 | 34.54 | 21.6 |
| 5.0 | 6.04 | 6.60 | 5.84 | -0.10 | 0.12 | -0.11 | 4.34 | 3.23 | 3.37 | -0.01 | 0.55 | -0.83 | 2.581 | 0.707 | 35.81 | 22.6 |
| 5.1 | 5.70 | 6.07 | 5.61 | 0.24 | -0.40 | -0.07 | 3.65 | 3.58 | 3.55 | -0.15 | 0.27 | -0.60 | 2.511 | 0.715 | 36.98 | 21.8 |
| 5.2 | 6.62 | 6.35 | 6.40 | 0.00 | -0.35 | 0.08 | 3.50 | 3.45 | 3.46 | -0.12 | 0.37 | -1.04 | 2.626 | 0.661 | 34.82 | 22.8 |
| 5.3 | 5.99 | 6.58 | 5.82 | 0.13 | -0.18 | 0.07 | 4.23 | 3.51 | 3.90 | -0.02 | 0.07 | -0.33 | 2.586 | 0.750 | 40.28 | 23.0 |
| 5.4 | 6.14 | 7.15 | 5.90 | 0.19 | -0.14 | 0.05 | 4.69 | 4.29 | 4.84 | 0.03 | 0.39 | -0.80 | 2.672 | 0.863 | 47.21 | 25.0 |
| 5.5 | 6.07 | 6.76 | 5.54 | 0.30 | -0.54 | 0.33 | 5.58 | 5.23 | 4.74 | 0.17 | 0.12 | -0.78 | 2.659 | 0.974 | 54.31 | 25.9 |
| 5.6 | 5.19 | 6.63 | 5.75 | 0.23 | -0.64 | -0.12 | 6.22 | 5.76 | 4.91 | 0.09 | 0.07 | -0.35 | 2.644 | 1.065 | 60.46 | 26.7 |
| 5.7 | 4.62 | 6.00 | 5.40 | 0.44 | -0.43 | 0.27 | 5.74 | 6.37 | 5.54 | 0.39 | -0.34 | -0.36 | 2.577 | 1.141 | 65.92 | 26.9 |
| 5.8 | 4.23 | 5.61 | 5.22 | -0.53 | -0.25 | -0.13 | 5.68 | 6.52 | 5.83 | 0.54 | -0.18 | -0.52 | 2.535 | 1.186 | 69.69 | 27.1 |
| 5.9 | 4.61 | 5.14 | 4.27 | 0.03 | -0.04 | -0.26 | 5.52 | 6.85 | 6.43 | 0.17 | -0.48 | -0.75 | 2.499 | 1.254 | 74.98 | 27.5 |
| 6.0 | 4.10 | 3.90 | 3.43 | -0.28 | 0.24 | 0.23 | 5.92 | 6.88 | 5.89 | 0.36 | -0.03 | -0.86 | 2.357 | 1.322 | 80.37 | 27.5 |
| 6.1 | 4.07 | 3.75 | 2.80 | -0.80 | 0.21 | 0.51 | 5.82 | 6.68 | 5.95 | -0.17 | 0.29 | -0.74 | 2.306 | 1.333 | 82.44 | 27.6 |
| 6.2 | 3.44 | 3.24 | 2.80 | -0.30 | -0.21 | 0.07 | 6.28 | 6.56 | 5.29 | -0.28 | 0.38 | -0.35 | 2.234 | 1.353 | 85.04 | 27.2 |
| 6.3 | 3.31 | 3.03 | 3.12 | -0.15 | -0.43 | 0.07 | 6.13 | 6.54 | 5.31 | -0.69 | -0.04 | -0.82 | 2.227 | 1.345 | 85.87 | 27.0 |
| 6.4 | 2.41 | 2.15 | 2.15 | 0.35 | 0.02 | 0.08 | 5.85 | 6.25 | 4.74 | -0.29 | 0.02 | -0.83 | 2.034 | 1.380 | 89.50 | 26.6 |
| 6.5 | 2.39 | 2.57 | 2.87 | 0.13 | 0.01 | 0.25 | 5.46 | 5.43 | 4.17 | -0.03 | 0.02 | -0.63 | 2.033 | 1.235 | 81.33 | 24.1 |
| 6.6 | 2.27 | 2.49 | 3.19 | 0.18 | -0.14 | 0.31 | 5.01 | 5.61 | 4.50 | 0.01 | 0.23 | -0.66 | 2.043 | 1.234 | 82.52 | 24.3 |
| 6.7 | 2.28 | 2.50 | 2.94 | 0.21 | -0.22 | 0.25 | 4.80 | 5.41 | 4.72 | 0.16 | -0.04 | -0.65 | 2.022 | 1.231 | 83.57 | 24.1 |
| 6.8 | 2.31 | 2.19 | 2.63 | -0.11 | 0.00 | 0.46 | 4.78 | 5.45 | 4.42 | 0.16 | 0.01 | -0.53 | 1.976 | 1.235 | 85.14 | 23.9 |
| 6.9 | 2.64 | 2.25 | 3.10 | -0.03 | -0.13 | 0.43 | 4.75 | 5.16 | 4.55 | -0.03 | 0.07 | -0.63 | 2.021 | 1.192 | 83.34 | 23.5 |
| 7.0 | 2.56 | 2.29 | 3.02 | 0.03 | -0.34 | 0.84 | 4.64 | 5.23 | 4.45 | -0.01 | 0.27 | -0.50 | 2.009 | 1.188 | 84.31 | 23.6 |
| 7.1 | 2.68 | 2.13 | 3.28 | -0.03 | -0.49 | 0.74 | 4.73 | 5.35 | 4.88 | 0.08 | -0.08 | -0.16 | 2.045 | 1.219 | 87.73 | 24.4 |
| 7.2 | 2.74 | 2.14 | 3.03 | -0.01 | -0.27 | 0.46 | 4.77 | 5.09 | 5.40 | 0.11 | -0.30 | -0.01 | 2.045 | 1.243 | 90.74 | 24.5 |
| 7.3 | 2.56 | 2.08 | 2.60 | -0.16 | -0.23 | 0.42 | 5.47 | 5.36 | 5.38 | 0.05 | -0.40 | -0.19 | 2.041 | 1.324 | 97.98 | 25.8 |
| 7.4 | 2.45 | 2.18 | 2.60 | -0.26 | -0.12 | 0.41 | 5.41 | 5.36 | 5.31 | 0.02 | -0.26 | -0.11 | 2.036 | 1.316 | 98.71 | 25.7 |
| 7.5 | 2.09 | 1.86 | 2.30 | -0.32 | -0.09 | 0.33 | 5.37 | 5.55 | 5.55 | -0.16 | -0.18 | -0.16 | 1.994 | 1.377 | 104.66 | 26.6 |
| 7.6 | 1.78 | 1.49 | 1.67 | 0.01 | -0.07 | 0.22 | 5.56 | 5.44 | 5.57 | -0.28 | -0.47 | -0.15 | 1.925 | 1.434 | 110.48 | 27.4 |
| 7.7 | 1.40 | 1.35 | 1.59 | -0.04 | 0.24 | 0.16 | 5.36 | 5.48 | 5.19 | -0.11 | -0.44 | -0.35 | 1.868 | 1.431 | 111.64 | 27.2 |
| 7.8 | 1.32 | 1.01 | 1.70 | -0.36 | 0.31 | 0.63 | 5.11 | 5.22 | 5.40 | -0.22 | -0.17 | -0.16 | 1.838 | 1.426 | 112.77 | 27.4 |
| 7.9 | 1.26 | 1.37 | 1.46 | -0.07 | 0.23 | 0.27 | 4.61 | 4.67 | 4.60 | -0.23 | 0.07 | -0.15 | 1.758 | 1.316 | 105.34 | 24.7 |
| 8.0 | 1.50 | 1.48 | 1.74 | 0.08 | 0.08 | 0.22 | 4.68 | 5.02 | 5.09 | -0.45 | -0.06 | -0.22 | 1.837 | 1.342 | 108.84 | 25.4 |
| 8.1 | 1.80 | 1.43 | 1.51 | 0.39 | 0.09 | 0.37 | 4.91 | 5.41 | 4.95 | -0.28 | -0.03 | -0.60 | 1.858 | 1.369 | 112.40 | 26.0 |
| 8.2 | 1.69 | 1.20 | 1.70 | 0.28 | 0.08 | 0.58 | 4.81 | 5.16 | 4.80 | 0.10 | -0.05 | -0.28 | 1.829 | 1.346 | 111.90 | 25.6 |
| 8.3 | 1.30 | 0.91 | 1.43 | 0.05 | 0.14 | 0.66 | 5.54 | 5.34 | 5.14 | 0.07 | 0.01 | -0.30 | 1.828 | 1.460 | 122.82 | 28.0 |
| 8.4 | 0.72 | 0.49 | 1.31 | 0.33 | -0.12 | 0.74 | 5.48 | 5.72 | 5.50 | -0.09 | 0.20 | -0.19 | 1.799 | 1.547 | 131.74 | 29.9 |
| 8.5 | 1.17 | 0.56 | 0.79 | 0.14 | 0.06 | 0.94 | 5.43 | 5.28 | 5.94 | 0.24 | -0.16 | 0.10 | 1.796 | 1.545 | 133.07 | 29.9 |
| 8.6 | 0.77 | 0.52 | 0.55 | -0.19 | 0.08 | 0.59 | 5.50 | 5.39 | 5.57 | 0.08 | -0.09 | 0.43 | 1.751 | 1.567 | 136.55 | 30.3 |
| 8.7 | 0.22 | 0.29 | 0.40 | 0.12 | 0.10 | 0.42 | 5.46 | 5.38 | 5.53 | -0.12 | 0.00 | 0.21 | 1.698 | 1.606 | 141.65 | 31.2 |
| 8.8 | 0.15 | -0.02 | -0.10 | 0.07 | 0.10 | 0.43 | 5.41 | 5.45 | 5.58 | -0.02 | 0.01 | 0.37 | 1.657 | 1.654 | 147.49 | 32.5 |
| 8.9 | 0.02 | -0.64 | -0.55 | -0.03 | 0.08 | 0.26 | 5.12 | 4.96 | 4.92 | -0.03 | 0.06 | 0.22 | 1.520 | 1.644 | 148.29 | 33.0 |
| 9.0 | -0.67 | -0.87 | -0.53 | 0.16 | -0.06 | 0.29 | 5.22 | 5.21 | 4.80 | 0.07 | 0.19 | 0.25 | 1.489 | 1.705 | 155.51 | 34.6 |
| 9.1 | -0.65 | -0.94 | -0.60 | 0.02 | 0.06 | 0.26 | 4.56 | 4.37 | 4.32 | -0.07 | 0.08 | 0.02 | 1.369 | 1.614 | 148.85 | 33.4 |
| 9.2 | -0.83 | -1.30 | -0.70 | 0.07 | -0.17 | 0.41 | 4.53 | 4.26 | 4.17 | -0.07 | 0.04 | 0.02 | 1.318 | 1.638 | 152.78 | 34.7 |
| 9.3 | -0.98 | -1.08 | -0.61 | 0.05 | -0.07 | 0.27 | 4.48 | 3.90 | 4.31 | -0.06 | 0.00 | 0.30 | 1.310 | 1.615 | 152.21 | 34.3 |
| 9.4 | -1.10 | -1.10 | -0.69 | 0.18 | -0.06 | 0.30 | 3.80 | 3.57 | 3.87 | 0.00 | 0.02 | 0.15 | 1.205 | 1.555 | 148.13 | 34.0 |
| 9.5 | -0.92 | -0.89 | -0.83 | 0.07 | -0.08 | 0.24 | 3.68 | 3.36 | 3.85 | 0.08 | -0.06 | 0.20 | 1.196 | 1.519 | 146.30 | 33.1 |
| 9.6 | -0.96 | -0.85 | -0.83 | 0.05 | -0.09 | 0.33 | 3.72 | 3.51 | 3.54 | 0.06 | -0.06 | 0.29 | 1.186 | 1.512 | 147.16 | 33.1 |
| 9.7 | -1.00 | -0.93 | -0.71 | 0.00 | 0.01 | 0.12 | 3.48 | 3.37 | 3.57 | -0.05 | -0.10 | 0.28 | 1.163 | 1.495 | 146.95 | 32.8 |
| 9.8 | -1.03 | -0.91 | -1.05 | 0.16 | 0.00 | 0.07 | 3.29 | 3.08 | 3.49 | 0.00 | -0.09 | 0.27 | 1.104 | 1.488 | 147.79 | 33.6 |
| 9.9 | -0.87 | -0.96 | -0.82 | 0.10 | 0.08 | 0.07 | 3.04 | 3.19 | 3.07 | 0.07 | -0.03 | 0.14 | 1.081 | 1.434 | 143.84 | 32.3 |
| 10.0 | -0.61 | -0.89 | -0.72 | 0.08 | 0.10 | 0.17 | 2.87 | 2.79 | 3.01 | 0.05 | 0.02 | 0.13 | 1.059 | 1.364 | 138.29 | 30.7 |
| 10.1 | -0.71 | -0.74 | -0.60 | 0.03 | 0.00 | 0.19 | 3.17 | 2.78 | 3.09 | 0.06 | 0.06 | 0.20 | 1.096 | 1.374 | 140.63 | 30.4 |
| 10.2 | -0.72 | -0.66 | -0.60 | 0.03 | -0.02 | 0.10 | 2.95 | 2.79 | 3.19 | 0.08 | 0.07 | 0.17 | 1.093 | 1.362 | 140.79 | 30.0 |
| 10.3 | -0.71 | -0.53 | -0.75 | -0.01 | -0.06 | 0.16 | 2.95 | 2.87 | 3.06 | 0.04 | 0.00 | 0.22 | 1.089 | 1.359 | 141.91 | 30.0 |
| 10.4 | -0.60 | -0.54 | -0.52 | -0.03 | -0.02 | 0.03 | 2.91 | 2.83 | 2.90 | 0.09 | -0.01 | 0.18 | 1.091 | 1.321 | 139.21 | 28.7 |
| 10.5 | -0.84 | -0.56 | -0.54 | -0.01 | 0.05 | 0.04 | 2.85 | 2.83 | 2.89 | 0.00 | -0.02 | 0.14 | 1.069 | 1.337 | 142.25 | 29.6 |
| 10.6 | -0.68 | -0.67 | -0.68 | -0.01 | -0.01 | 0.08 | 2.67 | 2.89 | 2.92 | -0.01 | 0.00 | 0.18 | 1.055 | 1.338 | 143.79 | 29.9 |
| 10.7 | -0.75 | -0.85 | -0.90 | 0.00 | -0.01 | 0.05 | 2.79 | 2.80 | 2.88 | -0.01 | -0.05 | 0.16 | 1.028 | 1.375 | 149.06 | 31.5 |
| 10.8 | -0.84 | -0.89 | -0.90 | 0.05 | 0.02 | 0.04 | 2.71 | 2.72 | 2.66 | 0.01 | 0.00 | 0.17 | 0.990 | 1.362 | 149.13 | 32.0 |
| 10.9 | -0.97 | -0.99 | -0.84 | 0.03 | 0.04 | -0.03 | 2.60 | 2.60 | 2.61 | 0.04 | 0.01 | 0.14 | 0.957 | 1.360 | 150.22 | 32.6 |
| 11.0 | -0.85 | -0.92 | -0.85 | 0.01 | -0.02 | 0.03 | 2.37 | 2.36 | 2.49 | 0.04 | 0.02 | 0.10 | 0.919 | 1.311 | 146.18 | 32.0 |
| 11.1 | -0.86 | -0.96 | -0.84 | 0.01 | 0.00 | 0.04 | 2.37 | 2.36 | 2.41 | 0.06 | 0.00 | 0.10 | 0.908 | 1.309 | 147.26 | 32.2 |
| 11.2 | -0.91 | -0.98 | -0.98 | 0.00 | 0.04 | 0.04 | 2.32 | 2.20 | 2.38 | 0.01 | -0.02 | 0.10 | 0.876 | 1.313 | 149.06 | 33.2 |
| 11.3 | -0.92 | -0.95 | -0.91 | 0.02 | -0.02 | 0.03 | 2.25 | 2.15 | 2.30 | 0.07 | 0.01 | 0.13 | 0.863 | 1.293 | 148.04 | 32.9 |
| 11.4 | -0.92 | -0.92 | -0.99 | -0.01 | -0.02 | -0.01 | 2.14 | 2.07 | 2.15 | 0.06 | 0.00 | 0.15 | 0.830 | 1.278 | 147.63 | 33.4 |
| 11.5 | -0.90 | -0.86 | -0.87 | -0.06 | 0.02 | -0.03 | 2.02 | 1.95 | 2.04 | 0.03 | -0.04 | 0.09 | 0.810 | 1.238 | 144.27 | 32.6 |
| 11.6 | -0.88 | -0.83 | -0.87 | -0.02 | 0.02 | -0.01 | 1.92 | 1.93 | 1.97 | 0.02 | 0.02 | 0.09 | 0.795 | 1.222 | 143.66 | 32.6 |
| 11.7 | -0.84 | -0.85 | -0.83 | -0.04 | -0.01 | -0.01 | 1.84 | 1.87 | 1.89 | -0.01 | 0.03 | 0.07 | 0.777 | 1.202 | 142.58 | 32.5 |
| 11.8 | -0.78 | -0.85 | -0.83 | -0.02 | -0.03 | -0.01 | 1.77 | 1.74 | 1.83 | -0.02 | 0.00 | 0.05 | 0.755 | 1.180 | 141.09 | 32.5 |
| 11.9 | -0.70 | -0.78 | -0.78 | 0.02 | -0.03 | 0.01 | 1.76 | 1.68 | 1.77 | -0.03 | -0.05 | 0.06 | 0.755 | 1.151 | 138.88 | 31.5 |
| 12.0 | -0.70 | -0.74 | -0.77 | 0.01 | 0.03 | 0.03 | 1.75 | 1.63 | 1.73 | 0.02 | -0.01 | 0.04 | 0.749 | 1.138 | 138.41 | 31.2 |
| 12.1 | -0.76 | -0.70 | -0.75 | 0.01 | 0.00 | 0.00 | 1.71 | 1.59 | 1.69 | 0.02 | 0.01 | 0.08 | 0.736 | 1.131 | 138.75 | 31.5 |
| 12.2 | -0.70 | -0.62 | -0.74 | -0.01 | -0.01 | -0.04 | 1.63 | 1.56 | 1.64 | 0.01 | -0.03 | 0.07 | 0.729 | 1.104 | 136.47 | 30.7 |
| 12.3 | -0.72 | -0.64 | -0.70 | 0.00 | 0.01 | -0.06 | 1.59 | 1.57 | 1.57 | 0.01 | -0.03 | 0.02 | 0.718 | 1.096 | 136.66 | 30.8 |
| 12.4 | -0.66 | -0.64 | -0.67 | -0.02 | 0.02 | -0.02 | 1.56 | 1.52 | 1.52 | 0.04 | -0.01 | -0.02 | 0.710 | 1.078 | 135.50 | 30.5 |
| 12.5 | -0.68 | -0.62 | -0.64 | -0.01 | 0.03 | 0.00 | 1.46 | 1.44 | 1.47 | -0.02 | 0.01 | 0.00 | 0.689 | 1.059 | 134.15 | 30.6 |
| 12.6 | -0.66 | -0.60 | -0.62 | 0.00 | 0.00 | 0.02 | 1.42 | 1.47 | 1.46 | -0.02 | 0.02 | 0.00 | 0.690 | 1.051 | 134.17 | 30.3 |
| 12.7 | -0.61 | -0.63 | -0.62 | 0.02 | 0.02 | 0.05 | 1.37 | 1.37 | 1.41 | -0.01 | 0.01 | -0.02 | 0.668 | 1.034 | 133.08 | 30.6 |
| 12.8 | -0.54 | -0.55 | -0.59 | 0.02 | -0.01 | 0.05 | 1.35 | 1.34 | 1.36 | 0.03 | 0.01 | 0.02 | 0.670 | 1.006 | 130.47 | 29.5 |
| 13.0 | -0.49 | -0.53 | -0.49 | -0.01 | 0.01 | 0.05 | 1.25 | 1.30 | 1.25 | 0.00 | 0.00 | 0.03 | 0.656 | 0.966 | 127.25 | 28.6 |
| 13.5 | -0.43 | -0.42 | -0.42 | -0.01 | 0.00 | 0.04 | 1.11 | 1.09 | 1.14 | -0.03 | 0.01 | 0.03 | 0.620 | 0.898 | 122.85 | 27.7 |
| 14.0 | -0.34 | -0.31 | -0.30 | 0.01 | 0.01 | 0.01 | 1.05 | 1.00 | 1.01 | -0.01 | 0.00 | 0.03 | 0.613 | 0.831 | 117.91 | 25.6 |
| 14.5 | -0.18 | -0.18 | -0.22 | 0.01 | -0.01 | 0.04 | 0.91 | 0.92 | 0.92 | 0.01 | 0.02 | 0.01 | 0.609 | 0.752 | 110.57 | 22.8 |
| 15.0 | -0.12 | -0.08 | -0.12 | -0.03 | 0.00 | 0.00 | 0.86 | 0.96 | 0.93 | 0.00 | 0.01 | -0.03 | 0.638 | 0.717 | 109.02 | 20.2 |
| 15.5 | -0.11 | -0.13 | -0.11 | 0.00 | -0.01 | 0.04 | 0.77 | 0.80 | 0.77 | 0.01 | -0.01 | 0.01 | 0.580 | 0.674 | 105.84 | 21.4 |
| 16.0 | -0.06 | -0.09 | -0.04 | 0.01 | 0.00 | 0.01 | 0.71 | 0.72 | 0.76 | -0.01 | 0.00 | 0.02 | 0.579 | 0.632 | 102.53 | 20.0 |
| 16.5 | -0.02 | -0.06 | -0.05 | 0.01 | -0.01 | 0.03 | 0.68 | 0.67 | 0.68 | 0.01 | 0.00 | 0.01 | 0.563 | 0.601 | 100.53 | 19.7 |
| 17.0 | 0.02 | 0.00 | -0.01 | 0.01 | -0.01 | 0.03 | 0.60 | 0.57 | 0.57 | -0.02 | 0.00 | 0.03 | 0.541 | 0.535 | 92.20 | 18.8 |
| 17.5 | 0.08 | 0.07 | 0.07 | 0.00 | 0.00 | 0.02 | 0.52 | 0.52 | 0.52 | 0.00 | 0.00 | 0.03 | 0.546 | 0.476 | 84.39 | 16.6 |
| 18.0 | 0.12 | 0.09 | 0.12 | 0.00 | 0.01 | 0.02 | 0.53 | 0.48 | 0.50 | 0.00 | -0.01 | 0.04 | 0.557 | 0.451 | 82.33 | 15.3 |
| 18.5 | 0.17 | 0.18 | 0.17 | 0.00 | 0.00 | 0.01 | 0.42 | 0.41 | 0.41 | 0.01 | 0.01 | 0.03 | 0.558 | 0.370 | 69.35 | 13.0 |
| 19.0 | 0.21 | 0.22 | 0.22 | 0.00 | 0.00 | 0.01 | 0.39 | 0.38 | 0.38 | 0.00 | 0.00 | 0.03 | 0.574 | 0.332 | 63.99 | 11.3 |
| 19.5 | 0.30 | 0.30 | 0.31 | 0.00 | -0.01 | 0.00 | 0.37 | 0.36 | 0.37 | 0.01 | -0.01 | 0.02 | 0.622 | 0.294 | 58.10 | 8.4 |
| 20.0 | 0.36 | 0.35 | 0.36 | 0.00 | 0.00 | 0.01 | 0.40 | 0.37 | 0.38 | 0.00 | 0.00 | 0.02 | 0.662 | 0.290 | 58.73 | 7.0 |
| 20.5 | 0.29 | 0.34 | 0.33 | 0.00 | 0.00 | -0.01 | 0.43 | 0.40 | 0.45 | 0.00 | 0.00 | 0.04 | 0.653 | 0.329 | 68.26 | 8.1 |
| 21.0 | 0.31 | 0.31 | 0.30 | 0.00 | 0.00 | 0.01 | 0.33 | 0.33 | 0.34 | 0.00 | 0.00 | 0.02 | 0.615 | 0.270 | 57.37 | 8.2 |
| 21.5 | 0.37 | 0.36 | 0.36 | 0.00 | 0.00 | 0.00 | 0.29 | 0.29 | 0.29 | 0.00 | 0.00 | 0.02 | 0.643 | 0.226 | 49.22 | 6.5 |
| 22.0 | 0.41 | 0.40 | 0.40 | 0.00 | 0.00 | 0.00 | 0.30 | 0.29 | 0.29 | 0.01 | 0.01 | 0.02 | 0.671 | 0.219 | 48.78 | 5.5 |
| 22.5 | 0.39 | 0.42 | 0.41 | 0.00 | 0.00 | -0.01 | 0.29 | 0.29 | 0.29 | 0.00 | 0.00 | 0.00 | 0.671 | 0.215 | 49.05 | 5.5 |
| 23.0 | 0.43 | 0.43 | 0.43 | 0.00 | 0.00 | 0.00 | 0.26 | 0.27 | 0.27 | 0.00 | 0.00 | 0.01 | 0.684 | 0.195 | 45.47 | 4.8 |
| 23.5 | 0.45 | 0.46 | 0.46 | 0.00 | 0.00 | 0.00 | 0.25 | 0.25 | 0.25 | 0.00 | 0.00 | 0.01 | 0.698 | 0.179 | 42.53 | 4.2 |
| 24.0 | 0.46 | 0.47 | 0.47 | 0.00 | 0.00 | 0.00 | 0.24 | 0.24 | 0.24 | 0.00 | 0.00 | 0.01 | 0.705 | 0.169 | 41.02 | 3.9 |
| 24.5 | 0.49 | 0.49 | 0.48 | 0.00 | 0.00 | 0.00 | 0.23 | 0.22 | 0.23 | 0.00 | 0.00 | 0.01 | 0.715 | 0.159 | 39.42 | 3.6 |
| 25.0 | 0.49 | 0.50 | 0.50 | 0.00 | 0.00 | 0.00 | 0.22 | 0.21 | 0.22 | 0.00 | 0.00 | 0.01 | 0.721 | 0.149 | 37.74 | 3.3 |

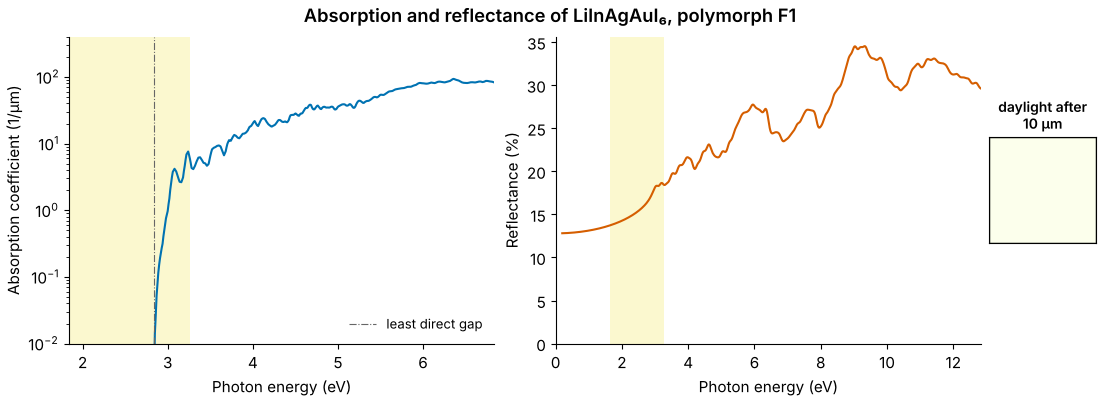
Ordering F1-1 (P1). The absorption coefficient of the mean permittivity (left), and the reflectance face on as a mean over polarisations, smoothed by 0.05 eV (middle), moved up by 0.61 eV to HSE06's gap. Yellow marks the visible range. The square is the colour of daylight after 10 µm of the crystal, with no loss to reflection.

Daylight that has passed 10 µm of the crystal has the CIELAB coordinates L* 100, a* -5, b* 9, which is pale yellow-green. With no shift it has L* 82, a* 31, b* 139, which is yellow. Daylight and the eye are the CIE's standards, D65 and the observer of 1931.

These are the most prominent peaks of the mean ε₂ between bands below 13 eV, after smoothing by 0.1 eV. The shares are those of the transitions within 0.25 eV of each, by the shells on which they start and end.

| Energy (eV) | ε₂ | Largest shares |
| --- | --- | --- |
| 5.96 | 6.20 | I p → I p 18% and I p → In p 9% |
| 7.52 | 5.47 | I p → I p 14%, I p → In p 12% and I p → I d 12% |
| 8.70 | 5.44 | I p → I d 23%, I p → I p 13% and I p → In p 9% |

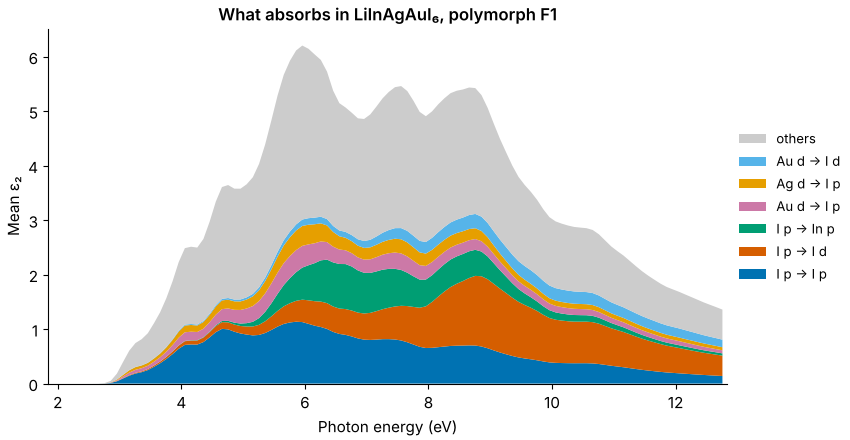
Ordering F1-1 (P1). The mean ε₂, moved up by 0.61 eV to HSE06's gap, smoothed by 0.1 eV and split by the shells on which its transitions start and end. The shares are those at the coarser mesh's points, by the states' weights in the atoms' spheres.

#### Energy loss and films

A fast electron loses energy in proportion to −Im(1/ε), which peaks at a plasmon, where ε₁ passes through zero. A peak at which ε₁ stays far from zero comes from transitions between bands, and the main plasmon can lie above the range shown. Local fields, which are left out, move such peaks, and transitions above 30 eV count here only by their static part.

A free-standing film of thickness d passes the share |(1 − r²) e^(iδ) / (1 − r² e^(2iδ))|² of the light, with r = (√ε − 1)/(√ε + 1) and δ = 2π √ε d/λ. The table gives it in %, for the mean permittivity.

| Wavelength (nm) | 50 nm | 200 nm | 1000 nm |
| --- | --- | --- | --- |
| 193 | 1.0 | 0.0 | 0.0 |
| 248 | 11.5 | 0.1 | 0.0 |
| 355 | 46.9 | 22.2 | 0.2 |
| 405 | 44.7 | 26.2 | 1.4 |
| 486 | 53.5 | 91.7 | 53.5 |
| 589 | 59.5 | 55.9 | 56.8 |
| 656 | 63.4 | 62.9 | 67.9 |
| 1064 | 80.2 | 81.3 | 99.4 |
| 1550 | 89.3 | 59.8 | 73.9 |
| 2500 | 95.5 | 65.8 | 68.8 |

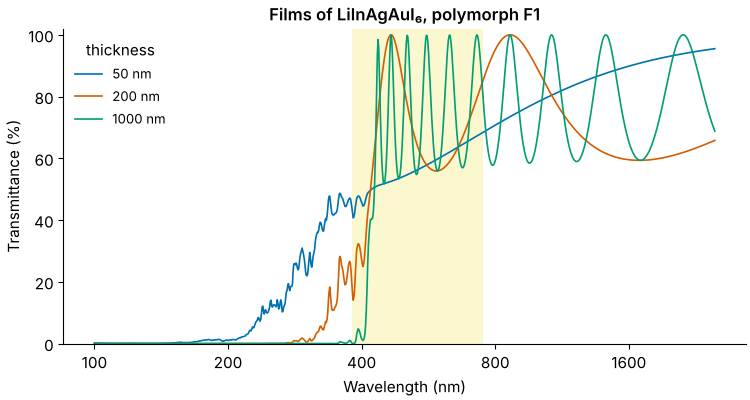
Ordering F1-1 (P1). The transmittance of free-standing films of fine grains, with their interference fringes, moved up by 0.61 eV to HSE06's gap. Yellow marks the visible range.

#### Refractive index

Under the gap the principal indices are the roots of the tensor's eigenvalues, and the birefringence is the greatest less the least. The lattice's part, which lowers the index in the infrared, is left out.

| Wavelength (nm) | Least | Middle | Greatest | Mean | Birefringence |
| --- | --- | --- | --- | --- | --- |
| 486 | 2.247 | 2.296 | 2.366 | 2.303 | 0.119 |
| 589 | 2.174 | 2.221 | 2.285 | 2.227 | 0.111 |
| 656 | 2.150 | 2.195 | 2.258 | 2.201 | 0.108 |
| 1064 | 2.096 | 2.139 | 2.197 | 2.144 | 0.101 |
| 1550 | 2.080 | 2.123 | 2.179 | 2.128 | 0.099 |
| 2500 | 2.072 | 2.115 | 2.170 | 2.119 | 0.098 |
| 5000 | 2.069 | 2.111 | 2.166 | 2.115 | 0.097 |

The Abbe number is (n₅₈₉ − 1)/(n₄₈₆ − n₆₅₆) = 1.2266/0.10206 = 12. Infrared phonons and excitons, which are missing, would both lower it.

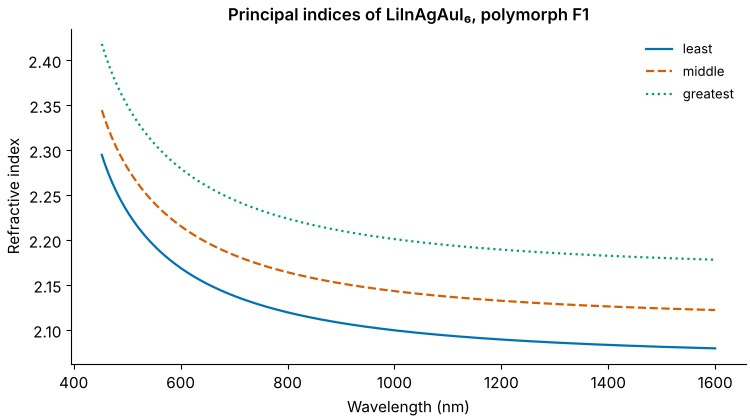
Ordering F1-1 (P1). The three principal refractive indices where the crystal doesn't absorb by direct transitions, moved up by 0.61 eV to HSE06's gap. The lattice's part is left out.

Up to 2.13 eV the mean permittivity fits Sellmeier's form n² = 2.5188 + 1.9511 λ²/(λ² − 0.06958), with λ in µm, and misses by 2.3e-04 as a root mean square. From it come the group index, n − λ dn/dλ, and the dispersion of the group velocity, λ³/(2πc²) d²n/dλ². The lattice's part, which turns the dispersion negative in the infrared, is left out.

| Wavelength (nm) | Index | Group index | Dispersion (fs²/mm) |
| --- | --- | --- | --- |
| 589 | 2.227 | 2.502 | 1113 |
| 656 | 2.201 | 2.405 | 871 |
| 1064 | 2.144 | 2.208 | 387 |
| 1550 | 2.128 | 2.156 | 240 |
| 2500 | 2.119 | 2.130 | 141 |

#### Excitons

The gap is indirect, so this is the exciton between the two band edges, and not the one that light makes directly. The band structure's run gave the edges' curvatures along x, y and z, as inverse masses in units of the free electron's: 0.829, 0.703, 0.115 for holes and 2.068, 1.228, 1.806 for electrons. Their means are 0.549 and 1.701, so the reduced mass is μ = 1/(0.549 + 1.701) = 0.445. With the electronic permittivity ε = 4.47, the hydrogen model binds an exciton by 13.606 eV × μ/ε² = 303 meV, at a radius of 0.529 Å × ε/μ = 5.3 Å. That radius is under 8 Å, the least at which the model is trusted here, so the number only says that the exciton is tightly bound.

#### As a solar absorber

A film of thickness d with a mirror behind it absorbs the share 1 − exp(−2αd) of each energy in the standard spectrum AM1.5G (ASTM G173, 1000 W/m²), which gives its short-circuit current J. Its dark current is taken as the emission of a perfect absorber with its gap of 2.6925 eV, without spin–orbit coupling, at 300 K: J₀ = 2πq (kT)³ (x² + 2x + 2) exp(−x)/(h³c²) = 1.77e-39 mA/cm², with q the electron's charge and x the gap over kT. So a weak edge lowers the current, and isn't allowed to raise the open-circuit voltage, V = kT ln(J/J₀ + 1)/q. The efficiency is the greatest power on the diode's curve, J × V × the fill factor, over the sunlight's. All the sunlight above the gap would give 4.1 mA/cm² and 9.0%, which is Shockley and Queisser's limit. Defects, reflection and transport are left out.

| Thickness (nm) | J (mA/cm²) | Share of the light above the gap (%) | V (V) | Fill factor | Efficiency (%) |
| --- | --- | --- | --- | --- | --- |
| 50 | 0.77 | 19 | 2.300 | 0.939 | 1.7 |
| 100 | 1.19 | 29 | 2.311 | 0.939 | 2.6 |
| 200 | 1.62 | 40 | 2.319 | 0.939 | 3.5 |
| 500 | 2.02 | 50 | 2.325 | 0.939 | 4.4 |
| 1000 | 2.22 | 54 | 2.327 | 0.939 | 4.8 |
| 2000 | 2.38 | 59 | 2.329 | 0.940 | 5.2 |
| 5000 | 2.56 | 63 | 2.331 | 0.940 | 5.6 |

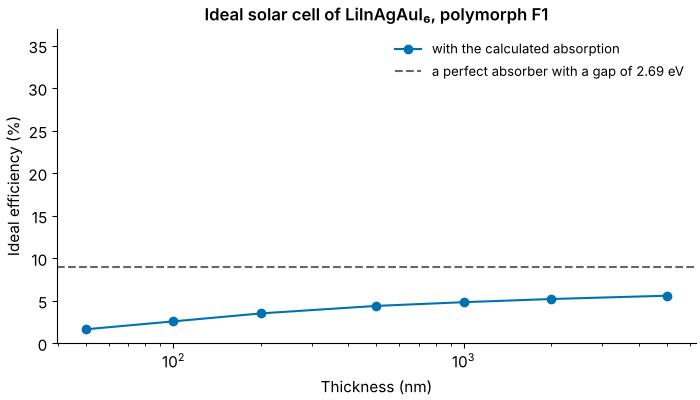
Ordering F1-1 (P1). An ideal solar cell's efficiency against the film's thickness, with two passes of the light and a perfect absorber's dark current.

#### Error bars

Each value was found again from the coarser mesh's spectrum, and with the gap raised by its own error bar. Its error bar is the root of the sum of the two changes' squares. That covers the sampling of the Brillouin zone alone, and not along a₃, where both meshes have the same count. The last column has each value with r²SCAN+rVV10's own gap, and so shows how much it hangs on the functional. Neither covers excitons, local fields or the lattice's motion.

|  | Finer mesh | Coarser mesh | Gap raised by its error bar | ± | With no shift |
| --- | --- | --- | --- | --- | --- |
| Mean electronic permittivity after the shift | 4.470 | 4.473 | 4.469 | 0.003 | 4.823 |
| Least principal permittivity | 4.275 | 4.277 | 4.274 | 0.003 | 4.601 |
| Greatest principal permittivity | 4.684 | 4.690 | 4.684 | 0.005 | 5.069 |
| Mean index at 589 nm | 2.2266 | 2.2276 | 2.2264 | 0.0010 | 2.3817 |
| Birefringence at 589 nm without local fields | 0.1114 | 0.1120 | 0.1113 | 0.0006 | 0.1263 |
| Abbe number | 12.0 | 12.0 | 12.0 | 0.0 | – |
| Energy at which absorption first reaches 1 per µm (eV) | 3.001 | 3.018 | 3.001 | 0.017 | 2.406 |
| Absorption 0.5 eV above the least direct gap (1/µm) | 5.38 | 5.04 | 5.37 | 0.34 | 4.34 |
| Absorption 1 eV above the least direct gap (1/µm) | 11.98 | 17.62 | 11.97 | 5.64 | 9.97 |
| Ideal solar efficiency of a 500 nm film (%) | 4.41 | 4.17 | 4.40 | 0.24 | 12.60 |
| Ideal solar efficiency of a 2 µm film (%) | 5.22 | 4.98 | 5.21 | 0.23 | 14.35 |
| Solar limit of a perfect absorber with the same gap (%) | 8.96 | 8.96 | 8.95 | 0.02 | 21.00 |
| Reflectance at 589 nm (%) | 14.45 | 14.46 | 14.45 | 0.01 | 16.69 |

The error bar of HSE06's gaps is the 0.0009 eV between its two meshes, and covers the mesh alone.

### Ordering S9 (P1)

#### Set-up

The cell has 20 atoms, and these vectors in Å, which fix the axes x, y and z and all fractional coordinates: a₁ = (6.0876, -0.0152, -0.0061); a₂ = (2.9342, 7.2327, -0.0285); a₃ = (2.9178, 1.2612, 16.9906). The ground state is that of r²SCAN+rVV10 in VASP, at 600 eV on a 4×3×2 mesh, with 192 valence electrons.

```
       N       E                     dE             d eps       ncg     rms          rms(c)
DAV:   1    -0.492684814260E+03   -0.49268E+03   -0.67034E+00  5670   0.184E+01    0.600E+00
DAV:   2    -0.492576227952E+03    0.10859E+00   -0.73588E-01  6495   0.109E+01    0.499E+00
DAV:   3    -0.492585933767E+03   -0.97058E-02   -0.34027E-01  6510   0.444E+00    0.279E+00
DAV:   4    -0.492584048529E+03    0.18852E-02   -0.99625E-02  5475   0.532E+00    0.552E-01
DAV:   5    -0.492583126051E+03    0.92248E-03   -0.28441E-02  6045   0.202E+00    0.309E-01
DAV:   6    -0.492583187231E+03   -0.61180E-04   -0.69189E-03  6240   0.823E-01    0.285E-01
DAV:   7    -0.492583213339E+03   -0.26108E-04   -0.78407E-04  6150   0.218E-01    0.157E-01
DAV:   8    -0.492583208706E+03    0.46332E-05   -0.17129E-04  6270   0.157E-01    0.483E-02
DAV:   9    -0.492583199504E+03    0.92013E-05   -0.21758E-04  6045   0.122E-01    0.265E-02
DAV:  10    -0.492583203504E+03   -0.39994E-05   -0.78331E-06  2730   0.328E-02
   1 F= -.49258320E+03 E0= -.49258320E+03  d E =-.872802E-12
```

Its density was then held while many empty bands were found on other meshes. ε₂ is the sum of the squared dipoles of all the vertical transitions at each energy, integrated by tetrahedra, and ε₁ follows from it by the Kramers–Kronig relation. This treats electrons and holes as independent, so it has no excitons, no local fields and no transitions that need a phonon. These are the optical run's main settings.

```
ENCUT = 600
NBANDS = 311
ISMEAR = -5
SIGMA = 0.03
METAGGA = R2SCAN
LUSE_VDW = True
BPARAM = 11.95
CPARAM = 0.0093
ICHARG = 11
LOPTICS = True
OMEGAMAX = 120
NEDOS = 12001
CSHIFT = 1e-06
```

#### Convergence

On the 4×3×2 mesh VASP's real part begins with the static tensor:

```
  frequency dependent      REAL DIELECTRIC FUNCTION (independent particle, no local field effects) density-density
     E(ev)        X           Y           Z          XY          YZ          ZX
    0.000000    4.741206    4.890731    4.627682   -0.037697   -0.138223    0.010359
```

On the 6×5×2 mesh VASP's real part begins with the static tensor:

```
  frequency dependent      REAL DIELECTRIC FUNCTION (independent particle, no local field effects) density-density
     E(ev)        X           Y           Z          XY          YZ          ZX
    0.000000    4.746126    4.890110    4.635295   -0.039060   -0.137255    0.011217
```

| Mesh | Distinct points | Bands | Complete to (eV) | Least direct gap (eV) | ε₁(0) along x | Along y | Along z | Mean |
| --- | --- | --- | --- | --- | --- | --- | --- | --- |
| 4×3×2 | 14 | 330 | 25.26 | 2.272 | 4.741 | 4.891 | 4.628 | 4.753 |
| 6×5×2 | 32 | 360 | 27.12 | 2.272 | 4.746 | 4.890 | 4.635 | 4.757 |

A run is complete up to its top band's lowest level, measured from the valence top. VASP rounds the number of bands up to suit its processors, so two meshes can have unlike numbers. The finer mesh is the one used from here on. As a check, the static limit was also summed directly from the dipoles at the mesh's points, as ε = 1 + (8π e²/V) Σ w r²/ΔE, where r² is the squared dipole as a mean over x, y and z, with e² = 14.400 eV Å, V = 749.18 Å³ and w each point's weight with its spins. That gives 4.759, against 4.757 from VASP. Up to 23 eV, where both runs are complete, this sum is 4.725 on the coarser mesh and 4.720 on the finer. The table shows how this sum and the oscillator strengths build up with the transitions' energy.

| Up to (eV) | ε₁(0) so far | Electrons' worth of strength |
| --- | --- | --- |
| 3 | 1.112 | 0.45 |
| 4 | 1.501 | 3.14 |
| 5 | 2.064 | 9.35 |
| 6 | 2.731 | 20.25 |
| 7 | 3.233 | 31.79 |
| 8 | 3.670 | 45.18 |
| 9 | 4.019 | 58.71 |
| 10 | 4.220 | 68.53 |
| 12 | 4.454 | 83.50 |
| 14 | 4.561 | 93.27 |
| 16 | 4.630 | 101.56 |
| 18 | 4.669 | 107.57 |
| 20 | 4.694 | 112.65 |
| 22 | 4.713 | 117.10 |
| 24 | 4.727 | 120.98 |
| 26 | 4.737 | 124.38 |
| 28 | 4.745 | 127.46 |
| 30 | 4.749 | 129.71 |
| all | 4.759 | 139.53 |

A complete set of bands would give about the cell's 192 electrons, so 52 are missing, all in transitions above 27.12 eV. One electron's strength at the energy ΔE adds (4π e² ħ²/mV)/ΔE² = 1.84 eV²/ΔE² to the static permittivity. So the permittivity here is too low, by at most 52 × 1.84/27.12² = 0.13, and by less as far as those transitions lie higher.

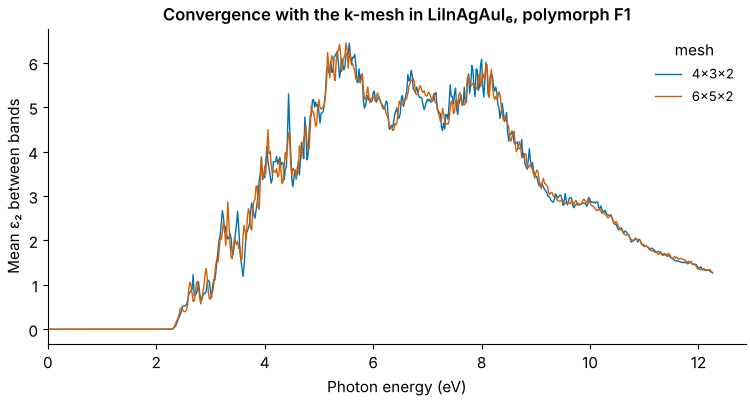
Ordering S9 (P1). The mean ε₂ of transitions between bands on each k-mesh, as calculated, with no shift and no further smoothing.

#### The gap

The band edges were sought on the finer mesh and in a further run at the held density, at Γ and at the band edges' own points. These are VASP's levels in eV round the gap, where the edges and the least direct gap lie.

```
 k-point     2 :       0.5000    0.0000    0.5000
  band No.  band energies     occupation
     95       1.4284      2.00000
     96       1.7311      2.00000
     97       4.0341      0.00000
     98       4.3148      0.00000
 k-point     3 :       0.0000    0.0000    0.0000
  band No.  band energies     occupation
     95       1.4406      2.00000
     96       1.5325      2.00000
     97       3.8348      0.00000
     98       4.3433      0.00000
 k-point     1 :       0.5000    0.0000    0.0000
  band No.  band energies     occupation
     95       1.4349      2.00000
     96       1.7239      2.00000
     97       3.9961      0.00000
     98       4.3355      0.00000
```

So r²SCAN+rVV10 has the valence top at (0.5, 0, 0.5) and the conduction bottom at Γ, and its gap is 3.8348 − 1.7311 = 2.104 eV. The least direct gap is 2.272 eV, at (0.5, 0, 0).

A semilocal functional tends to make gaps too narrow, so the levels were calculated again in the hybrid HSE06. A gap needs fewer k-points than a spectrum does. It was run at 500 eV on a 3×3×1 mesh, with the band edges' own points added at no weight where the mesh lacks them. r²SCAN was run first with the same settings and no rVV10, to give the starting orbitals and a gap to compare with.

```
 k-point     6 :       0.5000    0.0000    0.5000
  band No.  band energies     occupation
     95       1.4362      2.00000
     96       1.7385      2.00000
     97       4.0499      0.00000
     98       4.3280      0.00000
 k-point     1 :       0.0000    0.0000    0.0000
  band No.  band energies     occupation
     95       1.4474      2.00000
     96       1.5406      2.00000
     97       3.8629      0.00000
     98       4.3555      0.00000
```

Its gap is 3.8629 − 1.7385 = 2.124 eV, and its least direct gap among these few points 2.311 eV. The hybrid then took these settings and cycles.

```
ENCUT = 500
NBANDS = 120
GGA = PE
LHFCALC = True
HFSCREEN = 0.20787
PRECFOCK = Fast
```

```
       N       E                     dE             d eps       ncg     rms          rms(c)
DAV:   1    -0.500500678052E+02   -0.50050E+02   -0.26493E+00  2460   0.184E+01    0.595E+00
DAV:   2    -0.501023163216E+02   -0.52249E-01   -0.41729E-01  2580   0.241E+00    0.483E+00
DAV:   3    -0.501025368919E+02   -0.22057E-03   -0.32162E-02  2880   0.131E+00    0.362E+00
DAV:   4    -0.501008586061E+02    0.16783E-02   -0.63634E-03  2640   0.758E-01    0.264E+00
DAV:   5    -0.501002851991E+02    0.57341E-03   -0.64758E-04  1140   0.385E-01    0.188E+00
DAV:   6    -0.501001404564E+02    0.14474E-03   -0.17718E-03  1640   0.283E-01    0.145E+00
DAV:   7    -0.501001022577E+02    0.38199E-04   -0.25230E-04  1080   0.193E-01
   1 F= -.50100102E+02 E0= -.50100102E+02  d E =-.202307E-25
```

These are its levels at every point that was run.

```
 k-point     1 :       0.0000    0.0000    0.0000
  band No.  band energies     occupation
     95       1.0131      2.00000
     96       1.1022      2.00000
     97       4.0322      0.00000
     98       4.5911      0.00000
 k-point     2 :       0.3333    0.0000    0.0000
  band No.  band energies     occupation
     95       0.9872      2.00000
     96       1.2511      2.00000
     97       4.3391      0.00000
     98       4.4817      0.00000
 k-point     3 :       0.0000    0.3333    0.0000
  band No.  band energies     occupation
     95       0.8903      2.00000
     96       1.0977      2.00000
     97       4.2320      0.00000
     98       4.5657      0.00000
 k-point     4 :       0.3333    0.3333    0.0000
  band No.  band energies     occupation
     95       1.0803      2.00000
     96       1.2514      2.00000
     97       4.3511      0.00000
     98       4.4800      0.00000
 k-point     5 :      -0.3333    0.3333    0.0000
  band No.  band energies     occupation
     95       1.0430      2.00000
     96       1.1506      2.00000
     97       4.3417      0.00000
     98       4.4632      0.00000
 k-point     6 :       0.5000    0.0000    0.5000
  band No.  band energies     occupation
     95       0.9871      2.00000
     96       1.3190      2.00000
     97       4.2581      0.00000
     98       4.5592      0.00000
```

The valence top lies at (0.5, 0, 0.5) and the conduction bottom at Γ, so the gap is 4.0322 − 1.3190 = 2.713 eV. Among these points the least direct gap is 2.930 eV, at Γ. At the same settings the hybrid thus changes the gap by +0.589 eV. Those settings, with no rVV10, a lower cutoff and fewer points, take the gap from r²SCAN+rVV10's 2.104 to 2.124 eV, which no error bar here covers. Against the gap of the spectrum's own bands, HSE06's lies 2.7132 − 2.1037 = 0.6095 eV higher. Moving all their empty levels up by that puts their least direct gap at 2.272 + 0.610 = 2.88 eV.

For an error bar both were run again on a 2×2×1 mesh. First r²SCAN, then HSE06:

```
 k-point     5 :       0.5000    0.0000    0.5000
  band No.  band energies     occupation
     95       1.4373      2.00000
     96       1.7395      2.00000
     97       4.0505      0.00000
     98       4.3285      0.00000
 k-point     1 :       0.0000    0.0000    0.0000
  band No.  band energies     occupation
     95       1.4487      2.00000
     96       1.5413      2.00000
     97       3.8635      0.00000
     98       4.3560      0.00000
```

```
 k-point     5 :       0.5000    0.0000    0.5000
  band No.  band energies     occupation
     95       0.9879      2.00000
     96       1.3195      2.00000
     97       4.2599      0.00000
     98       4.5608      0.00000
 k-point     1 :       0.0000    0.0000    0.0000
  band No.  band energies     occupation
     95       1.0142      2.00000
     96       1.1018      2.00000
     97       4.0351      0.00000
     98       4.5928      0.00000
```

Here the gaps are 3.8635 − 1.7395 = 2.124 eV and 4.0351 − 1.3195 = 2.716 eV, so the hybrid's change is +0.592 eV. HSE06's gaps on the two meshes differ by |2.7132 − 2.7156| = 0.0024 eV.

Heavy atoms' orbitals make up part of the band edges, so r²SCAN was also run with spinors and spin–orbit coupling, self-consistently on a 3×3×1 mesh with the band edges' own points added. Without the coupling it gave edges that are already printed above. These are the edges with it, where each level holds one electron.

```
 k-point     5 :       0.3333    0.3333    0.0000
  band No.  band energies     occupation
    189       1.5452      1.00000
    190       1.5661      1.00000
    191       1.8139      1.00000
    192       1.8535      1.00000
    193       4.1431      0.00000
    194       4.1816      0.00000
    195       4.2716      0.00000
    196       4.2911      0.00000
 k-point     1 :       0.0000    0.0000    0.0000
  band No.  band energies     occupation
    189       1.5371      1.00000
    190       1.5371      1.00000
    191       1.6999      1.00000
    192       1.6999      1.00000
    193       3.8836      0.00000
    194       3.8836      0.00000
    195       4.3798      0.00000
    196       4.3798      0.00000
```

The gap goes from 3.8629 − 1.7385 = 2.124 eV to 3.8836 − 1.8535 = 2.030 eV, a change of -0.094 eV. Added to HSE06's gap, that gives 2.62 eV. The spectrum below leaves the coupling out.

#### Which transitions are allowed

A transition's oscillator strength along an axis is f = ΔE |r|² / (ħ²/2m), with r the dipole between its two states, read from VASP's file WAVEDER. It is added up over degenerate levels, for one spin. ħ²/2m is 3.810 eV Å². Here and below, physical constants are CODATA's. V1 is the highest filled band and C1 the lowest empty one. Here a transition counts as allowed if f reaches 0.05 along some axis, as forbidden if it stays under 0.001, and as weak in between. These are the lowest at the points of the further run, among those from at most the 11 highest filled bands to at most the 7 lowest empty ones, with r²SCAN+rVV10's own energies.

At (0.5, 0, 0):

| ΔE (eV) | From | To | r² along x, y, z (Å²) | f along x | f along y | f along z | Kind |
| --- | --- | --- | --- | --- | --- | --- | --- |
| 2.272 | V1 (I p 52%, Au d 22% and Ag d 19%) | C1 (In s 50% and I p 38%) | 0.0031, 0.0519, 0.0426 | 0.0019 | 0.0310 | 0.0254 | weak |
| 2.561 | V2 (I p 61%, Au d 21% and Ag d 16%) | C1 (In s 50% and I p 38%) | 0.0010, 0.0092, 0.0734 | 0.0007 | 0.0062 | 0.0493 | weak |
| 2.612 | V1 (I p 52%, Au d 22% and Ag d 19%) | C2 (In s 49% and I p 43%) | 0.0352, 0.0164, 0.0004 | 0.0241 | 0.0112 | 0.0003 | weak |
| 2.638 | V3 (I p 58%, Au d 20% and Ag d 18%) | C1 (In s 50% and I p 38%) | 0.0025, 0.0005, 0.1025 | 0.0018 | 0.0003 | 0.0710 | allowed |
| 2.772 | V4 (I p 58% and Au d 29%) | C1 (In s 50% and I p 38%) | 0.0007, 0.0000, 0.1530 | 0.0005 | 0.0000 | 0.1113 | allowed |
| 2.895 | V5 (I p 90%) | C1 (In s 50% and I p 38%) | 0.0220, 0.0002, 0.0002 | 0.0167 | 0.0001 | 0.0001 | weak |
| 2.901 | V2 (I p 61%, Au d 21% and Ag d 16%) | C2 (In s 49% and I p 43%) | 0.0200, 0.0001, 0.0811 | 0.0152 | 0.0001 | 0.0617 | allowed |
| 2.978 | V3 (I p 58%, Au d 20% and Ag d 18%) | C2 (In s 49% and I p 43%) | 0.0016, 0.0162, 0.0037 | 0.0012 | 0.0126 | 0.0029 | weak |
| 2.984 | V6 (I p 86%) | C1 (In s 50% and I p 38%) | 0.0098, 0.0002, 0.0000 | 0.0077 | 0.0002 | 0.0000 | weak |
| 3.069 | V7 (I p 59%, Ag d 24% and Au d 14%) | C1 (In s 50% and I p 38%) | 0.3155, 0.0060, 0.1691 | 0.2542 | 0.0048 | 0.1362 | allowed |
| 3.111 | V4 (I p 58% and Au d 29%) | C2 (In s 49% and I p 43%) | 0.0117, 0.0004, 0.0652 | 0.0095 | 0.0003 | 0.0533 | allowed |
| 3.116 | V8 (I p 73%, Ag d 12% and Au d 12%) | C1 (In s 50% and I p 38%) | 0.0594, 0.1386, 0.0042 | 0.0486 | 0.1133 | 0.0034 | allowed |

At (0.5, 0, 0.5):

| ΔE (eV) | From | To | r² along x, y, z (Å²) | f along x | f along y | f along z | Kind |
| --- | --- | --- | --- | --- | --- | --- | --- |
| 2.303 | V1 (I p 53%, Au d 22% and Ag d 20%) | C1 (In s 51% and I p 40%) | 0.0407, 0.0072, 0.1346 | 0.0246 | 0.0044 | 0.0814 | allowed |
| 2.584 | V1 (I p 53%, Au d 22% and Ag d 20%) | C2 (In s 48% and I p 42%) | 0.0009, 0.0724, 0.0064 | 0.0006 | 0.0491 | 0.0044 | weak |
| 2.606 | V2 (I p 60%, Au d 22% and Ag d 15%) | C1 (In s 51% and I p 40%) | 0.0489, 0.0092, 0.0369 | 0.0334 | 0.0063 | 0.0252 | weak |
| 2.691 | V3 (I p 57%, Au d 20% and Ag d 19%) | C1 (In s 51% and I p 40%) | 0.0081, 0.0257, 0.0622 | 0.0057 | 0.0181 | 0.0439 | weak |
| 2.777 | V4 (I p 63% and Au d 25%) | C1 (In s 51% and I p 40%) | 0.0190, 0.0009, 0.0151 | 0.0138 | 0.0006 | 0.0110 | weak |
| 2.886 | V2 (I p 60%, Au d 22% and Ag d 15%) | C2 (In s 48% and I p 42%) | 0.0075, 0.0051, 0.0540 | 0.0057 | 0.0039 | 0.0409 | weak |
| 2.959 | V5 (I p 89%) | C1 (In s 51% and I p 40%) | 0.0032, 0.0013, 0.0008 | 0.0025 | 0.0010 | 0.0006 | weak |
| 2.971 | V3 (I p 57%, Au d 20% and Ag d 19%) | C2 (In s 48% and I p 42%) | 0.0181, 0.0061, 0.0380 | 0.0141 | 0.0048 | 0.0296 | weak |
| 3.058 | V4 (I p 63% and Au d 25%) | C2 (In s 48% and I p 42%) | 0.0000, 0.0018, 0.0555 | 0.0000 | 0.0014 | 0.0445 | weak |
| 3.066 | V6 (I p 82%) | C1 (In s 51% and I p 40%) | 0.0242, 0.0237, 0.0351 | 0.0194 | 0.0191 | 0.0282 | weak |
| 3.117 | V7 (I p 58%, Ag d 21% and Au d 17%) | C1 (In s 51% and I p 40%) | 0.0231, 0.0662, 0.0041 | 0.0189 | 0.0542 | 0.0034 | allowed |
| 3.182 | V8 (I p 88%) | C1 (In s 51% and I p 40%) | 0.0032, 0.0246, 0.0050 | 0.0027 | 0.0206 | 0.0042 | weak |

At Γ:

| ΔE (eV) | From | To | r² along x, y, z (Å²) | f along x | f along y | f along z | Kind |
| --- | --- | --- | --- | --- | --- | --- | --- |
| 2.302 | V1 (I p 62%, Ag d 23% and Au d 12%) | C1 (In s 44%, I p 36% and I s 11%) | 0.5143, 0.0608, 0.0113 | 0.3108 | 0.0367 | 0.0068 | allowed |
| 2.394 | V2 (I p 62%, Ag d 20% and Au d 14%) | C1 (In s 44%, I p 36% and I s 11%) | 0.0790, 0.2131, 0.6390 | 0.0496 | 0.1339 | 0.4015 | allowed |
| 2.568 | V3 (I p 56% and Au d 28%) | C1 (In s 44%, I p 36% and I s 11%) | 0.1402, 0.0391, 0.2284 | 0.0945 | 0.0264 | 0.1540 | allowed |
| 2.671 | V4 (I p 67%, Ag d 17% and Au d 13%) | C1 (In s 44%, I p 36% and I s 11%) | 0.3045, 0.1583, 0.3437 | 0.2134 | 0.1110 | 0.2409 | allowed |
| 2.730 | V5 (I p 63%, Au d 18% and Ag d 17%) | C1 (In s 44%, I p 36% and I s 11%) | 0.6600, 0.1683, 0.0180 | 0.4729 | 0.1206 | 0.0129 | allowed |
| 2.811 | V1 (I p 62%, Ag d 23% and Au d 12%) | C2 (In s 48% and I p 44%) | 0.0191, 0.0386, 0.0239 | 0.0141 | 0.0284 | 0.0176 | weak |
| 2.863 | V6 (I p 74%, Ag d 13% and Au d 11%) | C1 (In s 44%, I p 36% and I s 11%) | 0.0705, 0.2241, 0.0586 | 0.0530 | 0.1684 | 0.0440 | allowed |
| 2.903 | V2 (I p 62%, Ag d 20% and Au d 14%) | C2 (In s 48% and I p 44%) | 0.0119, 0.0169, 0.0045 | 0.0091 | 0.0129 | 0.0034 | weak |
| 2.964 | V7 (I p 68% and Au d 17%) | C1 (In s 44%, I p 36% and I s 11%) | 0.0000, 0.3798, 0.2971 | 0.0000 | 0.2954 | 0.2311 | allowed |
| 2.985 | V8 (I p 76%) | C1 (In s 44%, I p 36% and I s 11%) | 0.0278, 0.7725, 0.0013 | 0.0218 | 0.6052 | 0.0010 | allowed |
| 3.059 | V9 (I p 73% and Au d 17%) | C1 (In s 44%, I p 36% and I s 11%) | 0.0146, 0.0289, 0.0485 | 0.0118 | 0.0232 | 0.0389 | weak |
| 3.077 | V3 (I p 56% and Au d 28%) | C2 (In s 48% and I p 44%) | 0.0409, 0.0581, 0.0001 | 0.0331 | 0.0469 | 0.0001 | weak |

The lowest transition, at (0.5, 0, 0), goes from I p 52%, Au d 22% and Ag d 19% to In s 50% and I p 38%. It is weak, with f = 0.031 along y. The lowest allowed one at the points listed lies 0.030 eV higher, at Γ.

#### The spectrum

These are rows of VASP's imaginary part, every 0.1 eV and then every 0.5, on the 6×5×2 mesh, from just under the gap, before any shift.

```
  frequency dependent IMAGINARY DIELECTRIC FUNCTION (independent particle, no local field effects) density-density
     E(ev)      X         Y         Z        XY        YZ        ZX
    2.000000    0.000000    0.000000    0.000000    0.000000    0.000000    0.000000
    2.100000    0.000000    0.000000    0.000000    0.000000    0.000000    0.000000
    2.200000    0.000000    0.000000    0.000000    0.000000    0.000000    0.000000
    2.300000    0.008049    0.006608    0.016339    0.001200    0.002167   -0.008110
    2.400000    0.332207    0.155559    0.216377   -0.083227    0.034931   -0.068683
    2.500000    0.485773    0.220886    0.520851    0.059687    0.050493    0.106655
    2.600000    0.667716    0.661325    1.478214    0.034479    0.103622    0.308918
    2.700000    0.611797    0.419183    0.868779    0.042624    0.080893    0.129681
    2.800000    0.799721    0.445042    0.829565    0.090203    0.029970    0.033647
    2.900000    1.731817    0.713043    1.201460    0.187694    0.167190   -0.175510
    3.000000    0.608555    0.557406    0.798733    0.073150    0.187960   -0.130118
    3.100000    1.578120    1.244383    1.516199   -0.034312    0.030853   -0.329484
    3.200000    1.431344    3.014777    1.642559   -0.411434    0.058103    0.042801
    3.300000    1.638984    2.835847    1.748372   -0.389139    0.067622   -0.393462
    3.400000    1.379984    2.087965    1.239362    0.051627    0.128546   -0.073324
    3.500000    1.485337    2.146858    2.352519   -0.269256    0.276081   -0.065012
    3.600000    1.710227    2.310477    2.217200    0.003686   -0.121561   -0.315530
    3.700000    2.475685    3.824574    1.857756   -0.654282   -0.067366   -0.175872
    3.800000    2.371769    3.951982    2.245359   -0.723359   -0.463106    0.082868
    3.900000    2.332238    3.005271    2.584551   -0.022949   -0.604432    0.455245
    4.000000    4.314008    3.569699    3.236318   -0.071079   -0.260280    0.140451
    4.100000    4.539421    4.052142    3.296517   -0.012924   -0.241922    1.095013
    4.200000    3.719349    3.300982    3.547811   -0.382852   -0.130907    0.155735
    4.300000    4.520810    3.328569    2.808390   -0.278199   -0.287421    0.299331
    4.400000    4.231654    4.115515    3.004632    0.122862   -0.846028    0.366274
    4.500000    3.439715    3.907336    2.651188   -0.003618   -0.711124    0.256056
    4.600000    4.207762    4.367766    3.029521    0.402541   -0.634228    0.193674
    4.700000    4.701517    4.220598    3.430013    0.004686   -0.570585   -0.344699
    4.800000    4.404075    4.305744    3.502448    0.338629   -0.569691   -0.074863
    4.900000    5.029023    5.360800    4.407516    0.277131   -0.793372   -0.568251
    5.000000    5.799354    4.253971    5.185066    0.041836   -0.634164   -0.576422
    5.100000    5.003433    4.623674    5.349242    0.006815   -0.338947   -0.266480
    5.200000    5.315630    5.570149    6.003619   -0.013216   -0.680789   -0.227599
    5.300000    5.463227    5.442033    5.704600    0.395757   -0.575447   -0.107505
    5.400000    5.752284    6.357472    6.418120   -0.225891   -0.651121   -0.058051
    5.500000    6.356557    6.973381    6.173036    0.129873   -0.863523   -0.076497
    5.600000    6.169969    6.266750    5.378356   -0.326344   -0.602137   -0.082401
    5.700000    5.857528    6.040462    4.990216   -0.232917   -0.411217   -0.049494
    5.800000    5.912961    6.082679    5.309457   -0.134125   -0.324932    0.079180
    5.900000    5.435095    6.113526    4.918539    0.013724   -0.767641    0.112916
    6.000000    5.037043    6.392601    4.340028    0.078978   -1.062967    0.162893
    6.100000    5.031646    6.341420    4.356904   -0.043951   -0.981233    0.131237
    6.200000    4.896890    5.614222    4.336096    0.079792   -0.579472    0.089081
    6.300000    4.481600    5.194290    4.044063    0.287752   -0.498636    0.005036
    6.400000    4.728180    5.298416    4.116844    0.351362   -0.245320    0.103512
    6.500000    4.789655    5.387611    4.883651    0.028007   -0.309687    0.153787
    6.600000    4.749653    5.583573    5.156534   -0.133820   -0.159979   -0.161255
    6.700000    5.759753    5.885815    5.372582   -0.151002   -0.037622   -0.159207
    6.800000    5.356938    5.491255    5.017550   -0.017678   -0.088128   -0.097260
    6.900000    5.435466    5.436994    5.147862   -0.026614    0.062156   -0.152857
    7.000000    5.484234    5.314968    4.990838   -0.181144   -0.122254   -0.378439
    7.100000    5.327529    5.239689    5.045127   -0.083734   -0.091479    0.134144
    7.200000    4.929833    4.787755    4.808744   -0.032076   -0.079466    0.001216
    7.300000    4.713436    4.952940    4.894413   -0.057180    0.026409    0.056704
    7.400000    4.413926    4.845711    4.792532   -0.239617   -0.137763   -0.023556
    7.500000    4.817798    4.983587    4.778772   -0.149525   -0.459880   -0.021919
    7.600000    5.256476    5.860894    4.951096   -0.079377   -0.342286    0.039951
    7.700000    4.901175    5.343305    4.937465   -0.092044   -0.360264   -0.067377
    7.800000    5.433018    5.725856    5.227989   -0.238094   -0.099724    0.101782
    7.900000    5.793078    5.426982    5.182374   -0.059111    0.098227    0.032087
    8.000000    5.996809    5.355214    5.326153   -0.045998    0.253293    0.155600
    8.100000    6.037091    6.126495    5.803720   -0.102554    0.525763   -0.033705
    8.200000    5.222799    5.595563    5.658788   -0.161181    0.265055   -0.125271
    8.300000    5.369449    5.145891    5.158772   -0.106492    0.095476    0.194751
    8.400000    4.846673    4.410517    4.773409   -0.028868    0.146137    0.269002
    8.500000    4.882847    4.553164    4.467724    0.193349    0.182101    0.163494
    8.600000    4.587331    4.124345    4.717126    0.061278    0.254917   -0.200812
    8.700000    4.146005    3.761993    4.782347   -0.030644    0.238619    0.158913
    8.800000    4.090072    3.545086    4.257051    0.044263    0.117026   -0.006087
    8.900000    3.632819    3.351630    3.943214    0.035997    0.176029   -0.069418
    9.000000    3.670091    3.441644    3.462265   -0.046866    0.291551   -0.006726
    9.100000    3.144026    3.051223    3.298079    0.018709    0.298201   -0.006800
    9.200000    3.243935    3.097387    3.287212   -0.067475    0.328611   -0.075008
    9.300000    3.105107    2.920665    3.233856    0.073869    0.219248    0.100002
    9.400000    2.897060    2.753298    3.032586   -0.002557    0.151868    0.041109
    9.500000    2.814458    2.749929    3.159867    0.031322    0.114572   -0.048770
    9.600000    2.776993    2.814832    3.008707    0.013961    0.137956   -0.012915
    9.700000    2.766480    2.667998    2.902807    0.076058    0.111720   -0.017945
    9.800000    2.809007    2.690422    3.005981    0.054324    0.087256   -0.055611
    9.900000    2.820868    2.791509    3.147306    0.043373    0.001500   -0.019409
   10.000000    2.725983    2.775518    3.038415    0.082758    0.108656    0.001391
   10.100000    2.584211    2.666226    2.860928   -0.012642    0.134078    0.019479
   10.200000    2.642747    2.537321    2.810396    0.003104    0.181540   -0.009455
   10.300000    2.579375    2.440832    2.673337    0.049529    0.034988    0.002486
   10.400000    2.470252    2.451701    2.632471    0.050902    0.103982   -0.004325
   10.500000    2.350689    2.328505    2.473002   -0.031371    0.077556    0.054614
   10.600000    2.233902    2.142928    2.316117    0.014945    0.007969   -0.017730
   10.700000    2.142073    2.013849    2.214200    0.000161    0.051099   -0.028587
   10.800000    1.970366    1.924640    2.041086    0.016922    0.017116   -0.028548
   10.900000    1.959201    2.055296    2.020424    0.043547    0.059835   -0.051950
   11.000000    1.851417    1.918879    1.912063    0.057083    0.061880   -0.000752
   11.100000    1.802705    1.777805    1.807790    0.013726    0.047613   -0.008429
   11.200000    1.757040    1.700504    1.742049   -0.029917    0.047642   -0.015805
   11.300000    1.747029    1.664430    1.810408   -0.014535    0.099567    0.000801
   11.400000    1.690333    1.594648    1.739501    0.012310    0.046598    0.008690
   11.500000    1.605369    1.618832    1.587155   -0.000152    0.076278   -0.042460
   11.600000    1.650039    1.653554    1.592481   -0.011772    0.069970   -0.033037
   11.700000    1.570749    1.591185    1.616960    0.005865   -0.005946   -0.034315
   11.800000    1.448586    1.491014    1.531797    0.009175    0.018126   -0.031134
   11.900000    1.421850    1.459006    1.499726    0.017487    0.006284    0.033435
   12.000000    1.306272    1.353409    1.387729    0.012784    0.023454    0.003599
   12.100000    1.300967    1.355531    1.393516    0.017203    0.043999    0.011834
   12.200000    1.293270    1.304139    1.356051    0.010103    0.012497    0.011805
   12.500000    1.209432    1.191011    1.237093    0.003030    0.064253    0.015451
   13.000000    1.094391    1.056237    1.077595   -0.007863    0.042128    0.004308
   13.500000    0.959826    0.969868    0.978681   -0.008120    0.003266    0.026742
   14.000000    0.934639    0.875528    0.887753   -0.003968    0.019863    0.006603
   14.500000    0.950876    0.976876    0.991406   -0.005622   -0.015399    0.020756
   15.000000    0.779617    0.759028    0.815284   -0.019376    0.022186   -0.015184
   15.500000    0.718028    0.734408    0.740142   -0.007160    0.009904    0.004795
   16.000000    0.652671    0.616949    0.633102   -0.009098    0.011536    0.002869
   16.500000    0.572816    0.536928    0.578069    0.000354    0.017385    0.001458
   17.000000    0.512416    0.480066    0.507418    0.002693    0.023856    0.000996
   17.500000    0.474003    0.439518    0.480145   -0.006402    0.011129   -0.002901
   18.000000    0.418675    0.384983    0.430810   -0.000802    0.022821    0.002479
   18.500000    0.377800    0.356507    0.380653    0.001852    0.012337   -0.001320
   19.000000    0.375358    0.341006    0.373240    0.007301    0.017439    0.002562
   19.500000    0.401325    0.362799    0.387331    0.004879    0.024671   -0.004499
   20.000000    0.387821    0.406944    0.410323    0.004617    0.008898   -0.000883
   20.500000    0.308322    0.298204    0.332385    0.002708    0.023253    0.003770
   21.000000    0.281585    0.271524    0.288244    0.006693    0.016109   -0.000580
   21.500000    0.295803    0.272952    0.299208    0.006597    0.010645   -0.002833
   22.000000    0.263828    0.279687    0.281283    0.003972    0.005740    0.003060
   22.500000    0.243479    0.250479    0.255725    0.004335   -0.000781   -0.000534
   23.000000    0.239508    0.234851    0.257321   -0.003790    0.006905   -0.001419
   23.500000    0.232036    0.223071    0.240832    0.002294    0.002281    0.003024
   24.000000    0.214712    0.205438    0.222370    0.001711    0.007715    0.000342
```

Every transition under 30 eV was moved up by the 0.610 eV that brings the gap to HSE06's, with its dipole kept, and ε₁ was found again. That takes the mean static permittivity from 4.76 to 4.41, with principal values from 4.25 to 4.59.

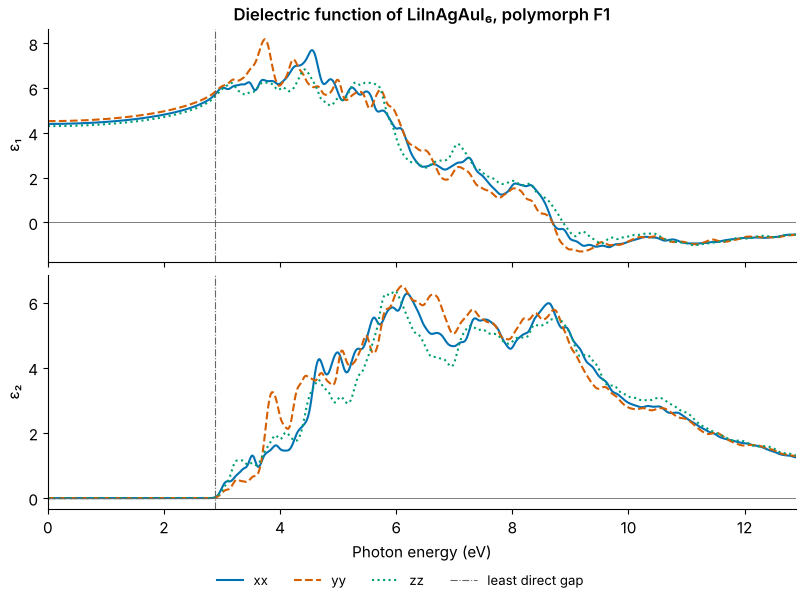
Ordering S9 (P1). The real (top) and imaginary (bottom) diagonal parts of the dielectric tensor from independent transitions in r²SCAN+rVV10, moved up by 0.61 eV to HSE06's gap, smoothed by 0.05 eV.

The table gives the tensor that results, in the axes above, each value as a mean over 0.02 eV. The complex index is n + ik = √ε, the absorption coefficient is α = 4πk/λ, and the reflectance face on is |(√ε − 1)/(√ε + 1)|². In the table n, k and α are those of the mean of the tensor's diagonal, and R is the mean over its three principal polarisations.

| Energy (eV) | ε₁ xx | ε₁ yy | ε₁ zz | ε₁ xy | ε₁ xz | ε₁ yz | ε₂ xx | ε₂ yy | ε₂ zz | ε₂ xy | ε₂ xz | ε₂ yz | n | k | α (1/µm) | R (%) |
| --- | --- | --- | --- | --- | --- | --- | --- | --- | --- | --- | --- | --- | --- | --- | --- | --- |
| 0.0 | 4.40 | 4.53 | 4.30 | -0.03 | 0.01 | -0.12 | 0.00 | 0.00 | 0.00 | 0.00 | 0.00 | 0.00 | 2.100 | 0.000 | 0.00 | 12.6 |
| 0.5 | 4.42 | 4.55 | 4.32 | -0.03 | 0.01 | -0.12 | 0.00 | 0.00 | 0.00 | 0.00 | 0.00 | 0.00 | 2.105 | 0.000 | 0.00 | 12.7 |
| 1.0 | 4.49 | 4.62 | 4.39 | -0.04 | 0.01 | -0.13 | 0.00 | 0.00 | 0.00 | 0.00 | 0.00 | 0.00 | 2.122 | 0.000 | 0.00 | 12.9 |
| 1.5 | 4.61 | 4.75 | 4.51 | -0.04 | 0.01 | -0.13 | 0.00 | 0.00 | 0.00 | 0.00 | 0.00 | 0.00 | 2.151 | 0.000 | 0.00 | 13.3 |
| 1.9 | 4.77 | 4.91 | 4.66 | -0.04 | 0.01 | -0.14 | 0.00 | 0.00 | 0.00 | 0.00 | 0.00 | 0.00 | 2.186 | 0.000 | 0.00 | 13.9 |
| 2.0 | 4.82 | 4.97 | 4.71 | -0.04 | 0.01 | -0.14 | 0.00 | 0.00 | 0.00 | 0.00 | 0.00 | 0.00 | 2.198 | 0.000 | 0.00 | 14.0 |
| 2.1 | 4.87 | 5.02 | 4.76 | -0.05 | 0.01 | -0.14 | 0.00 | 0.00 | 0.00 | 0.00 | 0.00 | 0.00 | 2.210 | 0.000 | 0.00 | 14.2 |
| 2.2 | 4.93 | 5.08 | 4.82 | -0.05 | 0.01 | -0.14 | 0.00 | 0.00 | 0.00 | 0.00 | 0.00 | 0.00 | 2.223 | 0.000 | 0.00 | 14.4 |
| 2.3 | 4.99 | 5.15 | 4.89 | -0.05 | 0.02 | -0.14 | 0.00 | 0.00 | 0.00 | 0.00 | 0.00 | 0.00 | 2.239 | 0.000 | 0.00 | 14.6 |
| 2.4 | 5.07 | 5.23 | 4.96 | -0.05 | 0.02 | -0.14 | 0.00 | 0.00 | 0.00 | 0.00 | 0.00 | 0.00 | 2.255 | 0.000 | 0.00 | 14.9 |
| 2.5 | 5.15 | 5.31 | 5.05 | -0.05 | 0.02 | -0.14 | 0.00 | 0.00 | 0.00 | 0.00 | 0.00 | 0.00 | 2.274 | 0.000 | 0.00 | 15.1 |
| 2.6 | 5.25 | 5.41 | 5.15 | -0.06 | 0.02 | -0.14 | 0.00 | 0.00 | 0.00 | 0.00 | 0.00 | 0.00 | 2.296 | 0.000 | 0.00 | 15.5 |
| 2.7 | 5.37 | 5.53 | 5.27 | -0.06 | 0.02 | -0.14 | 0.00 | 0.00 | 0.00 | 0.00 | 0.00 | 0.00 | 2.322 | 0.000 | 0.00 | 15.8 |
| 2.8 | 5.52 | 5.67 | 5.43 | -0.07 | 0.02 | -0.14 | 0.00 | 0.00 | 0.00 | 0.00 | 0.00 | 0.00 | 2.354 | 0.000 | 0.00 | 16.3 |
| 2.9 | 5.76 | 5.87 | 5.67 | -0.08 | 0.01 | -0.12 | 0.01 | 0.00 | 0.01 | 0.00 | -0.01 | 0.00 | 2.402 | 0.001 | 0.04 | 17.0 |
| 3.0 | 6.10 | 6.11 | 5.95 | -0.12 | 0.08 | -0.12 | 0.30 | 0.15 | 0.21 | -0.07 | -0.07 | 0.03 | 2.461 | 0.044 | 1.34 | 17.8 |
| 3.1 | 5.84 | 6.11 | 6.10 | 0.09 | 0.20 | -0.10 | 0.53 | 0.25 | 0.51 | 0.02 | 0.08 | 0.04 | 2.454 | 0.087 | 2.74 | 17.8 |
| 3.2 | 6.21 | 6.58 | 6.47 | -0.10 | 0.02 | -0.19 | 0.57 | 0.52 | 1.16 | 0.03 | 0.27 | 0.11 | 2.539 | 0.147 | 4.78 | 19.1 |
| 3.3 | 6.13 | 6.32 | 5.87 | 0.02 | -0.05 | -0.18 | 0.60 | 0.42 | 0.88 | 0.03 | 0.13 | 0.08 | 2.474 | 0.128 | 4.29 | 18.1 |
| 3.4 | 5.93 | 6.43 | 5.42 | -0.18 | -0.24 | -0.13 | 0.95 | 0.50 | 1.02 | 0.13 | 0.05 | 0.01 | 2.441 | 0.168 | 5.78 | 17.7 |
| 3.5 | 6.51 | 7.03 | 5.94 | -0.08 | -0.19 | -0.13 | 1.54 | 0.65 | 1.15 | 0.14 | -0.14 | 0.15 | 2.557 | 0.218 | 7.72 | 19.5 |
| 3.6 | 5.80 | 7.25 | 5.99 | -0.26 | -0.09 | -0.25 | 0.70 | 0.55 | 0.80 | 0.05 | -0.10 | 0.18 | 2.523 | 0.136 | 4.95 | 18.8 |
| 3.7 | 6.55 | 8.21 | 6.31 | -0.54 | -0.08 | -0.23 | 1.45 | 1.18 | 1.44 | 0.02 | -0.29 | 0.04 | 2.662 | 0.255 | 9.56 | 20.9 |
| 3.8 | 6.27 | 8.10 | 6.19 | -0.24 | 0.10 | -0.23 | 1.48 | 2.96 | 1.71 | -0.45 | 0.01 | 0.11 | 2.646 | 0.388 | 14.93 | 21.1 |
| 3.9 | 6.53 | 6.76 | 6.30 | -0.17 | 0.05 | -0.32 | 1.54 | 2.87 | 1.78 | -0.33 | -0.26 | 0.08 | 2.587 | 0.399 | 15.75 | 20.6 |
| 4.0 | 6.21 | 6.06 | 5.89 | 0.12 | 0.14 | -0.29 | 1.35 | 2.12 | 1.35 | -0.04 | -0.07 | 0.14 | 2.481 | 0.324 | 13.13 | 18.8 |
| 4.1 | 6.44 | 6.31 | 5.94 | -0.22 | 0.16 | -0.83 | 1.45 | 2.19 | 2.20 | -0.20 | -0.08 | 0.29 | 2.526 | 0.385 | 16.01 | 19.8 |
| 4.2 | 7.01 | 7.59 | 6.10 | -0.21 | 0.01 | -0.49 | 1.49 | 2.12 | 1.93 | -0.09 | -0.19 | -0.11 | 2.650 | 0.348 | 14.83 | 21.1 |
| 4.3 | 7.13 | 7.01 | 6.48 | -0.21 | 0.46 | -0.76 | 2.31 | 3.73 | 1.79 | -0.73 | -0.15 | 0.03 | 2.667 | 0.490 | 21.33 | 22.1 |
| 4.4 | 7.17 | 6.89 | 7.00 | 0.04 | 0.56 | -1.29 | 2.34 | 3.88 | 2.15 | -0.69 | 0.09 | -0.30 | 2.699 | 0.517 | 23.07 | 22.6 |
| 4.5 | 7.63 | 6.17 | 6.51 | 0.60 | 0.45 | -0.61 | 2.30 | 3.14 | 2.74 | -0.12 | 0.46 | -0.63 | 2.652 | 0.514 | 23.46 | 22.0 |
| 4.6 | 7.70 | 5.88 | 6.18 | 0.09 | 0.23 | -0.22 | 4.15 | 3.39 | 3.12 | -0.13 | 0.20 | -0.20 | 2.653 | 0.670 | 31.26 | 23.0 |
| 4.7 | 6.21 | 5.84 | 5.21 | 0.30 | -0.21 | -0.19 | 4.43 | 4.15 | 3.36 | -0.13 | 0.98 | -0.33 | 2.525 | 0.788 | 37.52 | 22.6 |
| 4.8 | 6.25 | 5.65 | 5.47 | 0.27 | -0.48 | -0.61 | 3.72 | 3.45 | 3.48 | -0.39 | 0.23 | -0.11 | 2.508 | 0.708 | 34.44 | 21.7 |
| 4.9 | 6.45 | 5.68 | 5.01 | 0.28 | -0.15 | -0.72 | 4.49 | 3.50 | 3.05 | -0.29 | 0.26 | -0.42 | 2.501 | 0.736 | 36.55 | 21.7 |
| 5.0 | 5.63 | 6.78 | 5.65 | 0.89 | -0.36 | -0.69 | 4.60 | 4.05 | 3.08 | -0.01 | 0.38 | -0.80 | 2.569 | 0.761 | 38.56 | 22.9 |
| 5.1 | 5.28 | 5.09 | 5.38 | 0.30 | -0.48 | -0.17 | 3.66 | 4.25 | 2.82 | 0.08 | 0.22 | -0.74 | 2.409 | 0.743 | 38.40 | 20.9 |
| 5.2 | 6.05 | 5.58 | 5.94 | 0.21 | -0.56 | -0.10 | 3.84 | 4.05 | 2.74 | 0.43 | 0.15 | -0.63 | 2.520 | 0.703 | 37.06 | 21.9 |
| 5.3 | 5.96 | 5.83 | 6.40 | 0.25 | -0.53 | -0.14 | 4.58 | 4.07 | 3.34 | 0.01 | -0.36 | -0.52 | 2.581 | 0.774 | 41.58 | 23.1 |
| 5.4 | 5.54 | 5.67 | 5.86 | 0.29 | -0.10 | -0.40 | 4.48 | 4.35 | 3.56 | 0.31 | -0.16 | -0.54 | 2.522 | 0.819 | 44.83 | 22.8 |
| 5.5 | 5.90 | 4.96 | 6.10 | -0.13 | -0.47 | -0.10 | 4.88 | 5.40 | 4.41 | 0.36 | -0.42 | -0.75 | 2.562 | 0.955 | 53.22 | 24.7 |
| 5.6 | 5.48 | 5.36 | 6.32 | -0.13 | 0.08 | 0.15 | 5.93 | 4.34 | 5.04 | 0.14 | -0.64 | -0.71 | 2.587 | 0.986 | 55.98 | 25.3 |
| 5.7 | 4.82 | 5.95 | 6.25 | -0.20 | 0.04 | -0.04 | 5.10 | 4.64 | 5.31 | 0.09 | -0.25 | -0.36 | 2.574 | 0.974 | 56.28 | 25.0 |
| 5.8 | 4.99 | 5.33 | 5.08 | 0.16 | 0.01 | -0.24 | 5.37 | 5.76 | 6.23 | 0.00 | -0.20 | -0.61 | 2.537 | 1.141 | 67.09 | 26.5 |
| 5.9 | 4.57 | 5.08 | 4.47 | 0.17 | 0.16 | -0.13 | 5.55 | 5.55 | 5.85 | 0.45 | -0.17 | -0.55 | 2.456 | 1.151 | 68.80 | 25.9 |
| 6.0 | 3.94 | 4.65 | 3.62 | -0.72 | 0.12 | -0.09 | 5.78 | 6.58 | 6.52 | 0.02 | -0.01 | -0.56 | 2.405 | 1.309 | 79.61 | 27.8 |
| 6.1 | 4.37 | 4.20 | 3.20 | -0.15 | 0.00 | 0.03 | 6.16 | 6.79 | 6.02 | 0.04 | -0.04 | -0.83 | 2.384 | 1.327 | 82.01 | 27.8 |
| 6.2 | 3.34 | 3.52 | 2.82 | -0.36 | 0.32 | 0.26 | 6.30 | 6.34 | 5.46 | -0.25 | -0.14 | -0.63 | 2.244 | 1.345 | 84.51 | 27.2 |
| 6.3 | 2.81 | 3.51 | 2.65 | 0.10 | 0.14 | 0.10 | 5.94 | 5.95 | 5.01 | -0.26 | -0.03 | -0.38 | 2.164 | 1.301 | 83.10 | 26.0 |
| 6.4 | 2.57 | 3.17 | 2.63 | 0.18 | 0.13 | -0.09 | 5.81 | 6.06 | 5.22 | -0.12 | 0.07 | -0.40 | 2.136 | 1.333 | 86.48 | 26.4 |
| 6.5 | 2.59 | 3.32 | 2.50 | 0.15 | 0.19 | -0.10 | 5.33 | 5.99 | 4.85 | 0.01 | 0.08 | -0.75 | 2.107 | 1.279 | 84.28 | 25.2 |
| 6.6 | 2.62 | 2.87 | 2.67 | 0.15 | -0.02 | 0.20 | 4.97 | 6.37 | 4.29 | 0.04 | 0.19 | -1.05 | 2.074 | 1.257 | 84.07 | 24.5 |
| 6.7 | 2.52 | 2.43 | 2.68 | -0.03 | -0.02 | 0.34 | 5.10 | 6.36 | 4.40 | 0.00 | 0.13 | -0.94 | 2.050 | 1.289 | 87.55 | 25.0 |
| 6.8 | 2.33 | 1.95 | 2.86 | 0.14 | -0.08 | 0.71 | 5.02 | 5.68 | 4.32 | 0.07 | 0.08 | -0.61 | 1.990 | 1.258 | 86.71 | 24.6 |
| 6.9 | 2.38 | 1.84 | 2.76 | 0.18 | -0.09 | 0.62 | 4.60 | 5.27 | 4.10 | 0.24 | 0.03 | -0.49 | 1.941 | 1.200 | 83.91 | 23.3 |
| 7.0 | 2.55 | 2.40 | 3.41 | -0.16 | 0.01 | 0.66 | 4.65 | 5.00 | 4.04 | 0.33 | 0.11 | -0.35 | 2.017 | 1.132 | 80.30 | 22.7 |
| 7.1 | 2.64 | 2.52 | 3.44 | -0.33 | -0.23 | 0.69 | 4.91 | 5.44 | 4.96 | 0.05 | 0.22 | -0.38 | 2.088 | 1.222 | 87.92 | 24.6 |
| 7.2 | 2.80 | 2.36 | 3.07 | -0.13 | -0.25 | 0.53 | 4.75 | 5.57 | 5.17 | -0.16 | -0.14 | -0.13 | 2.072 | 1.246 | 90.92 | 24.7 |
| 7.3 | 2.85 | 2.12 | 2.63 | -0.06 | -0.04 | 0.52 | 5.56 | 5.83 | 5.35 | -0.10 | -0.16 | -0.09 | 2.080 | 1.340 | 99.18 | 26.4 |
| 7.4 | 2.14 | 1.57 | 2.36 | 0.00 | -0.05 | 0.51 | 5.37 | 5.51 | 5.02 | -0.04 | -0.10 | -0.09 | 1.962 | 1.351 | 101.33 | 26.1 |
| 7.5 | 2.04 | 1.44 | 2.14 | -0.18 | -0.07 | 0.43 | 5.51 | 5.51 | 5.20 | 0.04 | -0.15 | 0.03 | 1.949 | 1.388 | 105.48 | 26.7 |
| 7.6 | 1.73 | 1.48 | 2.06 | -0.11 | -0.01 | 0.28 | 5.48 | 5.32 | 4.98 | -0.17 | -0.36 | -0.13 | 1.911 | 1.376 | 105.98 | 26.3 |
| 7.7 | 1.57 | 1.19 | 1.97 | -0.01 | 0.27 | 0.21 | 5.29 | 5.27 | 5.03 | -0.09 | 0.09 | -0.07 | 1.872 | 1.388 | 108.36 | 26.5 |
| 7.8 | 1.14 | 1.02 | 1.63 | -0.07 | 0.04 | 0.35 | 5.04 | 4.90 | 4.93 | -0.01 | -0.01 | -0.10 | 1.786 | 1.388 | 109.73 | 26.4 |
| 7.9 | 1.30 | 1.25 | 1.77 | -0.13 | 0.07 | 0.23 | 4.80 | 5.07 | 4.87 | -0.07 | 0.00 | 0.02 | 1.812 | 1.356 | 108.59 | 25.7 |
| 8.0 | 1.78 | 1.58 | 2.02 | 0.11 | 0.08 | 0.05 | 4.41 | 4.85 | 4.71 | -0.29 | -0.02 | -0.12 | 1.842 | 1.265 | 102.56 | 23.9 |
| 8.1 | 1.70 | 1.42 | 1.75 | 0.08 | 0.15 | 0.20 | 4.79 | 5.05 | 4.78 | -0.16 | -0.03 | -0.46 | 1.838 | 1.325 | 108.82 | 25.0 |
| 8.2 | 1.68 | 1.26 | 1.64 | 0.15 | 0.11 | 0.54 | 5.18 | 5.78 | 4.96 | -0.09 | 0.05 | -0.34 | 1.878 | 1.413 | 117.47 | 27.0 |
| 8.3 | 1.75 | 1.04 | 1.83 | 0.18 | -0.05 | 0.63 | 4.94 | 5.34 | 4.93 | -0.08 | 0.03 | -0.36 | 1.849 | 1.371 | 115.34 | 26.2 |
| 8.4 | 1.40 | 0.66 | 1.23 | -0.11 | -0.01 | 0.84 | 5.46 | 5.77 | 5.28 | -0.18 | 0.12 | -0.14 | 1.831 | 1.503 | 127.95 | 29.0 |
| 8.5 | 1.15 | 0.33 | 1.15 | -0.03 | 0.00 | 0.77 | 5.75 | 5.37 | 5.24 | 0.03 | 0.06 | 0.08 | 1.789 | 1.524 | 131.29 | 29.5 |
| 8.6 | 0.78 | 0.28 | 1.00 | -0.05 | 0.04 | 0.46 | 5.89 | 5.41 | 5.28 | -0.01 | 0.14 | 0.30 | 1.768 | 1.562 | 136.17 | 30.2 |
| 8.7 | -0.15 | 0.02 | 0.63 | -0.20 | -0.19 | 0.34 | 6.05 | 5.99 | 5.83 | -0.03 | 0.01 | 0.53 | 1.750 | 1.702 | 150.08 | 33.2 |
| 8.8 | -0.49 | -0.90 | 0.33 | 0.08 | 0.17 | 0.11 | 5.46 | 5.77 | 5.75 | -0.17 | -0.24 | 0.31 | 1.631 | 1.736 | 154.81 | 34.4 |
| 8.9 | -0.15 | -0.97 | -0.06 | 0.08 | 0.34 | 0.30 | 5.26 | 5.15 | 5.19 | -0.15 | 0.06 | 0.08 | 1.553 | 1.675 | 151.11 | 33.6 |
| 9.0 | -0.85 | -1.26 | -0.48 | 0.26 | 0.11 | 0.25 | 4.97 | 4.51 | 4.91 | -0.07 | 0.25 | 0.13 | 1.416 | 1.693 | 154.45 | 35.1 |
| 9.1 | -0.81 | -1.31 | -0.82 | 0.18 | -0.13 | 0.36 | 4.78 | 4.48 | 4.49 | 0.15 | 0.18 | 0.15 | 1.362 | 1.683 | 155.27 | 35.4 |
| 9.2 | -1.11 | -1.33 | -0.29 | 0.03 | -0.22 | 0.30 | 4.64 | 4.12 | 4.58 | 0.05 | -0.13 | 0.25 | 1.347 | 1.650 | 153.88 | 35.0 |
| 9.3 | -0.94 | -1.26 | -0.40 | 0.17 | 0.04 | 0.20 | 4.16 | 3.78 | 4.62 | -0.01 | 0.10 | 0.24 | 1.305 | 1.604 | 151.19 | 34.2 |
| 9.4 | -1.03 | -1.10 | -0.60 | -0.03 | -0.12 | 0.18 | 4.07 | 3.51 | 4.19 | 0.13 | 0.00 | 0.12 | 1.248 | 1.571 | 149.72 | 33.9 |
| 9.5 | -1.00 | -0.81 | -0.94 | 0.00 | -0.03 | 0.27 | 3.69 | 3.35 | 4.01 | 0.04 | -0.07 | 0.15 | 1.199 | 1.535 | 147.79 | 33.4 |
| 9.6 | -0.95 | -0.85 | -0.77 | -0.06 | -0.07 | 0.18 | 3.59 | 3.40 | 3.41 | -0.02 | 0.01 | 0.27 | 1.165 | 1.488 | 144.75 | 32.6 |
| 9.7 | -1.12 | -1.03 | -0.62 | 0.07 | 0.06 | 0.22 | 3.19 | 3.09 | 3.32 | -0.01 | -0.03 | 0.26 | 1.097 | 1.458 | 143.39 | 33.0 |
| 9.8 | -0.92 | -1.01 | -0.82 | 0.07 | 0.01 | 0.03 | 3.26 | 3.14 | 3.37 | -0.07 | -0.08 | 0.34 | 1.110 | 1.466 | 145.65 | 32.9 |
| 9.9 | -0.93 | -0.97 | -0.62 | 0.09 | 0.08 | -0.03 | 3.10 | 2.92 | 3.22 | 0.07 | 0.07 | 0.24 | 1.085 | 1.420 | 142.48 | 31.9 |
| 10.0 | -0.84 | -0.87 | -0.67 | 0.03 | -0.04 | -0.06 | 2.91 | 2.79 | 3.08 | 0.01 | 0.04 | 0.18 | 1.057 | 1.383 | 140.21 | 31.2 |
| 10.1 | -0.77 | -0.73 | -0.54 | 0.02 | -0.05 | 0.08 | 2.84 | 2.76 | 3.15 | 0.04 | -0.05 | 0.10 | 1.076 | 1.356 | 138.80 | 30.1 |
| 10.2 | -0.72 | -0.59 | -0.54 | 0.11 | -0.01 | 0.01 | 2.78 | 2.75 | 2.99 | 0.00 | -0.01 | 0.14 | 1.069 | 1.328 | 137.25 | 29.3 |
| 10.3 | -0.61 | -0.72 | -0.53 | 0.04 | -0.03 | -0.02 | 2.80 | 2.73 | 2.97 | 0.07 | -0.01 | 0.12 | 1.068 | 1.326 | 138.47 | 29.3 |
| 10.4 | -0.67 | -0.63 | -0.51 | 0.04 | -0.03 | -0.01 | 2.78 | 2.66 | 2.99 | 0.04 | -0.05 | 0.10 | 1.066 | 1.318 | 138.95 | 29.1 |
| 10.5 | -0.69 | -0.63 | -0.57 | 0.01 | -0.01 | 0.01 | 2.84 | 2.77 | 3.16 | 0.06 | 0.00 | 0.02 | 1.086 | 1.345 | 143.17 | 29.5 |
| 10.6 | -0.86 | -0.74 | -0.75 | -0.01 | 0.03 | 0.11 | 2.77 | 2.78 | 3.07 | 0.08 | -0.01 | 0.08 | 1.048 | 1.371 | 147.29 | 31.1 |
| 10.7 | -0.77 | -0.87 | -0.83 | -0.03 | 0.00 | 0.10 | 2.59 | 2.69 | 2.89 | -0.02 | 0.02 | 0.12 | 1.005 | 1.354 | 146.81 | 31.4 |
| 10.8 | -0.75 | -0.89 | -0.90 | -0.01 | 0.00 | 0.04 | 2.62 | 2.55 | 2.86 | 0.00 | -0.01 | 0.16 | 0.991 | 1.352 | 147.97 | 31.6 |
| 10.9 | -0.92 | -0.86 | -0.90 | -0.01 | 0.00 | -0.07 | 2.60 | 2.43 | 2.68 | 0.04 | 0.00 | 0.06 | 0.956 | 1.344 | 148.47 | 32.1 |
| 11.0 | -0.95 | -0.91 | -0.92 | -0.01 | 0.00 | 0.05 | 2.49 | 2.46 | 2.65 | 0.04 | 0.00 | 0.08 | 0.941 | 1.346 | 150.06 | 32.6 |
| 11.1 | -0.92 | -0.96 | -1.04 | 0.01 | -0.01 | -0.02 | 2.35 | 2.35 | 2.51 | -0.04 | 0.04 | 0.08 | 0.900 | 1.336 | 150.28 | 33.2 |
| 11.2 | -0.96 | -0.95 | -1.02 | 0.03 | -0.07 | 0.01 | 2.22 | 2.12 | 2.32 | 0.01 | -0.01 | 0.02 | 0.852 | 1.304 | 148.07 | 33.6 |
| 11.3 | -0.92 | -0.88 | -0.92 | 0.00 | 0.01 | 0.01 | 2.16 | 2.01 | 2.22 | 0.00 | -0.04 | 0.06 | 0.839 | 1.269 | 145.34 | 32.8 |
| 11.4 | -0.88 | -0.76 | -0.92 | 0.04 | -0.04 | 0.02 | 1.99 | 1.93 | 2.06 | 0.01 | -0.02 | 0.02 | 0.812 | 1.230 | 142.11 | 32.3 |
| 11.5 | -0.89 | -0.76 | -0.87 | 0.02 | 0.00 | 0.04 | 1.97 | 2.03 | 2.02 | 0.04 | -0.06 | 0.06 | 0.817 | 1.229 | 143.27 | 32.1 |
| 11.6 | -0.82 | -0.87 | -0.85 | -0.02 | 0.03 | 0.00 | 1.85 | 1.93 | 1.92 | 0.06 | -0.01 | 0.07 | 0.786 | 1.210 | 142.30 | 32.5 |
| 11.7 | -0.78 | -0.86 | -0.85 | -0.06 | 0.02 | 0.03 | 1.81 | 1.80 | 1.83 | 0.03 | -0.02 | 0.04 | 0.761 | 1.188 | 140.89 | 32.5 |
| 11.8 | -0.75 | -0.80 | -0.75 | -0.05 | 0.01 | 0.05 | 1.76 | 1.71 | 1.75 | -0.02 | -0.01 | 0.04 | 0.754 | 1.154 | 137.97 | 31.6 |
| 11.9 | -0.69 | -0.74 | -0.66 | -0.01 | 0.02 | 0.04 | 1.73 | 1.66 | 1.79 | -0.01 | 0.00 | 0.09 | 0.763 | 1.131 | 136.40 | 30.5 |
| 12.0 | -0.67 | -0.65 | -0.72 | 0.01 | -0.01 | 0.01 | 1.68 | 1.60 | 1.74 | 0.00 | 0.01 | 0.05 | 0.750 | 1.114 | 135.44 | 30.3 |
| 12.1 | -0.73 | -0.64 | -0.74 | 0.03 | -0.01 | 0.02 | 1.64 | 1.63 | 1.63 | -0.02 | -0.04 | 0.08 | 0.731 | 1.114 | 136.62 | 31.0 |
| 12.2 | -0.65 | -0.64 | -0.66 | 0.02 | 0.01 | -0.02 | 1.62 | 1.63 | 1.59 | -0.01 | -0.03 | 0.07 | 0.738 | 1.093 | 135.16 | 30.0 |
| 12.3 | -0.69 | -0.67 | -0.57 | 0.00 | 0.02 | -0.03 | 1.57 | 1.59 | 1.60 | 0.02 | -0.03 | 0.00 | 0.731 | 1.086 | 135.43 | 30.0 |
| 12.4 | -0.68 | -0.64 | -0.62 | -0.01 | 0.03 | 0.04 | 1.47 | 1.50 | 1.55 | 0.02 | -0.03 | 0.01 | 0.705 | 1.070 | 134.51 | 30.4 |
| 12.5 | -0.64 | -0.66 | -0.69 | 0.02 | 0.06 | 0.01 | 1.42 | 1.46 | 1.52 | 0.01 | 0.02 | 0.01 | 0.689 | 1.065 | 134.98 | 30.9 |
| 12.6 | -0.62 | -0.67 | -0.64 | -0.01 | 0.00 | 0.03 | 1.32 | 1.37 | 1.40 | 0.01 | 0.01 | 0.03 | 0.657 | 1.037 | 132.38 | 31.2 |
| 12.7 | -0.56 | -0.59 | -0.55 | 0.00 | 0.02 | 0.03 | 1.30 | 1.35 | 1.39 | 0.02 | 0.01 | 0.04 | 0.670 | 1.008 | 129.78 | 29.6 |
| 12.8 | -0.56 | -0.57 | -0.56 | -0.02 | -0.01 | 0.02 | 1.31 | 1.31 | 1.37 | 0.01 | 0.01 | 0.02 | 0.662 | 1.002 | 130.01 | 29.7 |
| 13.0 | -0.47 | -0.53 | -0.51 | -0.02 | 0.01 | 0.03 | 1.21 | 1.25 | 1.27 | 0.01 | 0.00 | 0.07 | 0.647 | 0.960 | 126.51 | 28.8 |
| 13.5 | -0.35 | -0.38 | -0.37 | 0.01 | 0.03 | 0.00 | 1.09 | 1.08 | 1.09 | -0.01 | 0.00 | 0.04 | 0.626 | 0.870 | 119.11 | 26.4 |
| 14.0 | -0.27 | -0.27 | -0.27 | -0.02 | 0.01 | -0.03 | 0.99 | 1.00 | 1.01 | 0.00 | 0.01 | 0.03 | 0.618 | 0.810 | 114.89 | 24.5 |
| 14.5 | -0.15 | -0.19 | -0.15 | 0.01 | -0.01 | 0.02 | 0.92 | 0.91 | 0.90 | 0.01 | 0.00 | 0.02 | 0.616 | 0.738 | 108.51 | 21.9 |
| 15.0 | -0.06 | -0.08 | -0.07 | -0.03 | -0.03 | 0.00 | 0.87 | 0.95 | 0.91 | -0.01 | 0.00 | -0.05 | 0.650 | 0.702 | 106.76 | 19.2 |
| 15.5 | -0.09 | -0.15 | -0.06 | 0.00 | -0.02 | 0.04 | 0.77 | 0.77 | 0.81 | -0.01 | -0.02 | 0.02 | 0.587 | 0.667 | 104.85 | 20.9 |
| 16.0 | -0.04 | -0.07 | -0.06 | 0.00 | 0.01 | 0.01 | 0.77 | 0.75 | 0.78 | 0.00 | -0.01 | 0.02 | 0.596 | 0.641 | 103.95 | 19.4 |
| 16.5 | 0.00 | -0.07 | -0.02 | 0.00 | 0.00 | 0.02 | 0.67 | 0.66 | 0.68 | -0.01 | 0.01 | 0.00 | 0.566 | 0.593 | 99.16 | 19.3 |
| 17.0 | 0.01 | -0.03 | 0.01 | 0.01 | 0.00 | 0.02 | 0.61 | 0.55 | 0.60 | 0.00 | 0.00 | 0.03 | 0.541 | 0.544 | 93.70 | 19.1 |
| 17.5 | 0.09 | 0.07 | 0.08 | 0.01 | 0.01 | 0.03 | 0.52 | 0.50 | 0.54 | -0.01 | 0.00 | 0.02 | 0.548 | 0.471 | 83.55 | 16.3 |
| 18.0 | 0.14 | 0.10 | 0.14 | 0.00 | 0.00 | 0.02 | 0.53 | 0.44 | 0.53 | 0.00 | 0.00 | 0.04 | 0.566 | 0.440 | 80.35 | 14.6 |
| 18.5 | 0.17 | 0.17 | 0.19 | 0.00 | 0.00 | 0.01 | 0.42 | 0.39 | 0.43 | 0.01 | 0.00 | 0.02 | 0.562 | 0.371 | 69.58 | 12.8 |
| 19.0 | 0.23 | 0.23 | 0.24 | 0.01 | 0.00 | 0.00 | 0.38 | 0.37 | 0.40 | 0.00 | -0.01 | 0.02 | 0.585 | 0.328 | 63.13 | 10.7 |
| 19.5 | 0.30 | 0.29 | 0.30 | 0.01 | 0.00 | 0.01 | 0.37 | 0.35 | 0.38 | 0.01 | 0.00 | 0.01 | 0.622 | 0.297 | 58.70 | 8.5 |
| 20.0 | 0.35 | 0.35 | 0.36 | 0.00 | 0.00 | 0.01 | 0.39 | 0.36 | 0.39 | 0.00 | 0.00 | 0.02 | 0.661 | 0.286 | 58.05 | 6.9 |
| 20.5 | 0.28 | 0.33 | 0.29 | 0.01 | 0.01 | -0.02 | 0.42 | 0.42 | 0.44 | 0.00 | 0.00 | 0.02 | 0.642 | 0.331 | 68.84 | 8.5 |
| 21.0 | 0.32 | 0.31 | 0.32 | 0.00 | 0.01 | 0.01 | 0.32 | 0.33 | 0.35 | 0.00 | 0.00 | 0.02 | 0.620 | 0.266 | 56.69 | 8.0 |
| 21.5 | 0.36 | 0.37 | 0.36 | 0.01 | -0.01 | 0.00 | 0.29 | 0.27 | 0.30 | 0.00 | 0.00 | 0.01 | 0.643 | 0.222 | 48.38 | 6.4 |
| 22.0 | 0.41 | 0.40 | 0.41 | 0.00 | 0.00 | 0.00 | 0.30 | 0.28 | 0.30 | 0.01 | 0.00 | 0.01 | 0.676 | 0.214 | 47.78 | 5.3 |
| 22.5 | 0.39 | 0.42 | 0.41 | 0.00 | 0.01 | -0.01 | 0.28 | 0.28 | 0.29 | 0.00 | 0.00 | 0.01 | 0.673 | 0.212 | 48.45 | 5.4 |
| 23.0 | 0.43 | 0.43 | 0.43 | 0.00 | 0.00 | -0.01 | 0.26 | 0.25 | 0.26 | 0.00 | 0.00 | 0.00 | 0.683 | 0.190 | 44.18 | 4.7 |
| 23.5 | 0.45 | 0.46 | 0.46 | 0.00 | 0.00 | 0.00 | 0.25 | 0.24 | 0.26 | 0.00 | 0.00 | 0.01 | 0.700 | 0.179 | 42.70 | 4.2 |
| 24.0 | 0.47 | 0.47 | 0.47 | 0.00 | 0.00 | 0.00 | 0.24 | 0.23 | 0.25 | 0.00 | 0.00 | 0.00 | 0.707 | 0.168 | 40.92 | 3.9 |
| 24.5 | 0.48 | 0.49 | 0.48 | 0.00 | 0.00 | 0.00 | 0.22 | 0.22 | 0.23 | 0.00 | 0.00 | 0.01 | 0.713 | 0.157 | 39.02 | 3.6 |
| 25.0 | 0.49 | 0.50 | 0.50 | 0.00 | 0.00 | 0.00 | 0.20 | 0.20 | 0.23 | 0.00 | 0.00 | 0.01 | 0.722 | 0.144 | 36.60 | 3.3 |

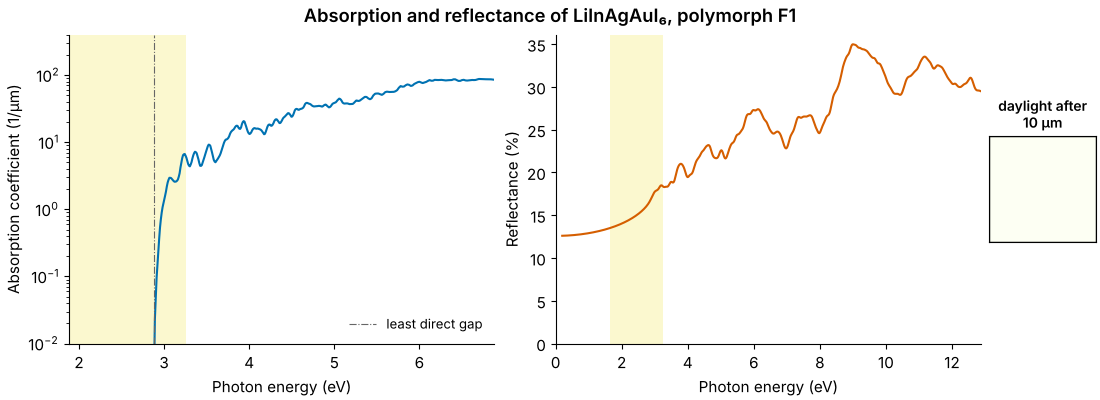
Ordering S9 (P1). The absorption coefficient of the mean permittivity (left), and the reflectance face on as a mean over polarisations, smoothed by 0.05 eV (middle), moved up by 0.61 eV to HSE06's gap. Yellow marks the visible range. The square is the colour of daylight after 10 µm of the crystal, with no loss to reflection.

Daylight that has passed 10 µm of the crystal has the CIELAB coordinates L* 100, a* -3, b* 6, which is pale yellow-green. With no shift it has L* 85, a* 23, b* 142, which is yellow. Daylight and the eye are the CIE's standards, D65 and the observer of 1931.

These are the most prominent peaks of the mean ε₂ between bands below 13 eV, after smoothing by 0.1 eV. The shares are those of the transitions within 0.25 eV of each, by the shells on which they start and end.

| Energy (eV) | ε₂ | Largest shares |
| --- | --- | --- |
| 6.06 | 6.11 | I p → I p 18% and I p → In p 10% |
| 7.38 | 5.42 | I p → I p 15%, I p → In p 14% and I p → I d 11% |
| 8.64 | 5.62 | I p → I d 23%, I p → I p 13% and I p → In p 9% |

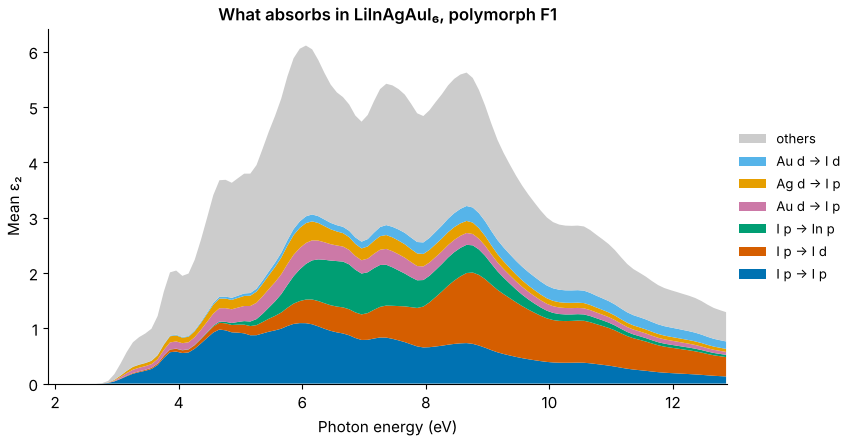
Ordering S9 (P1). The mean ε₂, moved up by 0.61 eV to HSE06's gap, smoothed by 0.1 eV and split by the shells on which its transitions start and end. The shares are those at the coarser mesh's points, by the states' weights in the atoms' spheres.

#### Energy loss and films

A fast electron loses energy in proportion to −Im(1/ε), which peaks at a plasmon, where ε₁ passes through zero. A peak at which ε₁ stays far from zero comes from transitions between bands, and the main plasmon can lie above the range shown. Local fields, which are left out, move such peaks, and transitions above 30 eV count here only by their static part.

A free-standing film of thickness d passes the share |(1 − r²) e^(iδ) / (1 − r² e^(2iδ))|² of the light, with r = (√ε − 1)/(√ε + 1) and δ = 2π √ε d/λ. The table gives it in %, for the mean permittivity.

| Wavelength (nm) | 50 nm | 200 nm | 1000 nm |
| --- | --- | --- | --- |
| 193 | 1.0 | 0.0 | 0.0 |
| 248 | 9.9 | 0.0 | 0.0 |
| 355 | 44.3 | 16.7 | 0.0 |
| 405 | 46.6 | 31.3 | 3.6 |
| 486 | 54.2 | 89.7 | 56.3 |
| 589 | 60.2 | 56.4 | 56.4 |
| 656 | 64.1 | 64.2 | 63.8 |
| 1064 | 80.8 | 80.9 | 100.0 |
| 1550 | 89.6 | 60.3 | 72.2 |
| 2500 | 95.7 | 66.5 | 68.2 |

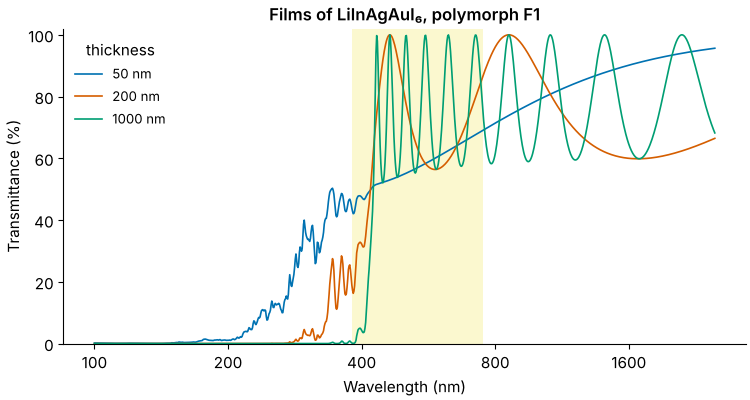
Ordering S9 (P1). The transmittance of free-standing films of fine grains, with their interference fringes, moved up by 0.61 eV to HSE06's gap. Yellow marks the visible range.

#### Refractive index

Under the gap the principal indices are the roots of the tensor's eigenvalues, and the birefringence is the greatest less the least. The lattice's part, which lowers the index in the infrared, is left out.

| Wavelength (nm) | Least | Middle | Greatest | Mean | Birefringence |
| --- | --- | --- | --- | --- | --- |
| 486 | 2.244 | 2.278 | 2.332 | 2.285 | 0.088 |
| 589 | 2.169 | 2.205 | 2.257 | 2.210 | 0.088 |
| 656 | 2.144 | 2.180 | 2.231 | 2.185 | 0.087 |
| 1064 | 2.090 | 2.126 | 2.173 | 2.129 | 0.083 |
| 1550 | 2.074 | 2.110 | 2.156 | 2.113 | 0.082 |
| 2500 | 2.066 | 2.102 | 2.147 | 2.105 | 0.081 |
| 5000 | 2.062 | 2.098 | 2.143 | 2.101 | 0.081 |

The Abbe number is (n₅₈₉ − 1)/(n₄₈₆ − n₆₅₆) = 1.2103/0.09962 = 12. Infrared phonons and excitons, which are missing, would both lower it.

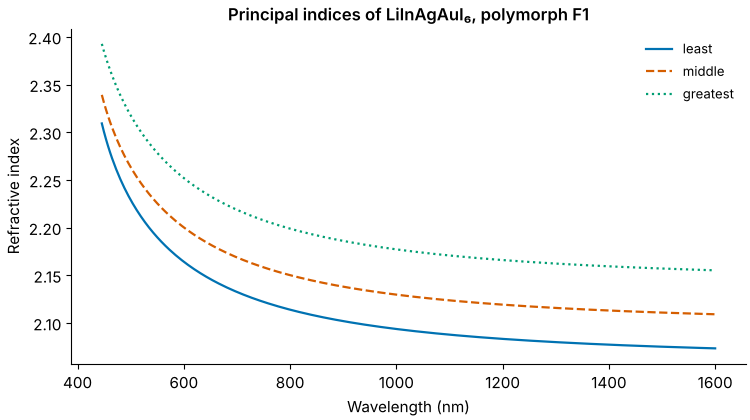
Ordering S9 (P1). The three principal refractive indices where the crystal doesn't absorb by direct transitions, moved up by 0.61 eV to HSE06's gap. The lattice's part is left out.

Up to 2.16 eV the mean permittivity fits Sellmeier's form n² = 2.5043 + 1.9063 λ²/(λ² − 0.06929), with λ in µm, and misses by 2.6e-04 as a root mean square. From it come the group index, n − λ dn/dλ, and the dispersion of the group velocity, λ³/(2πc²) d²n/dλ². The lattice's part, which turns the dispersion negative in the infrared, is left out.

| Wavelength (nm) | Index | Group index | Dispersion (fs²/mm) |
| --- | --- | --- | --- |
| 589 | 2.211 | 2.479 | 1088 |
| 656 | 2.186 | 2.385 | 852 |
| 1064 | 2.130 | 2.192 | 379 |
| 1550 | 2.114 | 2.141 | 235 |
| 2500 | 2.105 | 2.115 | 138 |

#### Excitons

The gap is indirect, so this is the exciton between the two band edges, and not the one that light makes directly. The band structure's run gave the edges' curvatures along x, y and z, as inverse masses in units of the free electron's: 0.630, 0.378, 0.126 for holes and 2.121, 1.312, 1.879 for electrons. Their means are 0.378 and 1.771, so the reduced mass is μ = 1/(0.378 + 1.771) = 0.465. With the electronic permittivity ε = 4.41, the hydrogen model binds an exciton by 13.606 eV × μ/ε² = 326 meV, at a radius of 0.529 Å × ε/μ = 5.0 Å. That radius is under 8 Å, the least at which the model is trusted here, so the number only says that the exciton is tightly bound.

#### As a solar absorber

A film of thickness d with a mirror behind it absorbs the share 1 − exp(−2αd) of each energy in the standard spectrum AM1.5G (ASTM G173, 1000 W/m²), which gives its short-circuit current J. Its dark current is taken as the emission of a perfect absorber with its gap of 2.7132 eV, without spin–orbit coupling, at 300 K: J₀ = 2πq (kT)³ (x² + 2x + 2) exp(−x)/(h³c²) = 8.08e-40 mA/cm², with q the electron's charge and x the gap over kT. So a weak edge lowers the current, and isn't allowed to raise the open-circuit voltage, V = kT ln(J/J₀ + 1)/q. The efficiency is the greatest power on the diode's curve, J × V × the fill factor, over the sunlight's. All the sunlight above the gap would give 3.9 mA/cm² and 8.6%, which is Shockley and Queisser's limit. Defects, reflection and transport are left out.

| Thickness (nm) | J (mA/cm²) | Share of the light above the gap (%) | V (V) | Fill factor | Efficiency (%) |
| --- | --- | --- | --- | --- | --- |
| 50 | 0.75 | 19 | 2.320 | 0.939 | 1.6 |
| 100 | 1.17 | 30 | 2.331 | 0.940 | 2.6 |
| 200 | 1.60 | 41 | 2.339 | 0.940 | 3.5 |
| 500 | 2.01 | 52 | 2.345 | 0.940 | 4.4 |
| 1000 | 2.19 | 57 | 2.347 | 0.940 | 4.8 |
| 2000 | 2.30 | 59 | 2.349 | 0.940 | 5.1 |
| 5000 | 2.40 | 62 | 2.350 | 0.940 | 5.3 |

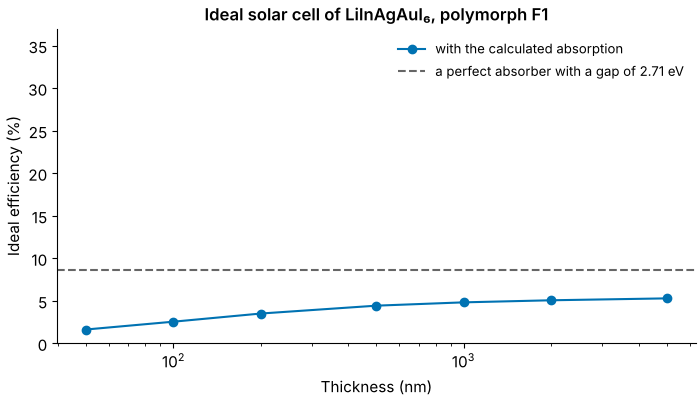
Ordering S9 (P1). An ideal solar cell's efficiency against the film's thickness, with two passes of the light and a perfect absorber's dark current.

#### Error bars

Each value was found again from the coarser mesh's spectrum, and with the gap raised by its own error bar. Its error bar is the root of the sum of the two changes' squares. That covers the sampling of the Brillouin zone alone, and not along a₃, where both meshes have the same count. The last column has each value with r²SCAN+rVV10's own gap, and so shows how much it hangs on the functional. Neither covers excitons, local fields or the lattice's motion.

|  | Finer mesh | Coarser mesh | Gap raised by its error bar | ± | With no shift |
| --- | --- | --- | --- | --- | --- |
| Mean electronic permittivity after the shift | 4.410 | 4.413 | 4.409 | 0.003 | 4.757 |
| Least principal permittivity | 4.248 | 4.249 | 4.247 | 0.001 | 4.575 |
| Greatest principal permittivity | 4.587 | 4.593 | 4.586 | 0.006 | 4.958 |
| Mean index at 589 nm | 2.2103 | 2.2110 | 2.2098 | 0.0009 | 2.3625 |
| Birefringence at 589 nm without local fields | 0.0879 | 0.0897 | 0.0879 | 0.0018 | 0.0887 |
| Abbe number | 12.1 | 12.2 | 12.2 | 0.0 | – |
| Energy at which absorption first reaches 1 per µm (eV) | 2.978 | 2.995 | 2.980 | 0.017 | 2.385 |
| Absorption 0.5 eV above the least direct gap (1/µm) | 6.93 | 6.81 | 6.90 | 0.12 | 5.64 |
| Absorption 1 eV above the least direct gap (1/µm) | 15.90 | 17.56 | 16.11 | 1.68 | 13.07 |
| Ideal solar efficiency of a 500 nm film (%) | 4.43 | 4.29 | 4.41 | 0.15 | 12.73 |
| Ideal solar efficiency of a 2 µm film (%) | 5.07 | 4.96 | 5.04 | 0.11 | 14.23 |
| Solar limit of a perfect absorber with the same gap (%) | 8.59 | 8.59 | 8.54 | 0.04 | 20.61 |
| Reflectance at 589 nm (%) | 14.21 | 14.22 | 14.21 | 0.01 | 16.42 |

The error bar of HSE06's gaps is the 0.0024 eV between its two meshes, and covers the mesh alone.

### Means over the orderings

The weights are scaled to add to one: 0.707 and 0.293. The spread is the weighted standard deviation, and the error bar is the weighted mean of the orderings' own.

|  | F1-1 (P1) | S9 (P1) | Weighted mean | Spread |
| --- | --- | --- | --- | --- |
| Gap in r²SCAN+rVV10 (eV) | 2.08 | 2.10 | 2.09 | 0.01 |
| Least direct gap in r²SCAN+rVV10 (eV) | 2.23 | 2.27 | 2.24 | 0.02 |
| Gap in HSE06 (eV) | 2.69 | 2.71 | 2.70 ± 0.01 | 0.01 |
| Least direct gap after the shift (eV) | 2.84 | 2.88 | 2.85 ± 0.01 | 0.02 |
| Change of the gap by spin–orbit coupling (eV) | -0.07 | -0.09 | -0.08 | 0.01 |
| Gap in HSE06 with r²SCAN's spin–orbit change (eV) | 2.62 | 2.62 | 2.62 ± 0.01 | 0.00 |
| Mean electronic permittivity after the shift | 4.47 | 4.41 | 4.45 ± 0.01 | 0.03 |
| Most that the missing bands could add to it, by the sum rule | 0.13 | 0.13 | 0.13 | 0.00 |
| Least principal permittivity | 4.27 | 4.25 | 4.27 ± 0.01 | 0.01 |
| Greatest principal permittivity | 4.68 | 4.59 | 4.66 ± 0.01 | 0.04 |
| Mean permittivity with no shift | 4.82 | 4.76 | 4.80 | 0.03 |
| Mean index at 589 nm | 2.227 | 2.210 | 2.222 ± 0.001 | 0.007 |
| Birefringence at 589 nm without local fields | 0.111 | 0.088 | 0.104 ± 0.001 | 0.011 |
| Abbe number | 12 | 12 | 12 ± 1 | 0 |
| Energy at which absorption first reaches 1 per µm (eV) | 3.00 | 2.98 | 2.99 ± 0.02 | 0.01 |
| Absorption 0.5 eV above the least direct gap (1/µm) | 5.4 | 6.9 | 5.8 ± 0.3 | 0.7 |
| Absorption 1 eV above the least direct gap (1/µm) | 12.0 | 15.9 | 13.1 ± 4.5 | 1.8 |
| Exciton's radius in the hydrogen model (Å) | 5.3 | 5.0 | 5.2 | 0.1 |
| Ideal solar efficiency of a 500 nm film (%) | 4.4 | 4.4 | 4.4 ± 0.2 | 0.0 |
| Ideal solar efficiency of a 2 µm film (%) | 5.2 | 5.1 | 5.2 ± 0.2 | 0.1 |
| Solar limit of a perfect absorber with the same gap (%) | 9.0 | 8.6 | 8.9 ± 0.1 | 0.2 |
| Reflectance at 589 nm (%) | 14.5 | 14.2 | 14.4 ± 0.1 | 0.1 |

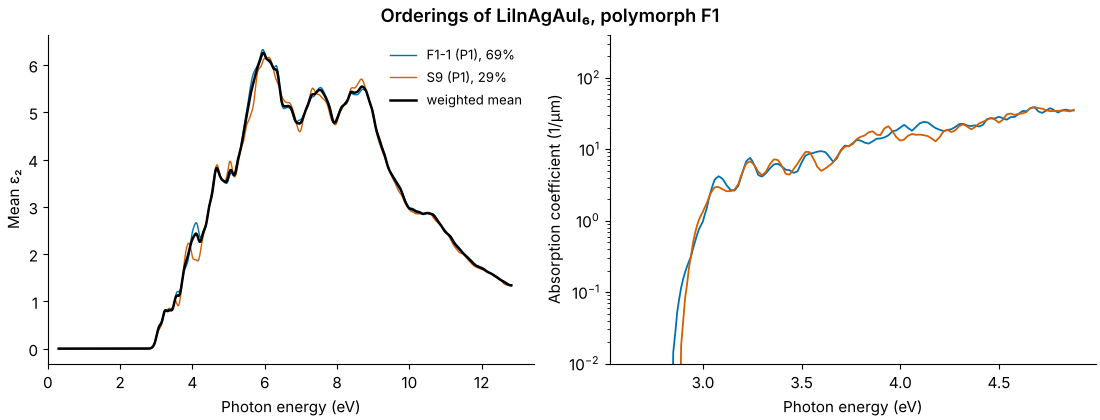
The mean ε₂ of each ordering, with the weight that it stands for at 300 K, and their weighted mean, smoothed by 0.05 eV (left), and each one's absorption near its edge (right). Any shift is each ordering's own.

### Limits

The least gap is 0.15 eV under the least direct one, and absorption between the two, which needs a phonon, is left out.

The shift rests on HSE06. Another hybrid can give another gap, which the error bars don't cover.

The exciton's radius is too small for the hydrogen model, so its binding is only a rough size.

Tetrahedra give too little absorption just above a light band's edge, and that converges slowly with the mesh. So the onset may be too high, and any thin film's efficiency too low, by more than their error bars.

Local fields differ between the axes, so they can change the birefringence by far more than its error bar here. A self-consistent response to a field includes them, and this spectrum doesn't.





Further known sources of error: the limited number of empty bands.

## Carrier masses, polarons and mobility

The bands are VASP's, in r²SCAN, with a Hubbard U where the polymorph has one.

### Carrier masses, polarons and mobility of LiInAgAuI6 (F1)

The values are means over the orderings F1-1 (69%) and S9 (29%), by the shares that they stand for at 300 K. The other 2% of the polymorph is left out, and may differ. Each is treated as a perfect crystal, so the scattering by disorder among them is left out.

### Ordering F1-1

#### The bands

The cell, in Å, is the one relaxed in r²SCAN+rVV10, with 20 atoms. Tensors below are in its Cartesian frame, directions in square brackets are the nearest short multiples of its vectors, within 8°, and k-points are fractions of its reciprocal vectors.

```
    6.0156    -0.0099     0.0031
    2.9361     7.1170    -0.0247
    2.9899     1.0397    17.2808
```

The density was found in r²SCAN without spin–orbit coupling, in VASP, with plane waves to 500 eV on a 5×4×2 mesh. rVV10, which serves the forces, is left out.

VASP printed these iterations, with the energy, its change and the residuals:

```
       N       E                     dE             d eps       ncg     rms          rms(c)
DAV:   1    -0.498835827577E+03   -0.49884E+03   -0.67851E+00  9225   0.179E+01    0.582E+00
DAV:   2    -0.498691204303E+03    0.14462E+00   -0.80171E-01  9930   0.115E+01    0.492E+00
DAV:   3    -0.498702807979E+03   -0.11604E-01   -0.33907E-01 10395   0.392E+00    0.303E+00
DAV:   4    -0.498706296186E+03   -0.34882E-02   -0.10080E-01  8865   0.525E+00    0.646E-01
DAV:   5    -0.498702015673E+03    0.42805E-02   -0.27040E-02  9450   0.238E+00    0.272E-01
DAV:   6    -0.498702163960E+03   -0.14829E-03   -0.86165E-03  9615   0.780E-01    0.250E-01
DAV:   7    -0.498702263023E+03   -0.99063E-04   -0.83360E-04  8760   0.177E-01    0.226E-01
DAV:   8    -0.498702365352E+03   -0.10233E-03   -0.15936E-04  5880   0.112E-01    0.657E-02
DAV:   9    -0.498702377883E+03   -0.12531E-04   -0.58823E-05  3660   0.159E-01    0.409E-02
DAV:  10    -0.498702383260E+03   -0.53771E-05   -0.61562E-05  3660   0.798E-02    0.397E-02
DAV:  11    -0.498702385636E+03   -0.23753E-05   -0.30446E-05  3615   0.102E-01
   1 F= -.49870239E+03 E0= -.49870239E+03  d E =-.165216E-20
```

Transport needs the bands' slopes within a few kT of each edge, which a uniform mesh smooths over where a valley is narrow. So the levels were found on an 8×6×4 mesh, and its spacing was then halved, up to three times, wherever a band bends sharply near an edge. That gave 107 distinct k-points, 100 of them on the uniform mesh. 12 valence and 4 conduction bands come within 1.2 eV of the edges, and BoltzTraP2 fitted each by a Fourier series that reaches 128 Å in real space. The density, the levels and the fit took 924 s on 60 CPUs (Intel Xeon).

These are the levels in eV that VASP returned at those k-points, beginning with the nearest to either edge. V1 is the highest valence level and C1 the lowest conduction level.

| k | V3 | V2 | V1 | C1 | C2 | C3 |
| --- | --- | --- | --- | --- | --- | --- |
| (0.5, 0, 0.5) | 1.4450 | 1.5139 | 1.8791 | 4.1611 | 4.4350 | 4.9486 |
| (0, 0, 0) | 1.3545 | 1.4810 | 1.5842 | 3.9880 | 4.4636 | 4.8737 |
| (0.5, 0, 0.25) | 1.4431 | 1.5117 | 1.8761 | 4.1383 | 4.4510 | 4.9401 |
| (0.5, 0, 0) | 1.4385 | 1.5084 | 1.8734 | 4.1176 | 4.4647 | 4.9318 |
| (0, 0, 0.125) | 1.3552 | 1.4776 | 1.5821 | 4.0018 | 4.4508 | 4.8801 |
| (0, 0.083, 0) | 1.3746 | 1.4669 | 1.5979 | 4.0108 | 4.4591 | 4.8768 |
| (0, 0.083, 0.125) | 1.3602 | 1.4684 | 1.5908 | 4.0231 | 4.4369 | 4.8857 |
| (0.062, 0, 0) | 1.3499 | 1.4943 | 1.5754 | 4.0236 | 4.4484 | 4.8874 |
| (0.062, 0.083, 0) | 1.3657 | 1.4809 | 1.6154 | 4.0281 | 4.4504 | 4.8807 |
| (0.062, 0, 0.125) | 1.3521 | 1.4856 | 1.5829 | 4.0302 | 4.4458 | 4.8896 |
| (0.062, 0.083, 0.125) | 1.3644 | 1.4769 | 1.6149 | 4.0340 | 4.4368 | 4.8864 |
| (0.375, 0, 0.5) | 1.4325 | 1.5150 | 1.8306 | 4.2071 | 4.4207 | 4.9813 |
| (0.5, 0.167, −0.25) | 1.4550 | 1.5595 | 1.8300 | 4.1702 | 4.4572 | 4.9576 |
| (0, 0, 0.25) | 1.3542 | 1.4696 | 1.5772 | 4.0382 | 4.4169 | 4.8949 |
| (0.375, 0, −0.25) | 1.4227 | 1.5126 | 1.8279 | 4.1967 | 4.4226 | 4.9735 |
| (0.375, 0, 0.25) | 1.4184 | 1.5281 | 1.8260 | 4.2082 | 4.4111 | 4.9762 |
| (0.5, 0.167, 0) | 1.4499 | 1.5631 | 1.8254 | 4.1598 | 4.4529 | 4.9515 |
| (0.5, 0.167, 0.5) | 1.4581 | 1.5660 | 1.8251 | 4.1750 | 4.4470 | 4.9605 |
| (0.375, 0, 0) | 1.4106 | 1.5248 | 1.8234 | 4.1975 | 4.4134 | 4.9685 |
| (0.5, 0.167, 0.25) | 1.4545 | 1.5697 | 1.8203 | 4.1645 | 4.4431 | 4.9542 |
| (0.5, 0.5, 0) | 1.5336 | 1.6174 | 1.8049 | 4.1702 | 4.4134 | 5.0541 |
| (0, 0.167, 0) | 1.4058 | 1.4415 | 1.6276 | 4.0628 | 4.4479 | 4.8853 |
| (0.5, 0.5, 0.25) | 1.5408 | 1.6104 | 1.8001 | 4.1346 | 4.4450 | 5.0455 |
| (0.375, −0.167, 0.25) | 1.4508 | 1.5017 | 1.7964 | 4.1974 | 4.3873 | 4.8958 |
| (0.5, 0.5, 0.5) | 1.5481 | 1.6025 | 1.7952 | 4.1050 | 4.4704 | 5.0368 |
| (0.375, −0.167, 0) | 1.4492 | 1.4950 | 1.7935 | 4.1821 | 4.3844 | 4.8852 |
| (0.375, −0.167, 0.5) | 1.4562 | 1.5011 | 1.7928 | 4.1884 | 4.3889 | 4.8923 |
| (0.375, −0.167, −0.25) | 1.4543 | 1.4945 | 1.7899 | 4.1735 | 4.3857 | 4.8816 |
| (0.375, 0.167, −0.25) | 1.4568 | 1.6147 | 1.7844 | 4.2317 | 4.4440 | 5.0850 |
| (0.375, 0.167, 0.5) | 1.4659 | 1.6097 | 1.7809 | 4.2263 | 4.4482 | 5.0846 |
| (0.375, 0.167, 0) | 1.4577 | 1.6189 | 1.7806 | 4.2358 | 4.4278 | 5.0806 |
| (0.375, 0.167, 0.25) | 1.4653 | 1.6147 | 1.7771 | 4.2301 | 4.4325 | 5.0801 |
| (0, 0.5, 0.5) | 1.2850 | 1.5311 | 1.6987 | 4.0928 | 4.4291 | 4.8755 |
| (0, 0.167, −0.25) | 1.4048 | 1.4422 | 1.6319 | 4.0953 | 4.4426 | 4.8853 |
| (0.375, 0.5, −0.25) | 1.4925 | 1.6320 | 1.7689 | 4.1788 | 4.3908 | 4.9713 |
| (0, 0.167, 0.25) | 1.3803 | 1.4443 | 1.6147 | 4.0986 | 4.3899 | 4.8994 |
| (0.375, 0.333, 0) | 1.4944 | 1.6832 | 1.7673 | 4.2240 | 4.4023 | 5.0766 |
| (0.375, 0.333, −0.25) | 1.4967 | 1.6810 | 1.7668 | 4.2055 | 4.4258 | 5.0769 |
| (0.375, 0.5, 0.5) | 1.5002 | 1.6213 | 1.7665 | 4.1615 | 4.4005 | 4.9628 |
| (0.375, 0.5, 0) | 1.4881 | 1.6420 | 1.7646 | 4.2077 | 4.3740 | 4.9826 |
| (0, 0, 0.5) | 1.3465 | 1.4600 | 1.5704 | 4.1044 | 4.3553 | 4.9144 |
| (0.375, 0.5, 0.25) | 1.4963 | 1.6322 | 1.7621 | 4.1870 | 4.3870 | 4.9742 |
| (0.375, 0.333, 0.25) | 1.5045 | 1.6723 | 1.7609 | 4.2057 | 4.4128 | 5.0684 |
| (0.375, 0.333, 0.5) | 1.5067 | 1.6700 | 1.7603 | 4.1898 | 4.4337 | 5.0687 |
| (0.25, 0.333, 0) | 1.4309 | 1.6290 | 1.7578 | 4.2769 | 4.3251 | 4.9829 |
| (0.25, 0.333, −0.25) | 1.4253 | 1.6354 | 1.7569 | 4.2773 | 4.3237 | 4.9828 |
| (0, 0.5, 0.25) | 1.2755 | 1.5351 | 1.7055 | 4.1102 | 4.4204 | 4.8906 |
| (0.25, 0.333, 0.25) | 1.4418 | 1.6232 | 1.7559 | 4.2792 | 4.3032 | 4.9743 |
| (0.25, 0.333, 0.5) | 1.4361 | 1.6295 | 1.7552 | 4.2797 | 4.3017 | 4.9743 |
| (0.125, 0, 0) | 1.3683 | 1.5276 | 1.5702 | 4.1122 | 4.4106 | 4.9257 |
| (0.5, 0.333, 0) | 1.5028 | 1.6725 | 1.7483 | 4.1849 | 4.4293 | 5.0110 |
| (0.125, 0.167, 0) | 1.3927 | 1.5127 | 1.6770 | 4.1205 | 4.4169 | 4.9063 |
| (0.5, 0.333, 0.25) | 1.5085 | 1.6670 | 1.7432 | 4.1616 | 4.4427 | 5.0022 |
| (0.5, 0.333, −0.25) | 1.5083 | 1.6700 | 1.7430 | 4.1687 | 4.4528 | 5.0103 |
| (0, 0.333, 0.5) | 1.3355 | 1.5047 | 1.6768 | 4.1276 | 4.4149 | 4.8807 |
| (0, 0.333, −0.25) | 1.3302 | 1.5146 | 1.6878 | 4.1282 | 4.4416 | 4.8840 |
| (0, 0.5, 0) | 1.2650 | 1.5400 | 1.7116 | 4.1285 | 4.4107 | 4.9066 |
| (0.5, 0.333, 0.5) | 1.5136 | 1.6649 | 1.7372 | 4.1477 | 4.4638 | 5.0016 |
| (0, 0.333, 0) | 1.3370 | 1.5080 | 1.6867 | 4.1301 | 4.4235 | 4.9035 |
| (0, 0.333, 0.25) | 1.3457 | 1.4951 | 1.6759 | 4.1301 | 4.3971 | 4.8989 |
| (0.125, 0, 0.25) | 1.3557 | 1.5213 | 1.5932 | 4.1307 | 4.4041 | 4.9323 |
| (0.125, 0.167, 0.25) | 1.3908 | 1.5192 | 1.6764 | 4.1357 | 4.3807 | 4.9155 |
| (0.125, 0.333, −0.25) | 1.4173 | 1.5201 | 1.7297 | 4.1753 | 4.4015 | 4.8988 |
| (0.125, 0.333, 0) | 1.4185 | 1.5247 | 1.7281 | 4.1623 | 4.4090 | 4.9057 |
| (0, 0.167, 0.5) | 1.3825 | 1.4439 | 1.6196 | 4.1390 | 4.3759 | 4.9003 |
| (0.25, 0.167, −0.25) | 1.4253 | 1.6139 | 1.7243 | 4.3017 | 4.3354 | 5.0318 |
| (0.25, 0.167, 0.5) | 1.4360 | 1.6141 | 1.7224 | 4.3015 | 4.3301 | 5.0294 |
| (0.125, 0.333, 0.5) | 1.4165 | 1.5250 | 1.7214 | 4.1817 | 4.3590 | 4.9018 |
| (0.375, −0.333, 0) | 1.4615 | 1.6048 | 1.7197 | 4.2011 | 4.3670 | 4.8996 |
| (0.125, 0.333, 0.25) | 1.4184 | 1.5301 | 1.7195 | 4.1666 | 4.3689 | 4.9082 |
| (0.125, 0.5, 0) | 1.3874 | 1.5368 | 1.7161 | 4.1615 | 4.3935 | 4.8712 |
| (0.25, 0.167, 0) | 1.4334 | 1.6029 | 1.7156 | 4.3032 | 4.3254 | 5.0242 |
| (0.125, 0.5, 0.5) | 1.4073 | 1.5225 | 1.7003 | 4.1516 | 4.3695 | 4.8570 |
| (0.375, −0.333, 0.25) | 1.4680 | 1.6089 | 1.7143 | 4.1986 | 4.3776 | 4.9034 |
| (0.25, 0.5, 0) | 1.4311 | 1.6212 | 1.7139 | 4.2579 | 4.3094 | 4.8919 |
| (0.25, 0.167, 0.25) | 1.4450 | 1.6026 | 1.7138 | 4.3054 | 4.3178 | 5.0218 |
| (0.125, 0, −0.25) | 1.3492 | 1.5332 | 1.5806 | 4.1535 | 4.3712 | 4.9404 |
| (0.25, 0, 0.5) | 1.3817 | 1.5338 | 1.7135 | 4.3000 | 4.3326 | 5.0389 |
| (0.125, −0.333, −0.25) | 1.3176 | 1.5487 | 1.6280 | 4.1536 | 4.3757 | 4.8696 |
| (0.125, 0.5, −0.25) | 1.3986 | 1.5278 | 1.7064 | 4.1540 | 4.3882 | 4.8582 |
| (0.375, −0.333, −0.25) | 1.4646 | 1.6062 | 1.7129 | 4.1761 | 4.3708 | 4.8847 |
| (0.125, −0.167, 0) | 1.3302 | 1.5038 | 1.5883 | 4.1550 | 4.3992 | 4.9392 |
| (0.125, 0.167, −0.25) | 1.3681 | 1.5222 | 1.6871 | 4.1567 | 4.3931 | 4.9161 |
| (0.125, 0.5, 0.25) | 1.3953 | 1.5325 | 1.7103 | 4.1595 | 4.3746 | 4.8693 |
| (0.25, 0.5, 0.25) | 1.4376 | 1.6192 | 1.7097 | 4.2524 | 4.2981 | 4.8863 |
| (0.125, −0.333, 0.5) | 1.3160 | 1.5462 | 1.6276 | 4.1583 | 4.3787 | 4.8668 |
| (0.375, −0.333, 0.5) | 1.4710 | 1.6101 | 1.7071 | 4.1746 | 4.3803 | 4.8885 |
| (0.25, 0.5, −0.25) | 1.4322 | 1.6231 | 1.7056 | 4.2611 | 4.2876 | 4.8799 |
| (0.125, −0.333, 0) | 1.3013 | 1.5563 | 1.6410 | 4.1621 | 4.3893 | 4.8789 |
| (0.25, 0, 0.25) | 1.3698 | 1.5381 | 1.7046 | 4.2922 | 4.3346 | 5.0326 |
| (0.25, 0, −0.25) | 1.3924 | 1.5425 | 1.7038 | 4.3066 | 4.3142 | 5.0307 |
| (0.25, 0.5, 0.5) | 1.4381 | 1.6205 | 1.7019 | 4.2571 | 4.2749 | 4.8744 |
| (0.125, −0.333, 0.25) | 1.3003 | 1.5539 | 1.6406 | 4.1668 | 4.3924 | 4.8758 |
| (0.125, −0.167, 0.25) | 1.3305 | 1.4953 | 1.5998 | 4.1713 | 4.4089 | 4.9402 |
| (0.125, −0.167, −0.25) | 1.3200 | 1.4961 | 1.5853 | 4.1722 | 4.3692 | 4.9380 |
| (0.25, 0, 0) | 1.3830 | 1.5466 | 1.6948 | 4.2925 | 4.3224 | 5.0244 |
| (0.125, 0, 0.5) | 1.3341 | 1.5258 | 1.6022 | 4.1779 | 4.3588 | 4.9466 |
| (0.25, −0.167, 0.25) | 1.3769 | 1.5003 | 1.6891 | 4.2750 | 4.3156 | 4.9250 |
| (0.125, 0.167, 0.5) | 1.3669 | 1.5276 | 1.6863 | 4.1797 | 4.3493 | 4.9251 |
| (0.25, −0.167, 0.5) | 1.3868 | 1.4938 | 1.6855 | 4.2816 | 4.2995 | 4.9219 |
| (0.25, −0.167, 0) | 1.3790 | 1.5099 | 1.6784 | 4.2660 | 4.3073 | 4.9104 |
| (0.125, −0.167, 0.5) | 1.3182 | 1.4883 | 1.5968 | 4.1899 | 4.3770 | 4.9393 |
| (0.25, −0.167, −0.25) | 1.3901 | 1.5044 | 1.6745 | 4.2713 | 4.2928 | 4.9073 |
| (0.25, −0.333, 0) | 1.4136 | 1.5569 | 1.6620 | 4.2509 | 4.2983 | 4.8470 |
| (0.25, −0.333, 0.25) | 1.4094 | 1.5600 | 1.6607 | 4.2561 | 4.2960 | 4.8555 |
| (0.25, −0.333, −0.25) | 1.4266 | 1.5489 | 1.6551 | 4.2486 | 4.2769 | 4.8314 |
| (0.25, −0.333, 0.5) | 1.4220 | 1.5519 | 1.6538 | 4.2585 | 4.2699 | 4.8398 |

BoltzTraP2 returned 1.8790 eV for the valence band's top and 3.9880 eV for the conduction band's bottom. Their difference is a gap of 2.109 eV, against 2.085 eV in the run that relaxed the cell, which had rVV10 and other settings. A semilocal gap is too narrow, and a hybrid functional widens it by mixing in exact exchange. In separate runs in our DFT code, the dielectric-dependent hybrid of r²SCAN made this state's gap 1.434 eV wider than r²SCAN did, so for transport the two sides were moved that much further apart. That matters only for carriers that heat excites across it, and leaves the masses as they are.

A series can swing between its points, so 40 further k-points beside the edges were calculated and kept out of the fit:

| k | V1 calculated | V1 fitted | C1 calculated | C1 fitted |
| --- | --- | --- | --- | --- |
| (0.009, −0.005, 0.011) | 1.5839 | 1.5840 | 3.9891 | 3.9891 |
| (0.006, 0.026, −0.028) | 1.5868 | 1.5868 | 3.9911 | 3.9912 |
| (−0.024, 0.016, 0.071) | 1.5775 | 1.5781 | 4.0013 | 4.0013 |
| (−0.044, 0.068, −0.057) | 1.5812 | 1.5794 | 4.0302 | 4.0292 |
| (0.009, −0.005, 0.261) | 1.5789 | 1.5786 | 4.0413 | 4.0416 |
| (0.006, 0.026, 0.222) | 1.5794 | 1.5793 | 4.0294 | 4.0293 |
| (−0.024, 0.016, 0.321) | 1.5671 | 1.5697 | 4.0736 | 4.0727 |
| (−0.044, 0.068, 0.193) | 1.5650 | 1.5657 | 4.0616 | 4.0603 |
| (0.009, 0.162, 0.011) | 1.6290 | 1.6303 | 4.0570 | 4.0571 |
| (0.006, 0.193, −0.028) | 1.6422 | 1.6427 | 4.0781 | 4.0773 |
| (−0.024, 0.183, 0.071) | 1.6195 | 1.6152 | 4.0872 | 4.0858 |
| (−0.044, 0.235, −0.057) | 1.6353 | 1.6305 | 4.1192 | 4.1158 |
| (0.009, 0.162, −0.239) | 1.6344 | 1.6346 | 4.0896 | 4.0896 |
| (0.006, 0.193, −0.278) | 1.6447 | 1.6445 | 4.1114 | 4.1113 |
| (−0.024, 0.183, −0.179) | 1.6278 | 1.6260 | 4.0969 | 4.0953 |
| (−0.044, 0.235, −0.307) | 1.6332 | 1.6323 | 4.1368 | 4.1340 |
| (0.009, 0.495, −0.489) | 1.6988 | 1.6989 | 4.0932 | 4.0932 |
| (0.006, −0.474, 0.472) | 1.6979 | 1.6977 | 4.0941 | 4.0943 |
| (−0.024, −0.484, −0.429) | 1.7006 | 1.7011 | 4.0985 | 4.0983 |
| (−0.044, −0.432, 0.443) | 1.7050 | 1.7079 | 4.1125 | 4.1118 |
| (0.384, −0.005, −0.489) | 1.8372 | 1.8372 | 4.1998 | 4.1980 |
| (0.381, 0.026, 0.472) | 1.8322 | 1.8324 | 4.2081 | 4.2071 |
| (0.351, 0.016, −0.429) | 1.8107 | 1.8112 | 4.2258 | 4.2327 |
| (0.331, 0.068, 0.443) | 1.7836 | 1.7850 | 4.2504 | 4.2637 |
| (−0.491, −0.005, 0.011) | 1.8731 | 1.8731 | 4.1183 | 4.1183 |
| (−0.493, 0.026, −0.028) | 1.8723 | 1.8727 | 4.1192 | 4.1195 |
| (0.476, 0.016, 0.071) | 1.8706 | 1.8710 | 4.1257 | 4.1258 |
| (0.456, 0.068, −0.057) | 1.8570 | 1.8593 | 4.1471 | 4.1456 |
| (−0.491, −0.005, 0.261) | 1.8762 | 1.8763 | 4.1394 | 4.1391 |
| (−0.493, 0.026, 0.222) | 1.8735 | 1.8737 | 4.1340 | 4.1341 |
| (0.476, 0.016, 0.321) | 1.8740 | 1.8742 | 4.1535 | 4.1526 |
| (0.456, 0.068, 0.193) | 1.8552 | 1.8569 | 4.1583 | 4.1570 |
| (−0.491, −0.005, −0.489) | 1.8787 | 1.8788 | 4.1615 | 4.1613 |
| (−0.493, 0.026, 0.472) | 1.8774 | 1.8778 | 4.1609 | 4.1604 |
| (0.476, 0.016, −0.429) | 1.8764 | 1.8768 | 4.1607 | 4.1591 |
| (0.456, 0.068, 0.443) | 1.8602 | 1.8618 | 4.1760 | 4.1724 |
| (−0.491, 0.162, −0.239) | 1.8332 | 1.8340 | 4.1669 | 4.1674 |
| (−0.493, 0.193, −0.278) | 1.8154 | 1.8122 | 4.1745 | 4.1743 |
| (0.476, 0.183, −0.179) | 1.8169 | 1.8137 | 4.1787 | 4.1763 |
| (0.456, 0.235, −0.307) | 1.7799 | 1.7735 | 4.1886 | 4.1838 |

Over all the bands, weighted by how near each level is to its edge, the root mean square miss is 1.8 meV. The series doesn't overshoot the calculated edges.

#### Valleys and band edges

A valley is a minimum of a band's distance from the gap. Minima with a barrier of under 15 meV between them count as one valley, which is placed at a point of symmetry if it holds one, and its depth is that of its lowest point. These lie within 0.3 eV of their edge. Copies are those that symmetry makes, less any that are joined in that way, and more copies or bands hold more carriers at the same energy.

| Carriers | k | Depth (eV) | Copies | Bands |
| --- | --- | --- | --- | --- |
| holes | (0.5, 0, 0.5) | 0.000 | 1 | 1 |
| holes | (0.5, 0.5, 0) | 0.074 | 1 | 1 |
| holes | (0.403, 0.317, −0.083) | 0.192 | 2 | 1 |
| electrons | (0, 0, 0) | 0.000 | 1 | 1 |
| electrons | (0, 0.5, 0.5) | 0.105 | 1 | 1 |
| electrons | (0.5, 0.5, 0.5) | 0.117 | 1 | 1 |
| electrons | (0.5, 0, 0) | 0.130 | 1 | 1 |
| electrons | (0.25, −0.367, −0.417) | 0.279 | 2 | 1 |

The highest valence band is 0.31 eV wide among the calculated points, and the lowest conduction band 0.32 eV.

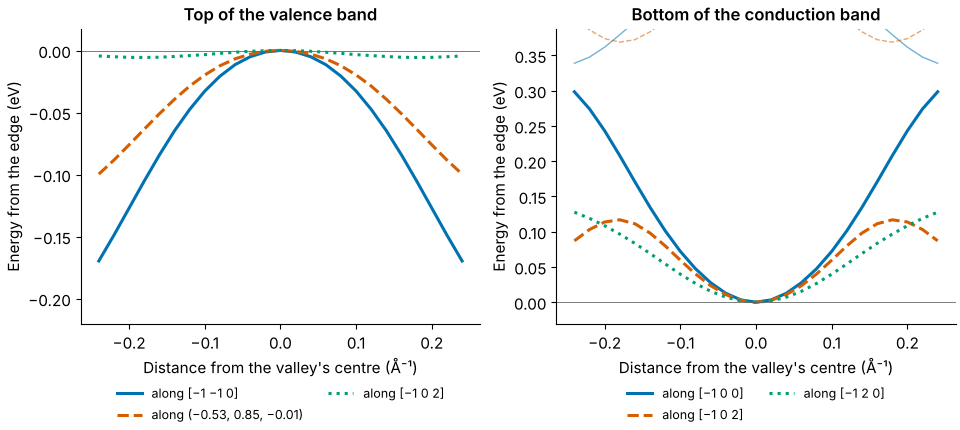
The interpolated bands of ordering F1-1 of LiInAgAuI6 (F1) near each edge, in r²SCAN, along the three principal axes of that side's conductivity. Thick lines are the band at the edge, and thin ones any of the next three that come into view. The two panels have their own scales.

The band at the holes' edge, in eV from that edge, through k = (0.5, 0, 0.5):

| Distance (Å⁻¹) | Along [−1 −1 0] | Along (−0.53, 0.85, −0.01) | Along [−1 0 2] |
| --- | --- | --- | --- |
| −0.24 | −0.1696 | −0.0996 | −0.0044 |
| −0.22 | −0.1488 | −0.0883 | −0.0050 |
| −0.20 | −0.1270 | −0.0760 | −0.0055 |
| −0.18 | −0.1052 | −0.0634 | −0.0056 |
| −0.16 | −0.0842 | −0.0510 | −0.0054 |
| −0.14 | −0.0647 | −0.0393 | −0.0048 |
| −0.12 | −0.0475 | −0.0287 | −0.0041 |
| −0.10 | −0.0327 | −0.0197 | −0.0033 |
| −0.08 | −0.0207 | −0.0123 | −0.0023 |
| −0.06 | −0.0114 | −0.0067 | −0.0014 |
| −0.04 | −0.0050 | −0.0029 | −0.0006 |
| −0.02 | −0.0012 | −0.0006 | −0.0001 |
| 0.00 | 0.0001 | 0.0001 | 0.0001 |
| 0.02 | −0.0012 | −0.0006 | −0.0001 |
| 0.04 | −0.0050 | −0.0029 | −0.0006 |
| 0.06 | −0.0114 | −0.0067 | −0.0014 |
| 0.08 | −0.0207 | −0.0123 | −0.0023 |
| 0.10 | −0.0327 | −0.0197 | −0.0033 |
| 0.12 | −0.0475 | −0.0287 | −0.0041 |
| 0.14 | −0.0647 | −0.0393 | −0.0048 |
| 0.16 | −0.0842 | −0.0510 | −0.0054 |
| 0.18 | −0.1052 | −0.0634 | −0.0056 |
| 0.20 | −0.1270 | −0.0760 | −0.0055 |
| 0.22 | −0.1488 | −0.0883 | −0.0050 |
| 0.24 | −0.1696 | −0.0996 | −0.0044 |

Its rise is its mean move away from the gap at ±0.04 Å⁻¹, and a parabola has m/mₑ = 3.81 eV Å² × k² over that rise. These masses are the fitted series' at this one point, and the next section's average over all the warm carriers. A rise that is smaller than the fit's miss of 1.8 meV gives only a rough one.

| Along | Rise (meV) | Mass (mₑ) |
| --- | --- | --- |
| [−1 −1 0] | 5.10 | 1.2 |
| (−0.53, 0.85, −0.01) | 3.00 | 2.0 |
| [−1 0 2] | 0.70 | 8.7 |

The band at the electrons' edge, in eV from that edge, through k = (0, 0, 0):

| Distance (Å⁻¹) | Along [−1 0 0] | Along [−1 0 2] | Along [−1 2 0] |
| --- | --- | --- | --- |
| −0.24 | 0.2985 | 0.0871 | 0.1277 |
| −0.22 | 0.2742 | 0.1031 | 0.1189 |
| −0.20 | 0.2432 | 0.1138 | 0.1085 |
| −0.18 | 0.2078 | 0.1169 | 0.0966 |
| −0.16 | 0.1707 | 0.1113 | 0.0834 |
| −0.14 | 0.1346 | 0.0981 | 0.0691 |
| −0.12 | 0.1013 | 0.0799 | 0.0543 |
| −0.10 | 0.0721 | 0.0596 | 0.0398 |
| −0.08 | 0.0475 | 0.0401 | 0.0266 |
| −0.06 | 0.0277 | 0.0235 | 0.0155 |
| −0.04 | 0.0127 | 0.0108 | 0.0071 |
| −0.02 | 0.0033 | 0.0028 | 0.0018 |
| 0.00 | 0.0000 | 0.0000 | 0.0000 |
| 0.02 | 0.0033 | 0.0028 | 0.0018 |
| 0.04 | 0.0127 | 0.0108 | 0.0071 |
| 0.06 | 0.0277 | 0.0235 | 0.0155 |
| 0.08 | 0.0475 | 0.0401 | 0.0266 |
| 0.10 | 0.0721 | 0.0596 | 0.0398 |
| 0.12 | 0.1013 | 0.0799 | 0.0543 |
| 0.14 | 0.1346 | 0.0981 | 0.0691 |
| 0.16 | 0.1707 | 0.1113 | 0.0834 |
| 0.18 | 0.2078 | 0.1169 | 0.0966 |
| 0.20 | 0.2432 | 0.1138 | 0.1085 |
| 0.22 | 0.2742 | 0.1031 | 0.1189 |
| 0.24 | 0.2985 | 0.0871 | 0.1277 |

Its rises and masses are found in the same way.

| Along | Rise (meV) | Mass (mₑ) |
| --- | --- | --- |
| [−1 0 0] | 12.70 | 0.48 |
| [−1 0 2] | 10.80 | 0.56 |
| [−1 2 0] | 7.10 | 0.86 |

#### Effective masses

The mass that counts for conduction averages over every valley and band that the carriers occupy. With one time τ between collisions, σ = ne²τ/m, so the calculated σ/τ and n give the tensor 1/m without any knowledge of τ.

For holes at 300 K, BoltzTraP2 returned these densities and conductivities, with σ/τ in 10¹⁶ S/(m s):

| Fermi level into the band (eV) | Holes per cm³ | xx | xy | xz | yy | yz | zz |
| --- | --- | --- | --- | --- | --- | --- | --- |
| −0.230 | 1.30×10¹⁶ | 0.0256 | 0.0055 | 0.0000 | 0.0201 | −0.0003 | 0.0004 |
| −0.210 | 2.81×10¹⁶ | 0.0555 | 0.0118 | −0.0001 | 0.0436 | −0.0005 | 0.0008 |
| −0.190 | 6.09×10¹⁶ | 0.1204 | 0.0256 | −0.0002 | 0.0946 | −0.0012 | 0.0017 |
| −0.170 | 1.32×10¹⁷ | 0.2608 | 0.0556 | −0.0004 | 0.2050 | −0.0025 | 0.0036 |
| −0.150 | 2.86×10¹⁷ | 0.5649 | 0.1204 | −0.0008 | 0.4441 | −0.0055 | 0.0079 |
| −0.130 | 6.19×10¹⁷ | 1.2225 | 0.2606 | −0.0017 | 0.9611 | −0.0119 | 0.0170 |
| −0.110 | 1.34×10¹⁸ | 2.6405 | 0.5631 | −0.0037 | 2.0760 | −0.0257 | 0.0367 |
| −0.090 | 2.88×10¹⁸ | 5.6801 | 1.2123 | −0.0081 | 4.4668 | −0.0551 | 0.0787 |
| −0.070 | 6.15×10¹⁸ | 12.1142 | 2.5902 | −0.0173 | 9.5306 | −0.1164 | 0.1667 |
| −0.050 | 1.29×10¹⁹ | 25.3874 | 5.4485 | −0.0369 | 19.9897 | −0.2395 | 0.3447 |
| −0.030 | 2.64×10¹⁹ | 51.4442 | 11.1209 | −0.0773 | 40.5677 | −0.4686 | 0.6812 |
| −0.010 | 5.13×10¹⁹ | 98.3921 | 21.5433 | −0.1563 | 77.7643 | −0.8466 | 1.2546 |
| +0.010 | 9.27×10¹⁹ | 173.0820 | 38.6308 | −0.2984 | 137.0830 | −1.3799 | 2.1196 |

Between those rows, the 1.0×10¹⁷ holes per cm³ of a net doping of 10¹⁷ have this σ/τ, in the same unit:

```
    0.1976     0.0421    -0.0003
    0.0421     0.1553    -0.0019
   -0.0003    -0.0019     0.0028
```

Dividing by ne²/mₑ = 0.2818, also in that unit, gives 1/m in 1/mₑ:

```
    0.701     0.149    -0.001
    0.149     0.551    -0.007
   -0.001    -0.007     0.010
```

Its principal masses are 1.3 along [1 1 0], 2.2 along (−0.53, 0.85, −0.01) and over 30 along [−1 0 2]. The conductivity mass of grains side by side is their harmonic mean, 2.38 mₑ. The Fermi level lies 0.177 eV from the edge, inside the gap, where one parabolic band of free electrons would hold 2.65×10¹⁶ per cm³. The density-of-states mass is therefore (1.00×10¹⁷/2.65×10¹⁶)^(2/3) = 2.43 mₑ.

With four different tenths of the k-points left out of the fit, though never the two at the edges, the conductivity mass is 2.381, 2.376, 2.375 and 2.356. Its largest change, 0.021 mₑ, is taken as the error from the sampling.

For electrons at 300 K, BoltzTraP2 returned these densities and conductivities, with σ/τ in 10¹⁶ S/(m s):

| Fermi level into the band (eV) | Electrons per cm³ | xx | xy | xz | yy | yz | zz |
| --- | --- | --- | --- | --- | --- | --- | --- |
| −0.190 | 1.17×10¹⁶ | 0.0487 | −0.0006 | 0.0007 | 0.0208 | 0.0017 | 0.0345 |
| −0.170 | 2.54×10¹⁶ | 0.1056 | −0.0012 | 0.0015 | 0.0451 | 0.0038 | 0.0749 |
| −0.150 | 5.51×10¹⁶ | 0.2287 | −0.0027 | 0.0033 | 0.0977 | 0.0082 | 0.1622 |
| −0.130 | 1.19×10¹⁷ | 0.4952 | −0.0058 | 0.0071 | 0.2114 | 0.0177 | 0.3510 |
| −0.110 | 2.58×10¹⁷ | 1.0709 | −0.0126 | 0.0153 | 0.4568 | 0.0383 | 0.7587 |
| −0.090 | 5.57×10¹⁷ | 2.3093 | −0.0271 | 0.0331 | 0.9839 | 0.0825 | 1.6342 |
| −0.070 | 1.20×10¹⁸ | 4.9506 | −0.0581 | 0.0711 | 2.1035 | 0.1768 | 3.4954 |
| −0.050 | 2.55×10¹⁸ | 10.4869 | −0.1232 | 0.1512 | 4.4305 | 0.3738 | 7.3684 |
| −0.030 | 5.32×10¹⁸ | 21.7099 | −0.2558 | 0.3152 | 9.0648 | 0.7706 | 15.1012 |
| −0.010 | 1.08×10¹⁹ | 43.2023 | −0.5105 | 0.6336 | 17.6294 | 1.5179 | 29.4562 |
| +0.010 | 2.08×10¹⁹ | 81.1750 | −0.9588 | 1.2047 | 31.7696 | 2.7812 | 53.3189 |
| +0.030 | 3.81×10¹⁹ | 142.6270 | −1.6616 | 2.1341 | 52.0667 | 4.6166 | 87.8266 |
| +0.050 | 6.64×10¹⁹ | 235.4660 | −2.6256 | 3.5099 | 77.3148 | 6.7954 | 130.8190 |

Between those rows, the 1.0×10¹⁷ electrons per cm³ of a net doping of 10¹⁷ have this σ/τ, in the same unit:

```
    0.4149    -0.0049     0.0059
   -0.0049     0.1771     0.0148
    0.0059     0.0148     0.2941
```

Dividing by ne²/mₑ = 0.2818, also in that unit, gives 1/m in 1/mₑ:

```
    1.472    -0.017     0.021
   -0.017     0.629     0.053
    0.021     0.053     1.044
```

Its principal masses are 0.68 along [1 0 0], 0.95 along [−1 0 2] and 1.6 along [−1 2 0]. The conductivity mass of grains side by side is their harmonic mean, 0.954 mₑ. The Fermi level lies 0.135 eV from the edge, inside the gap, where one parabolic band of free electrons would hold 1.37×10¹⁷ per cm³. The density-of-states mass is therefore (1.00×10¹⁷/1.37×10¹⁷)^(2/3) = 0.809 mₑ.

With four different tenths of the k-points left out of the fit, though never the two at the edges, the conductivity mass is 0.9502, 0.9379, 0.9662 and 0.9530. Its largest change, 0.016 mₑ, is taken as the error from the sampling. BoltzTraP2's four fits and sums, for both carriers, took 12 s on 4 CPUs (Intel Xeon).

Hotter carriers reach further from the edge, where a band is no longer a parabola and other valleys begin:

| Carriers | T (K) | Lightest | Middle | Heaviest | Conductivity mass | Density-of-states mass |
| --- | --- | --- | --- | --- | --- | --- |
| holes | 300 | 1.26 | 2.18 | over 30 | 2.38 | 2.43 |
| holes | 600 | 1.83 | 3.50 | over 30 | 3.57 | 2.50 |
| holes | 900 | 2.57 | 5.18 | over 30 | 5.09 | 2.63 |
| electrons | 300 | 0.679 | 0.953 | 1.61 | 0.954 | 0.809 |
| electrons | 600 | 1.07 | 2.85 | 4.79 | 2.00 | 1.34 |
| electrons | 900 | 1.47 | 5.85 | 9.74 | 3.14 | 1.70 |

#### Polarons

A carrier in a polar crystal polarises the ions round it, and drags that cloud along. The coupling comes from the gap between the electronic permittivity ε∞ and the static one ε₀, which were calculated with the infrared response:

```
    4.455    -0.009     0.034
   -0.009     4.249    -0.073
    0.034    -0.073     4.335
```

```
    6.828     0.034     0.027
    0.034     5.356     0.680
    0.027     0.680     6.369
```

For long waves along x, y and z the longitudinal modes are the zeros of ε(ω), and each contributes a part of 1/ε∞ − 1/ε₀, here divided by three for the mean over the directions. The strongest are:

| Wave along | Energy (meV) | Frequency (THz) | Part of 1/ε∞ − 1/ε₀ |
| --- | --- | --- | --- |
| x | 34.2 | 8.26 | 0.0040 |
| x | 22.0 | 5.32 | 0.0037 |
| x | 29.7 | 7.18 | 0.0031 |
| x | 4.3 | 1.04 | 0.0031 |
| z | 23.8 | 5.74 | 0.0025 |
| z | 36.5 | 8.81 | 0.0024 |
| x | 11.7 | 2.83 | 0.0018 |
| z | 35.2 | 8.51 | 0.0017 |
| y | 39.7 | 9.59 | 0.0016 |
| y | 23.7 | 5.73 | 0.0015 |
| z | 7.5 | 1.82 | 0.0015 |
| z | 22.4 | 5.42 | 0.0014 |
| y | 34.9 | 8.43 | 0.0013 |
| z | 5.0 | 1.20 | 0.0013 |
| x | 21.9 | 5.29 | 0.0013 |
| z | 39.5 | 9.56 | 0.0013 |
| x | 4.4 | 1.07 | 0.0013 |
| z | 37.6 | 9.09 | 0.0012 |
| y | 24.3 | 5.88 | 0.0011 |
| y | 11.1 | 2.68 | 0.0011 |
| z | 9.0 | 2.19 | 0.0010 |
| z | 22.8 | 5.51 | 0.0010 |
| z | 15.0 | 3.63 | 0.0010 |
| y | 22.1 | 5.35 | 0.0010 |
| x | 11.1 | 2.69 | 0.0010 |
| z | 3.8 | 0.91 | 0.0009 |
| z | 5.5 | 1.33 | 0.0008 |
| x | 7.6 | 1.83 | 0.0008 |
| z | 23.4 | 5.67 | 0.0008 |
| y | 4.9 | 1.19 | 0.0008 |

All of them add up to 0.0668. They are replaced by the one phonon that a slow carrier would absorb as often, which is 12.3 meV at 300 K.

For holes, with their conductivity mass at 300 K, Fröhlich's coupling is α = (1/ε∞ − 1/ε₀) √(m Ry/ħω) = 0.0668 × √(2.38 × 13.606/0.0123) = 3.42. Feynman's model ties the carrier by a spring to a second particle that stands for the cloud, and chooses its two frequencies v and w, in units of ω, to make the energy least. At 0 K they are 3.51 and 2.48, which binds the polaron by 44.4 meV. At 300 K the free energy is least for 16.05 and 12.24. The length √(ħ/mω) is 16.1 Å, so the radius is 16.1 × √(3v/(2(v² − w²))) = 7.6 Å. That is only a few atoms, so the continuum is marginal. The mass rises by a factor of about (v/w)² = 1.72, and Hellwarth and Biaggio's formula gives a mobility of 3.5 cm²/(V s).

For electrons, with their conductivity mass at 300 K, Fröhlich's coupling is α = (1/ε∞ − 1/ε₀) √(m Ry/ħω) = 0.0668 × √(0.954 × 13.606/0.0123) = 2.16. Feynman's model ties the carrier by a spring to a second particle that stands for the cloud, and chooses its two frequencies v and w, in units of ω, to make the energy least. At 0 K they are 3.27 and 2.70, which binds the polaron by 27.5 meV. At 300 K the free energy is least for 15.09 and 12.81. The length √(ħ/mω) is 25.4 Å, so the radius is 25.4 × √(3v/(2(v² − w²))) = 15 Å. That spans many atoms, so the continuum applies. The mass rises by a factor of about (v/w)² = 1.39, and Hellwarth and Biaggio's formula gives a mobility of 17 cm²/(V s).

| Carriers | T (K) | Phonon (meV) | α | v | w | Radius (Å) | Mobility (cm²/(V s)) |
| --- | --- | --- | --- | --- | --- | --- | --- |
| holes | 300 | 12.3 | 3.42 | 16.05 | 12.24 | 7.6 | 3.5 |
| holes | 600 | 12.3 | 3.43 | 30.47 | 25.28 | 6.4 | 2.7 |
| holes | 900 | 12.2 | 3.44 | 44.95 | 38.68 | 5.8 | 2.4 |
| electrons | 300 | 12.3 | 2.16 | 15.09 | 12.81 | 15 | 17 |
| electrons | 600 | 12.3 | 2.17 | 29.22 | 26.06 | 13 | 12 |
| electrons | 900 | 12.2 | 2.18 | 43.47 | 39.61 | 12 | 10 |

The model takes one round, parabolic band, with its mass at 300 K in every row, and one phonon, and leaves out the short-range pull of the lattice, which can trap a carrier even where the radius is large. Unlike the Boltzmann solver below, it allows for a collision that only deflects a carrier slightly, and doesn't follow hot carriers into other parts of the bands.

#### Deformation potentials

A sound wave scatters a carrier by moving its level. So the cell was stretched and sheared by ±1% in each of the six ways, which takes 12 distinct runs, and every level was followed on a 4×3×3 mesh, without spin–orbit coupling. The atoms shift with each strain, as they would in a sound wave, by the linear response of the potential PET-MAD, at most 0.022 Å here. Without rVV10 the cell isn't quite at rest, so a strain can lower the energy. A periodic cell has no vacuum to measure from, so levels are measured from the mean electrostatic potential at the atoms' cores. The table has the highest valence and lowest conduction levels on that mesh. The first strained cell took 707 s on 16 CPUs (AMD EPYC).

For the unstrained cell VASP printed:

```
       N       E                     dE             d eps       ncg     rms          rms(c)
DAV:   1    -0.498921984527E+03   -0.49892E+03   -0.51359E+00  7616   0.256E+01    0.677E+00
DAV:   2    -0.498852453404E+03    0.69531E-01   -0.18337E+00  8696   0.101E+01    0.463E+00
DAV:   3    -0.498754670349E+03    0.97783E-01   -0.14059E-01  8792   0.523E+00    0.288E+00
DAV:   4    -0.498689030270E+03    0.65640E-01   -0.13618E-01  8728   0.574E+00    0.548E-01
DAV:   5    -0.498703794595E+03   -0.14764E-01   -0.19973E-01  8168   0.190E+00    0.103E+00
DAV:   6    -0.498703970178E+03   -0.17558E-03   -0.14342E-02  8336   0.842E-01    0.106E+00
DAV:   7    -0.498704224694E+03   -0.25452E-03   -0.14225E-03  7424   0.254E-01    0.113E+00
DAV:   8    -0.498703089817E+03    0.11349E-02   -0.85836E-04  5944   0.502E-01    0.942E-01
DAV:   9    -0.498701362219E+03    0.17276E-02   -0.47036E-03  8344   0.614E-01    0.507E-01
DAV:  10    -0.498701527837E+03   -0.16562E-03   -0.11588E-03  6816   0.164E-01    0.437E-01
DAV:  11    -0.498701554695E+03   -0.26857E-04   -0.36800E-05  3344   0.920E-02    0.434E-01
DAV:  12    -0.498701540890E+03    0.13805E-04   -0.19070E-05  3308   0.102E-01    0.379E-01
DAV:  13    -0.498701680150E+03   -0.13926E-03   -0.10668E-03  7536   0.296E-01    0.171E-01
DAV:  14    -0.498701752597E+03   -0.72447E-04   -0.46067E-04  6416   0.119E-01    0.150E-01
DAV:  15    -0.498701749457E+03    0.31397E-05   -0.20985E-05  2928   0.974E-02
   1 F= -.49870175E+03 E0= -.49870175E+03  d E =-.316223E-43
```

Its potentials at the cores, in eV, are Li −43.5478, Li −43.6742, Ag −96.3835, Ag −96.3356, In −82.1851, In −82.1937, I −98.1010, I −98.4453, I −98.2746, I −98.2392, I −98.0965, I −98.1422, I −98.2947, I −98.1208, I −98.1957, I −98.1098, I −98.4261, I −98.1012, Au −96.4247 and Au −96.5720. A shift in the table is the change in a level less the change in their mean.

| Strain | Energy change (meV) | Core potential (eV) | Valence top (eV) | Conduction bottom (eV) | Top's shift (meV) | Bottom's shift (meV) |
| --- | --- | --- | --- | --- | --- | --- |
| none | 0.0 | −90.7932 | 1.8782 | 3.9876 | 0.0 | 0.0 |
| +xx | −28.1 | −90.8724 | 1.7862 | 3.9005 | −12.8 | −7.9 |
| −xx | 35.4 | −90.7143 | 1.9718 | 4.0760 | +14.7 | +9.5 |
| +yy | −28.5 | −90.8759 | 1.7708 | 3.9035 | −24.7 | −1.4 |
| −yy | 34.1 | −90.7128 | 1.9730 | 4.0792 | +14.5 | +11.3 |
| +zz | −27.6 | −90.8751 | 1.7730 | 3.9067 | −23.3 | +1.0 |
| −zz | 36.9 | −90.7126 | 1.9620 | 4.0788 | +3.2 | +10.6 |
| +yz | 1.1 | −90.7932 | 1.8810 | 3.9893 | +2.8 | +1.7 |
| −yz | 1.5 | −90.7945 | 1.8744 | 3.9867 | −2.5 | +0.4 |
| +xz | 2.5 | −90.7940 | 1.8803 | 3.9862 | +3.0 | −0.5 |
| −xz | 2.2 | −90.7925 | 1.8811 | 3.9874 | +2.2 | −0.9 |
| +xy | 1.4 | −90.7930 | 1.8769 | 3.9886 | −1.5 | +0.8 |
| −xy | 2.5 | −90.7938 | 1.8733 | 3.9895 | −4.3 | +2.5 |

A deformation potential is the size of a level's shift over the strain, averaged over both signs. AMSET takes each level's own. To sum them up, each level counts by exp(−ΔE/30 meV), where ΔE is its distance from the edge. These levels have 99% of the weight at the holes' edge, with their potentials in eV:

| Level | k | ΔE (meV) | Weight | xx | yy | zz | yz | xz | xy |
| --- | --- | --- | --- | --- | --- | --- | --- | --- | --- |
| V1 | (0.5, 0, 0.333) | 0 | 0.324 | 1.38 | 1.96 | 1.32 | 0.27 | 0.26 | 0.29 |
| V1 | (0.5, 0, −0.333) | 0 | 0.324 | 1.38 | 1.96 | 1.32 | 0.27 | 0.26 | 0.29 |
| V1 | (0.5, 0, 0) | 4 | 0.282 | 1.37 | 1.91 | 1.27 | 0.20 | 0.26 | 0.28 |
| V1 | (0.25, 0.333, 0) | 120 | 0.006 | 1.10 | 2.14 | 1.27 | 0.29 | 0.32 | 0.30 |
| V1 | (−0.25, −0.333, 0) | 120 | 0.006 | 1.10 | 2.14 | 1.27 | 0.29 | 0.32 | 0.30 |
| V1 | (0.25, 0.333, −0.333) | 121 | 0.006 | 1.09 | 2.06 | 1.24 | 0.27 | 0.32 | 0.30 |
| V1 | (−0.25, −0.333, 0.333) | 121 | 0.006 | 1.09 | 2.06 | 1.24 | 0.27 | 0.32 | 0.30 |
| V1 | (0.25, 0.333, 0.333) | 122 | 0.006 | 1.16 | 2.13 | 1.23 | 0.38 | 0.32 | 0.31 |
| V1 | (−0.25, −0.333, −0.333) | 122 | 0.006 | 1.16 | 2.13 | 1.23 | 0.38 | 0.32 | 0.31 |
| V1 | (0.5, 0.333, 0) | 129 | 0.004 | 1.03 | 1.95 | 0.99 | 0.08 | 0.32 | 0.55 |
| V1 | (0.5, −0.333, 0) | 129 | 0.004 | 1.03 | 1.95 | 0.99 | 0.08 | 0.32 | 0.55 |
| V1 | (0.5, 0.333, 0.333) | 137 | 0.003 | 1.05 | 1.94 | 1.00 | 0.18 | 0.43 | 0.54 |
| V1 | (0.5, −0.333, −0.333) | 137 | 0.003 | 1.05 | 1.94 | 1.00 | 0.18 | 0.43 | 0.54 |
| V1 | (0.5, 0.333, −0.333) | 138 | 0.003 | 0.97 | 1.95 | 1.01 | 0.07 | 0.32 | 0.48 |
| V1 | (0.5, −0.333, 0.333) | 138 | 0.003 | 0.97 | 1.95 | 1.01 | 0.07 | 0.32 | 0.48 |

The mean over all the levels is:

```
    1.35     0.29     0.26
    0.29     1.95     0.24
    0.26     0.24     1.29
```

These levels have 98% of the weight at the electrons' edge, with their potentials in eV:

| Level | k | ΔE (meV) | Weight | xx | yy | zz | yz | xz | xy |
| --- | --- | --- | --- | --- | --- | --- | --- | --- | --- |
| C1 | (0, 0, 0) | 0 | 0.810 | 0.87 | 0.63 | 0.58 | 0.11 | 0.07 | 0.17 |
| C1 | (0, 0, 0.333) | 80 | 0.056 | 0.91 | 0.69 | 0.78 | 0.12 | 0.07 | 0.19 |
| C1 | (0, 0, −0.333) | 80 | 0.056 | 0.91 | 0.69 | 0.78 | 0.12 | 0.07 | 0.19 |
| C1 | (0.5, 0, 0) | 130 | 0.011 | 0.64 | 0.53 | 0.65 | 0.12 | 0.06 | 0.20 |
| C1 | (0, 0.333, −0.333) | 140 | 0.008 | 0.25 | 0.56 | 0.73 | 0.16 | 0.08 | 0.23 |
| C1 | (0, −0.333, 0.333) | 140 | 0.008 | 0.25 | 0.56 | 0.73 | 0.16 | 0.08 | 0.23 |
| C1 | (0, 0.333, 0.333) | 141 | 0.007 | 0.22 | 0.57 | 0.75 | 0.13 | 0.09 | 0.23 |
| C1 | (0, −0.333, −0.333) | 141 | 0.007 | 0.22 | 0.57 | 0.75 | 0.13 | 0.09 | 0.23 |
| C1 | (0, 0.333, 0) | 142 | 0.007 | 0.39 | 0.58 | 0.77 | 0.13 | 0.10 | 0.24 |
| C1 | (0, −0.333, 0) | 142 | 0.007 | 0.39 | 0.58 | 0.77 | 0.13 | 0.10 | 0.24 |

The mean over all the levels is:

```
    0.85     0.18     0.08
    0.18     0.63     0.11
    0.08     0.11     0.61
```

#### Mobility from the Boltzmann equation

AMSET 0.6.0 sums each state's rate of scattering into all the others, weighted by the overlaps of their orbitals (from the strained runs' mesh, without spin–orbit coupling), and then solves the Boltzmann equation with each state's own time. It counts polar optical phonons, from the permittivities and the one effective phonon above; sound waves, from the deformation potentials and the elastic constants; their piezoelectric fields; and ionised dopants, screened by the carriers. The carriers aren't allowed to screen the phonons' fields. To shorten its table of energies, AMSET is given a gap of 25 kT at most, which shows in the Fermi levels that it prints and lets heat excite too many carriers. That can spoil the conductivity and the Seebeck coefficient of the lightest doping, of which only the mobility is used. The elastic constants from the calculation of the elasticity, in GPa, were:

```
   15.4    11.7    11.6     0.8     0.4     0.2
   11.7    15.7     7.0     0.9     0.0     0.2
   11.6     7.0    19.3    -0.4    -0.1     0.0
    0.8     0.9    -0.4     5.5     0.1     0.1
    0.4     0.0    -0.1     0.1     9.6    -0.1
    0.2     0.2     0.0     0.1    -0.1     8.9
```

The piezoelectric constants from the calculation of the infrared response, in C/m², with rows for x, y and z and columns for the strains xx, yy, zz, yz, xz and xy, were:

```
    0.008     0.070    -0.064     0.052    -0.027    -0.024
   -0.008     0.003     0.001    -0.005     0.015     0.039
   -0.026    -0.009     0.003    -0.005    -0.033     0.076
```

For holes at 300 K the rates were summed on a 29×23×9 mesh. Its first doping is so light that it stands for the pure crystal, and a negative one means electrons. AMSET printed:

```
DOS parameters:
  ├── emin: -0.57 eV
  ├── emax: 0.97 eV
  ├── dos weight: 2
  └── n points: 356
Generating tetrahedral DOS:
  └── time: 0.4509 s
Intrinsic DOS Fermi level: 0.3231 eV
Calculated Fermi levels:
  conc [cm⁻³]    temp [K]    E_fermi [eV]
-------------  ----------  --------------
     1.00e+15         300          0.2961
     3.00e+17         300          0.1492
     1.00e+18         300          0.1180
     3.00e+18         300          0.0893
     1.00e+19         300          0.0574
     3.00e+19         300          0.0267
     1.00e+20         300         -0.0123
     3.00e+20         300         -0.0600
     1.00e+21         300         -0.1324
Calculated Fermi–Dirac cut-offs:
  ├── min: -0.355 eV
  └── max: 0.790 eV
Scattering mechanisms to be calculated: ADP, IMP, PIE, POP
Initializing deformation potential interpolator
Inverse screening length (β) and impurity concentration (Nᵢᵢ):
  conc [cm⁻³]    temp [K]    β² [a₀⁻²]    Nᵢᵢ [cm⁻³]
-------------  ----------  -----------  ------------
     1.00e+15         300     3.31e-07      1.00e+15
     3.00e+17         300     9.50e-05      3.00e+17
     1.00e+18         300     3.16e-04      1.00e+18
     3.00e+18         300     9.38e-04      3.00e+18
     1.00e+19         300     3.04e-03      1.00e+19
     3.00e+19         300     8.39e-03      3.00e+19
     1.00e+20         300     2.22e-02      1.00e+20
     3.00e+20         300     4.88e-02      3.00e+20
     1.00e+21         300     1.07e-01      1.00e+21
Initializing POP scattering
  ├── average N_po: 1.6413
  ├── ω_po: 18.69 2π THz
  └── ħω: 0.0123 eV
Forking 16 processes to calculate scattering
  └── time: 1.9505 s
Scattering information:
  └── # ir k-points: 3002
Calculating rates for spin-up band 1
  ├── # k-points within Fermi–Dirac cut-offs: 0
  └── time: 0.0071 s
Calculating rates for spin-up band 2
  ├── # k-points within Fermi–Dirac cut-offs: 0
  └── time: 0.0062 s
Calculating rates for spin-up band 3
  ├── # k-points within Fermi–Dirac cut-offs: 976
  └── time: 230.7275 s
Calculating rates for spin-up band 4
  ├── # k-points within Fermi–Dirac cut-offs: 5629
  └── time: 1273.2009 s
Calculating rates for spin-up band 5
  ├── # k-points within Fermi–Dirac cut-offs: 6003
  └── time: 1018.4434 s
Calculating rates for spin-up band 6
  ├── # k-points within Fermi–Dirac cut-offs: 2845
  └── time: 490.0292 s
Interpolating missing scattering rates
  └── time: 0.1960 s
Filling scattering rates [s⁻¹] outside FD cutoffs with:
  conc [cm⁻³]    temp [K]       ADP       IMP       PIE       POP
-------------  ----------  --------  --------  --------  --------
     1.00e+15         300  3.78e+13  6.45e+11  3.97e+12  4.07e+14
     3.00e+17         300  3.78e+13  1.27e+13  3.97e+12  4.07e+14
     1.00e+18         300  3.78e+13  2.46e+13  3.97e+12  4.07e+14
     3.00e+18         300  3.78e+13  4.33e+13  3.97e+12  4.07e+14
     1.00e+19         300  3.78e+13  7.12e+13  3.97e+12  4.07e+14
     3.00e+19         300  3.78e+13  9.69e+13  3.97e+12  4.07e+14
     1.00e+20         300  3.78e+13  1.25e+14  3.97e+12  4.07e+14
     3.00e+20         300  3.78e+13  1.50e+14  3.97e+12  4.06e+14
     1.00e+21         300  3.78e+13  1.72e+14  3.97e+12  4.05e+14
Calculating conductivity, Seebeck, and electronic thermal conductivity
  └── time: 0.3757 s
Calculating overall mobility
  └── time: 0.2858 s
Average conductivity (σ), Seebeck (S) and mobility (μ) results:
  conc [cm⁻³]    temp [K]    σ [S/m]    S [µV/K]    μ [cm²/Vs]
-------------  ----------  ---------  ----------  ------------
     1.00e+15         300   3.66e-02    3.82e+02           2.0
     3.00e+17         300   9.38e+00    6.59e+02           2.0
     1.00e+18         300   3.02e+01    5.58e+02           1.9
     3.00e+18         300   8.64e+01    4.66e+02           1.8
     1.00e+19         300   2.71e+02    3.64e+02           1.7
     3.00e+19         300   7.71e+02    2.70e+02           1.6
     1.00e+20         300   2.36e+03    1.72e+02           1.5
     3.00e+20         300   5.53e+03    9.94e+01           1.2
     1.00e+21         300   9.35e+03    5.34e+01           0.6
```

Without the dopants' scattering, the mobility that it returned for the pure crystal is, in cm²/(V s):

```
    3.53     0.77     0.00
    0.77     2.58    -0.04
    0.00    -0.04     0.05
```

Its mean is 2.06, and a coarser mesh of 21×17×7 gives 2.09. Single entries are less sure, and any that symmetry forbids come from the mesh. By how much the mobility falls as each cause's rates rise, the scattering is 92% by polar optical phonons, 7% by sound waves' deformation of the bands and 1% by sound waves' piezoelectric fields. With a mass of 2.38 mₑ the time between collisions is τ = μm/e = 2.8 fs. The thermal speed √(3kT/m) is 0.76 Å/fs, so the free path is 2.1 Å. That is no more than an atomic spacing, so the Boltzmann equation has failed here, and the value shows only that the mobility is low. AMSET's two meshes together took 3761 s on 16 CPUs (AMD EPYC).

| Holes per cm³ | Fermi level into the band (eV) | μ xx | μ yy | μ zz | Mean μ | Mean without the dopants' scattering |
| --- | --- | --- | --- | --- | --- | --- |
| 3×10¹⁷ | −0.149 | 3.35 | 2.46 | 0.0427 | 1.95 | 2.05 |
| 10¹⁸ | −0.118 | 3.24 | 2.37 | 0.0400 | 1.88 | 2.05 |
| 3×10¹⁸ | −0.089 | 3.09 | 2.27 | 0.0374 | 1.80 | 2.05 |
| 10¹⁹ | −0.057 | 2.91 | 2.13 | 0.0349 | 1.69 | 2.03 |
| 3×10¹⁹ | −0.027 | 2.77 | 2.01 | 0.0325 | 1.60 | 2.00 |
| 10²⁰ | +0.012 | 2.56 | 1.83 | 0.0276 | 1.48 | 1.88 |
| 3×10²⁰ | +0.060 | 2.07 | 1.36 | 0.0224 | 1.15 | 1.53 |
| 10²¹ | +0.132 | 1.19 | 0.542 | 0.0205 | 0.584 | 0.828 |

For holes at 600 K the rates were summed on a 19×15×7 mesh. Its first doping is so light that it stands for the pure crystal, and a negative one means electrons. AMSET printed:

```
Average conductivity (σ), Seebeck (S) and mobility (μ) results:
  conc [cm⁻³]    temp [K]    σ [S/m]    S [µV/K]    μ [cm²/Vs]
-------------  ----------  ---------  ----------  ------------
     1.00e+15         600   2.16e-02   -5.29e+01           0.6
     3.00e+17         600   3.01e+00    7.56e+02           0.6
     1.00e+18         600   9.87e+00    6.54e+02           0.6
     3.00e+18         600   2.89e+01    5.60e+02           0.6
     1.00e+19         600   9.20e+01    4.57e+02           0.6
     3.00e+19         600   2.60e+02    3.64e+02           0.5
     1.00e+20         600   7.91e+02    2.62e+02           0.5
     3.00e+20         600   2.02e+03    1.76e+02           0.4
     1.00e+21         600   4.47e+03    9.39e+01           0.3
```

Without the dopants' scattering, the mobility that it returned for the pure crystal is, in cm²/(V s):

```
    1.15     0.28     0.00
    0.28     0.76    -0.01
    0.00    -0.01     0.02
```

Its mean is 0.641, and a coarser mesh of 15×13×5 gives 0.662. By how much the mobility falls as each cause's rates rise, the scattering is 90% by polar optical phonons, 9% by sound waves' deformation of the bands and 1% by sound waves' piezoelectric fields. With a mass of 3.57 mₑ the time between collisions is τ = μm/e = 1.3 fs. The thermal speed √(3kT/m) is 0.87 Å/fs, so the free path is 1.1 Å. That is no more than an atomic spacing, so the Boltzmann equation has failed here, and the value shows only that the mobility is low. AMSET's two meshes together took 1012 s on 16 CPUs (Intel Xeon).

| Holes per cm³ | Fermi level into the band (eV) | μ xx | μ yy | μ zz | Mean μ | Mean without the dopants' scattering |
| --- | --- | --- | --- | --- | --- | --- |
| 3×10¹⁷ | −0.354 | 1.13 | 0.738 | 0.0156 | 0.626 | 0.641 |
| 10¹⁸ | −0.292 | 1.11 | 0.722 | 0.0152 | 0.616 | 0.641 |
| 3×10¹⁸ | −0.235 | 1.09 | 0.700 | 0.0146 | 0.600 | 0.640 |
| 10¹⁹ | −0.173 | 1.04 | 0.664 | 0.0139 | 0.574 | 0.637 |
| 3×10¹⁹ | −0.115 | 0.988 | 0.621 | 0.0133 | 0.541 | 0.627 |
| 10²⁰ | −0.048 | 0.906 | 0.562 | 0.0126 | 0.493 | 0.594 |
| 3×10²⁰ | +0.019 | 0.783 | 0.466 | 0.0118 | 0.421 | 0.516 |
| 10²¹ | +0.114 | 0.539 | 0.287 | 0.0108 | 0.279 | 0.354 |

For holes at 900 K the rates were summed on a 19×15×7 mesh. Its first doping is so light that it stands for the pure crystal, and a negative one means electrons. AMSET printed:

```
Average conductivity (σ), Seebeck (S) and mobility (μ) results:
  conc [cm⁻³]    temp [K]    σ [S/m]    S [µV/K]    μ [cm²/Vs]
-------------  ----------  ---------  ----------  ------------
     1.00e+15         900   1.96e-02   -2.23e+02           0.3
     3.00e+17         900   1.34e+00    8.09e+02           0.3
     1.00e+18         900   4.42e+00    7.06e+02           0.3
     3.00e+18         900   1.30e+01    6.12e+02           0.3
     1.00e+19         900   4.18e+01    5.09e+02           0.3
     3.00e+19         900   1.19e+02    4.15e+02           0.2
     1.00e+20         900   3.68e+02    3.12e+02           0.2
     3.00e+20         900   9.87e+02    2.21e+02           0.2
     1.00e+21         900   2.47e+03    1.27e+02           0.2
```

Without the dopants' scattering, the mobility that it returned for the pure crystal is, in cm²/(V s):

```
    0.52     0.13     0.00
    0.13     0.32     0.00
    0.00     0.00     0.01
```

Its mean is 0.284, and a coarser mesh of 15×13×5 gives 0.291. By how much the mobility falls as each cause's rates rise, the scattering is 90% by polar optical phonons, 10% by sound waves' deformation of the bands and 1% by sound waves' piezoelectric fields. With a mass of 5.09 mₑ the time between collisions is τ = μm/e = 0.82 fs. The thermal speed √(3kT/m) is 0.90 Å/fs, so the free path is 0.74 Å. That is no more than an atomic spacing, so the Boltzmann equation has failed here, and the value shows only that the mobility is low. AMSET's two meshes together took 2354 s on 16 CPUs (AMD EPYC).

| Holes per cm³ | Fermi level into the band (eV) | μ xx | μ yy | μ zz | Mean μ | Mean without the dopants' scattering |
| --- | --- | --- | --- | --- | --- | --- |
| 3×10¹⁷ | −0.586 | 0.513 | 0.317 | 0.00892 | 0.280 | 0.284 |
| 10¹⁸ | −0.492 | 0.508 | 0.312 | 0.00870 | 0.276 | 0.284 |
| 3×10¹⁸ | −0.407 | 0.499 | 0.304 | 0.00844 | 0.271 | 0.284 |
| 10¹⁹ | −0.313 | 0.484 | 0.291 | 0.00808 | 0.261 | 0.283 |
| 3×10¹⁹ | −0.227 | 0.462 | 0.275 | 0.00773 | 0.248 | 0.280 |
| 10²⁰ | −0.131 | 0.429 | 0.253 | 0.00742 | 0.230 | 0.271 |
| 3×10²⁰ | −0.037 | 0.384 | 0.225 | 0.00717 | 0.205 | 0.248 |
| 10²¹ | +0.084 | 0.291 | 0.165 | 0.00664 | 0.154 | 0.189 |

For electrons at 300 K the rates were summed on a 29×23×9 mesh. Its first doping is so light that it stands for the pure crystal, and a negative one means electrons. AMSET printed:

```
DOS parameters:
  ├── emin: -0.32 eV
  ├── emax: 1.13 eV
  ├── dos weight: 2
  └── n points: 337
Generating tetrahedral DOS:
  └── time: 0.3386 s
Intrinsic DOS Fermi level: 0.3231 eV
Calculated Fermi levels:
  conc [cm⁻³]    temp [K]    E_fermi [eV]
-------------  ----------  --------------
    -1.00e+15         300          0.3958
    -3.00e+17         300          0.5428
    -1.00e+18         300          0.5741
    -3.00e+18         300          0.6032
    -1.00e+19         300          0.6365
    -3.00e+19         300          0.6702
    -1.00e+20         300          0.7133
    -3.00e+20         300          0.7582
    -1.00e+21         300          0.8237
Calculated Fermi–Dirac cut-offs:
  ├── min: -0.056 eV
  └── max: 1.049 eV
Scattering mechanisms to be calculated: ADP, IMP, PIE, POP
Initializing deformation potential interpolator
Inverse screening length (β) and impurity concentration (Nᵢᵢ):
  conc [cm⁻³]    temp [K]    β² [a₀⁻²]    Nᵢᵢ [cm⁻³]
-------------  ----------  -----------  ------------
    -1.00e+15         300     3.30e-07      1.00e+15
    -3.00e+17         300     9.47e-05      3.00e+17
    -1.00e+18         300     3.13e-04      1.00e+18
    -3.00e+18         300     9.16e-04      3.00e+18
    -1.00e+19         300     2.84e-03      1.00e+19
    -3.00e+19         300     7.47e-03      3.00e+19
    -1.00e+20         300     2.13e-02      1.00e+20
    -3.00e+20         300     5.59e-02      3.00e+20
    -1.00e+21         300     1.11e-01      1.00e+21
Initializing POP scattering
  ├── average N_po: 1.6413
  ├── ω_po: 18.69 2π THz
  └── ħω: 0.0123 eV
Forking 16 processes to calculate scattering
  └── time: 0.8933 s
Scattering information:
  └── # ir k-points: 3002
Calculating rates for spin-up band 1
  ├── # k-points within Fermi–Dirac cut-offs: 1174
  └── time: 117.7048 s
Calculating rates for spin-up band 2
  ├── # k-points within Fermi–Dirac cut-offs: 6003
  └── time: 1141.7452 s
Calculating rates for spin-up band 3
  ├── # k-points within Fermi–Dirac cut-offs: 5180
  └── time: 1156.3073 s
Interpolating missing scattering rates
  └── time: 0.1945 s
Filling scattering rates [s⁻¹] outside FD cutoffs with:
  conc [cm⁻³]    temp [K]       ADP       IMP       PIE       POP
-------------  ----------  --------  --------  --------  --------
    -1.00e+15         300  1.45e+13  6.39e+11  5.21e+12  3.80e+14
    -3.00e+17         300  1.45e+13  1.38e+13  5.21e+12  3.80e+14
    -1.00e+18         300  1.45e+13  2.72e+13  5.21e+12  3.80e+14
    -3.00e+18         300  1.45e+13  4.88e+13  5.21e+12  3.80e+14
    -1.00e+19         300  1.45e+13  8.48e+13  5.21e+12  3.80e+14
    -3.00e+19         300  1.45e+13  1.24e+14  5.21e+12  3.80e+14
    -1.00e+20         300  1.45e+13  1.55e+14  5.21e+12  3.80e+14
    -3.00e+20         300  1.45e+13  1.53e+14  5.21e+12  3.80e+14
    -1.00e+21         300  1.45e+13  2.03e+14  5.21e+12  3.79e+14
Calculating conductivity, Seebeck, and electronic thermal conductivity
  └── time: 0.4115 s
Calculating overall mobility
  └── time: 0.3498 s
Average conductivity (σ), Seebeck (S) and mobility (μ) results:
  conc [cm⁻³]    temp [K]    σ [S/m]    S [µV/K]    μ [cm²/Vs]
-------------  ----------  ---------  ----------  ------------
    -1.00e+15         300   1.50e-01   -1.01e+03           9.1
    -3.00e+17         300   4.02e+01   -5.42e+02           8.4
    -1.00e+18         300   1.27e+02   -4.41e+02           7.9
    -3.00e+18         300   3.56e+02   -3.49e+02           7.4
    -1.00e+19         300   1.07e+03   -2.49e+02           6.7
    -3.00e+19         300   2.68e+03   -1.64e+02           5.6
    -1.00e+20         300   6.04e+03   -8.81e+01           3.8
    -3.00e+20         300   1.02e+04   -3.69e+01           2.1
    -1.00e+21         300   1.61e+04    1.85e+01           1.0
```

Without the dopants' scattering, the mobility that it returned for the pure crystal is, in cm²/(V s):

```
   12.75    -0.09     0.50
   -0.09     5.49     0.53
    0.50     0.53     9.33
```

Its mean is 9.19, and a coarser mesh of 23×17×7 gives 9.43. By how much the mobility falls as each cause's rates rise, the scattering is 98% by polar optical phonons, 1% by sound waves' piezoelectric fields and 1% by sound waves' deformation of the bands. With a mass of 0.954 mₑ the time between collisions is τ = μm/e = 5.0 fs. The thermal speed √(3kT/m) is 1.2 Å/fs, so the free path is 6.0 Å. That is only a few atomic spacings, so band transport is doubtful here. AMSET's two meshes together took 3075 s on 16 CPUs (Intel Xeon @ 2.80GHz).

| Electrons per cm³ | Fermi level into the band (eV) | μ xx | μ yy | μ zz | Mean μ | Mean without the dopants' scattering |
| --- | --- | --- | --- | --- | --- | --- |
| 3×10¹⁷ | −0.103 | 11.7 | 4.98 | 8.43 | 8.36 | 9.16 |
| 10¹⁸ | −0.072 | 11.1 | 4.72 | 7.95 | 7.92 | 9.08 |
| 3×10¹⁸ | −0.043 | 10.4 | 4.41 | 7.39 | 7.40 | 8.88 |
| 10¹⁹ | −0.010 | 9.47 | 3.94 | 6.58 | 6.66 | 8.26 |
| 3×10¹⁹ | +0.024 | 8.18 | 3.20 | 5.35 | 5.58 | 7.03 |
| 10²⁰ | +0.067 | 6.10 | 1.94 | 3.27 | 3.77 | 4.83 |
| 3×10²⁰ | +0.112 | 4.16 | 0.820 | 1.38 | 2.12 | 2.81 |
| 10²¹ | +0.177 | 2.58 | 0.162 | 0.265 | 1.00 | 1.57 |

For electrons at 600 K the rates were summed on a 21×17×7 mesh. Its first doping is so light that it stands for the pure crystal, and a negative one means electrons. AMSET printed:

```
Average conductivity (σ), Seebeck (S) and mobility (μ) results:
  conc [cm⁻³]    temp [K]    σ [S/m]    S [µV/K]    μ [cm²/Vs]
-------------  ----------  ---------  ----------  ------------
    -1.00e+15         600   3.70e-02   -9.06e+02           1.6
    -3.00e+17         600   7.47e+00   -6.72e+02           1.6
    -1.00e+18         600   2.42e+01   -5.69e+02           1.5
    -3.00e+18         600   6.98e+01   -4.76e+02           1.5
    -1.00e+19         600   2.18e+02   -3.73e+02           1.4
    -3.00e+19         600   6.02e+02   -2.79e+02           1.3
    -1.00e+20         600   1.71e+03   -1.79e+02           1.1
    -3.00e+20         600   3.81e+03   -9.61e+01           0.8
    -1.00e+21         600   7.07e+03   -9.24e+00           0.4
```

Without the dopants' scattering, the mobility that it returned for the pure crystal is, in cm²/(V s):

```
    2.90    -0.02     0.06
   -0.02     0.72     0.06
    0.06     0.06     1.23
```

Its mean is 1.62, and a coarser mesh of 17×13×7 gives 1.63. By how much the mobility falls as each cause's rates rise, the scattering is 97% by polar optical phonons, 2% by sound waves' deformation of the bands and 1% by sound waves' piezoelectric fields. With a mass of 2.00 mₑ the time between collisions is τ = μm/e = 1.8 fs. The thermal speed √(3kT/m) is 1.2 Å/fs, so the free path is 2.2 Å. That is no more than an atomic spacing, so the Boltzmann equation has failed here, and the value shows only that the mobility is low. AMSET's two meshes together took 1143 s on 16 CPUs (Intel Xeon @ 2.80GHz).

| Electrons per cm³ | Fermi level into the band (eV) | μ xx | μ yy | μ zz | Mean μ | Mean without the dopants' scattering |
| --- | --- | --- | --- | --- | --- | --- |
| 3×10¹⁷ | −0.303 | 2.81 | 0.685 | 1.17 | 1.55 | 1.62 |
| 10¹⁸ | −0.241 | 2.74 | 0.663 | 1.13 | 1.51 | 1.61 |
| 3×10¹⁸ | −0.184 | 2.65 | 0.634 | 1.07 | 1.45 | 1.61 |
| 10¹⁹ | −0.121 | 2.50 | 0.590 | 0.995 | 1.36 | 1.58 |
| 3×10¹⁹ | −0.063 | 2.32 | 0.535 | 0.900 | 1.25 | 1.51 |
| 10²⁰ | +0.003 | 2.04 | 0.429 | 0.724 | 1.06 | 1.31 |
| 3×10²⁰ | +0.070 | 1.66 | 0.268 | 0.450 | 0.793 | 0.999 |
| 10²¹ | +0.164 | 1.09 | 0.0888 | 0.143 | 0.441 | 0.606 |

For electrons at 900 K the rates were summed on a 19×15×7 mesh. Its first doping is so light that it stands for the pure crystal, and a negative one means electrons. AMSET printed:

```
Average conductivity (σ), Seebeck (S) and mobility (μ) results:
  conc [cm⁻³]    temp [K]    σ [S/m]    S [µV/K]    μ [cm²/Vs]
-------------  ----------  ---------  ----------  ------------
    -1.00e+15         900   2.43e-02   -6.76e+02           0.6
    -3.00e+17         900   2.89e+00   -7.27e+02           0.6
    -1.00e+18         900   9.45e+00   -6.24e+02           0.6
    -3.00e+18         900   2.75e+01   -5.29e+02           0.6
    -1.00e+19         900   8.71e+01   -4.26e+02           0.5
    -3.00e+19         900   2.44e+02   -3.31e+02           0.5
    -1.00e+20         900   7.32e+02   -2.27e+02           0.5
    -3.00e+20         900   1.83e+03   -1.35e+02           0.4
    -1.00e+21         900   3.88e+03   -3.77e+01           0.2
```

Without the dopants' scattering, the mobility that it returned for the pure crystal is, in cm²/(V s):

```
    1.27    -0.01     0.02
   -0.01     0.22     0.02
    0.02     0.02     0.37
```

Its mean is 0.617, and a coarser mesh of 15×13×5 gives 0.609. By how much the mobility falls as each cause's rates rise, the scattering is 96% by polar optical phonons, 3% by sound waves' deformation of the bands and 1% by sound waves' piezoelectric fields. With a mass of 3.14 mₑ the time between collisions is τ = μm/e = 1.1 fs. The thermal speed √(3kT/m) is 1.1 Å/fs, so the free path is 1.3 Å. That is no more than an atomic spacing, so the Boltzmann equation has failed here, and the value shows only that the mobility is low. AMSET's two meshes together took 867 s on 16 CPUs (Intel Xeon).

| Electrons per cm³ | Fermi level into the band (eV) | μ xx | μ yy | μ zz | Mean μ | Mean without the dopants' scattering |
| --- | --- | --- | --- | --- | --- | --- |
| 3×10¹⁷ | −0.530 | 1.24 | 0.208 | 0.351 | 0.601 | 0.617 |
| 10¹⁸ | −0.436 | 1.22 | 0.202 | 0.342 | 0.590 | 0.616 |
| 3×10¹⁸ | −0.351 | 1.19 | 0.195 | 0.329 | 0.572 | 0.615 |
| 10¹⁹ | −0.258 | 1.14 | 0.184 | 0.309 | 0.544 | 0.611 |
| 3×10¹⁹ | −0.171 | 1.07 | 0.171 | 0.286 | 0.509 | 0.598 |
| 10²⁰ | −0.075 | 0.971 | 0.150 | 0.250 | 0.457 | 0.559 |
| 3×10²⁰ | +0.019 | 0.842 | 0.112 | 0.187 | 0.380 | 0.476 |
| 10²¹ | +0.143 | 0.592 | 0.0504 | 0.0838 | 0.242 | 0.319 |

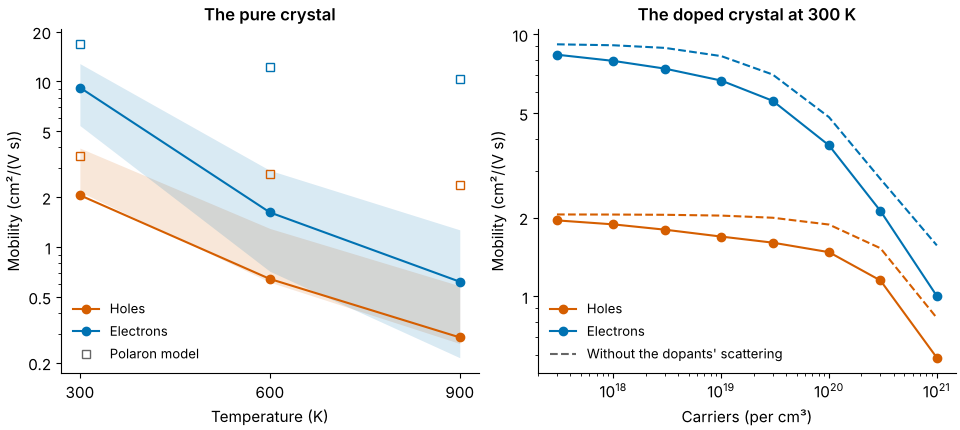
The mobility of holes and electrons in ordering F1-1 of LiInAgAuI6 (F1), from the Boltzmann equation with calculated scattering rates. Lines are means over the three directions, and the shading on the left runs from the worst direction to the best, leaving out any along which the mass is over 3 at 300 K. Open squares are the polaron model's values, which count polar phonons alone and keep the mass at 300 K. On the right each carrier comes from one singly charged dopant. The free path is too short for the Boltzmann equation for holes at 300, 600 and 900 K, and for electrons at 600 and 900 K.

#### Rates of scattering

A carrier can emit a polar phonon only once it has that much energy, so that rate steps up there. Dopants scatter slow carriers most.

At 300 K AMSET returned these rates for holes, per ps, averaged over the states in each range of energy. The dopants' are for 10¹⁹ per cm³.

| Energy from the edge (eV) | States | Deformation | Dopants | Piezoelectric | Polar phonons |
| --- | --- | --- | --- | --- | --- |
| 0.005 | 64 | 13.1 | 275 | 16.0 | 200 |
| 0.014 | 86 | 17.6 | 164 | 6.43 | 296 |
| 0.025 | 76 | 16.7 | 87.2 | 4.02 | 427 |
| 0.034 | 78 | 19.4 | 63.2 | 3.02 | 383 |
| 0.044 | 64 | 17.6 | 44.3 | 2.50 | 348 |
| 0.053 | 92 | 18.3 | 37.5 | 2.21 | 334 |
| 0.063 | 84 | 22.0 | 28.9 | 1.86 | 324 |
| 0.073 | 70 | 20.8 | 32.1 | 2.19 | 320 |
| 0.083 | 168 | 36.1 | 100 | 5.72 | 312 |
| 0.092 | 190 | 50.1 | 124 | 5.54 | 392 |
| 0.102 | 210 | 52.2 | 117 | 5.16 | 502 |
| 0.112 | 314 | 60.6 | 141 | 6.47 | 486 |
| 0.121 | 416 | 72.4 | 226 | 10.8 | 481 |
| 0.131 | 320 | 50.7 | 119 | 5.62 | 543 |
| 0.141 | 310 | 43.8 | 80.1 | 3.44 | 490 |
| 0.151 | 332 | 49.2 | 89.8 | 4.12 | 432 |
| 0.160 | 332 | 62.0 | 115 | 5.42 | 463 |
| 0.170 | 304 | 65.6 | 128 | 6.35 | 485 |
| 0.179 | 302 | 59.6 | 91.5 | 4.57 | 471 |
| 0.189 | 264 | 49.7 | 51.0 | 2.84 | 448 |
| 0.199 | 294 | 48.8 | 75.3 | 4.25 | 370 |
| 0.208 | 370 | 52.9 | 107 | 5.48 | 372 |
| 0.218 | 318 | 51.6 | 77.7 | 3.97 | 428 |
| 0.228 | 416 | 55.9 | 86.7 | 4.35 | 463 |

At 300 K AMSET returned these rates for electrons, per ps, averaged over the states in each range of energy. The dopants' are for 10¹⁹ per cm³.

| Energy from the edge (eV) | States | Deformation | Dopants | Piezoelectric | Polar phonons |
| --- | --- | --- | --- | --- | --- |
| 0.004 | 3 | 0.162 | 51.0 | 3.09 | 134 |
| 0.015 | 12 | 0.327 | 68.1 | 3.73 | 122 |
| 0.024 | 12 | 0.440 | 60.7 | 2.33 | 178 |
| 0.034 | 12 | 0.577 | 54.5 | 1.92 | 192 |
| 0.045 | 24 | 0.923 | 51.0 | 1.83 | 202 |
| 0.054 | 24 | 0.996 | 45.1 | 1.68 | 207 |
| 0.063 | 26 | 1.15 | 41.8 | 1.60 | 210 |
| 0.073 | 18 | 1.30 | 37.0 | 1.47 | 214 |
| 0.083 | 52 | 1.71 | 37.2 | 1.50 | 222 |
| 0.092 | 30 | 2.11 | 39.0 | 1.69 | 229 |
| 0.102 | 66 | 2.36 | 37.9 | 1.67 | 250 |
| 0.112 | 80 | 3.49 | 104 | 4.63 | 257 |
| 0.122 | 142 | 4.93 | 101 | 5.18 | 321 |
| 0.132 | 196 | 7.29 | 122 | 4.90 | 399 |
| 0.141 | 366 | 12.4 | 318 | 12.4 | 367 |
| 0.150 | 316 | 11.1 | 151 | 6.82 | 433 |
| 0.160 | 340 | 10.9 | 87.6 | 4.40 | 454 |
| 0.170 | 324 | 13.3 | 142 | 7.01 | 431 |
| 0.179 | 404 | 15.7 | 146 | 6.88 | 436 |
| 0.189 | 408 | 15.7 | 141 | 7.73 | 467 |
| 0.198 | 264 | 14.5 | 91.8 | 5.65 | 475 |
| 0.209 | 310 | 13.2 | 39.3 | 3.47 | 396 |
| 0.218 | 290 | 12.8 | 41.4 | 3.18 | 351 |
| 0.228 | 208 | 13.5 | 35.9 | 3.29 | 341 |

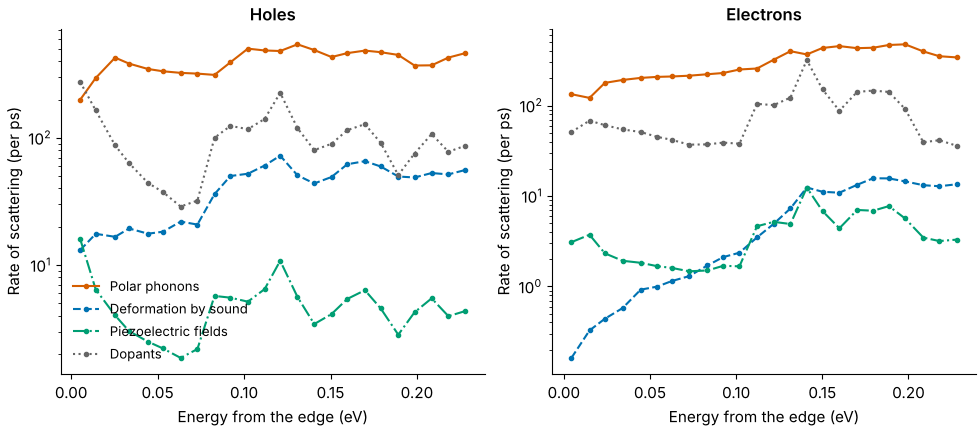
The rates at which holes and electrons in ordering F1-1 of LiInAgAuI6 (F1) are scattered at 300 K, by cause, averaged over the states at each energy. The dopants' rate is for the doping that the table gives.

#### The undoped crystal, and its dopants

A band holds carriers as N = 2(m kT/2πħ²)^(3/2) levels at its edge would, with m the density-of-states mass above. Heat then excites nᵢ = √(N_c N_v) exp(−E_g/2kT) of each kind. The gap is 2.109 + 1.434 = 3.543 eV, with the correction from the dielectric-dependent hybrid of r²SCAN, and is kept at its value for atoms at rest. The conductivity is nᵢe times the sum of the two mobilities. Hybrids differ in how much exact exchange they mix in, and so in the gap. In the calculation of this polymorph's optics, HSE06 widens it by 2.699 − 2.090 = 0.609 eV. That would multiply nᵢ at 300 K by exp((1.434 − 0.609) eV/2kT), which is about 8.5×10⁶, and shows how uncertain nᵢ is.

| T (K) | N_c (per cm³) | N_v (per cm³) | E_g/2kT | nᵢ (per cm³) | Fermi level above the valence top (eV) | Conductivity (S/cm) |
| --- | --- | --- | --- | --- | --- | --- |
| 300 | 1.83×10¹⁹ | 9.48×10¹⁹ | 68.52 | 7.23×10⁻¹¹ | 1.793 | 1.30×10⁻²⁸ |
| 600 | 1.11×10²⁰ | 2.81×10²⁰ | 34.26 | 2.33×10⁵ | 1.796 | 8.43×10⁻¹⁴ |
| 900 | 2.90×10²⁰ | 5.55×10²⁰ | 22.84 | 4.83×10¹⁰ | 1.797 | 6.97×10⁻⁹ |

A singly charged acceptor that kept the band's shape would hold one of its holes as a hydrogen atom does. With the mean static permittivity of 6.184, it is bound by 13.606 eV × 2.38/6.184² = 846 meV, at a radius of 0.529 Å × 6.184/2.38 = 1.4 Å. That is under 5 Å, too small for this picture, so the real level depends on the dopant and is likely to be deep.

A singly charged donor that kept the band's shape would hold one of its electrons as a hydrogen atom does. With the mean static permittivity of 6.184, it is bound by 13.606 eV × 0.954/6.184² = 339 meV, at a radius of 0.529 Å × 6.184/0.954 = 3.4 Å. That is under 5 Å, too small for this picture, so the real level depends on the dopant and is likely to be deep.

Doping fills the band, which moves the absorption edge up once the Fermi level is inside it, and the free carriers reflect light below their plasma energy ħ√((σ/τ)/(ε_vac ε∞)), where ε_vac is the vacuum's permittivity. Carriers with a mass over 3 are left out. With a mean ε∞ of 4.35, at 300 K:

| Carriers | Per cm³ | Fermi level into the band (eV) | Mean σ/τ (10¹⁶ S/(m s)) | Plasma energy (eV) |
| --- | --- | --- | --- | --- |
| holes | 10¹⁸ | −0.118 | 1.19 | 0.0116 |
| holes | 10¹⁹ | −0.057 | 11.8 | 0.0364 |
| holes | 10²⁰ | +0.013 | 112 | 0.112 |
| holes | 10²¹ | +0.133 | 561 | 0.251 |
| electrons | 10¹⁸ | −0.075 | 2.94 | 0.0182 |
| electrons | 10¹⁹ | −0.012 | 28.1 | 0.0562 |
| electrons | 10²⁰ | +0.066 | 201 | 0.150 |
| electrons | 10²¹ | +0.177 | 898 | 0.318 |

#### The Hall effect

With one kind of carrier alone, a Hall measurement gives n/r in place of the carriers' density n. With one time between collisions, the factor r is 1 for a single parabolic band, and departs from it where bands are warped or where light and heavy carriers conduct together. The sums were taken on a mesh of 99×75×27. For each carrier, S is the sum of v²(−∂f/∂E) along an axis, in 1/mₑ, and A is that of the slopes times the band's curvature in the plane of two axes, in 1/mₑ². For a field along axis 3, r₃ = A₁₂/(S₁S₂), and likewise for the others. None is given where the carriers would have to move along an axis with a mass over 3, since they would hop. A time that changes with energy would raise r. The fit and these sums took 10 s on 16 CPUs (Intel Xeon @ 2.80GHz).

For holes, axes 1, 2 and 3 lie along [−1 −1 0], (−0.52, 0.85, −0.01) and [−1 0 2].

| T (K) | Per cm³ | S₁ | S₂ | S₃ | A₂₃ | A₁₃ | A₁₂ | r₃ |
| --- | --- | --- | --- | --- | --- | --- | --- | --- |
| 300 | 10¹⁷ | 0.7933 | 0.4590 | 0.009690 | 0.003149 | 0.006571 | 0.3707 | 1.02 |
| 300 | 10¹⁹ | 0.7901 | 0.4564 | 0.009443 | 0.002996 | 0.006282 | 0.3674 | 1.02 |
| 300 | 10²⁰ | 0.7534 | 0.4281 | 0.007989 | 0.001921 | 0.004246 | 0.3301 | 1.02 |
| 600 | 10¹⁷ | 0.5475 | 0.2855 | 0.007686 | 3.892×10⁻⁴ | 0.001904 | 0.1791 | 1.15 |
| 600 | 10¹⁹ | 0.5446 | 0.2834 | 0.007662 | 3.569×10⁻⁴ | 0.001850 | 0.1768 | 1.15 |
| 600 | 10²⁰ | 0.5189 | 0.2654 | 0.007500 | 9.553×10⁻⁵ | 0.001415 | 0.1571 | 1.14 |
| 900 | 10¹⁷ | 0.3894 | 0.1934 | 0.006930 | −2.992×10⁻⁴ | 3.530×10⁻⁴ | 0.09359 | 1.24 |
| 900 | 10¹⁹ | 0.3879 | 0.1924 | 0.006923 | −3.083×10⁻⁴ | 3.353×10⁻⁴ | 0.09266 | 1.24 |
| 900 | 10²⁰ | 0.3744 | 0.1841 | 0.006860 | −3.842×10⁻⁴ | 1.850×10⁻⁴ | 0.08459 | 1.23 |

For electrons, axes 1, 2 and 3 lie along [−1 0 0], [−1 0 2] and [−1 2 0].

| T (K) | Per cm³ | S₁ | S₂ | S₃ | A₂₃ | A₁₃ | A₁₂ | r₁ | r₂ | r₃ |
| --- | --- | --- | --- | --- | --- | --- | --- | --- | --- | --- |
| 300 | 10¹⁷ | 1.473 | 1.050 | 0.6216 | 0.8336 | 1.038 | 1.757 | 1.28 | 1.13 | 1.14 |
| 300 | 10¹⁹ | 1.429 | 0.9820 | 0.5778 | 0.7458 | 0.9457 | 1.614 | 1.31 | 1.15 | 1.15 |
| 300 | 10²⁰ | 1.195 | 0.5959 | 0.3469 | 0.3345 | 0.5114 | 0.8951 | 1.62 | 1.23 | 1.26 |
| 600 | 10¹⁷ | 0.9376 | 0.3511 | 0.2090 | 0.2077 | 0.3081 | 0.5349 | 2.83 | 1.57 | 1.63 |
| 600 | 10¹⁹ | 0.9299 | 0.3411 | 0.2031 | 0.1988 | 0.2977 | 0.5174 | 2.87 | 1.58 | 1.63 |
| 600 | 10²⁰ | 0.8735 | 0.2704 | 0.1618 | 0.1398 | 0.2268 | 0.3973 | 3.20 | 1.61 | 1.68 |
| 900 | 10¹⁷ | 0.6813 | 0.1715 | 0.1029 | 0.08395 | 0.1375 | 0.2426 | 4.76 | 1.96 | 2.08 |
| 900 | 10¹⁹ | 0.6785 | 0.1690 | 0.1014 | 0.08210 | 0.1350 | 0.2385 | 4.79 | 1.96 | 2.09 |
| 900 | 10²⁰ | 0.6545 | 0.1491 | 0.08973 | 0.06776 | 0.1160 | 0.2060 | 5.07 | 1.98 | 2.12 |

### Ordering S9

#### The bands

The cell, in Å, is the one relaxed in r²SCAN+rVV10, with 20 atoms. Tensors below are in its Cartesian frame, directions in square brackets are the nearest short multiples of its vectors, within 8°, and k-points are fractions of its reciprocal vectors.

```
    6.0876    -0.0152    -0.0061
    2.9342     7.2327    -0.0285
    2.9178     1.2612    16.9906
```

The density was found in r²SCAN without spin–orbit coupling, in VASP, with plane waves to 500 eV on a 5×4×2 mesh. rVV10, which serves the forces, is left out.

VASP printed these iterations, with the energy, its change and the residuals:

```
       N       E                     dE             d eps       ncg     rms          rms(c)
DAV:   1    -0.498842357238E+03   -0.49884E+03   -0.67446E+00  9165   0.176E+01    0.584E+00
DAV:   2    -0.498699732936E+03    0.14262E+00   -0.77485E-01  9945   0.114E+01    0.491E+00
DAV:   3    -0.498712640548E+03   -0.12908E-01   -0.35829E-01 10290   0.411E+00    0.294E+00
DAV:   4    -0.498714722943E+03   -0.20824E-02   -0.10300E-01  8595   0.537E+00    0.627E-01
DAV:   5    -0.498711378289E+03    0.33447E-02   -0.28166E-02  9195   0.232E+00    0.276E-01
DAV:   6    -0.498711459404E+03   -0.81115E-04   -0.82389E-03  9675   0.820E-01    0.255E-01
DAV:   7    -0.498711571958E+03   -0.11255E-03   -0.88417E-04  7890   0.163E-01    0.227E-01
DAV:   8    -0.498711674064E+03   -0.10211E-03   -0.17558E-04  6075   0.145E-01    0.702E-02
DAV:   9    -0.498711683144E+03   -0.90797E-05   -0.54691E-05  3615   0.126E-01    0.470E-02
DAV:  10    -0.498711679522E+03    0.36218E-05   -0.44425E-05  3630   0.896E-02    0.304E-02
DAV:  11    -0.498711681426E+03   -0.19036E-05   -0.26333E-05  3615   0.836E-02
   1 F= -.49871168E+03 E0= -.49871168E+03  d E =-.417261E-12
```

Transport needs the bands' slopes within a few kT of each edge, which a uniform mesh smooths over where a valley is narrow. So the levels were found on an 8×6×4 mesh, and its spacing was then halved, up to three times, wherever a band bends sharply near an edge. That gave 107 distinct k-points, 100 of them on the uniform mesh. 13 valence and 3 conduction bands come within 1.2 eV of the edges, and BoltzTraP2 fitted each by a Fourier series that reaches 126 Å in real space. The density, the levels and the fit took 1511 s on 60 CPUs (Intel Xeon).

These are the levels in eV that VASP returned at those k-points, beginning with the nearest to either edge. V1 is the highest valence level and C1 the lowest conduction level.

| k | V3 | V2 | V1 | C1 | C2 | C3 |
| --- | --- | --- | --- | --- | --- | --- |
| (0.5, 0, 0.5) | 1.3549 | 1.4393 | 1.7414 | 4.0546 | 4.3324 | 4.9871 |
| (0, 0, 0) | 1.2767 | 1.4504 | 1.5436 | 3.8692 | 4.3601 | 4.8041 |
| (0.5, 0, 0.25) | 1.3606 | 1.4437 | 1.7379 | 4.0361 | 4.3425 | 4.9822 |
| (0.5, 0, 0) | 1.3685 | 1.4455 | 1.7344 | 4.0189 | 4.3511 | 4.9774 |
| (0, 0, 0.125) | 1.2739 | 1.4457 | 1.5432 | 3.8840 | 4.3463 | 4.8051 |
| (0, 0.083, 0) | 1.2674 | 1.4271 | 1.5571 | 3.8926 | 4.3572 | 4.8028 |
| (0.5, 0.5, 0) | 1.4560 | 1.5439 | 1.7152 | 4.0693 | 4.3071 | 4.9254 |
| (0.5, 0.167, −0.25) | 1.3787 | 1.4857 | 1.7123 | 4.0597 | 4.3529 | 5.0037 |
| (0.5, 0.5, 0.25) | 1.4556 | 1.5476 | 1.7119 | 4.0374 | 4.3358 | 4.9232 |
| (0.5, 0.167, 0.5) | 1.3733 | 1.4937 | 1.7114 | 4.0653 | 4.3426 | 5.0092 |
| (0.375, 0, 0.5) | 1.3475 | 1.4322 | 1.7111 | 4.0920 | 4.3126 | 4.9600 |
| (0.375, 0, 0.25) | 1.3433 | 1.4367 | 1.7097 | 4.1014 | 4.2936 | 4.9606 |
| (0.5, 0.167, 0) | 1.3717 | 1.4969 | 1.7096 | 4.0550 | 4.3405 | 5.0054 |
| (0.5, 0.167, 0.25) | 1.3668 | 1.5049 | 1.7087 | 4.0606 | 4.3304 | 5.0107 |
| (0.5, 0.5, 0.5) | 1.4546 | 1.5513 | 1.7085 | 4.0108 | 4.3592 | 4.9211 |
| (0.375, 0, −0.25) | 1.3450 | 1.4365 | 1.7067 | 4.0818 | 4.3132 | 4.9553 |
| (0.375, 0, 0) | 1.3426 | 1.4400 | 1.7054 | 4.0904 | 4.2951 | 4.9559 |
| (0.062, 0, 0) | 1.2828 | 1.4571 | 1.5320 | 3.9057 | 4.3450 | 4.8000 |
| (0, 0.083, 0.125) | 1.2546 | 1.4258 | 1.5539 | 3.9073 | 4.3348 | 4.8079 |
| (0.062, 0.083, 0) | 1.2905 | 1.4346 | 1.5690 | 3.9089 | 4.3473 | 4.7937 |
| (0.062, 0, 0.125) | 1.2774 | 1.4487 | 1.5347 | 3.9118 | 4.3424 | 4.7991 |
| (0.062, 0.083, 0.125) | 1.2817 | 1.4277 | 1.5690 | 3.9155 | 4.3344 | 4.7977 |
| (0.375, 0.333, 0) | 1.4500 | 1.5473 | 1.6895 | 4.1160 | 4.2868 | 4.8899 |
| (0.375, 0.5, −0.25) | 1.4250 | 1.5392 | 1.6892 | 4.0808 | 4.2882 | 4.9036 |
| (0.375, 0.333, −0.25) | 1.4480 | 1.5454 | 1.6891 | 4.0949 | 4.3141 | 4.8897 |
| (0.375, 0.5, 0.5) | 1.4254 | 1.5409 | 1.6873 | 4.0660 | 4.2959 | 4.9014 |
| (0.375, 0.5, 0) | 1.4242 | 1.5386 | 1.6870 | 4.1096 | 4.2712 | 4.9010 |
| (0, 0, 0.25) | 1.2672 | 1.4351 | 1.5422 | 3.9238 | 4.3089 | 4.8076 |
| (0.375, 0.333, 0.25) | 1.4526 | 1.5468 | 1.6863 | 4.1025 | 4.2914 | 4.8902 |
| (0.375, 0.333, 0.5) | 1.4505 | 1.5450 | 1.6858 | 4.0835 | 4.3166 | 4.8900 |
| (0.375, 0.5, 0.25) | 1.4254 | 1.5404 | 1.6849 | 4.0919 | 4.2819 | 4.8988 |
| (0.25, 0.333, 0.5) | 1.3790 | 1.4865 | 1.6840 | 4.1785 | 4.1915 | 4.8075 |
| (0.25, 0.333, −0.25) | 1.3629 | 1.4902 | 1.6822 | 4.1807 | 4.2079 | 4.8088 |
| (0.25, 0.333, 0.25) | 1.3817 | 1.4918 | 1.6807 | 4.1670 | 4.2017 | 4.8071 |
| (0.25, 0.333, 0) | 1.3662 | 1.4953 | 1.6788 | 4.1723 | 4.2151 | 4.8084 |
| (0.375, 0.167, −0.25) | 1.3974 | 1.5187 | 1.6712 | 4.1093 | 4.3274 | 4.9374 |
| (0.375, 0.167, 0.5) | 1.3966 | 1.5221 | 1.6710 | 4.1070 | 4.3280 | 4.9404 |
| (0.375, 0.167, 0) | 1.3999 | 1.5259 | 1.6699 | 4.1193 | 4.3025 | 4.9405 |
| (0.375, 0.167, 0.25) | 1.3988 | 1.5298 | 1.6697 | 4.1168 | 4.3034 | 4.9434 |
| (0.375, −0.167, 0.25) | 1.3477 | 1.4467 | 1.6697 | 4.1005 | 4.2865 | 4.9897 |
| (0.5, 0.333, 0) | 1.4497 | 1.5666 | 1.6696 | 4.0789 | 4.3213 | 4.9749 |
| (0.5, 0.333, 0.25) | 1.4485 | 1.5702 | 1.6695 | 4.0604 | 4.3295 | 4.9770 |
| (0.375, −0.167, 0.5) | 1.3474 | 1.4538 | 1.6666 | 4.0868 | 4.2924 | 4.9913 |
| (0.375, −0.167, 0) | 1.3427 | 1.4534 | 1.6664 | 4.0876 | 4.2808 | 4.9868 |
| (0.5, 0.333, −0.25) | 1.4474 | 1.5650 | 1.6664 | 4.0610 | 4.3482 | 4.9720 |
| (0.5, 0.333, 0.5) | 1.4459 | 1.5685 | 1.6662 | 4.0446 | 4.3542 | 4.9742 |
| (0, 0.167, 0) | 1.2536 | 1.3862 | 1.5700 | 3.9464 | 4.3499 | 4.7965 |
| (0.375, −0.167, −0.25) | 1.3397 | 1.4611 | 1.6633 | 4.0743 | 4.2863 | 4.9883 |
| (0.25, 0, 0.5) | 1.3135 | 1.4204 | 1.6302 | 4.1863 | 4.2180 | 4.8647 |
| (0, 0.167, −0.25) | 1.2555 | 1.3757 | 1.5721 | 3.9809 | 4.3386 | 4.7833 |
| (0.375, −0.333, 0) | 1.3950 | 1.5206 | 1.6262 | 4.1062 | 4.2695 | 4.9883 |
| (0.375, −0.333, −0.25) | 1.3932 | 1.5267 | 1.6252 | 4.0808 | 4.2743 | 4.9877 |
| (0.25, 0, 0.25) | 1.3207 | 1.4258 | 1.6245 | 4.1774 | 4.2195 | 4.8682 |
| (0.25, 0, −0.25) | 1.3250 | 1.4302 | 1.6238 | 4.1943 | 4.1982 | 4.8617 |
| (0.25, 0.167, 0.5) | 1.3710 | 1.5093 | 1.6232 | 4.1916 | 4.2113 | 4.8103 |
| (0.375, −0.333, 0.25) | 1.3977 | 1.5253 | 1.6226 | 4.1032 | 4.2811 | 4.9875 |
| (0.125, 0.167, 0.5) | 1.2712 | 1.4245 | 1.6216 | 4.0722 | 4.2407 | 4.7811 |
| (0.375, −0.333, 0.5) | 1.3961 | 1.5309 | 1.6214 | 4.0789 | 4.2847 | 4.9870 |
| (0.25, 0.167, −0.25) | 1.3670 | 1.5093 | 1.6213 | 4.1910 | 4.2167 | 4.8089 |
| (0, 0.167, 0.25) | 1.2098 | 1.3839 | 1.5635 | 3.9898 | 4.2893 | 4.8037 |
| (0.125, 0.167, −0.25) | 1.2807 | 1.4327 | 1.6180 | 4.0464 | 4.2837 | 4.7734 |
| (0.25, 0, 0) | 1.3314 | 1.4359 | 1.6179 | 4.1779 | 4.2072 | 4.8652 |
| (0.125, 0.167, 0.25) | 1.3066 | 1.4185 | 1.6176 | 4.0184 | 4.2800 | 4.7848 |
| (0.25, 0.167, 0.25) | 1.3797 | 1.5074 | 1.6163 | 4.1846 | 4.2084 | 4.8090 |
| (0.125, 0.333, −0.25) | 1.2916 | 1.4057 | 1.6159 | 4.0738 | 4.2974 | 4.7569 |
| (0.125, 0.333, 0) | 1.3010 | 1.4176 | 1.6155 | 4.0523 | 4.3082 | 4.7672 |
| (0.125, 0.333, 0.5) | 1.2948 | 1.4038 | 1.6155 | 4.0844 | 4.2575 | 4.7609 |
| (0.125, 0.333, 0.25) | 1.3056 | 1.4159 | 1.6151 | 4.0591 | 4.2728 | 4.7704 |
| (0.125, 0, 0) | 1.3008 | 1.4574 | 1.5303 | 3.9960 | 4.3056 | 4.7978 |
| (0.25, 0.167, 0) | 1.3764 | 1.5075 | 1.6141 | 4.1839 | 4.2138 | 4.8076 |
| (0.125, 0.167, 0) | 1.3123 | 1.4286 | 1.6134 | 4.0021 | 4.3132 | 4.7775 |
| (0, 0, 0.5) | 1.2578 | 1.4221 | 1.5406 | 3.9988 | 4.2371 | 4.8112 |
| (0.25, 0.5, 0.5) | 1.3611 | 1.5030 | 1.6076 | 4.1564 | 4.1845 | 4.8404 |
| (0.25, 0.5, −0.25) | 1.3548 | 1.4999 | 1.6072 | 4.1715 | 4.1846 | 4.8437 |
| (0.25, 0.5, 0.25) | 1.3598 | 1.5103 | 1.6049 | 4.1525 | 4.2041 | 4.8420 |
| (0.25, 0.5, 0) | 1.3528 | 1.5071 | 1.6048 | 4.1627 | 4.2091 | 4.8454 |
| (0, 0.5, 0.5) | 1.2550 | 1.3966 | 1.4472 | 4.0129 | 4.3325 | 4.6334 |
| (0.125, 0, 0.25) | 1.2826 | 1.4458 | 1.5370 | 4.0132 | 4.2999 | 4.7950 |
| (0.25, −0.167, 0.25) | 1.3028 | 1.3814 | 1.5929 | 4.1713 | 4.2126 | 4.9246 |
| (0.25, −0.167, 0.5) | 1.3143 | 1.3772 | 1.5921 | 4.1783 | 4.1980 | 4.9198 |
| (0.25, −0.167, 0) | 1.3077 | 1.3969 | 1.5868 | 4.1634 | 4.2042 | 4.9238 |
| (0, 0.5, 0.25) | 1.2382 | 1.3994 | 1.4567 | 4.0238 | 4.3212 | 4.6524 |
| (0.25, −0.167, −0.25) | 1.3158 | 1.3951 | 1.5860 | 4.1698 | 4.1903 | 4.9190 |
| (0, 0.333, 0) | 1.2530 | 1.3453 | 1.5355 | 4.0246 | 4.3293 | 4.7364 |
| (0, 0.333, −0.25) | 1.2392 | 1.3588 | 1.5337 | 4.0272 | 4.3456 | 4.7144 |
| (0, 0.5, 0) | 1.2214 | 1.4035 | 1.4639 | 4.0352 | 4.3097 | 4.6716 |
| (0, 0.167, 0.5) | 1.2173 | 1.3738 | 1.5659 | 4.0353 | 4.2657 | 4.7922 |
| (0, 0.333, 0.25) | 1.2601 | 1.3310 | 1.5302 | 4.0372 | 4.2941 | 4.7361 |
| (0, 0.333, 0.5) | 1.2402 | 1.3493 | 1.5283 | 4.0397 | 4.3089 | 4.7162 |
| (0.125, 0, −0.25) | 1.2958 | 1.4463 | 1.5450 | 4.0434 | 4.2609 | 4.7973 |
| (0.125, −0.167, 0) | 1.2354 | 1.3621 | 1.5459 | 4.0475 | 4.2978 | 4.8371 |
| (0.125, 0, 0.5) | 1.2755 | 1.4375 | 1.5495 | 4.0666 | 4.2489 | 4.7949 |
| (0.125, −0.167, 0.5) | 1.2206 | 1.3383 | 1.5494 | 4.0873 | 4.2707 | 4.8208 |
| (0.125, −0.167, −0.25) | 1.2266 | 1.3546 | 1.5490 | 4.0706 | 4.2650 | 4.8319 |
| (0.125, −0.167, 0.25) | 1.2287 | 1.3461 | 1.5464 | 4.0624 | 4.3057 | 4.8255 |
| (0.125, 0.5, −0.25) | 1.3372 | 1.3822 | 1.5155 | 4.0634 | 4.2900 | 4.7209 |
| (0.125, 0.5, 0.5) | 1.3365 | 1.3848 | 1.5133 | 4.0647 | 4.2741 | 4.7146 |
| (0.125, 0.5, 0) | 1.3207 | 1.3979 | 1.5231 | 4.0653 | 4.2919 | 4.7346 |
| (0.125, −0.333, −0.25) | 1.2901 | 1.3932 | 1.4686 | 4.0660 | 4.2748 | 4.7802 |
| (0.125, −0.333, 0) | 1.2734 | 1.4033 | 1.4736 | 4.0664 | 4.2901 | 4.7880 |
| (0.125, 0.5, 0.25) | 1.3222 | 1.3993 | 1.5211 | 4.0665 | 4.2765 | 4.7275 |
| (0.125, −0.333, 0.5) | 1.2764 | 1.3975 | 1.4671 | 4.0704 | 4.2800 | 4.7671 |
| (0.125, −0.333, 0.25) | 1.2607 | 1.4069 | 1.4718 | 4.0707 | 4.2957 | 4.7742 |
| (0.25, −0.333, 0.5) | 1.3574 | 1.4632 | 1.5190 | 4.1622 | 4.1796 | 4.9018 |
| (0.25, −0.333, 0.25) | 1.3506 | 1.4655 | 1.5179 | 4.1605 | 4.2024 | 4.9057 |
| (0.25, −0.333, −0.25) | 1.3653 | 1.4596 | 1.5175 | 4.1584 | 4.1802 | 4.9052 |
| (0.25, −0.333, 0) | 1.3597 | 1.4600 | 1.5172 | 4.1580 | 4.2016 | 4.9093 |

BoltzTraP2 returned 1.7413 eV for the valence band's top and 3.8692 eV for the conduction band's bottom. Their difference is a gap of 2.128 eV, against 2.101 eV in the run that relaxed the cell, which had rVV10 and other settings. A semilocal gap is too narrow, and a hybrid functional widens it by mixing in exact exchange. In separate runs in our DFT code, the dielectric-dependent hybrid of r²SCAN made this state's gap 1.448 eV wider than r²SCAN did, so for transport the two sides were moved that much further apart. That matters only for carriers that heat excites across it, and leaves the masses as they are.

A series can swing between its points, so 40 further k-points beside the edges were calculated and kept out of the fit:

| k | V1 calculated | V1 fitted | C1 calculated | C1 fitted |
| --- | --- | --- | --- | --- |
| (0.009, −0.005, 0.011) | 1.5432 | 1.5432 | 3.8703 | 3.8703 |
| (0.006, 0.026, −0.028) | 1.5463 | 1.5461 | 3.8723 | 3.8724 |
| (−0.024, 0.016, 0.071) | 1.5395 | 1.5396 | 3.8837 | 3.8836 |
| (−0.044, 0.068, −0.057) | 1.5411 | 1.5381 | 3.9126 | 3.9116 |
| (0.009, −0.005, 0.261) | 1.5425 | 1.5422 | 3.9266 | 3.9272 |
| (0.006, 0.026, 0.222) | 1.5438 | 1.5440 | 3.9144 | 3.9143 |
| (−0.024, 0.016, 0.321) | 1.5380 | 1.5397 | 3.9637 | 3.9627 |
| (−0.044, 0.068, 0.193) | 1.5387 | 1.5366 | 3.9498 | 3.9483 |
| (0.009, 0.162, 0.011) | 1.5733 | 1.5739 | 3.9401 | 3.9403 |
| (0.006, 0.193, −0.028) | 1.5740 | 1.5751 | 3.9620 | 3.9610 |
| (−0.024, 0.183, 0.071) | 1.5585 | 1.5582 | 3.9745 | 3.9734 |
| (−0.044, 0.235, −0.057) | 1.5462 | 1.5471 | 4.0085 | 4.0051 |
| (0.009, 0.162, 0.261) | 1.5669 | 1.5672 | 3.9867 | 3.9869 |
| (0.006, 0.193, 0.222) | 1.5673 | 1.5687 | 3.9937 | 3.9932 |
| (−0.024, 0.183, 0.321) | 1.5544 | 1.5553 | 4.0269 | 4.0230 |
| (−0.044, 0.235, 0.193) | 1.5423 | 1.5441 | 4.0275 | 4.0232 |
| (0.009, 0.162, −0.239) | 1.5760 | 1.5756 | 3.9747 | 3.9747 |
| (0.006, 0.193, −0.278) | 1.5750 | 1.5762 | 3.9994 | 3.9994 |
| (−0.024, 0.183, −0.179) | 1.5621 | 1.5626 | 3.9822 | 3.9802 |
| (−0.044, 0.235, −0.307) | 1.5448 | 1.5471 | 4.0304 | 4.0282 |
| (−0.491, −0.005, 0.011) | 1.7343 | 1.7343 | 4.0194 | 4.0194 |
| (−0.493, 0.026, −0.028) | 1.7337 | 1.7341 | 4.0203 | 4.0206 |
| (0.476, 0.016, 0.071) | 1.7340 | 1.7342 | 4.0264 | 4.0264 |
| (0.456, 0.068, −0.057) | 1.7284 | 1.7288 | 4.0410 | 4.0395 |
| (−0.491, −0.005, 0.261) | 1.7378 | 1.7380 | 4.0362 | 4.0360 |
| (−0.493, 0.026, 0.222) | 1.7359 | 1.7361 | 4.0329 | 4.0327 |
| (0.476, 0.016, 0.321) | 1.7387 | 1.7386 | 4.0504 | 4.0490 |
| (0.456, 0.068, 0.193) | 1.7302 | 1.7298 | 4.0553 | 4.0534 |
| (−0.491, −0.005, −0.489) | 1.7412 | 1.7413 | 4.0549 | 4.0547 |
| (−0.493, 0.026, 0.472) | 1.7403 | 1.7405 | 4.0546 | 4.0540 |
| (0.476, 0.016, −0.429) | 1.7398 | 1.7401 | 4.0528 | 4.0514 |
| (0.456, 0.068, 0.443) | 1.7336 | 1.7334 | 4.0660 | 4.0622 |
| (−0.491, 0.162, −0.239) | 1.7135 | 1.7141 | 4.0582 | 4.0587 |
| (−0.493, 0.193, −0.278) | 1.7033 | 1.7017 | 4.0640 | 4.0639 |
| (0.476, 0.183, −0.179) | 1.7044 | 1.7023 | 4.0652 | 4.0628 |
| (0.456, 0.235, −0.307) | 1.6802 | 1.6785 | 4.0720 | 4.0669 |
| (−0.491, 0.495, 0.011) | 1.7149 | 1.7148 | 4.0694 | 4.0692 |
| (−0.493, −0.474, −0.028) | 1.7140 | 1.7135 | 4.0693 | 4.0687 |
| (0.476, −0.484, 0.071) | 1.7114 | 1.7108 | 4.0682 | 4.0675 |
| (0.456, −0.432, −0.057) | 1.6917 | 1.6899 | 4.0746 | 4.0719 |

Over all the bands, weighted by how near each level is to its edge, the root mean square miss is 1.3 meV. The series doesn't overshoot the calculated edges.

#### Valleys and band edges

A valley is a minimum of a band's distance from the gap. Minima with a barrier of under 15 meV between them count as one valley, which is placed at a point of symmetry if it holds one, and its depth is that of its lowest point. These lie within 0.3 eV of their edge. Copies are those that symmetry makes, less any that are joined in that way, and more copies or bands hold more carriers at the same energy.

| Carriers | k | Depth (eV) | Copies | Bands |
| --- | --- | --- | --- | --- |
| holes | (0.5, 0, 0.5) | 0.000 | 1 | 1 |
| holes | (0.5, 0.5, 0) | 0.026 | 1 | 1 |
| holes | (0.486, 0.333, 0.292) | 0.170 | 2 | 1 |
| holes | (0.5, 0.5, 0) | 0.278 | 1 | 1 |
| electrons | (0, 0, 0) | 0.000 | 1 | 1 |
| electrons | (0.5, 0.5, 0.5) | 0.142 | 1 | 1 |
| electrons | (0.5, 0, 0) | 0.150 | 1 | 1 |

The highest valence band is 0.29 eV wide among the calculated points, and the lowest conduction band 0.33 eV.

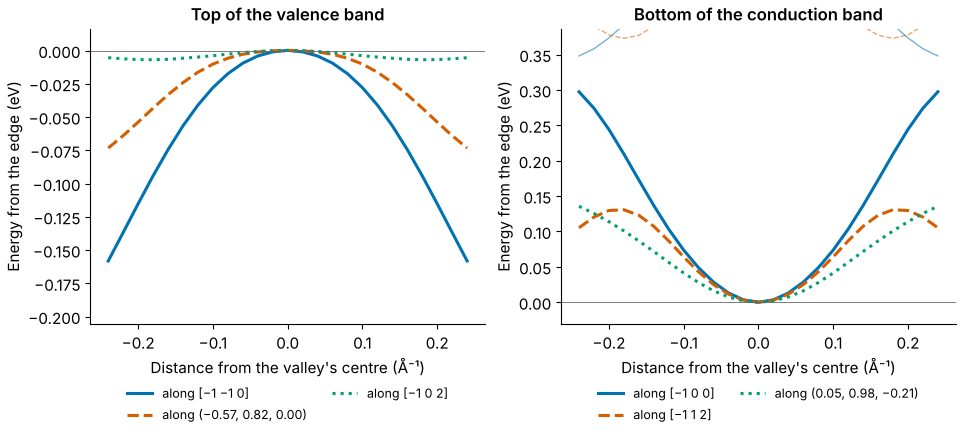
The interpolated bands of ordering S9 of LiInAgAuI6 (F1) near each edge, in r²SCAN, along the three principal axes of that side's conductivity. Thick lines are the band at the edge, and thin ones any of the next three that come into view. The two panels have their own scales.

The band at the holes' edge, in eV from that edge, through k = (0.5, 0, 0.5):

| Distance (Å⁻¹) | Along [−1 −1 0] | Along (−0.57, 0.82, 0.00) | Along [−1 0 2] |
| --- | --- | --- | --- |
| −0.24 | −0.1582 | −0.0733 | −0.0054 |
| −0.22 | −0.1368 | −0.0640 | −0.0062 |
| −0.20 | −0.1152 | −0.0538 | −0.0068 |
| −0.18 | −0.0942 | −0.0433 | −0.0069 |
| −0.16 | −0.0745 | −0.0332 | −0.0066 |
| −0.14 | −0.0566 | −0.0241 | −0.0058 |
| −0.12 | −0.0410 | −0.0163 | −0.0049 |
| −0.10 | −0.0279 | −0.0102 | −0.0039 |
| −0.08 | −0.0174 | −0.0058 | −0.0027 |
| −0.06 | −0.0095 | −0.0028 | −0.0016 |
| −0.04 | −0.0041 | −0.0011 | −0.0007 |
| −0.02 | −0.0010 | −0.0002 | −0.0001 |
| 0.00 | 0.0001 | 0.0001 | 0.0001 |
| 0.02 | −0.0010 | −0.0002 | −0.0001 |
| 0.04 | −0.0041 | −0.0011 | −0.0007 |
| 0.06 | −0.0095 | −0.0028 | −0.0016 |
| 0.08 | −0.0174 | −0.0058 | −0.0027 |
| 0.10 | −0.0279 | −0.0102 | −0.0039 |
| 0.12 | −0.0410 | −0.0163 | −0.0049 |
| 0.14 | −0.0566 | −0.0241 | −0.0058 |
| 0.16 | −0.0745 | −0.0332 | −0.0066 |
| 0.18 | −0.0942 | −0.0433 | −0.0069 |
| 0.20 | −0.1152 | −0.0538 | −0.0068 |
| 0.22 | −0.1368 | −0.0640 | −0.0062 |
| 0.24 | −0.1582 | −0.0733 | −0.0054 |

Its rise is its mean move away from the gap at ±0.04 Å⁻¹, and a parabola has m/mₑ = 3.81 eV Å² × k² over that rise. These masses are the fitted series' at this one point, and the next section's average over all the warm carriers. A rise that is smaller than the fit's miss of 1.3 meV gives only a rough one.

| Along | Rise (meV) | Mass (mₑ) |
| --- | --- | --- |
| [−1 −1 0] | 4.20 | 1.5 |
| (−0.57, 0.82, 0.00) | 1.20 | 5.1 |
| [−1 0 2] | 0.80 | 7.6 |

The band at the electrons' edge, in eV from that edge, through k = (0, 0, 0):

| Distance (Å⁻¹) | Along [−1 0 0] | Along [−1 1 2] | Along (0.05, 0.98, −0.21) |
| --- | --- | --- | --- |
| −0.24 | 0.2974 | 0.1052 | 0.1356 |
| −0.22 | 0.2742 | 0.1203 | 0.1255 |
| −0.20 | 0.2442 | 0.1296 | 0.1138 |
| −0.18 | 0.2095 | 0.1307 | 0.1008 |
| −0.16 | 0.1728 | 0.1229 | 0.0866 |
| −0.14 | 0.1367 | 0.1073 | 0.0717 |
| −0.12 | 0.1032 | 0.0867 | 0.0563 |
| −0.10 | 0.0737 | 0.0641 | 0.0413 |
| −0.08 | 0.0487 | 0.0428 | 0.0277 |
| −0.06 | 0.0284 | 0.0249 | 0.0161 |
| −0.04 | 0.0131 | 0.0114 | 0.0074 |
| −0.02 | 0.0034 | 0.0029 | 0.0019 |
| 0.00 | 0.0000 | 0.0000 | 0.0000 |
| 0.02 | 0.0034 | 0.0029 | 0.0019 |
| 0.04 | 0.0131 | 0.0114 | 0.0074 |
| 0.06 | 0.0284 | 0.0249 | 0.0161 |
| 0.08 | 0.0487 | 0.0428 | 0.0277 |
| 0.10 | 0.0737 | 0.0641 | 0.0413 |
| 0.12 | 0.1032 | 0.0867 | 0.0563 |
| 0.14 | 0.1367 | 0.1073 | 0.0717 |
| 0.16 | 0.1728 | 0.1229 | 0.0866 |
| 0.18 | 0.2095 | 0.1307 | 0.1008 |
| 0.20 | 0.2442 | 0.1296 | 0.1138 |
| 0.22 | 0.2742 | 0.1203 | 0.1255 |
| 0.24 | 0.2974 | 0.1052 | 0.1356 |

Its rises and masses are found in the same way.

| Along | Rise (meV) | Mass (mₑ) |
| --- | --- | --- |
| [−1 0 0] | 13.10 | 0.47 |
| [−1 1 2] | 11.40 | 0.53 |
| (0.05, 0.98, −0.21) | 7.40 | 0.82 |

#### Effective masses

The mass that counts for conduction averages over every valley and band that the carriers occupy. With one time τ between collisions, σ = ne²τ/m, so the calculated σ/τ and n give the tensor 1/m without any knowledge of τ.

For holes at 300 K, BoltzTraP2 returned these densities and conductivities, with σ/τ in 10¹⁶ S/(m s):

| Fermi level into the band (eV) | Holes per cm³ | xx | xy | xz | yy | yz | zz |
| --- | --- | --- | --- | --- | --- | --- | --- |
| −0.250 | 1.23×10¹⁶ | 0.0152 | 0.0022 | −0.0001 | 0.0135 | −0.0001 | 0.0002 |
| −0.230 | 2.67×10¹⁶ | 0.0329 | 0.0047 | −0.0001 | 0.0293 | −0.0002 | 0.0004 |
| −0.210 | 5.80×10¹⁶ | 0.0714 | 0.0102 | −0.0003 | 0.0636 | −0.0004 | 0.0009 |
| −0.190 | 1.26×10¹⁷ | 0.1547 | 0.0221 | −0.0007 | 0.1378 | −0.0009 | 0.0020 |
| −0.170 | 2.72×10¹⁷ | 0.3352 | 0.0479 | −0.0015 | 0.2987 | −0.0020 | 0.0044 |
| −0.150 | 5.90×10¹⁷ | 0.7261 | 0.1038 | −0.0032 | 0.6471 | −0.0043 | 0.0096 |
| −0.130 | 1.28×10¹⁸ | 1.5716 | 0.2244 | −0.0068 | 1.4006 | −0.0092 | 0.0208 |
| −0.110 | 2.76×10¹⁸ | 3.3951 | 0.4839 | −0.0147 | 3.0269 | −0.0198 | 0.0448 |
| −0.090 | 5.95×10¹⁸ | 7.3060 | 1.0376 | −0.0315 | 6.5181 | −0.0425 | 0.0958 |
| −0.070 | 1.27×10¹⁹ | 15.5937 | 2.1973 | −0.0663 | 13.9322 | −0.0898 | 0.2021 |
| −0.050 | 2.69×10¹⁹ | 32.7309 | 4.5374 | −0.1352 | 29.3260 | −0.1848 | 0.4143 |
| −0.030 | 5.53×10¹⁹ | 66.5284 | 8.9237 | −0.2601 | 59.9019 | −0.3622 | 0.8055 |

Between those rows, the 1.0×10¹⁷ holes per cm³ of a net doping of 10¹⁷ have this σ/τ, in the same unit:

```
    0.123099     0.017603    -0.000537
    0.017603     0.109682    -0.000722
   -0.000537    -0.000722     0.001631
```

Dividing by ne²/mₑ = 0.2818, also in that unit, gives 1/m in 1/mₑ:

```
    0.43684     0.06247    -0.00191
    0.06247     0.38923    -0.00256
   -0.00191    -0.00256     0.00579
```

Its principal masses are 2.1 along [1 1 0], 2.9 along (−0.57, 0.82, 0.00) and over 30 along [−1 0 2]. The conductivity mass of grains side by side is their harmonic mean, 3.61 mₑ. The Fermi level lies 0.196 eV from the edge, inside the gap, where one parabolic band of free electrons would hold 1.28×10¹⁶ per cm³. The density-of-states mass is therefore (1.00×10¹⁷/1.28×10¹⁶)^(2/3) = 3.93 mₑ.

With four different tenths of the k-points left out of the fit, though never the two at the edges, the conductivity mass is 3.625, 3.610, 3.609 and 3.592. Its largest change, 0.018 mₑ, is taken as the error from the sampling.

For electrons at 300 K, BoltzTraP2 returned these densities and conductivities, with σ/τ in 10¹⁶ S/(m s):

| Fermi level into the band (eV) | Electrons per cm³ | xx | xy | xz | yy | yz | zz |
| --- | --- | --- | --- | --- | --- | --- | --- |
| −0.180 | 1.46×10¹⁶ | 0.0656 | −0.0021 | −0.0004 | 0.0310 | 0.0048 | 0.0516 |
| −0.160 | 3.17×10¹⁶ | 0.1421 | −0.0045 | −0.0009 | 0.0671 | 0.0104 | 0.1117 |
| −0.140 | 6.87×10¹⁶ | 0.3077 | −0.0098 | −0.0019 | 0.1454 | 0.0225 | 0.2419 |
| −0.120 | 1.49×10¹⁷ | 0.6659 | −0.0213 | −0.0042 | 0.3144 | 0.0487 | 0.5233 |
| −0.100 | 3.21×10¹⁷ | 1.4381 | −0.0460 | −0.0090 | 0.6786 | 0.1051 | 1.1297 |
| −0.080 | 6.92×10¹⁷ | 3.0926 | −0.0988 | −0.0194 | 1.4570 | 0.2259 | 2.4268 |
| −0.060 | 1.48×10¹⁸ | 6.5916 | −0.2105 | −0.0411 | 3.0959 | 0.4810 | 5.1618 |
| −0.040 | 3.11×10¹⁸ | 13.8038 | −0.4400 | −0.0850 | 6.4413 | 1.0052 | 10.7617 |
| −0.020 | 6.38×10¹⁸ | 27.9854 | −0.8885 | −0.1681 | 12.8899 | 2.0285 | 21.6202 |
| 0.000 | 1.25×10¹⁹ | 53.8633 | −1.6952 | −0.3072 | 24.2060 | 3.8633 | 40.8731 |
| +0.020 | 2.31×10¹⁹ | 96.7703 | −2.9881 | −0.4981 | 41.6587 | 6.7820 | 71.0361 |
| +0.040 | 4.02×10¹⁹ | 161.5490 | −4.8033 | −0.6836 | 64.9111 | 10.8076 | 112.0080 |
| +0.060 | 6.64×10¹⁹ | 253.0250 | −7.0329 | −0.7357 | 91.7639 | 15.5679 | 160.1390 |

Between those rows, the 1.0×10¹⁷ electrons per cm³ of a net doping of 10¹⁷ have this σ/τ, in the same unit:

```
    0.4478    -0.0143    -0.0028
   -0.0143     0.2115     0.0327
   -0.0028     0.0327     0.3519
```

Dividing by ne²/mₑ = 0.2818, also in that unit, gives 1/m in 1/mₑ:

```
    1.589    -0.051    -0.010
   -0.051     0.750     0.116
   -0.010     0.116     1.249
```

Its principal masses are 0.63 along [1 0 0], 0.79 along [−1 1 2] and 1.4 along (0.05, 0.98, −0.21). The conductivity mass of grains side by side is their harmonic mean, 0.836 mₑ. The Fermi level lies 0.130 eV from the edge, inside the gap, where one parabolic band of free electrons would hold 1.62×10¹⁷ per cm³. The density-of-states mass is therefore (1.00×10¹⁷/1.62×10¹⁷)^(2/3) = 0.725 mₑ.

With four different tenths of the k-points left out of the fit, though never the two at the edges, the conductivity mass is 0.8317, 0.8230, 0.8465 and 0.8333. Its largest change, 0.013 mₑ, is taken as the error from the sampling. BoltzTraP2's four fits and sums, for both carriers, took 14 s on 4 CPUs (Intel Xeon @ 2.80GHz).

Hotter carriers reach further from the edge, where a band is no longer a parabola and other valleys begin:

| Carriers | T (K) | Lightest | Middle | Heaviest | Conductivity mass | Density-of-states mass |
| --- | --- | --- | --- | --- | --- | --- |
| holes | 300 | 2.08 | 2.89 | over 30 | 3.61 | 3.93 |
| holes | 600 | 3.00 | 3.75 | over 30 | 4.97 | 3.69 |
| holes | 900 | 4.07 | 4.76 | over 30 | 6.54 | 3.50 |
| electrons | 300 | 0.628 | 0.785 | 1.38 | 0.836 | 0.725 |
| electrons | 600 | 0.982 | 2.13 | 3.92 | 1.72 | 1.15 |
| electrons | 900 | 1.39 | 4.52 | 8.56 | 2.83 | 1.50 |

#### Polarons

A carrier in a polar crystal polarises the ions round it, and drags that cloud along. The coupling comes from the gap between the electronic permittivity ε∞ and the static one ε₀, which were calculated with the infrared response:

```
    4.413    -0.018     0.008
   -0.018     4.298    -0.016
    0.008    -0.016     4.218
```

```
    6.675     0.001     0.037
    0.001     5.255     0.651
    0.037     0.651     6.247
```

For long waves along x, y and z the longitudinal modes are the zeros of ε(ω), and each contributes a part of 1/ε∞ − 1/ε₀, here divided by three for the mean over the directions. The strongest are:

| Wave along | Energy (meV) | Frequency (THz) | Part of 1/ε∞ − 1/ε₀ |
| --- | --- | --- | --- |
| x | 22.0 | 5.32 | 0.0048 |
| x | 34.3 | 8.29 | 0.0042 |
| x | 4.4 | 1.06 | 0.0037 |
| z | 36.0 | 8.70 | 0.0031 |
| x | 30.1 | 7.28 | 0.0029 |
| z | 35.5 | 8.58 | 0.0027 |
| z | 7.4 | 1.79 | 0.0023 |
| z | 23.7 | 5.72 | 0.0020 |
| z | 22.3 | 5.40 | 0.0020 |
| y | 39.5 | 9.56 | 0.0019 |
| z | 5.4 | 1.31 | 0.0019 |
| y | 23.7 | 5.74 | 0.0017 |
| z | 9.2 | 2.22 | 0.0016 |
| z | 22.7 | 5.49 | 0.0016 |
| x | 7.7 | 1.86 | 0.0012 |
| y | 24.4 | 5.91 | 0.0011 |
| x | 11.7 | 2.83 | 0.0011 |
| x | 13.8 | 3.34 | 0.0010 |
| y | 21.9 | 5.29 | 0.0009 |
| z | 39.3 | 9.49 | 0.0009 |
| x | 11.3 | 2.72 | 0.0009 |
| y | 13.8 | 3.34 | 0.0009 |
| y | 37.6 | 9.09 | 0.0009 |
| z | 4.9 | 1.17 | 0.0008 |
| y | 7.3 | 1.77 | 0.0007 |
| x | 24.5 | 5.92 | 0.0007 |
| y | 34.6 | 8.36 | 0.0007 |
| z | 11.7 | 2.82 | 0.0007 |
| y | 5.3 | 1.29 | 0.0007 |
| y | 11.2 | 2.71 | 0.0007 |

All of them add up to 0.0654. They are replaced by the one phonon that a slow carrier would absorb as often, which is 12.7 meV at 300 K.

For holes, with their conductivity mass at 300 K, Fröhlich's coupling is α = (1/ε∞ − 1/ε₀) √(m Ry/ħω) = 0.0654 × √(3.61 × 13.606/0.0127) = 4.07. Feynman's model ties the carrier by a spring to a second particle that stands for the cloud, and chooses its two frequencies v and w, in units of ω, to make the energy least. At 0 K they are 3.69 and 2.35, which binds the polaron by 54.9 meV. At 300 K the free energy is least for 16.25 and 11.61. The length √(ħ/mω) is 12.9 Å, so the radius is 12.9 × √(3v/(2(v² − w²))) = 5.6 Å. That is only a few atoms, so the continuum is marginal. The mass rises by a factor of about (v/w)² = 1.96, and Hellwarth and Biaggio's formula gives a mobility of 1.7 cm²/(V s).

For electrons, with their conductivity mass at 300 K, Fröhlich's coupling is α = (1/ε∞ − 1/ε₀) √(m Ry/ħω) = 0.0654 × √(0.836 × 13.606/0.0127) = 1.96. Feynman's model ties the carrier by a spring to a second particle that stands for the cloud, and chooses its two frequencies v and w, in units of ω, to make the energy least. At 0 K they are 3.24 and 2.73, which binds the polaron by 25.5 meV. At 300 K the free energy is least for 14.61 and 12.58. The length √(ħ/mω) is 26.8 Å, so the radius is 26.8 × √(3v/(2(v² − w²))) = 17 Å. That spans many atoms, so the continuum applies. The mass rises by a factor of about (v/w)² = 1.35, and Hellwarth and Biaggio's formula gives a mobility of 21 cm²/(V s).

| Carriers | T (K) | Phonon (meV) | α | v | w | Radius (Å) | Mobility (cm²/(V s)) |
| --- | --- | --- | --- | --- | --- | --- | --- |
| holes | 300 | 12.7 | 4.07 | 16.25 | 11.61 | 5.6 | 1.7 |
| holes | 600 | 12.6 | 4.08 | 30.48 | 24.23 | 4.7 | none |
| holes | 900 | 12.5 | 4.09 | 44.73 | 37.21 | 4.3 | none |
| electrons | 300 | 12.7 | 1.96 | 14.61 | 12.58 | 17 | 21 |
| electrons | 600 | 12.6 | 1.97 | 28.35 | 25.54 | 14 | 16 |
| electrons | 900 | 12.5 | 1.97 | 42.22 | 38.78 | 13 | 13 |

The model takes one round, parabolic band, with its mass at 300 K in every row, and one phonon, and leaves out the short-range pull of the lattice, which can trap a carrier even where the radius is large. Unlike the Boltzmann solver below, it allows for a collision that only deflects a carrier slightly, and doesn't follow hot carriers into other parts of the bands.

#### Deformation potentials

A sound wave scatters a carrier by moving its level. So the cell was stretched and sheared by ±1% in each of the six ways, which takes 12 distinct runs, and every level was followed on a 4×3×3 mesh, without spin–orbit coupling. The atoms shift with each strain, as they would in a sound wave, by the linear response of the potential PET-MAD, at most 0.032 Å here. Without rVV10 the cell isn't quite at rest, so a strain can lower the energy. A periodic cell has no vacuum to measure from, so levels are measured from the mean electrostatic potential at the atoms' cores. The table has the highest valence and lowest conduction levels on that mesh. The first strained cell took 863 s on 16 CPUs (AMD EPYC).

For the unstrained cell VASP printed:

```
       N       E                     dE             d eps       ncg     rms          rms(c)
DAV:   1    -0.498875178617E+03   -0.49888E+03   -0.51771E+00  7472   0.229E+01    0.644E+00
DAV:   2    -0.498832667807E+03    0.42511E-01   -0.16994E+00  8736   0.977E+00    0.468E+00
DAV:   3    -0.498760094815E+03    0.72573E-01   -0.13238E-01  8808   0.430E+00    0.304E+00
DAV:   4    -0.498701489913E+03    0.58605E-01   -0.10231E-01  8568   0.544E+00    0.485E-01
DAV:   5    -0.498713518231E+03   -0.12028E-01   -0.16395E-01  8384   0.166E+00    0.895E-01
DAV:   6    -0.498713405394E+03    0.11284E-03   -0.11593E-02  8304   0.778E-01    0.905E-01
DAV:   7    -0.498713505071E+03   -0.99677E-04   -0.12035E-03  7424   0.223E-01    0.938E-01
DAV:   8    -0.498713751970E+03   -0.24690E-03   -0.38854E-04  4224   0.477E-01    0.107E+00
DAV:   9    -0.498716143739E+03   -0.23918E-02   -0.45235E-03  8280   0.661E-01    0.146E+00
DAV:  10    -0.498711518525E+03    0.46252E-02   -0.17625E-02  8072   0.272E+00    0.609E-01
DAV:  11    -0.498715921290E+03   -0.44028E-02   -0.33618E-02  8296   0.754E-01    0.119E+00
DAV:  12    -0.498714288023E+03    0.16333E-02   -0.23044E-03  7816   0.493E-01    0.103E+00
DAV:  13    -0.498714634249E+03   -0.34623E-03   -0.29683E-04  5912   0.156E-01    0.105E+00
DAV:  14    -0.498714185457E+03    0.44879E-03   -0.36237E-05  3132   0.189E-01    0.971E-01
DAV:  15    -0.498711507722E+03    0.26777E-02   -0.42623E-03  7720   0.123E+00    0.404E-01
DAV:  16    -0.498711768486E+03   -0.26076E-03   -0.69322E-03  8224   0.376E-01    0.268E-01
DAV:  17    -0.498711770111E+03   -0.16253E-05   -0.62083E-04  6776   0.166E-01    0.230E-01
DAV:  18    -0.498711642513E+03    0.12760E-03   -0.87732E-05  3608   0.169E-01    0.167E-01
DAV:  19    -0.498711675457E+03   -0.32944E-04   -0.30109E-04  4416   0.253E-01    0.186E-01
DAV:  20    -0.498711767433E+03   -0.91976E-04   -0.12398E-03  7024   0.242E-01    0.193E-01
DAV:  21    -0.498711726412E+03    0.41021E-04   -0.14825E-04  4176   0.165E-01    0.192E-01
DAV:  22    -0.498711675998E+03    0.50414E-04   -0.38531E-05  2888   0.145E-01    0.149E-01
DAV:  23    -0.498711705113E+03   -0.29115E-04   -0.26234E-05  2888   0.124E-01    0.177E-01
DAV:  24    -0.498711566314E+03    0.13880E-03   -0.77656E-05  3412   0.301E-01    0.388E-02
DAV:  25    -0.498711602905E+03   -0.36592E-04   -0.54792E-04  5864   0.143E-01    0.344E-02
DAV:  26    -0.498711608673E+03   -0.57680E-05   -0.51380E-05  2928   0.112E-01    0.430E-02
DAV:  27    -0.498711611090E+03   -0.24169E-05   -0.22062E-05  2728   0.896E-02
   1 F= -.49871161E+03 E0= -.49871161E+03  d E =-.184940E-17
```

Its potentials at the cores, in eV, are Li −43.7728, Li −43.6855, Ag −96.3926, Ag −96.4341, In −82.2970, In −82.2887, I −98.2207, I −98.1998, I −98.2964, I −98.2152, I −98.2171, I −98.4942, I −98.3606, I −98.3534, I −98.2155, I −98.4301, I −98.2036, I −98.5328, Au −96.6239 and Au −96.4816. A shift in the table is the change in a level less the change in their mean.

| Strain | Energy change (meV) | Core potential (eV) | Valence top (eV) | Conduction bottom (eV) | Top's shift (meV) | Bottom's shift (meV) |
| --- | --- | --- | --- | --- | --- | --- |
| none | 0.0 | −90.8858 | 1.7410 | 3.8688 | 0.0 | 0.0 |
| +xx | −25.6 | −90.9646 | 1.6540 | 3.7792 | −8.1 | −10.7 |
| −xx | 32.6 | −90.8059 | 1.8307 | 3.9590 | +9.8 | +10.3 |
| +yy | −24.1 | −90.9655 | 1.6454 | 3.7820 | −15.9 | −7.1 |
| −yy | 31.9 | −90.8047 | 1.8261 | 3.9622 | +4.0 | +12.3 |
| +zz | −24.5 | −90.9659 | 1.6346 | 3.7905 | −26.3 | +1.8 |
| −zz | 33.5 | −90.8049 | 1.8277 | 3.9550 | +5.8 | +5.3 |
| +yz | 1.4 | −90.8864 | 1.7355 | 3.8723 | −4.9 | +4.1 |
| −yz | 1.4 | −90.8850 | 1.7409 | 3.8674 | −0.8 | −2.1 |
| +xz | 2.0 | −90.8844 | 1.7388 | 3.8735 | −3.6 | +3.3 |
| −xz | 1.8 | −90.8879 | 1.7223 | 3.8711 | −16.6 | +4.4 |
| +xy | 1.9 | −90.8862 | 1.7468 | 3.8685 | +6.2 | +0.1 |
| −xy | 0.9 | −90.8819 | 1.7623 | 3.8602 | +17.4 | −12.5 |

A deformation potential is the size of a level's shift over the strain, averaged over both signs. AMSET takes each level's own. To sum them up, each level counts by exp(−ΔE/30 meV), where ΔE is its distance from the edge. These levels have 97% of the weight at the holes' edge, with their potentials in eV:

| Level | k | ΔE (meV) | Weight | xx | yy | zz | yz | xz | xy |
| --- | --- | --- | --- | --- | --- | --- | --- | --- | --- |
| V1 | (0.5, 0, 0.333) | 0 | 0.226 | 0.90 | 1.00 | 1.60 | 0.29 | 1.01 | 1.18 |
| V1 | (0.5, 0, −0.333) | 0 | 0.226 | 0.90 | 1.00 | 1.60 | 0.29 | 1.01 | 1.18 |
| V1 | (0.5, 0, 0) | 5 | 0.190 | 0.85 | 0.95 | 1.54 | 0.29 | 1.01 | 1.18 |
| V1 | (0.25, 0.333, −0.333) | 56 | 0.035 | 0.16 | 1.48 | 1.83 | 0.37 | 0.93 | 1.21 |
| V1 | (−0.25, −0.333, 0.333) | 56 | 0.035 | 0.16 | 1.48 | 1.83 | 0.37 | 0.93 | 1.21 |
| V1 | (0.25, 0.333, 0.333) | 58 | 0.033 | 0.19 | 1.52 | 1.86 | 0.39 | 0.93 | 1.21 |
| V1 | (−0.25, −0.333, −0.333) | 58 | 0.033 | 0.19 | 1.52 | 1.86 | 0.39 | 0.93 | 1.21 |
| V1 | (0.25, 0.333, 0) | 61 | 0.030 | 0.12 | 1.48 | 1.82 | 0.40 | 0.95 | 1.23 |
| V1 | (−0.25, −0.333, 0) | 61 | 0.030 | 0.12 | 1.48 | 1.82 | 0.40 | 0.95 | 1.23 |
| V1 | (0.5, 0.333, 0) | 70 | 0.022 | 0.45 | 1.36 | 1.47 | 0.23 | 0.89 | 1.20 |
| V1 | (0.5, −0.333, 0) | 70 | 0.022 | 0.45 | 1.36 | 1.47 | 0.23 | 0.89 | 1.20 |
| V1 | (0.5, 0.333, 0.333) | 71 | 0.021 | 0.43 | 1.35 | 1.48 | 0.24 | 0.89 | 1.19 |
| V1 | (0.5, −0.333, −0.333) | 71 | 0.021 | 0.43 | 1.35 | 1.48 | 0.24 | 0.89 | 1.19 |
| V1 | (0.5, 0.333, −0.333) | 74 | 0.019 | 0.40 | 1.34 | 1.42 | 0.23 | 0.90 | 1.21 |
| V1 | (0.5, −0.333, 0.333) | 74 | 0.019 | 0.40 | 1.34 | 1.42 | 0.23 | 0.90 | 1.21 |
| V1 | (0.25, 0, 0.333) | 112 | 0.005 | 0.41 | 0.98 | 1.67 | 0.27 | 0.95 | 1.21 |

The mean over all the levels is:

```
    0.67     1.19     0.98
    1.19     1.12     0.30
    0.98     0.30     1.62
```

These levels have 97% of the weight at the electrons' edge, with their potentials in eV:

| Level | k | ΔE (meV) | Weight | xx | yy | zz | yz | xz | xy |
| --- | --- | --- | --- | --- | --- | --- | --- | --- | --- |
| C1 | (0, 0, 0) | 0 | 0.863 | 1.05 | 0.97 | 0.35 | 0.31 | 0.39 | 0.63 |
| C1 | (0, 0, 0.333) | 88 | 0.046 | 1.06 | 1.04 | 0.42 | 0.32 | 0.47 | 0.70 |
| C1 | (0, 0, −0.333) | 88 | 0.046 | 1.06 | 1.04 | 0.42 | 0.32 | 0.47 | 0.70 |
| C1 | (0.5, 0, 0) | 150 | 0.006 | 0.92 | 0.70 | 0.49 | 0.19 | 0.57 | 0.78 |
| C1 | (0, 0.333, 0) | 155 | 0.005 | 0.66 | 0.35 | 0.54 | 0.33 | 0.59 | 0.84 |
| C1 | (0, −0.333, 0) | 155 | 0.005 | 0.66 | 0.35 | 0.54 | 0.33 | 0.59 | 0.84 |

The mean over all the levels is:

```
    1.04     0.65     0.40
    0.65     0.96     0.31
    0.40     0.31     0.37
```

#### Mobility from the Boltzmann equation

AMSET 0.6.0 sums each state's rate of scattering into all the others, weighted by the overlaps of their orbitals (from the strained runs' mesh, without spin–orbit coupling), and then solves the Boltzmann equation with each state's own time. It counts polar optical phonons, from the permittivities and the one effective phonon above; sound waves, from the deformation potentials and the elastic constants; their piezoelectric fields; and ionised dopants, screened by the carriers. The carriers aren't allowed to screen the phonons' fields. To shorten its table of energies, AMSET is given a gap of 25 kT at most, which shows in the Fermi levels that it prints and lets heat excite too many carriers. That can spoil the conductivity and the Seebeck coefficient of the lightest doping, of which only the mobility is used. The elastic constants from the calculation of the elasticity, in GPa, were:

```
   12.8     9.8    11.7     0.8     0.6     0.4
    9.8    15.3     6.7     1.0     0.0     0.5
   11.7     6.7    18.1    -0.2     0.2     0.1
    0.8     1.0    -0.2     4.8     0.3     0.1
    0.6     0.0     0.2     0.3     9.0    -0.4
    0.4     0.5     0.1     0.1    -0.4     7.3
```

The piezoelectric constants from the calculation of the infrared response, in C/m², with rows for x, y and z and columns for the strains xx, yy, zz, yz, xz and xy, were:

```
   -0.092     0.030    -0.097     0.050    -0.008    -0.006
   -0.002     0.013    -0.003    -0.005     0.014     0.024
   -0.017    -0.003    -0.001    -0.006    -0.049     0.057
```

For electrons at 300 K the rates were summed on a 27×21×9 mesh. Its first doping is so light that it stands for the pure crystal, and a negative one means electrons. AMSET printed:

```
DOS parameters:
  ├── emin: -0.29 eV
  ├── emax: 1.14 eV
  ├── dos weight: 2
  └── n points: 332
Generating tetrahedral DOS:
  └── time: 0.2263 s
Intrinsic DOS Fermi level: 0.3231 eV
Calculated Fermi levels:
  conc [cm⁻³]    temp [K]    E_fermi [eV]
-------------  ----------  --------------
    -1.00e+15         300          0.4010
    -3.00e+17         300          0.5477
    -1.00e+18         300          0.5791
    -3.00e+18         300          0.6084
    -1.00e+19         300          0.6424
    -3.00e+19         300          0.6779
    -1.00e+20         300          0.7253
    -3.00e+20         300          0.7746
    -1.00e+21         300          0.8409
Calculated Fermi–Dirac cut-offs:
  ├── min: -0.061 eV
  └── max: 1.066 eV
Scattering mechanisms to be calculated: ADP, IMP, PIE, POP
Initializing deformation potential interpolator
Inverse screening length (β) and impurity concentration (Nᵢᵢ):
  conc [cm⁻³]    temp [K]    β² [a₀⁻²]    Nᵢᵢ [cm⁻³]
-------------  ----------  -----------  ------------
    -1.00e+15         300     3.46e-07      1.00e+15
    -3.00e+17         300     9.66e-05      3.00e+17
    -1.00e+18         300     3.18e-04      1.00e+18
    -3.00e+18         300     9.24e-04      3.00e+18
    -1.00e+19         300     2.81e-03      1.00e+19
    -3.00e+19         300     7.09e-03      3.00e+19
    -1.00e+20         300     1.95e-02      1.00e+20
    -3.00e+20         300     5.37e-02      3.00e+20
    -1.00e+21         300     1.15e-01      1.00e+21
Initializing POP scattering
  ├── average N_po: 1.5764
  ├── ω_po: 19.29 2π THz
  └── ħω: 0.0127 eV
Forking 16 processes to calculate scattering
  └── time: 0.7976 s
Scattering information:
  └── # ir k-points: 2552
Calculating rates for spin-up band 1
  ├── # k-points within Fermi–Dirac cut-offs: 2368
  └── time: 267.2951 s
Calculating rates for spin-up band 2
  ├── # k-points within Fermi–Dirac cut-offs: 5103
  └── time: 791.7138 s
Calculating rates for spin-up band 3
  ├── # k-points within Fermi–Dirac cut-offs: 4590
  └── time: 893.8459 s
Interpolating missing scattering rates
  └── time: 0.1307 s
Filling scattering rates [s⁻¹] outside FD cutoffs with:
  conc [cm⁻³]    temp [K]       ADP       IMP       PIE       POP
-------------  ----------  --------  --------  --------  --------
    -1.00e+15         300  5.33e+13  6.50e+11  7.51e+12  3.66e+14
    -3.00e+17         300  5.33e+13  1.48e+13  7.51e+12  3.66e+14
    -1.00e+18         300  5.33e+13  2.97e+13  7.51e+12  3.66e+14
    -3.00e+18         300  5.33e+13  5.44e+13  7.51e+12  3.66e+14
    -1.00e+19         300  5.33e+13  9.64e+13  7.51e+12  3.66e+14
    -3.00e+19         300  5.33e+13  1.46e+14  7.51e+12  3.66e+14
    -1.00e+20         300  5.33e+13  1.89e+14  7.51e+12  3.66e+14
    -3.00e+20         300  5.33e+13  1.77e+14  7.51e+12  3.65e+14
    -1.00e+21         300  5.33e+13  2.11e+14  7.51e+12  3.65e+14
Calculating conductivity, Seebeck, and electronic thermal conductivity
  └── time: 0.2846 s
Calculating overall mobility
  └── time: 0.2612 s
Average conductivity (σ), Seebeck (S) and mobility (μ) results:
  conc [cm⁻³]    temp [K]    σ [S/m]    S [µV/K]    μ [cm²/Vs]
-------------  ----------  ---------  ----------  ------------
    -1.00e+15         300   1.91e-01   -1.00e+03          11.5
    -3.00e+17         300   5.03e+01   -5.27e+02          10.5
    -1.00e+18         300   1.58e+02   -4.27e+02           9.9
    -3.00e+18         300   4.43e+02   -3.34e+02           9.2
    -1.00e+19         300   1.33e+03   -2.35e+02           8.3
    -3.00e+19         300   3.31e+03   -1.50e+02           6.9
    -1.00e+20         300   7.27e+03   -7.28e+01           4.5
    -3.00e+20         300   1.13e+04   -1.86e+01           2.4
    -1.00e+21         300   1.59e+04    3.64e+01           1.0
```

Without the dopants' scattering, the mobility that it returned for the pure crystal is, in cm²/(V s):

```
   15.35    -0.40     0.28
   -0.40     7.22     1.20
    0.28     1.20    12.18
```

Its mean is 11.6, and a coarser mesh of 21×17×7 gives 11.9. Single entries are less sure, and any that symmetry forbids come from the mesh. By how much the mobility falls as each cause's rates rise, the scattering is 96% by polar optical phonons, 2% by sound waves' deformation of the bands and 2% by sound waves' piezoelectric fields. With a mass of 0.836 mₑ the time between collisions is τ = μm/e = 5.5 fs. The thermal speed √(3kT/m) is 1.3 Å/fs, so the free path is 7.0 Å. That is only a few atomic spacings, so band transport is doubtful here. AMSET's two meshes together took 2578 s on 16 CPUs (Intel Xeon @ 2.80GHz).

| Electrons per cm³ | Fermi level into the band (eV) | μ xx | μ yy | μ zz | Mean μ | Mean without the dopants' scattering |
| --- | --- | --- | --- | --- | --- | --- |
| 3×10¹⁷ | −0.099 | 13.9 | 6.51 | 11.0 | 10.5 | 11.5 |
| 10¹⁸ | −0.067 | 13.2 | 6.15 | 10.3 | 9.88 | 11.4 |
| 3×10¹⁸ | −0.038 | 12.3 | 5.74 | 9.60 | 9.22 | 11.2 |
| 10¹⁹ | −0.004 | 11.2 | 5.11 | 8.56 | 8.28 | 10.3 |
| 3×10¹⁹ | +0.032 | 9.56 | 4.12 | 6.96 | 6.88 | 8.78 |
| 10²⁰ | +0.079 | 6.96 | 2.44 | 4.21 | 4.54 | 5.90 |
| 3×10²⁰ | +0.128 | 4.44 | 0.956 | 1.68 | 2.36 | 3.10 |
| 10²¹ | +0.195 | 2.55 | 0.143 | 0.289 | 0.994 | 1.49 |

For electrons at 600 K the rates were summed on a 23×17×9 mesh. Its first doping is so light that it stands for the pure crystal, and a negative one means electrons. AMSET printed:

```
Average conductivity (σ), Seebeck (S) and mobility (μ) results:
  conc [cm⁻³]    temp [K]    σ [S/m]    S [µV/K]    μ [cm²/Vs]
-------------  ----------  ---------  ----------  ------------
    -1.00e+15         600   4.84e-02   -9.75e+02           2.1
    -3.00e+17         600   9.53e+00   -6.50e+02           2.0
    -1.00e+18         600   3.09e+01   -5.47e+02           1.9
    -3.00e+18         600   8.88e+01   -4.53e+02           1.8
    -1.00e+19         600   2.76e+02   -3.51e+02           1.7
    -3.00e+19         600   7.52e+02   -2.57e+02           1.6
    -1.00e+20         600   2.06e+03   -1.59e+02           1.3
    -3.00e+20         600   4.30e+03   -7.73e+01           0.9
    -1.00e+21         600   7.21e+03    1.06e+01           0.4
```

Without the dopants' scattering, the mobility that it returned for the pure crystal is, in cm²/(V s):

```
    3.40    -0.08     0.01
   -0.08     1.03     0.17
    0.01     0.17     1.76
```

Its mean is 2.06, and a coarser mesh of 17×13×7 gives 2.09. By how much the mobility falls as each cause's rates rise, the scattering is 94% by polar optical phonons, 5% by sound waves' deformation of the bands and 1% by sound waves' piezoelectric fields. With a mass of 1.72 mₑ the time between collisions is τ = μm/e = 2.0 fs. The thermal speed √(3kT/m) is 1.3 Å/fs, so the free path is 2.5 Å. That is no more than an atomic spacing, so the Boltzmann equation has failed here, and the value shows only that the mobility is low. AMSET's two meshes together took 1503 s on 16 CPUs (Intel Xeon).

| Electrons per cm³ | Fermi level into the band (eV) | μ xx | μ yy | μ zz | Mean μ | Mean without the dopants' scattering |
| --- | --- | --- | --- | --- | --- | --- |
| 3×10¹⁷ | −0.291 | 3.29 | 0.979 | 1.68 | 1.98 | 2.06 |
| 10¹⁸ | −0.229 | 3.21 | 0.947 | 1.62 | 1.93 | 2.06 |
| 3×10¹⁸ | −0.172 | 3.09 | 0.904 | 1.55 | 1.85 | 2.04 |
| 10¹⁹ | −0.109 | 2.90 | 0.837 | 1.43 | 1.72 | 2.00 |
| 3×10¹⁹ | −0.050 | 2.67 | 0.749 | 1.28 | 1.57 | 1.88 |
| 10²⁰ | +0.017 | 2.29 | 0.574 | 0.992 | 1.29 | 1.57 |
| 3×10²⁰ | +0.086 | 1.78 | 0.326 | 0.578 | 0.895 | 1.11 |
| 10²¹ | +0.181 | 1.10 | 0.0852 | 0.165 | 0.450 | 0.600 |

For electrons at 900 K the rates were summed on a 19×15×7 mesh. Its first doping is so light that it stands for the pure crystal, and a negative one means electrons. AMSET printed:

```
Average conductivity (σ), Seebeck (S) and mobility (μ) results:
  conc [cm⁻³]    temp [K]    σ [S/m]    S [µV/K]    μ [cm²/Vs]
-------------  ----------  ---------  ----------  ------------
    -1.00e+15         900   2.74e-02   -7.77e+02           0.7
    -3.00e+17         900   3.25e+00   -7.13e+02           0.7
    -1.00e+18         900   1.06e+01   -6.10e+02           0.7
    -3.00e+18         900   3.09e+01   -5.15e+02           0.6
    -1.00e+19         900   9.76e+01   -4.12e+02           0.6
    -3.00e+19         900   2.73e+02   -3.17e+02           0.6
    -1.00e+20         900   8.11e+02   -2.14e+02           0.5
    -3.00e+20         900   1.96e+03   -1.22e+02           0.4
    -1.00e+21         900   3.88e+03   -2.32e+01           0.2
```

Without the dopants' scattering, the mobility that it returned for the pure crystal is, in cm²/(V s):

```
    1.31    -0.02     0.00
   -0.02     0.28     0.05
    0.00     0.05     0.49
```

Its mean is 0.695, and a coarser mesh of 15×13×5 gives 0.687. By how much the mobility falls as each cause's rates rise, the scattering is 91% by polar optical phonons, 7% by sound waves' deformation of the bands and 1% by sound waves' piezoelectric fields. With a mass of 2.83 mₑ the time between collisions is τ = μm/e = 1.1 fs. The thermal speed √(3kT/m) is 1.2 Å/fs, so the free path is 1.3 Å. That is no more than an atomic spacing, so the Boltzmann equation has failed here, and the value shows only that the mobility is low. AMSET's two meshes together took 644 s on 16 CPUs (AMD EPYC).

| Electrons per cm³ | Fermi level into the band (eV) | μ xx | μ yy | μ zz | Mean μ | Mean without the dopants' scattering |
| --- | --- | --- | --- | --- | --- | --- |
| 3×10¹⁷ | −0.518 | 1.29 | 0.265 | 0.475 | 0.675 | 0.695 |
| 10¹⁸ | −0.425 | 1.26 | 0.258 | 0.463 | 0.662 | 0.694 |
| 3×10¹⁸ | −0.339 | 1.23 | 0.249 | 0.445 | 0.642 | 0.692 |
| 10¹⁹ | −0.246 | 1.17 | 0.235 | 0.418 | 0.609 | 0.685 |
| 3×10¹⁹ | −0.159 | 1.10 | 0.218 | 0.386 | 0.569 | 0.667 |
| 10²⁰ | −0.063 | 0.997 | 0.187 | 0.334 | 0.506 | 0.612 |
| 3×10²⁰ | +0.032 | 0.847 | 0.134 | 0.243 | 0.408 | 0.500 |
| 10²¹ | +0.155 | 0.571 | 0.0522 | 0.103 | 0.242 | 0.311 |

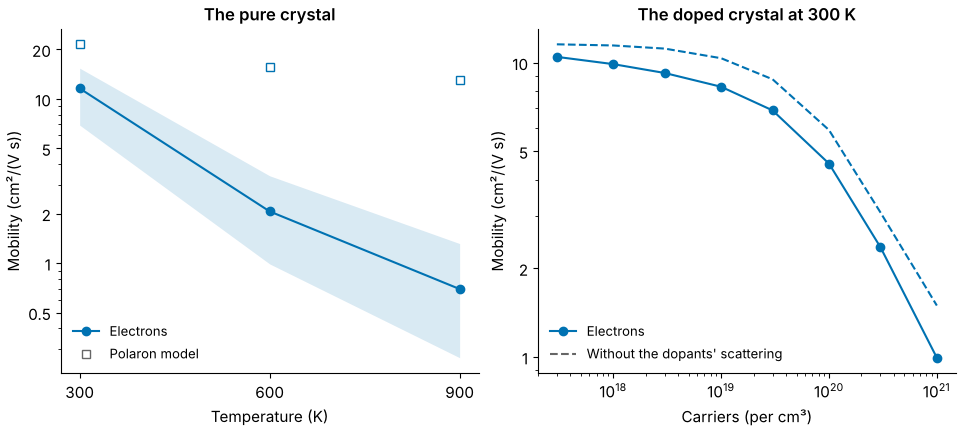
The mobility of electrons in ordering S9 of LiInAgAuI6 (F1), from the Boltzmann equation with calculated scattering rates. Lines are means over the three directions, and the shading on the left runs from the worst direction to the best. Open squares are the polaron model's values, which count polar phonons alone and keep the mass at 300 K. On the right each carrier comes from one singly charged dopant. The free path is too short for the Boltzmann equation for electrons at 600 and 900 K.

#### Rates of scattering

A carrier can emit a polar phonon only once it has that much energy, so that rate steps up there. Dopants scatter slow carriers most.

At 300 K AMSET returned these rates for electrons, per ps, averaged over the states in each range of energy. The dopants' are for 10¹⁹ per cm³.

| Energy from the edge (eV) | States | Deformation | Dopants | Piezoelectric | Polar phonons |
| --- | --- | --- | --- | --- | --- |
| 0.005 | 3 | 0.504 | 56.4 | 3.41 | 126 |
| 0.013 | 6 | 0.863 | 70.8 | 6.11 | 102 |
| 0.023 | 12 | 1.08 | 64.3 | 3.54 | 156 |
| 0.032 | 10 | 1.64 | 56.5 | 2.87 | 172 |
| 0.043 | 12 | 1.88 | 52.9 | 2.52 | 185 |
| 0.052 | 24 | 2.65 | 47.8 | 2.48 | 190 |
| 0.064 | 24 | 2.75 | 42.3 | 2.21 | 195 |
| 0.072 | 22 | 3.47 | 40.0 | 2.16 | 197 |
| 0.082 | 14 | 3.66 | 34.5 | 1.97 | 201 |
| 0.092 | 42 | 4.50 | 35.2 | 2.03 | 208 |
| 0.101 | 34 | 5.58 | 37.5 | 2.21 | 211 |
| 0.112 | 52 | 6.54 | 37.3 | 2.28 | 228 |
| 0.121 | 46 | 8.03 | 47.0 | 2.97 | 234 |
| 0.131 | 52 | 8.59 | 72.7 | 3.95 | 256 |
| 0.141 | 86 | 11.1 | 55.6 | 4.88 | 282 |
| 0.151 | 138 | 20.3 | 130 | 7.61 | 334 |
| 0.160 | 288 | 41.3 | 289 | 14.8 | 316 |
| 0.170 | 340 | 47.8 | 223 | 12.8 | 406 |
| 0.180 | 284 | 49.9 | 121 | 8.35 | 452 |
| 0.189 | 402 | 59.7 | 181 | 10.9 | 426 |
| 0.199 | 336 | 67.1 | 206 | 13.5 | 436 |
| 0.208 | 284 | 58.4 | 131 | 9.52 | 490 |
| 0.218 | 314 | 48.8 | 45.0 | 5.29 | 400 |
| 0.228 | 186 | 48.8 | 37.4 | 4.82 | 348 |

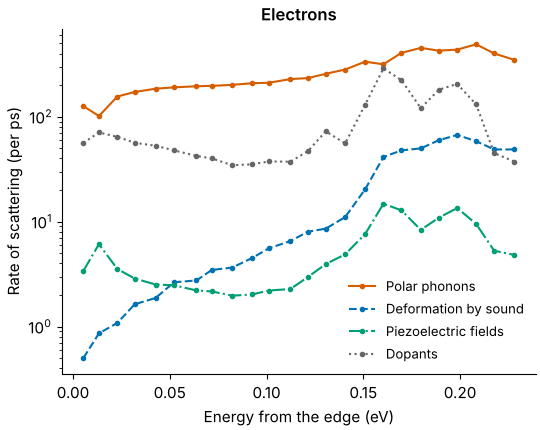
The rates at which electrons in ordering S9 of LiInAgAuI6 (F1) are scattered at 300 K, by cause, averaged over the states at each energy. The dopants' rate is for the doping that the table gives.

#### The undoped crystal, and its dopants

A band holds carriers as N = 2(m kT/2πħ²)^(3/2) levels at its edge would, with m the density-of-states mass above. Heat then excites nᵢ = √(N_c N_v) exp(−E_g/2kT) of each kind. The gap is 2.128 + 1.448 = 3.576 eV, with the correction from the dielectric-dependent hybrid of r²SCAN, and is kept at its value for atoms at rest. Hybrids differ in how much exact exchange they mix in, and so in the gap. In the calculation of this polymorph's optics, HSE06 widens it by 2.699 − 2.090 = 0.609 eV. That would multiply nᵢ at 300 K by exp((1.448 − 0.609) eV/2kT), which is about 1.1×10⁷, and shows how uncertain nᵢ is.

| T (K) | N_c (per cm³) | N_v (per cm³) | E_g/2kT | nᵢ (per cm³) | Fermi level above the valence top (eV) |
| --- | --- | --- | --- | --- | --- |
| 300 | 1.55×10¹⁹ | 1.96×10²⁰ | 69.16 | 5.07×10⁻¹¹ | 1.821 |
| 600 | 8.75×10¹⁹ | 5.03×10²⁰ | 34.58 | 2.01×10⁵ | 1.833 |
| 900 | 2.40×10²⁰ | 8.56×10²⁰ | 23.05 | 4.41×10¹⁰ | 1.837 |

A singly charged acceptor that kept the band's shape would hold one of its holes as a hydrogen atom does. With the mean static permittivity of 6.059, it is bound by 13.606 eV × 3.61/6.059² = 1340 meV, at a radius of 0.529 Å × 6.059/3.61 = 0.89 Å. That is under 5 Å, too small for this picture, so the real level depends on the dopant and is likely to be deep.

A singly charged donor that kept the band's shape would hold one of its electrons as a hydrogen atom does. With the mean static permittivity of 6.059, it is bound by 13.606 eV × 0.836/6.059² = 310 meV, at a radius of 0.529 Å × 6.059/0.836 = 3.8 Å. That is under 5 Å, too small for this picture, so the real level depends on the dopant and is likely to be deep.

Doping fills the band, which moves the absorption edge up once the Fermi level is inside it, and the free carriers reflect light below their plasma energy ħ√((σ/τ)/(ε_vac ε∞)), where ε_vac is the vacuum's permittivity. Carriers with a mass over 3 are left out. With a mean ε∞ of 4.31, at 300 K:

| Carriers | Per cm³ | Fermi level into the band (eV) | Mean σ/τ (10¹⁶ S/(m s)) | Plasma energy (eV) |
| --- | --- | --- | --- | --- |
| electrons | 10¹⁸ | −0.070 | 3.36 | 0.0195 |
| electrons | 10¹⁹ | −0.007 | 32.1 | 0.0604 |
| electrons | 10²⁰ | +0.078 | 226 | 0.160 |
| electrons | 10²¹ | +0.194 | 898 | 0.319 |

#### The Hall effect

With one kind of carrier alone, a Hall measurement gives n/r in place of the carriers' density n. With one time between collisions, the factor r is 1 for a single parabolic band, and departs from it where bands are warped or where light and heavy carriers conduct together. The sums were taken on a mesh of 99×75×33. For each carrier, S is the sum of v²(−∂f/∂E) along an axis, in 1/mₑ, and A is that of the slopes times the band's curvature in the plane of two axes, in 1/mₑ². For a field along axis 3, r₃ = A₁₂/(S₁S₂), and likewise for the others. None is given where the carriers would have to move along an axis with a mass over 3, since they would hop. A time that changes with energy would raise r. The fit and these sums took 16 s on 16 CPUs (AMD EPYC).

For electrons, axes 1, 2 and 3 lie along [−1 0 0], [−1 1 2] and (0.05, 0.98, −0.21).

| T (K) | Per cm³ | S₁ | S₂ | S₃ | A₂₃ | A₁₃ | A₁₂ | r₁ | r₂ | r₃ |
| --- | --- | --- | --- | --- | --- | --- | --- | --- | --- | --- |
| 300 | 10¹⁷ | 1.592 | 1.273 | 0.7219 | 1.075 | 1.254 | 2.199 | 1.17 | 1.09 | 1.08 |
| 300 | 10¹⁹ | 1.544 | 1.201 | 0.6725 | 0.9664 | 1.143 | 2.031 | 1.20 | 1.10 | 1.10 |
| 300 | 10²⁰ | 1.278 | 0.7369 | 0.3943 | 0.4224 | 0.6052 | 1.128 | 1.45 | 1.20 | 1.20 |
| 600 | 10¹⁷ | 1.016 | 0.4701 | 0.2560 | 0.2978 | 0.4060 | 0.7372 | 2.47 | 1.56 | 1.55 |
| 600 | 10¹⁹ | 1.005 | 0.4546 | 0.2470 | 0.2829 | 0.3897 | 0.7090 | 2.52 | 1.57 | 1.56 |
| 600 | 10²⁰ | 0.9259 | 0.3476 | 0.1863 | 0.1878 | 0.2832 | 0.5212 | 2.90 | 1.65 | 1.63 |
| 900 | 10¹⁷ | 0.7176 | 0.2232 | 0.1178 | 0.1166 | 0.1765 | 0.3230 | 4.44 | 2.10 | 2.03 |
| 900 | 10¹⁹ | 0.7138 | 0.2194 | 0.1157 | 0.1136 | 0.1729 | 0.3165 | 4.48 | 2.11 | 2.03 |
| 900 | 10²⁰ | 0.6825 | 0.1896 | 0.09898 | 0.09077 | 0.1449 | 0.2662 | 4.84 | 2.16 | 2.07 |

### The polymorph's means

Each ordering counts by the share that it stands for at 300 K, among those that have the value.

| Ordering | Share | Holes' mass | Holes' mobility | Electrons' mass | Electrons' mobility |
| --- | --- | --- | --- | --- | --- |
| F1-1 | 0.695 | 2.38 | 2.06 | 0.954 | 9.19 |
| S9 | 0.288 | 3.61 | none | 0.836 | 11.6 |
| Mean | 0.982 | 2.74 | 2.06 | 0.919 | 9.89 |

#### Limits

A mass's error bar is its largest change when a tenth of the k-points is left out of the fit. An error bar on a value with calculated scattering is its change on a coarser mesh. That covers the sampling alone, and not the functional or the model. The holes' coupling to polar phonons is α = 3.4, and AMSET's rates are only of the first order in it, so their mobility from the Boltzmann equation is rough. The electrons' coupling to polar phonons is α = 2.2, and AMSET's rates are only of the first order in it, so their mobility from the Boltzmann equation is rough. Along [−1 0 2] the holes' mass is over 3, so their motion that way would be by hopping, and band transport's values along it aren't to be believed. At 300, 600 and 900 K the holes' free path is no more than an atomic spacing, so the Boltzmann equation fails there, with all that rests on it. At 600 and 900 K the electrons' free path is no more than an atomic spacing, so the Boltzmann equation fails there, with all that rests on it. Spin–orbit coupling is left out of F1-1 and S9, though heavy elements make up much of a band edge in the run that relaxed the cell, so that side's mass is uncertain. No Boltzmann mobility of S9 is given for holes. The holes' conductivity mass is over 3 electron masses, so they would go only about an atomic spacing between collisions, and band transport doesn't describe them. Scattering by optical phonons' short-range forces, by other defects and by grain boundaries is left out, which makes a mobility too high. AMSET counts each collision with a polar phonon in full, though most only deflect a carrier slightly, which makes it too low. These mobilities are of carriers that stay in their bands. One that traps itself on a site hops in every direction, and its band's mobility then doesn't apply. AMSET can't tell whether that happens. Whether the crystal can be doped is a question for its defects.

Further known sources of error: the electrons' incomplete convergence.

## The gap against temperature of LiInAgAuI6 in polymorph F1

Structure: F1-1 (P1), 20 atoms, which stands for 69% of the polymorph's weight at 300 K; these results are for that ordering alone

Atoms move even at 0 K, and that moves the band edges. The shift is found here by freezing the motion. In a supercell every phonon is given its root mean square amplitude at a temperature, with a random sign, and DFT gives the levels of that one arrangement. Each pattern of signs is calculated forward and reversed, which cancels every term that is odd in the displacements, and several patterns show how much is left of the cross terms between modes. The same signs serve at every temperature. Freezing the atoms is sound between levels that lie far more than a phonon's energy apart, and is rough for closer ones.

The levels are from VASP with r²SCAN+rVV10 at a cutoff of 500 eV. The density is summed at the one wave vector (¼, ¼, ¼) of the supercell, which can split degenerate levels a little, and the wave vectors of the band edges are added with no weight. The weighted point alone sets the Fermi level, so the occupations that VASP prints at the others mean nothing, and the edges are found by counting bands. Only differences from the same supercell at rest are used. A single edge's shift is measured from the cell's mean electrostatic potential, and only the gap's is free of that reference.

### The supercells and their phonons

A displaced supercell samples only the phonons whose waves fit it, so it should be wide in every direction. Among the multiples of the cell of its size, the roundest was taken, and a smaller one to show how much the size matters.

| Supercell | Atoms | Rows, in the cell's vectors | Lengths (Å) | Volume (Å³) |
| --- | --- | --- | --- | --- |
| Main | 60 | −1 −1 0; −2 1 0; 0 0 −1 | 11.43, 11.56, 17.57 | 2221 |
| Small | 20 | 1 0 0; 0 1 0; 0 0 1 | 6.02, 7.70, 17.57 | 740 |

The phonons come from PET-MAD, a potential learned from r²SCAN, which is the one meant here unless another is named, by displacements of 0.02 Å at DFT's lattice. Its atoms were first relaxed, and moved by at most 0.065 Å. The modes are then laid on DFT's own positions. All of that took 52 s of wall time on 16 virtual x86-64 CPUs, loading included. The main supercell has 177 modes besides the translations, all real. Their frequencies in THz are:

```
0.48 0.48 0.52 0.54 0.54 0.55 0.65 0.65 0.68 0.69 0.69 0.72 0.72 0.73 0.75 0.75
0.81 0.81 0.83 0.85 0.85 0.89 0.90 0.92 0.92 0.96 0.96 0.97 0.99 0.99 1.00 1.00
1.00 1.03 1.03 1.08 1.08 1.08 1.12 1.12 1.13 1.13 1.14 1.15 1.15 1.19 1.22 1.22
1.22 1.24 1.24 1.25 1.26 1.26 1.31 1.31 1.33 1.36 1.36 1.36 1.39 1.41 1.41 1.42
1.48 1.51 1.51 1.51 1.51 1.51 1.53 1.58 1.59 1.59 1.61 1.65 1.68 1.68 1.68 1.72
1.72 1.76 1.77 1.80 1.84 1.84 1.90 1.90 1.93 1.93 1.94 1.97 1.97 2.13 2.13 2.16
2.19 2.19 2.21 2.36 2.42 2.42 2.45 2.52 2.52 2.63 2.67 2.67 2.70 2.70 2.70 2.81
2.81 2.83 2.87 2.92 2.92 3.51 3.54 3.54 3.67 3.67 3.68 3.95 3.95 3.96 3.97 3.97
4.01 4.40 4.40 4.45 4.50 4.50 4.50 5.14 5.20 5.25 5.25 5.32 5.32 5.33 5.34 5.34
5.40 5.40 5.52 5.64 5.71 5.71 5.74 5.75 5.75 5.79 5.81 5.81 5.82 5.84 5.84 6.91
7.13 7.13 8.27 8.27 8.29 8.37 8.49 8.49 8.73 8.73 8.89 9.20 9.20 9.22 9.70 9.76
9.76
```

A mode of angular frequency ω has the mean square amplitude σ² = (ħ/2ω) coth(ħω/2kT), in coordinates weighted by the square root of the mass. Summed over the modes, that gives each element's root mean square displacement along one axis, in pm:

| T (K) | Li | Ag | In | I | Au |
| --- | --- | --- | --- | --- | --- |
| 0 | 10.2 | 5.5 | 4.6 | 5.1 | 4.5 |
| 75 | 12.4 | 9.5 | 7.9 | 9.0 | 8.4 |
| 150 | 15.3 | 13.2 | 10.9 | 12.4 | 11.7 |
| 300 | 20.4 | 18.6 | 15.3 | 17.5 | 16.5 |
| 600 | 28.4 | 26.3 | 21.6 | 24.7 | 23.3 |

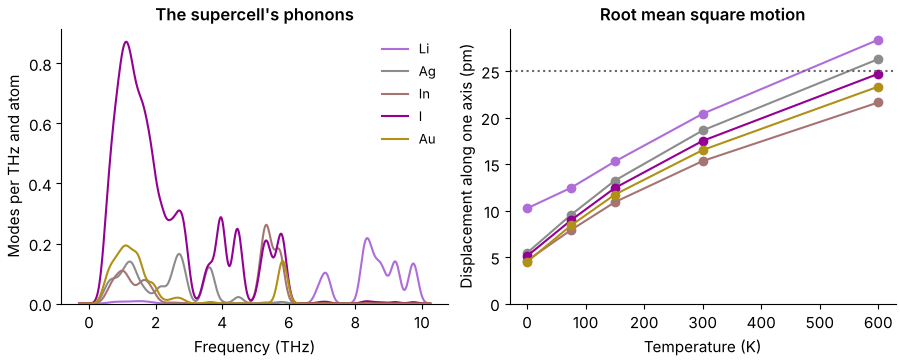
The phonons from which the supercell of 60 atoms is displaced, divided among the elements by their shares of each mode's kinetic energy (left), and each element's harmonic motion (right). Temperatures at which any element passes the dotted line aren't used.

Harmonic motion is taken as a guide only up to 25 pm, and the supercells are displaced as at 0, 150 and 300 K.

### The main supercell, of 60 atoms

At rest its 576 electrons fill 288 bands. VASP's settings, its cycles and its levels round the gap were:

```
ENCUT = 500
EDIFF = 1.8e-05
NBANDS = 342
ISMEAR = 0
SIGMA = 0.02
METAGGA = R2SCAN
LUSE_VDW = True
BPARAM = 11.95
CPARAM = 0.0093
ISYM = -1
```

```
       N       E                     dE             d eps       ncg     rms          rms(c)
DAV:   1    -0.147910116558E+04   -0.14791E+04   -0.16516E+01  3840   0.364E+01    0.146E+01
DAV:   2    -0.147845134824E+04    0.64982E+00   -0.76494E+00  4110   0.161E+01    0.836E+00
DAV:   3    -0.147782811403E+04    0.62323E+00   -0.86374E-01  4140   0.950E+00    0.426E+00
DAV:   4    -0.147764342088E+04    0.18469E+00   -0.93854E-01  4140   0.561E+00    0.193E+00
DAV:   5    -0.147764642184E+04   -0.30010E-02   -0.66670E-01  4020   0.344E+00    0.196E+00
DAV:   6    -0.147764922166E+04   -0.27998E-02   -0.12794E-01  4005   0.210E+00    0.171E+00
DAV:   7    -0.147764612820E+04    0.30935E-02   -0.16683E-02  4140   0.805E-01    0.144E+00
DAV:   8    -0.147764210306E+04    0.40251E-02   -0.22032E-02  4035   0.742E-01    0.576E-01
DAV:   9    -0.147764230286E+04   -0.19980E-03   -0.41108E-03  4095   0.532E-01    0.324E-01
DAV:  10    -0.147764261755E+04   -0.31469E-03   -0.24032E-03  3765   0.206E-01    0.282E-01
DAV:  11    -0.147764263088E+04   -0.13329E-04   -0.37075E-04  3330   0.106E-01    0.198E-01
DAV:  12    -0.147764280342E+04   -0.17254E-03   -0.59549E-05  1935   0.802E-02    0.182E-01
DAV:  13    -0.147764303218E+04   -0.22876E-03   -0.56115E-04  3045   0.156E-01    0.101E-01
DAV:  14    -0.147764306276E+04   -0.30577E-04   -0.41783E-04  3195   0.686E-02    0.116E-01
DAV:  15    -0.147764304562E+04    0.17133E-04   -0.85869E-06  1485   0.396E-02
   1 F= -.14776430E+04 E0= -.14776430E+04  d E =-.149954E-49
```

```
 k-point     2 :      -0.5000    0.0000   -0.5000
  band No.  band energies     occupation
    283       1.5023      2.00000
    284       1.5586      2.00000
    285       1.5586      2.00000
    286       1.7208      2.00000
    287       1.7208      2.00000
    288       1.8678      2.00000
    289       4.1416      0.00000
    290       4.1926      0.00000
    291       4.1926      0.00000
    292       4.3167      0.00000
    293       4.3167      0.00000
    294       4.4179      0.00000
 k-point     3 :       0.0000    0.0000    0.0000
  band No.  band energies     occupation
    283       1.4700      2.00000
    284       1.5697      2.00000
    285       1.5697      2.00000
    286       1.5723      2.00000
    287       1.6897      2.00000
    288       1.6898      2.00000
    289       3.9547      0.00000
    290       4.2063      0.00000
    291       4.2063      0.00000
    292       4.3145      0.00000
    293       4.3145      0.00000
    294       4.4477      0.00000
```

In the supercell's zone the valence edge lies at (−0.5, 0, −0.5), and the conduction edge at Γ. The gap at rest is 3.9547 − 1.8678 = 2.0869 eV, the energy is −1477.6430 eV, and the root mean square force 0.008 eV/Å.

Vibrations mix levels that are closer than a phonon's energy, which here reaches 40 meV. So each edge is followed as the mean of a group of levels, cut off at the widest spacing that starts within 40 meV of the edge and ends beyond 35 meV. That is one level for the valence edge, at 1.8678 eV, and one level for the conduction edge, at 3.9547 eV. Their separation at rest is 2.0869 eV, and its change is taken as the gap's shift.

#### Main supercell at 0 K

Pattern 1, forward: 16 cycles, energy −1477.1152 eV, root mean square force 0.202 eV/Å.

```
 k-point     2 :      -0.5000    0.0000   -0.5000
  band No.  band energies     occupation
    283       1.5149      2.00000
    284       1.5513      2.00000
    285       1.5778      2.00000
    286       1.7189      2.00000
    287       1.7431      2.00000
    288       1.8728      2.00000
    289       4.0819      0.00000
    290       4.1458      0.00000
    291       4.2801      0.00000
    292       4.3740      0.00000
    293       4.3783      0.00000
    294       4.4907      0.00000
 k-point     3 :       0.0000    0.0000    0.0000
  band No.  band energies     occupation
    283       1.4877      2.00000
    284       1.5433      2.00000
    285       1.5745      2.00000
    286       1.6003      2.00000
    287       1.6835      2.00000
    288       1.7250      2.00000
    289       3.9468      0.00000
    290       4.1334      0.00000
    291       4.2707      0.00000
    292       4.3724      0.00000
    293       4.3872      0.00000
    294       4.5227      0.00000
```

Pattern 1, reversed: 14 cycles, energy −1477.0875 eV, root mean square force 0.207 eV/Å.

```
 k-point     2 :      -0.5000    0.0000   -0.5000
  band No.  band energies     occupation
    283       1.5132      2.00000
    284       1.5591      2.00000
    285       1.5957      2.00000
    286       1.7099      2.00000
    287       1.7353      2.00000
    288       1.8782      2.00000
    289       4.0411      0.00000
    290       4.1159      0.00000
    291       4.1299      0.00000
    292       4.2313      0.00000
    293       4.3355      0.00000
    294       4.4062      0.00000
 k-point     3 :       0.0000    0.0000    0.0000
  band No.  band energies     occupation
    283       1.5102      2.00000
    284       1.5451      2.00000
    285       1.5832      2.00000
    286       1.5974      2.00000
    287       1.6827      2.00000
    288       1.7266      2.00000
    289       3.8804      0.00000
    290       4.1068      0.00000
    291       4.1381      0.00000
    292       4.2145      0.00000
    293       4.3402      0.00000
    294       4.4258      0.00000
```

Pattern 2, forward: 15 cycles, energy −1477.0859 eV, root mean square force 0.205 eV/Å.

```
 k-point     2 :      -0.5000    0.0000   -0.5000
  band No.  band energies     occupation
    283       1.4989      2.00000
    284       1.5431      2.00000
    285       1.5754      2.00000
    286       1.6925      2.00000
    287       1.7350      2.00000
    288       1.8443      1.99945
    289       4.0309      0.00000
    290       4.1786      0.00000
    291       4.2029      0.00000
    292       4.3127      0.00000
    293       4.4139      0.00000
    294       4.4905      0.00000
 k-point     3 :       0.0000    0.0000    0.0000
  band No.  band energies     occupation
    283       1.5038      2.00000
    284       1.5332      2.00000
    285       1.5775      2.00000
    286       1.5956      2.00000
    287       1.6721      2.00000
    288       1.7016      2.00000
    289       3.9157      0.00000
    290       4.1350      0.00000
    291       4.2148      0.00000
    292       4.3248      0.00000
    293       4.4106      0.00000
    294       4.5054      0.00000
```

Pattern 2, reversed: 13 cycles, energy −1477.0950 eV, root mean square force 0.204 eV/Å.

```
 k-point     2 :      -0.5000    0.0000   -0.5000
  band No.  band energies     occupation
    283       1.5060      2.00000
    284       1.5757      2.00000
    285       1.5918      2.00000
    286       1.7283      2.00000
    287       1.7578      2.00000
    288       1.8972      2.00000
    289       4.0270      0.00000
    290       4.0665      0.00000
    291       4.1407      0.00000
    292       4.2848      0.00000
    293       4.3015      0.00000
    294       4.4764      0.00000
 k-point     3 :       0.0000    0.0000    0.0000
  band No.  band energies     occupation
    283       1.4985      2.00000
    284       1.5458      2.00000
    285       1.5726      2.00000
    286       1.6234      2.00000
    287       1.7056      2.00000
    288       1.7323      2.00000
    289       3.8760      0.00000
    290       4.0706      0.00000
    291       4.1443      0.00000
    292       4.2662      0.00000
    293       4.3081      0.00000
    294       4.4904      0.00000
```

Pattern 3, forward: 14 cycles, energy −1477.1027 eV, root mean square force 0.201 eV/Å.

```
 k-point     2 :      -0.5000    0.0000   -0.5000
  band No.  band energies     occupation
    283       1.5259      2.00000
    284       1.5510      2.00000
    285       1.5877      2.00000
    286       1.7075      2.00000
    287       1.7390      2.00000
    288       1.8678      2.00000
    289       4.0185      0.00000
    290       4.1184      0.00000
    291       4.1492      0.00000
    292       4.2661      0.00000
    293       4.3088      0.00000
    294       4.3892      0.00000
 k-point     3 :       0.0000    0.0000    0.0000
  band No.  band energies     occupation
    283       1.4903      2.00000
    284       1.5585      2.00000
    285       1.5679      2.00000
    286       1.5827      2.00000
    287       1.6774      2.00000
    288       1.7237      2.00000
    289       3.8829      0.00000
    290       4.0838      0.00000
    291       4.1570      0.00000
    292       4.2533      0.00000
    293       4.3174      0.00000
    294       4.4062      0.00000
```

Pattern 3, reversed: 15 cycles, energy −1477.1061 eV, root mean square force 0.211 eV/Å.

```
 k-point     2 :      -0.5000    0.0000   -0.5000
  band No.  band energies     occupation
    283       1.4938      2.00000
    284       1.5320      2.00000
    285       1.5683      2.00000
    286       1.7133      2.00000
    287       1.7418      2.00000
    288       1.8750      2.00000
    289       4.1577      0.00000
    290       4.1842      0.00000
    291       4.2280      0.00000
    292       4.3103      0.00000
    293       4.3959      0.00000
    294       4.5062      0.00000
 k-point     3 :       0.0000    0.0000    0.0000
  band No.  band energies     occupation
    283       1.4694      2.00000
    284       1.5552      2.00000
    285       1.5759      2.00000
    286       1.5849      2.00000
    287       1.6758      2.00000
    288       1.7180      2.00000
    289       3.9780      0.00000
    290       4.2045      0.00000
    291       4.2366      0.00000
    292       4.3226      0.00000
    293       4.3973      0.00000
    294       4.5363      0.00000
```

| Pattern | Separation, forward (eV) | Reversed (eV) | Their mean (eV) | Less that at rest (meV) | Valence edge's shift (meV) | Conduction edge's shift (meV) |
| --- | --- | --- | --- | --- | --- | --- |
| 1 | 2.0740 | 2.0022 | 2.0381 | −48.8 | +7.7 | −41.1 |
| 2 | 2.0714 | 1.9788 | 2.0251 | −61.8 | +3.0 | −58.8 |
| 3 | 2.0151 | 2.1030 | 2.0591 | −27.8 | +3.6 | −24.2 |

The mean shift of the gap is −46.1 meV, with a standard error of 9.9 meV over the 3 patterns.

#### Main supercell at 150 K

Pattern 1, forward: 27 cycles, energy −1476.3959 eV, root mean square force 0.255 eV/Å.

```
 k-point     2 :      -0.5000    0.0000   -0.5000
  band No.  band energies     occupation
    283       1.5322      2.00000
    284       1.5589      2.00000
    285       1.6029      2.00000
    286       1.7305      2.00000
    287       1.7692      2.00000
    288       1.8839      2.00000
    289       3.9932      0.00000
    290       4.0955      0.00000
    291       4.2894      0.00000
    292       4.3501      0.00000
    293       4.3787      0.00000
    294       4.4985      0.00000
 k-point     3 :       0.0000    0.0000    0.0000
  band No.  band energies     occupation
    283       1.5012      2.00000
    284       1.5394      2.00000
    285       1.5840      2.00000
    286       1.6322      2.00000
    287       1.7074      2.00000
    288       1.7568      2.00000
    289       3.8864      0.00000
    290       4.0619      0.00000
    291       4.2685      0.00000
    292       4.3635      0.00000
    293       4.3968      0.00000
    294       4.5252      0.00000
```

Pattern 1, reversed: 15 cycles, energy −1476.3044 eV, root mean square force 0.269 eV/Å.

```
 k-point     2 :      -0.5000    0.0000   -0.5000
  band No.  band energies     occupation
    283       1.5398      2.00000
    284       1.5663      2.00000
    285       1.6371      2.00000
    286       1.7080      2.00000
    287       1.7499      2.00000
    288       1.8857      2.00000
    289       3.9692      0.00000
    290       4.0254      0.00000
    291       4.0640      0.00000
    292       4.1888      0.00000
    293       4.3092      0.00000
    294       4.3786      0.00000
 k-point     3 :       0.0000    0.0000    0.0000
  band No.  band energies     occupation
    283       1.5297      2.00000
    284       1.5608      2.00000
    285       1.6040      2.00000
    286       1.6245      2.00000
    287       1.6967      2.00000
    288       1.7548      2.00000
    289       3.8036      0.00000
    290       4.0141      0.00000
    291       4.0796      0.00000
    292       4.1580      0.00000
    293       4.3106      0.00000
    294       4.3862      0.00000
```

Pattern 2, forward: 12 cycles, energy −1476.3275 eV, root mean square force 0.266 eV/Å.

```
 k-point     2 :      -0.5000    0.0000   -0.5000
  band No.  band energies     occupation
    283       1.5080      2.00000
    284       1.5457      2.00000
    285       1.6166      2.00000
    286       1.6960      2.00000
    287       1.7558      2.00000
    288       1.8438      2.00000
    289       3.9529      0.00000
    290       4.0810      0.00000
    291       4.1524      0.00000
    292       4.2730      0.00000
    293       4.3756      0.00000
    294       4.4744      0.00000
 k-point     3 :       0.0000    0.0000    0.0000
  band No.  band energies     occupation
    283       1.5344      2.00000
    284       1.5406      2.00000
    285       1.6047      2.00000
    286       1.6353      2.00000
    287       1.7050      2.00000
    288       1.7140      2.00000
    289       3.8464      0.00000
    290       4.0484      0.00000
    291       4.1567      0.00000
    292       4.2811      0.00000
    293       4.3569      0.00000
    294       4.4650      0.00000
```

Pattern 2, reversed: 15 cycles, energy −1476.3672 eV, root mean square force 0.249 eV/Å.

```
 k-point     2 :      -0.5000    0.0000   -0.5000
  band No.  band energies     occupation
    283       1.5108      2.00000
    284       1.5851      2.00000
    285       1.5977      2.00000
    286       1.7486      2.00000
    287       1.7743      2.00000
    288       1.9060      2.00000
    289       3.9047      0.00000
    290       3.9650      0.00000
    291       4.0453      0.00000
    292       4.2167      0.00000
    293       4.2514      0.00000
    294       4.4816      0.00000
 k-point     3 :       0.0000    0.0000    0.0000
  band No.  band energies     occupation
    283       1.4972      2.00000
    284       1.5360      2.00000
    285       1.5709      2.00000
    286       1.6641      2.00000
    287       1.7354      2.00000
    288       1.7426      2.00000
    289       3.7713      0.00000
    290       3.9611      0.00000
    291       4.0407      0.00000
    292       4.1978      0.00000
    293       4.2454      0.00000
    294       4.4890      0.00000
```

Pattern 3, forward: 12 cycles, energy −1476.4013 eV, root mean square force 0.253 eV/Å.

```
 k-point     2 :      -0.5000    0.0000   -0.5000
  band No.  band energies     occupation
    283       1.5485      2.00000
    284       1.5732      2.00000
    285       1.6057      2.00000
    286       1.7202      2.00000
    287       1.7558      2.00000
    288       1.8750      2.00000
    289       3.9063      0.00000
    290       4.0631      0.00000
    291       4.0961      0.00000
    292       4.2192      0.00000
    293       4.2766      0.00000
    294       4.3536      0.00000
 k-point     3 :       0.0000    0.0000    0.0000
  band No.  band energies     occupation
    283       1.5205      2.00000
    284       1.5638      2.00000
    285       1.5839      2.00000
    286       1.6014      2.00000
    287       1.6917      2.00000
    288       1.7532      2.00000
    289       3.8003      0.00000
    290       4.0035      0.00000
    291       4.1020      0.00000
    292       4.1923      0.00000
    293       4.2869      0.00000
    294       4.3636      0.00000
```

Pattern 3, reversed: 15 cycles, energy −1476.3577 eV, root mean square force 0.267 eV/Å.

```
 k-point     2 :      -0.5000    0.0000   -0.5000
  band No.  band energies     occupation
    283       1.4950      2.00000
    284       1.5108      2.00000
    285       1.5654      2.00000
    286       1.7126      2.00000
    287       1.7388      2.00000
    288       1.8688      2.00000
    289       4.1230      0.00000
    290       4.1481      0.00000
    291       4.2023      0.00000
    292       4.2475      0.00000
    293       4.3862      0.00000
    294       4.5661      0.00000
 k-point     3 :       0.0000    0.0000    0.0000
  band No.  band energies     occupation
    283       1.4569      2.00000
    284       1.5321      2.00000
    285       1.5787      2.00000
    286       1.6012      2.00000
    287       1.6828      2.00000
    288       1.7229      2.00000
    289       3.9461      0.00000
    290       4.1738      0.00000
    291       4.2054      0.00000
    292       4.2847      0.00000
    293       4.3861      0.00000
    294       4.6125      0.00000
```

| Pattern | Separation, forward (eV) | Reversed (eV) | Their mean (eV) | Less that at rest (meV) | Valence edge's shift (meV) | Conduction edge's shift (meV) |
| --- | --- | --- | --- | --- | --- | --- |
| 1 | 2.0025 | 1.9179 | 1.9602 | −126.7 | +17.0 | −109.7 |
| 2 | 2.0026 | 1.8653 | 1.9340 | −152.9 | +7.1 | −145.8 |
| 3 | 1.9253 | 2.0773 | 2.0013 | −85.6 | +4.1 | −81.5 |

The mean shift of the gap is −121.7 meV, with a standard error of 19.6 meV over the 3 patterns.

#### Main supercell at 300 K

Pattern 1, forward: 16 cycles, energy −1475.2916 eV, root mean square force 0.347 eV/Å.

```
 k-point     2 :      -0.5000    0.0000   -0.5000
  band No.  band energies     occupation
    283       1.5461      2.00000
    284       1.5799      2.00000
    285       1.6222      2.00000
    286       1.7408      2.00000
    287       1.8204      2.00000
    288       1.9046      1.99899
    289       3.8625      0.00000
    290       4.0328      0.00000
    291       4.2843      0.00000
    292       4.3355      0.00000
    293       4.3931      0.00000
    294       4.5155      0.00000
 k-point     3 :       0.0000    0.0000    0.0000
  band No.  band energies     occupation
    283       1.5263      2.00000
    284       1.5776      2.00000
    285       1.5924      2.00000
    286       1.6687      2.00000
    287       1.7391      2.00000
    288       1.8096      2.00000
    289       3.7806      0.00000
    290       3.9823      0.00000
    291       4.2552      0.00000
    292       4.3534      0.00000
    293       4.4123      0.00000
    294       4.5410      0.00000
```

Pattern 1, reversed: 12 cycles, energy −1475.0323 eV, root mean square force 0.379 eV/Å.

```
 k-point     2 :      -0.5000    0.0000   -0.5000
  band No.  band energies     occupation
    283       1.5491      2.00000
    284       1.5981      2.00000
    285       1.6930      2.00000
    286       1.7168      2.00000
    287       1.7685      2.00000
    288       1.8891      1.93543
    289       3.8786      0.00000
    290       3.9257      0.00000
    291       3.9770      0.00000
    292       4.1362      0.00000
    293       4.2612      0.00000
    294       4.3132      0.00000
 k-point     3 :       0.0000    0.0000    0.0000
  band No.  band energies     occupation
    283       1.5255      2.00000
    284       1.6019      2.00000
    285       1.6072      2.00000
    286       1.6822      2.00000
    287       1.7204      2.00000
    288       1.7868      2.00000
    289       3.7139      0.00000
    290       3.9156      0.00000
    291       3.9927      0.00000
    292       4.0939      0.00000
    293       4.2646      0.00000
    294       4.2736      0.00000
```

Pattern 2, forward: 14 cycles, energy −1475.1664 eV, root mean square force 0.363 eV/Å.

```
 k-point     2 :      -0.5000    0.0000   -0.5000
  band No.  band energies     occupation
    283       1.5246      2.00000
    284       1.5554      2.00000
    285       1.6622      2.00000
    286       1.7036      2.00000
    287       1.7720      2.00000
    288       1.8460      2.00000
    289       3.8463      0.00000
    290       3.9738      0.00000
    291       4.0822      0.00000
    292       4.2233      0.00000
    293       4.3350      0.00000
    294       4.4269      0.00000
 k-point     3 :       0.0000    0.0000    0.0000
  band No.  band energies     occupation
    283       1.5534      2.00000
    284       1.5626      2.00000
    285       1.6140      2.00000
    286       1.6638      2.00000
    287       1.7331      2.00000
    288       1.7424      2.00000
    289       3.7515      0.00000
    290       3.9446      0.00000
    291       4.0742      0.00000
    292       4.2224      0.00000
    293       4.2792      0.00000
    294       4.4018      0.00000
```

Pattern 2, reversed: 15 cycles, energy −1475.2762 eV, root mean square force 0.333 eV/Å.

```
 k-point     2 :      -0.5000    0.0000   -0.5000
  band No.  band energies     occupation
    283       1.5207      2.00000
    284       1.5972      2.00000
    285       1.6072      2.00000
    286       1.7740      2.00000
    287       1.7987      2.00000
    288       1.9201      2.00000
    289       3.7344      0.00000
    290       3.8282      0.00000
    291       3.9472      0.00000
    292       4.1076      0.00000
    293       4.2066      0.00000
    294       4.5047      0.00000
 k-point     3 :       0.0000    0.0000    0.0000
  band No.  band energies     occupation
    283       1.5074      2.00000
    284       1.5355      2.00000
    285       1.5810      2.00000
    286       1.7078      2.00000
    287       1.7637      2.00000
    288       1.7666      2.00000
    289       3.6273      0.00000
    290       3.8149      0.00000
    291       3.9321      0.00000
    292       4.0949      0.00000
    293       4.1855      0.00000
    294       4.5049      0.00000
```

Pattern 3, forward: 13 cycles, energy −1475.3324 eV, root mean square force 0.336 eV/Å.

```
 k-point     2 :      -0.5000    0.0000   -0.5000
  band No.  band energies     occupation
    283       1.5675      2.00000
    284       1.6022      2.00000
    285       1.6216      2.00000
    286       1.7319      2.00000
    287       1.7638      2.00000
    288       1.8816      1.99958
    289       3.7807      0.00000
    290       4.0017      0.00000
    291       4.0275      0.00000
    292       4.1562      0.00000
    293       4.2437      0.00000
    294       4.3238      0.00000
 k-point     3 :       0.0000    0.0000    0.0000
  band No.  band energies     occupation
    283       1.5470      2.00000
    284       1.5748      2.00000
    285       1.5975      2.00000
    286       1.6201      2.00000
    287       1.7087      2.00000
    288       1.7831      2.00000
    289       3.6993      0.00000
    290       3.9217      0.00000
    291       4.0352      0.00000
    292       4.1257      0.00000
    293       4.2527      0.00000
    294       4.3249      0.00000
```

Pattern 3, reversed: 14 cycles, energy −1475.2008 eV, root mean square force 0.362 eV/Å.

```
 k-point     2 :      -0.5000    0.0000   -0.5000
  band No.  band energies     occupation
    283       1.4966      2.00000
    284       1.5053      2.00000
    285       1.5720      2.00000
    286       1.7224      2.00000
    287       1.7381      2.00000
    288       1.8717      1.99796
    289       4.0595      0.00000
    290       4.1138      0.00000
    291       4.1657      0.00000
    292       4.1850      0.00000
    293       4.3744      0.00000
    294       4.6224      0.00000
 k-point     3 :       0.0000    0.0000    0.0000
  band No.  band energies     occupation
    283       1.4513      2.00000
    284       1.5399      2.00000
    285       1.5822      2.00000
    286       1.6196      2.00000
    287       1.6949      2.00000
    288       1.7349      2.00000
    289       3.9006      0.00000
    290       4.1208      0.00000
    291       4.1704      0.00000
    292       4.2403      0.00000
    293       4.3745      0.00000
    294       4.6911      0.00000
```

| Pattern | Separation, forward (eV) | Reversed (eV) | Their mean (eV) | Less that at rest (meV) | Valence edge's shift (meV) | Conduction edge's shift (meV) |
| --- | --- | --- | --- | --- | --- | --- |
| 1 | 1.8760 | 1.8248 | 1.8504 | −236.5 | +29.1 | −207.4 |
| 2 | 1.9055 | 1.7072 | 1.8064 | −280.5 | +15.2 | −265.3 |
| 3 | 1.8177 | 2.0289 | 1.9233 | −163.6 | +8.9 | −154.7 |

The mean shift of the gap is −226.9 meV, with a standard error of 34.1 meV over the 3 patterns.

### The small supercell, of 20 atoms

At rest its 192 electrons fill 96 bands. VASP's settings, its cycles and its levels round the gap were:

```
ENCUT = 500
EDIFF = 6e-06
NBANDS = 114
ISMEAR = 0
SIGMA = 0.02
METAGGA = R2SCAN
LUSE_VDW = True
BPARAM = 11.95
CPARAM = 0.0093
ISYM = -1
```

```
       N       E                     dE             d eps       ncg     rms          rms(c)
DAV:   1    -0.492803569765E+03   -0.49280E+03   -0.51246E+00  1264   0.285E+01    0.648E+00
DAV:   2    -0.492735833424E+03    0.67736E-01   -0.20977E+00  1352   0.126E+01    0.418E+00
DAV:   3    -0.492628998394E+03    0.10684E+00   -0.19229E-01  1392   0.691E+00    0.281E+00
DAV:   4    -0.492554649232E+03    0.74349E-01   -0.15998E-01  1352   0.592E+00    0.732E-01
DAV:   5    -0.492572036057E+03   -0.17387E-01   -0.24567E-01  1344   0.223E+00    0.113E+00
DAV:   6    -0.492572492478E+03   -0.45642E-03   -0.17424E-02  1352   0.808E-01    0.121E+00
DAV:   7    -0.492572641373E+03   -0.14889E-03   -0.18962E-03  1320   0.318E-01    0.123E+00
DAV:   8    -0.492573134091E+03   -0.49272E-03   -0.46790E-04  1344   0.335E-01    0.132E+00
DAV:   9    -0.492576565263E+03   -0.34312E-02   -0.37047E-03  1296   0.666E-01    0.183E+00
DAV:  10    -0.492568903374E+03    0.76619E-02   -0.27176E-02  1272   0.288E+00    0.985E-01
DAV:  11    -0.492573430666E+03   -0.45273E-02   -0.40387E-02  1320   0.798E-01    0.146E+00
DAV:  12    -0.492569947629E+03    0.34830E-02   -0.30746E-03  1296   0.969E-01    0.876E-01
DAV:  13    -0.492570574939E+03   -0.62731E-03   -0.21464E-03  1264   0.226E-01    0.879E-01
DAV:  14    -0.492569193583E+03    0.13814E-02   -0.13296E-03  1312   0.782E-01    0.414E-01
DAV:  15    -0.492569500125E+03   -0.30654E-03   -0.64329E-03  1376   0.558E-01    0.130E-01
DAV:  16    -0.492569606202E+03   -0.10608E-03   -0.10802E-03   976   0.158E-01    0.172E-01
DAV:  17    -0.492569603567E+03    0.26350E-05   -0.97224E-05  1024   0.103E-01    0.163E-01
DAV:  18    -0.492569675617E+03   -0.72050E-04   -0.86684E-06   552   0.870E-02    0.208E-01
DAV:  19    -0.492569621852E+03    0.53765E-04   -0.69508E-06   536   0.913E-02    0.162E-01
DAV:  20    -0.492569531812E+03    0.90040E-04   -0.14442E-04  1072   0.244E-01    0.683E-02
DAV:  21    -0.492569555447E+03   -0.23635E-04   -0.15625E-04   936   0.584E-02    0.701E-02
DAV:  22    -0.492569557291E+03   -0.18442E-05   -0.53049E-06   456   0.416E-02
   1 F= -.49256956E+03 E0= -.49256956E+03  d E =-.306316E-85
```

```
 k-point     2 :      -0.5000    0.0000   -0.5000
  band No.  band energies     occupation
     91       1.0977      2.00000
     92       1.1776      2.00000
     93       1.3046      2.00000
     94       1.4211      2.00000
     95       1.4955      2.00000
     96       1.8493      2.00000
     97       4.1486      0.00000
     98       4.4226      0.00000
     99       4.9056      0.00000
    100       5.3284      0.00000
    101       5.8778      0.00000
    102       6.2534      0.00000
 k-point     3 :       0.0000    0.0000    0.0000
  band No.  band energies     occupation
     91       1.0702      2.00000
     92       1.1487      2.00000
     93       1.3076      2.00000
     94       1.3352      2.00000
     95       1.4520      2.00000
     96       1.5595      2.00000
     97       3.9571      0.00000
     98       4.4531      0.00000
     99       4.8224      0.00000
    100       5.3430      0.00000
    101       5.7228      0.00000
    102       5.8821      0.00000
```

In the supercell's zone the valence edge lies at (−0.5, 0, −0.5), and the conduction edge at Γ. The gap at rest is 3.9571 − 1.8493 = 2.1078 eV, the energy is −492.5696 eV, and the root mean square force 0.042 eV/Å.

Vibrations mix levels that are closer than a phonon's energy, which here reaches 40 meV. So each edge is followed as the mean of a group of levels, cut off at the widest spacing that starts within 40 meV of the edge and ends beyond 35 meV. That is one level for the valence edge, at 1.8493 eV, and one level for the conduction edge, at 3.9571 eV. Their separation at rest is 2.1078 eV, and its change is taken as the gap's shift.

#### Small supercell at 300 K

Pattern 1, forward: 12 cycles, energy −491.6780 eV, root mean square force 0.334 eV/Å.

```
 k-point     2 :      -0.5000    0.0000   -0.5000
  band No.  band energies     occupation
     91       1.1349      2.00000
     92       1.2338      2.00000
     93       1.3085      2.00000
     94       1.4097      2.00000
     95       1.5156      2.00000
     96       1.7088      2.00000
     97       3.9856      0.00000
     98       4.2553      0.00000
     99       4.4390      0.00000
    100       5.1961      0.00000
    101       5.6762      0.00000
    102       6.0996      0.00000
 k-point     3 :       0.0000    0.0000    0.0000
  band No.  band energies     occupation
     91       1.1420      2.00000
     92       1.2576      2.00000
     93       1.3279      2.00000
     94       1.4441      2.00000
     95       1.4636      2.00000
     96       1.5700      2.00000
     97       3.7612      0.00000
     98       4.2590      0.00000
     99       4.4480      0.00000
    100       5.0706      0.00000
    101       5.3879      0.00000
    102       5.7613      0.00000
```

Pattern 1, reversed: 19 cycles, energy −491.8778 eV, root mean square force 0.333 eV/Å.

```
 k-point     2 :      -0.5000    0.0000   -0.5000
  band No.  band energies     occupation
     91       1.1214      2.00000
     92       1.2358      2.00000
     93       1.3864      2.00000
     94       1.5455      2.00000
     95       1.6017      2.00000
     96       2.0143      0.01367
     97       4.0104      0.00000
     98       4.5623      0.00000
     99       5.2759      0.00000
    100       5.5013      0.00000
    101       5.9434      0.00000
    102       6.3623      0.00000
 k-point     3 :       0.0000    0.0000    0.0000
  band No.  band energies     occupation
     91       1.1854      2.00000
     92       1.2080      2.00000
     93       1.3339      2.00000
     94       1.4670      2.00000
     95       1.4942      2.00000
     96       1.6755      2.00000
     97       3.8160      0.00000
     98       4.5131      0.00000
     99       4.9855      0.00000
    100       5.5906      0.00000
    101       5.6913      0.00000
    102       5.9551      0.00000
```

Pattern 2, forward: 12 cycles, energy −491.7292 eV, root mean square force 0.351 eV/Å.

```
 k-point     2 :      -0.5000    0.0000   -0.5000
  band No.  band energies     occupation
     91       1.1574      2.00000
     92       1.2398      2.00000
     93       1.3729      2.00000
     94       1.5521      2.00000
     95       1.6976      2.00000
     96       2.1078      0.00579
     97       4.0607      0.00000
     98       4.5223      0.00000
     99       5.0511      0.00000
    100       5.4895      0.00000
    101       5.8129      0.00000
    102       6.3269      0.00000
 k-point     3 :       0.0000    0.0000    0.0000
  band No.  band energies     occupation
     91       1.0875      2.00000
     92       1.2246      2.00000
     93       1.4051      2.00000
     94       1.4996      2.00000
     95       1.6161      2.00000
     96       1.7123      2.00000
     97       3.8484      0.00000
     98       4.4635      0.00000
     99       5.1559      0.00000
    100       5.4030      0.00000
    101       5.5080      0.00000
    102       5.8501      0.00000
```

Pattern 2, reversed: 12 cycles, energy −491.7508 eV, root mean square force 0.355 eV/Å.

```
 k-point     2 :      -0.5000    0.0000   -0.5000
  band No.  band energies     occupation
     91       1.1677      2.00000
     92       1.2164      2.00000
     93       1.2792      2.00000
     94       1.3873      2.00000
     95       1.5368      2.00000
     96       1.6475      2.00000
     97       3.8872      0.00000
     98       4.3964      0.00000
     99       4.6403      0.00000
    100       5.1053      0.00000
    101       5.6724      0.00000
    102       5.9893      0.00000
 k-point     3 :       0.0000    0.0000    0.0000
  band No.  band energies     occupation
     91       1.1155      2.00000
     92       1.1930      2.00000
     93       1.2146      2.00000
     94       1.3685      2.00000
     95       1.4606      2.00000
     96       1.5598      2.00000
     97       3.7276      0.00000
     98       4.2711      0.00000
     99       4.3352      0.00000
    100       5.1303      0.00000
    101       5.3476      0.00000
    102       6.0376      0.00000
```

| Pattern | Separation, forward (eV) | Reversed (eV) | Their mean (eV) | Less that at rest (meV) | Valence edge's shift (meV) | Conduction edge's shift (meV) |
| --- | --- | --- | --- | --- | --- | --- |
| 1 | 2.0524 | 1.8017 | 1.9270 | −180.8 | +12.3 | −168.5 |
| 2 | 1.7406 | 2.0801 | 1.9103 | −197.5 | +28.4 | −169.1 |

The mean shift of the gap is −189.1 meV, with a standard error of 8.4 meV over the 2 patterns.

### Wider groups of levels

Displacements also make the edge's levels repel those a little further out. That narrows the gap in the real crystal too, but a supercell holds only a few of those levels, and one that happens to lie close can push far too hard. In a flat band the outermost level is also just that of the site which the displacements favour most. The mean of a wider group, cut off at the widest spacing between 0.15 and 0.35 eV from the edge, has none of these effects among its own levels, real or not, though it keeps those with deeper ones, and may take in other bands that move differently. Its difference from the edge's own shift is counted as an error. In the main supercell the wide groups have 3 and 1 of the valence and conduction levels, whose means lie 2.1849 eV apart at rest. In the small supercell the wide groups have 1 and 1 of the valence and conduction levels, whose means lie 2.1078 eV apart at rest.

| Supercell | T (K) | Pattern | Separation, forward (eV) | Reversed (eV) | Their mean less that at rest (meV) |
| --- | --- | --- | --- | --- | --- |
| Main | 0 | 1 | 2.1685 | 2.1059 | −47.7 |
| Main | 0 | 2 | 2.1584 | 2.0816 | −64.9 |
| Main | 0 | 3 | 2.1115 | 2.2013 | −28.5 |
| Main | 150 | 1 | 2.0919 | 2.0224 | −127.8 |
| Main | 150 | 2 | 2.0812 | 1.9617 | −163.5 |
| Main | 150 | 3 | 2.0166 | 2.1727 | −90.2 |
| Main | 300 | 1 | 1.9587 | 1.9224 | −244.3 |
| Main | 300 | 2 | 1.9776 | 1.7964 | −297.9 |
| Main | 300 | 3 | 1.9069 | 2.1232 | −169.9 |
| Small | 300 | 1 | 2.0524 | 1.8017 | −180.8 |
| Small | 300 | 2 | 1.7406 | 2.0801 | −197.5 |

### The amplitudes against DFT's forces

The displaced supercells also test the amplitudes. DFT's forces F do the work W = −F·u against the displacements u, which for harmonic motion is twice the energy E above rest. So 2E − W/2 is the quadratic part of DFT's energy, which should equal the potential's harmonic energy, and W/2 − E is the quartic part.

| T (K) | Pattern | Potential's harmonic energy (eV) | E, mean of the pair (eV) | W, mean of the pair (eV) | Quadratic part (eV) | Quartic part (eV) |
| --- | --- | --- | --- | --- | --- | --- |
| 0 | 1 | 0.552 | 0.542 | 1.083 | 0.542 | 0.000 |
| 0 | 2 | 0.552 | 0.553 | 1.110 | 0.550 | 0.002 |
| 0 | 3 | 0.552 | 0.539 | 1.068 | 0.543 | −0.005 |
| 150 | 1 | 1.281 | 1.293 | 2.670 | 1.251 | 0.042 |
| 150 | 2 | 1.281 | 1.296 | 2.618 | 1.282 | 0.013 |
| 150 | 3 | 1.281 | 1.264 | 2.564 | 1.245 | 0.018 |
| 300 | 1 | 2.360 | 2.481 | 5.351 | 2.287 | 0.194 |
| 300 | 2 | 2.360 | 2.422 | 4.973 | 2.357 | 0.065 |
| 300 | 3 | 2.360 | 2.376 | 4.942 | 2.282 | 0.094 |

The mean work over twice the potential's mean harmonic energy is r = 0.984 at 0 K, r = 1.022 at 150 K and r = 1.078 at 300 K. A ratio above 1, from either part, means that DFT's own amplitudes would be smaller. Their squares, and with them the shift, go as 1/√r at 0 K and nearer to 1/r when warm.

### Polar waves longer than the supercell

A periodic supercell holds no wave longer than itself, and so misses the long-range field of those longitudinal optical phonons, which binds a free electron and a free hole. That part is added by Fröhlich's model, to lowest order, over a sphere of wave vectors with the volume of the supercell's zone. Its radius is q = (6π²/2221)^(1/3) = 0.2987 Å⁻¹. A phonon of energy ħω and strength s moves an edge of mass m into the gap by s (e²k/π) [(n + 1) arctan(q/k) + (n/2) ln|(q − k)/(q + k)|], where k = √(2mω/ħ), n is its Bose occupation and e² = 14.400 eV Å. The second term, for absorption, works against the first, so this part need not grow on warming. Its singularity at q = k is rounded off over a tenth of k.

The phonons and strengths are the poles of the inverse of the direction-averaged permittivity, from this structure's Born charges, modes at Γ and electronic permittivity, ε∞ = 4.346. Those three are taken from the calculation of the permittivity and Born charges, by perturbation theory and finite displacements. The strengths add up to 0.0681, which is 1/ε∞ less the inverse of the static permittivity. The bands' curvatures are second differences of VASP's r²SCAN levels in the relaxed structure, at each edge and 0.05 Å⁻¹ to either side of it:

| Inverse mass (1/mₑ) | Along x | Along y | Along z |
| --- | --- | --- | --- |
| Holes | 0.829 | 0.703 | 0.115 |
| Electrons | 2.068 | 1.228 | 1.806 |

The masses are the inverses of these. The formula is averaged over 400 directions d, along each of which the inverse mass is the sum of d²/m over x, y and z.

| Phonon (meV) | Strength s | Hole at 0 K (meV) | Electron at 0 K (meV) | Hole at 150 K (meV) | Electron at 150 K (meV) | Hole at 300 K (meV) | Electron at 300 K (meV) |
| --- | --- | --- | --- | --- | --- | --- | --- |
| 2.20 | 0.0003 | 0.1 | 0.0 | 0.3 | 0.2 | 0.7 | 0.4 |
| 2.84 | 0.0001 | 0.0 | 0.0 | 0.2 | 0.1 | 0.3 | 0.2 |
| 3.04 | 0.0002 | 0.1 | 0.0 | 0.3 | 0.2 | 0.5 | 0.3 |
| 3.54 | 0.0005 | 0.1 | 0.1 | 0.5 | 0.3 | 1.0 | 0.6 |
| 3.75 | 0.0001 | 0.0 | 0.0 | 0.1 | 0.1 | 0.2 | 0.1 |
| 3.78 | 0.0019 | 0.6 | 0.3 | 2.0 | 1.2 | 3.7 | 2.2 |
| 4.01 | 0.0013 | 0.4 | 0.2 | 1.3 | 0.8 | 2.4 | 1.4 |
| 4.22 | 0.0035 | 1.1 | 0.6 | 3.5 | 2.1 | 6.4 | 3.8 |
| 4.39 | 0.0003 | 0.1 | 0.0 | 0.3 | 0.2 | 0.5 | 0.3 |
| 4.78 | 0.0010 | 0.3 | 0.2 | 1.0 | 0.6 | 1.8 | 1.1 |
| 4.92 | 0.0027 | 0.9 | 0.5 | 2.6 | 1.5 | 4.6 | 2.8 |
| 5.14 | 0.0004 | 0.1 | 0.1 | 0.4 | 0.2 | 0.7 | 0.4 |
| 5.48 | 0.0013 | 0.4 | 0.3 | 1.2 | 0.7 | 2.0 | 1.2 |
| 5.53 | 0.0001 | 0.0 | 0.0 | 0.1 | 0.1 | 0.2 | 0.1 |
| 5.79 | 0.0008 | 0.3 | 0.2 | 0.7 | 0.4 | 1.2 | 0.7 |
| 5.93 | 0.0005 | 0.2 | 0.1 | 0.4 | 0.2 | 0.7 | 0.4 |
| 6.02 | 0.0009 | 0.3 | 0.2 | 0.8 | 0.5 | 1.3 | 0.8 |
| 6.31 | 0.0001 | 0.1 | 0.0 | 0.1 | 0.1 | 0.2 | 0.1 |
| 6.43 | 0.0002 | 0.1 | 0.0 | 0.2 | 0.1 | 0.3 | 0.2 |
| 6.61 | 0.0004 | 0.2 | 0.1 | 0.4 | 0.2 | 0.6 | 0.4 |
| 6.73 | 0.0004 | 0.1 | 0.1 | 0.3 | 0.2 | 0.6 | 0.3 |
| 6.88 | 0.0009 | 0.3 | 0.2 | 0.7 | 0.4 | 1.2 | 0.8 |
| 7.12 | 0.0008 | 0.3 | 0.2 | 0.7 | 0.4 | 1.1 | 0.7 |
| 7.25 | 0.0002 | 0.1 | 0.0 | 0.1 | 0.1 | 0.2 | 0.1 |
| 7.46 | 0.0008 | 0.3 | 0.2 | 0.7 | 0.4 | 1.1 | 0.7 |
| 7.54 | 0.0026 | 1.0 | 0.6 | 2.1 | 1.3 | 3.6 | 2.2 |
| 7.73 | 0.0008 | 0.3 | 0.2 | 0.6 | 0.4 | 1.0 | 0.6 |
| 8.94 | 0.0011 | 0.5 | 0.3 | 0.8 | 0.5 | 1.4 | 0.9 |
| 9.02 | 0.0015 | 0.6 | 0.4 | 1.1 | 0.7 | 1.9 | 1.2 |
| 10.84 | 0.0005 | 0.2 | 0.1 | 0.3 | 0.2 | 0.5 | 0.3 |
| 11.07 | 0.0023 | 1.1 | 0.6 | 1.7 | 1.0 | 2.6 | 1.7 |
| 11.64 | 0.0027 | 1.3 | 0.7 | 1.9 | 1.2 | 3.0 | 1.9 |
| 11.91 | 0.0006 | 0.3 | 0.2 | 0.4 | 0.3 | 0.6 | 0.4 |
| 14.26 | 0.0005 | 0.3 | 0.2 | 0.4 | 0.2 | 0.5 | 0.3 |
| 14.94 | 0.0016 | 0.8 | 0.5 | 1.1 | 0.7 | 1.6 | 1.0 |
| 18.48 | 0.0002 | 0.1 | 0.1 | 0.2 | 0.1 | 0.2 | 0.1 |
| 21.22 | 0.0011 | 0.7 | 0.4 | 0.8 | 0.5 | 1.0 | 0.7 |
| 21.30 | 0.0012 | 0.7 | 0.4 | 0.8 | 0.5 | 1.0 | 0.7 |
| 22.26 | 0.0055 | 3.3 | 2.0 | 3.8 | 2.4 | 4.9 | 3.3 |
| 22.69 | 0.0009 | 0.6 | 0.3 | 0.6 | 0.4 | 0.8 | 0.6 |
| 23.42 | 0.0026 | 1.6 | 1.0 | 1.8 | 1.1 | 2.3 | 1.5 |
| 23.64 | 0.0027 | 1.7 | 1.0 | 1.9 | 1.2 | 2.4 | 1.6 |
| 24.19 | 0.0001 | 0.1 | 0.0 | 0.1 | 0.1 | 0.1 | 0.1 |
| 24.28 | 0.0024 | 1.5 | 0.9 | 1.7 | 1.1 | 2.1 | 1.4 |
| 29.27 | 0.0035 | 2.3 | 1.5 | 2.5 | 1.6 | 3.0 | 2.0 |
| 33.56 | 0.0014 | 1.0 | 0.6 | 1.0 | 0.7 | 1.2 | 0.8 |
| 34.98 | 0.0056 | 4.0 | 2.5 | 4.1 | 2.7 | 4.6 | 3.2 |
| 36.14 | 0.0025 | 1.8 | 1.2 | 1.9 | 1.2 | 2.1 | 1.5 |
| 37.53 | 0.0019 | 1.4 | 0.9 | 1.4 | 0.9 | 1.6 | 1.1 |
| 39.51 | 0.0029 | 2.1 | 1.3 | 2.2 | 1.4 | 2.4 | 1.6 |
| Sum | 0.0681 | 35.8 | 21.7 | 54.1 | 33.6 | 80.1 | 51.3 |

Both edges move into the gap, so its shift is minus their sum. A band isn't parabolic over the whole sphere, so the sum is repeated with every mass halved and doubled, and the larger change is its error bar.

| T (K) | Shift of the gap (meV) | With the masses halved | Doubled | Error bar |
| --- | --- | --- | --- | --- |
| 0 | −57.5 | −43.3 | −74.5 | 17.0 |
| 150 | −87.7 | −66.8 | −111.0 | 23.3 |
| 300 | −131.4 | −101.6 | −161.8 | 30.4 |

Fröhlich's coupling constant, the sum of s e²k/2ħω averaged over directions, is 3.37 for holes and 1.79 for electrons with these masses. The carriers' calculation uses its own bands' thermally averaged masses and one effective phonon, so its constants differ.

### Thermal expansion

The supercells keep the static lattice. In the calculation of compression and biaxial strain, VASP's relaxations under pressure changed this polymorph's gap by dE/d ln V = 0.32 eV. The calculation of thermal expansion and heat capacity works to first order in the phonons' Grüneisen tensors, in the structure search's learned potential, which isn't PET-MAD. It gave the volume's expansion coefficient, in 10⁻⁶/K, as 89.8 at 100 K, 98.4 at 200 K and 100.8 at 300 K. That is joined by straight lines from zero at 0 K and integrated. This leaves out the expansion by zero-point motion, and takes the cell to swell in the shape in which it shrinks under pressure.

| T (K) | ΔV/V | Shift of the gap (meV) |
| --- | --- | --- |
| 150 | 0.00909 | 0.32 eV × 0.00909 = +2.9 |
| 300 | 0.02386 | 0.32 eV × 0.02386 = +7.7 |

### Error bars and the sum

The sampling error is the standard error over the patterns. The error from the choice of levels is the difference from the wide groups' mean shifts, of −47.0 meV at 0 K, −127.2 meV at 150 K and −237.4 meV at 300 K. The error from the size is the difference between the two supercells' wide groups at 300 K, |−237.4 − (−189.1)| = 48.3 meV, or that difference's standard error of 38.1 meV if it is more. It includes the smaller supercell's sampling noise and its coarser sum over the electrons' wave vectors, and tests no direction in which the two are equally long. At another temperature it is multiplied by the ratio of the wide groups' shifts, capped at 2. The error from the amplitudes is the shift times |1/√r − 1| at 0 K, and times |1/r − 1| above.

| T (K) | Sampling (meV) | Choice of levels (meV) | Supercell's size, by the wider groups (meV) | Amplitudes (meV) | In quadrature (meV) | DFT's restoring work over the harmonic one |
| --- | --- | --- | --- | --- | --- | --- |
| 0 | 9.9 | 0.9 | 9.6 | 0.4 | 13.8 | 0.98 |
| 150 | 19.6 | 5.4 | 25.9 | 2.6 | 33.0 | 1.02 |
| 300 | 34.1 | 10.5 | 48.3 | 16.4 | 62.2 | 1.08 |

The parts add up as follows, and their bars in quadrature.

| T (K) | In the supercell (meV) | By longer polar waves (meV) | By expansion (meV) | In all (meV) |
| --- | --- | --- | --- | --- |
| 0 | −46 ± 14 | −57 ± 17 | 0 | −103 ± 22 |
| 150 | −122 ± 33 | −88 ± 23 | +3 | −207 ± 40 |
| 300 | −227 ± 62 | −131 ± 30 | +8 | −350 ± 69 |

Between 150 and 300 K the slope is (−350 − (−207))/150 = −0.953 meV/K. The patterns' own slopes in the supercell are −0.732, −0.851 and −0.520 meV/K, with a standard error of 0.097. The errors from the levels, the size and the amplitudes change between those temperatures by 0.034, 0.149 and 0.092 meV/K, and all four in quadrature give ±0.203 meV/K.

If one phonon of energy E did it all, the supercell's shift would be A coth(E/2kT). A least-squares fit to the three temperatures gives A = −46.7 meV and E = 10.7 meV, and misses by at most 2.8 meV. Fitted one at a time, the patterns give 10.9, 11.7 and 8.9 meV, a standard error of 0.8. Fitted in the same way, the wider groups of levels give 10.5. The supercell's mean phonon has 12.5 meV.

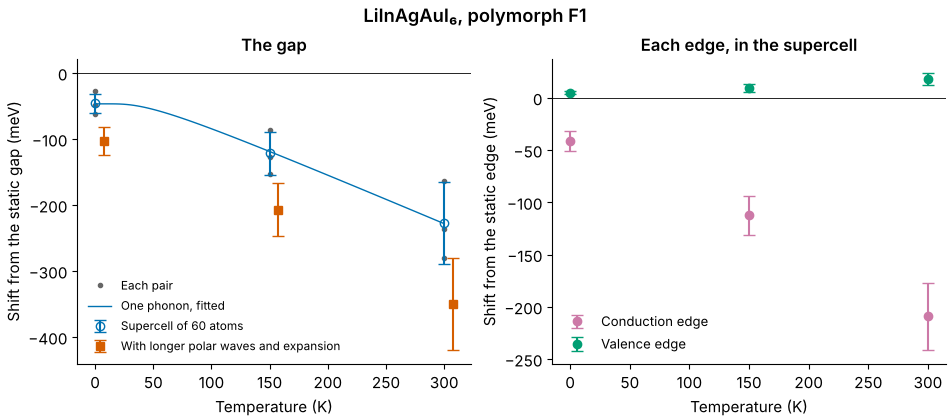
The gap's shift from its value with the atoms at rest, with its error bars (left), and each edge's shift in the main supercell, with its standard error (right). Points of one temperature are set a little apart.

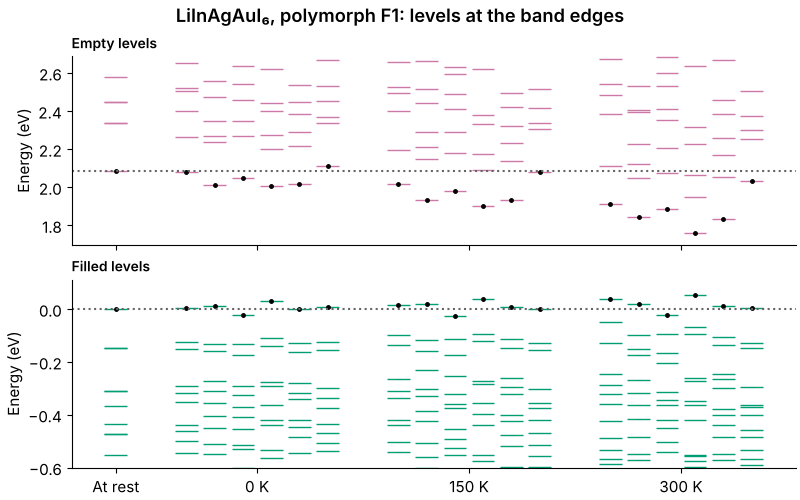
The levels at each band edge's wave vector in the main supercell, at rest and in each displaced arrangement that is used, measured from the highest filled level at rest. Black dots are the means that stand for the edges, and the dotted lines are those at rest.

### Limits

No bar covers the functional's error in the coupling, or the error of the expansion's part. Self-trapping and spin–orbit coupling are left out. Each edge is followed at one wave vector, and another may pass it.

Fröhlich's coupling constant is 3.4 for holes, from the masses at the very edges and summed over all polar phonons (thermally averaged masses and one effective phonon, as used for mobility, give other values). The longer polar waves are taken only to lowest order, which no bar covers.

The longer polar waves' part is for a free electron and a free hole, and would be smaller for a bound pair. Its bar is from halving and doubling the masses.

The expansion by zero-point motion is left out.

Harmonic motion would pass 25 pm at 600 K, so no harmonic displacements were made above 300 K.

### Wall time and hardware

Phonons by finite displacements in PET-MAD, supercells of 60 and 20 atoms: 52 s of wall time on 16 virtual x86-64 CPUs, loading included
VASP, r²SCAN+rVV10, self-consistent supercell of 60 atoms: a median of 19 min of wall time each (12 to 32 over 19 runs, to the nearest minute), on 60 virtual x86-64 CPUs of shared hosts
VASP, r²SCAN+rVV10, self-consistent supercell of 20 atoms: a median of 4 min of wall time each (3 to 5 over 5 runs, to the nearest minute), on 16 virtual x86-64 CPUs of shared hosts

## Molecular dynamics of LiInAgAuI6, polymorph F1

Classical molecular dynamics in a learned interatomic potential, by velocity Verlet with stochastic rescaling of the velocities and of the cell, which sample the constant-temperature, constant-pressure ensemble. It asks whether the structure survives heat, where it melts, and how its atoms move. The nuclei are classical, which overstates the heat capacity and the expansion of light or stiffly bound atoms near room temperature, and understates their motion. The potential has no explicit electrons. The runs last tens of picoseconds in small boxes, so surviving them shows that nothing happens quickly, and says nothing of slow decomposition.

Polymorph F1 has several orderings. Those run were F1-1 (69%) and S9 (29%), with the shares that they stand for at 300 K, by which the averages are weighted. No run is long enough for the orderings to come to equilibrium, so each keeps the one that it began with unless atoms are seen to move.

### Ordering F1-1

#### The box

Relaxed again in the learned potential, the cell has 20 atoms, with a = 6.070, b = 7.574 and c = 17.341 Å, α = 82.8°, β = 80.0° and γ = 66.9°. Its volume is 36.035 Å³ per atom, 2.7% less than in r²SCAN+rVV10. This is the smallest cell with its shortest edges, and all directions below refer to it.

| Atom | Element | x | y | z |
| --- | --- | --- | --- | --- |
| 1 | Li | 0.3858 | 0.0957 | 0.0758 |
| 2 | Li | 0.0583 | 0.4272 | 0.4009 |
| 3 | Ag | 0.9686 | 0.6107 | 0.5819 |
| 4 | Ag | 0.6949 | 0.7566 | 0.7452 |
| 5 | In | 0.0473 | 0.9304 | 0.9142 |
| 6 | In | 0.7234 | 0.2610 | 0.2373 |
| 7 | I | 0.8065 | 0.7898 | 0.0374 |
| 8 | I | 0.5071 | 0.9432 | 0.6042 |
| 9 | I | 0.1173 | 0.7557 | 0.4302 |
| 10 | I | 0.4680 | 0.6230 | 0.8816 |
| 11 | I | 0.1286 | 0.2358 | 0.9522 |
| 12 | I | 0.4868 | 0.1230 | 0.3628 |
| 13 | I | 0.8761 | 0.2828 | 0.5416 |
| 14 | I | 0.4640 | 0.4031 | 0.1149 |
| 15 | I | 0.8081 | 0.0690 | 0.7873 |
| 16 | I | 0.1420 | 0.9564 | 0.1994 |
| 17 | I | 0.1553 | 0.4390 | 0.7243 |
| 18 | I | 0.8026 | 0.5663 | 0.2754 |
| 19 | Au | 0.4785 | 0.5232 | 0.4968 |
| 20 | Au | 0.3337 | 0.6863 | 0.6587 |

It was repeated 4×3×1 times, which gives 240 atoms and a box 17.0 Å wide at its narrowest. The time step was 2 fs, set by the lightest atom.

#### Heating until it flows

Three independent runs began at 100 K and were heated at 20 K/ps at zero pressure, with the cell free to change size and shape. The first run's table has every element. Each row is a mean over 2 ps. An element's order is the projection of its 20 strongest Bragg amplitudes on those of the crystal at rest, Re Σ F(hkl) F₀(hkl)* / Σ |F₀(hkl)|². Vibration lowers it gently, and melting takes it to 0. Its move is the mean squared shift, in Å², of its atoms' mean positions since two rows before. The order counts as lost from where its mean over the atoms stays under 0.25, which sliding layers or turning groups can bring about too. The box flows from where every element's move stays over 1.5 Å².

| T (K) | Enthalpy (meV/atom) | V (Å³/atom) | Li order | Ag order | In order | I order | Au order | Mean order | Li move | Ag move | In move | I move | Au move |
| --- | --- | --- | --- | --- | --- | --- | --- | --- | --- | --- | --- | --- | --- |
| 120 | 0.0 | 36.577 | 0.97 | 0.95 | 0.98 | 0.95 | 0.97 | 0.96 | 0.00 | 0.00 | 0.00 | 0.00 | 0.00 |
| 160 | 8.2 | 36.547 | 0.97 | 0.94 | 0.98 | 0.94 | 0.97 | 0.95 | 0.01 | 0.04 | 0.01 | 0.01 | 0.02 |
| 200 | 19.6 | 36.836 | 0.96 | 0.92 | 0.97 | 0.92 | 0.95 | 0.93 | 0.00 | 0.07 | 0.00 | 0.01 | 0.01 |
| 240 | 32.2 | 37.116 | 0.94 | 0.90 | 0.97 | 0.90 | 0.95 | 0.92 | 0.01 | 0.06 | 0.01 | 0.02 | 0.02 |
| 280 | 44.3 | 37.211 | 0.93 | 0.88 | 0.96 | 0.88 | 0.95 | 0.90 | 0.01 | 0.05 | 0.01 | 0.02 | 0.02 |
| 320 | 56.1 | 37.421 | 0.93 | 0.88 | 0.96 | 0.87 | 0.94 | 0.89 | 0.01 | 0.06 | 0.01 | 0.02 | 0.02 |
| 360 | 65.7 | 37.538 | 0.92 | 0.87 | 0.95 | 0.84 | 0.94 | 0.87 | 0.02 | 0.09 | 0.01 | 0.02 | 0.03 |
| 400 | 74.4 | 37.657 | 0.91 | 0.86 | 0.95 | 0.84 | 0.92 | 0.87 | 0.02 | 0.07 | 0.01 | 0.02 | 0.02 |
| 440 | 88.5 | 38.040 | 0.90 | 0.84 | 0.94 | 0.82 | 0.92 | 0.85 | 0.02 | 0.07 | 0.01 | 0.02 | 0.02 |
| 480 | 101.2 | 38.641 | 0.87 | 0.78 | 0.93 | 0.78 | 0.90 | 0.82 | 0.03 | 0.08 | 0.02 | 0.03 | 0.04 |
| 520 | 111.8 | 38.326 | 0.86 | 0.75 | 0.92 | 0.77 | 0.85 | 0.80 | 0.03 | 0.14 | 0.02 | 0.04 | 0.08 |
| 560 | 118.9 | 38.140 | 0.84 | 0.79 | 0.90 | 0.75 | 0.88 | 0.79 | 0.04 | 0.12 | 0.02 | 0.03 | 0.04 |
| 600 | 128.4 | 38.387 | 0.80 | 0.76 | 0.92 | 0.75 | 0.88 | 0.79 | 0.16 | 0.25 | 0.03 | 0.05 | 0.09 |
| 640 | 145.5 | 38.771 | 0.79 | 0.72 | 0.91 | 0.74 | 0.88 | 0.77 | 0.07 | 0.17 | 0.04 | 0.06 | 0.06 |
| 680 | 161.3 | 38.950 | 0.75 | 0.72 | 0.90 | 0.70 | 0.87 | 0.74 | 0.24 | 0.42 | 0.04 | 0.06 | 0.06 |
| 720 | 171.0 | 39.518 | 0.72 | 0.65 | 0.89 | 0.67 | 0.85 | 0.71 | 0.13 | 0.80 | 0.05 | 0.07 | 0.07 |
| 760 | 189.2 | 39.759 | 0.53 | 0.57 | 0.85 | 0.61 | 0.79 | 0.64 | 1.41 | 1.94 | 0.10 | 0.11 | 0.18 |
| 800 | 209.5 | 39.713 | 0.44 | 0.48 | 0.87 | 0.61 | 0.71 | 0.61 | 2.04 | 1.49 | 0.09 | 0.12 | 0.71 |
| 840 | 222.7 | 39.962 | 0.33 | 0.38 | 0.83 | 0.54 | 0.64 | 0.54 | 10.57 | 3.47 | 0.17 | 0.19 | 1.14 |
| 880 | 249.9 | 40.946 | 0.16 | 0.31 | 0.77 | 0.48 | 0.57 | 0.47 | 17.01 | 6.97 | 0.28 | 0.46 | 1.98 |
| 920 | 270.7 | 41.897 | 0.15 | 0.18 | 0.77 | 0.41 | 0.46 | 0.40 | 19.03 | 12.59 | 0.32 | 0.54 | 2.61 |
| 960 | 304.0 | 43.101 | 0.05 | 0.02 | 0.66 | 0.29 | 0.31 | 0.28 | 30.40 | 13.55 | 0.74 | 1.21 | 3.70 |
| 1000 | 312.4 | 44.549 | 0.01 | 0.07 | 0.47 | 0.12 | 0.26 | 0.15 | 28.58 | 13.95 | 1.83 | 2.91 | 5.50 |
| 1040 | 323.1 | 45.395 | 0.02 | 0.05 | 0.25 | 0.04 | 0.12 | 0.07 | 26.92 | 22.65 | 4.80 | 6.57 | 5.56 |
| 1080 | 331.9 | 46.460 | 0.03 | 0.05 | 0.11 | 0.01 | 0.08 | 0.03 | 27.53 | 18.83 | 4.93 | 7.98 | 7.73 |
| 1120 | 347.1 | 48.259 | 0.01 | 0.00 | 0.05 | 0.01 | 0.01 | 0.01 | 31.15 | 11.65 | 5.38 | 8.09 | 4.98 |
| 1160 | 365.7 | 48.266 | 0.00 | 0.01 | -0.01 | 0.00 | 0.03 | 0.00 | 34.18 | 17.96 | 4.63 | 8.11 | 9.48 |
| 1200 | 383.3 | 48.835 | -0.02 | 0.04 | -0.01 | -0.02 | -0.02 | -0.01 | 40.53 | 22.45 | 8.64 | 14.63 | 19.71 |
| 1240 | 407.2 | 49.051 | 0.01 | 0.06 | -0.01 | -0.01 | 0.06 | 0.00 | 41.98 | 24.90 | 6.59 | 12.33 | 15.61 |

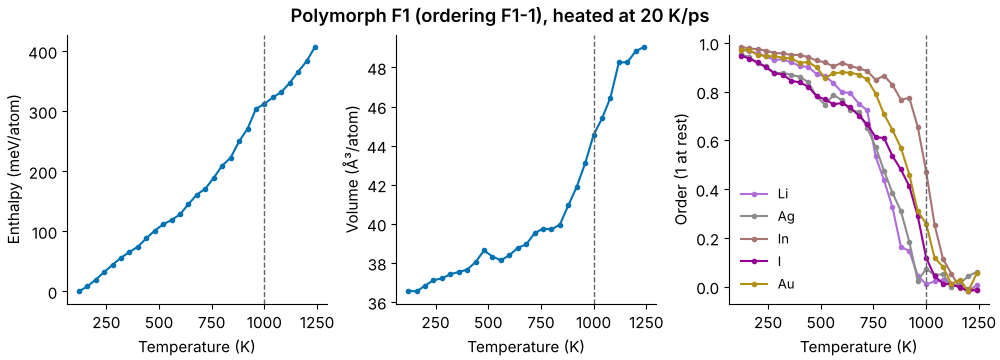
The enthalpy (from the first point), volume and each element's order as polymorph F1 (ordering F1-1) is heated at 20 K/ps in the learned potential. The dashed line, at 1000 K, is where the order's mean over the atoms falls under 0.25 for good.

Heated at 20 K/ps, the crystal lost its order at about 1000 K and flowed from there. A perfect crystal with no surface superheats at this rate, so it would melt below where it flowed.

Another run, with the order's mean over the atoms, and the least move among the elements:

| T (K) | Enthalpy (meV/atom) | V (Å³/atom) | Mean order | Move |
| --- | --- | --- | --- | --- |
| 120 | 0.0 | 36.409 | 0.96 | 0.00 |
| 160 | 9.3 | 36.498 | 0.96 | 0.00 |
| 200 | 18.6 | 36.519 | 0.94 | 0.00 |
| 240 | 29.5 | 36.823 | 0.92 | 0.01 |
| 280 | 42.1 | 37.262 | 0.91 | 0.01 |
| 320 | 52.3 | 37.436 | 0.89 | 0.01 |
| 360 | 61.7 | 37.532 | 0.88 | 0.01 |
| 400 | 73.4 | 37.756 | 0.86 | 0.01 |
| 440 | 86.0 | 38.101 | 0.84 | 0.01 |
| 480 | 97.7 | 37.871 | 0.84 | 0.01 |
| 520 | 105.9 | 37.764 | 0.83 | 0.02 |
| 560 | 117.5 | 37.986 | 0.81 | 0.02 |
| 600 | 135.3 | 38.548 | 0.78 | 0.03 |
| 640 | 144.9 | 38.697 | 0.77 | 0.04 |
| 680 | 161.4 | 38.924 | 0.74 | 0.05 |
| 720 | 170.7 | 39.344 | 0.70 | 0.07 |
| 760 | 193.8 | 39.763 | 0.63 | 0.09 |
| 800 | 211.7 | 40.250 | 0.59 | 0.15 |
| 840 | 230.6 | 40.870 | 0.54 | 0.15 |
| 880 | 244.0 | 40.682 | 0.49 | 0.38 |
| 920 | 265.8 | 41.394 | 0.40 | 0.68 |
| 960 | 280.9 | 42.204 | 0.32 | 1.47 |
| 1000 | 304.2 | 43.342 | 0.25 | 1.67 |
| 1040 | 316.2 | 44.598 | 0.12 | 2.51 |
| 1080 | 343.1 | 45.029 | 0.05 | 2.58 |
| 1120 | 356.8 | 46.036 | 0.04 | 3.31 |
| 1160 | 367.3 | 46.781 | 0.01 | 3.65 |
| 1200 | 378.7 | 47.577 | 0.03 | 6.38 |
| 1240 | 396.0 | 48.615 | 0.01 | 4.85 |

Another run, with the order's mean over the atoms, and the least move among the elements:

| T (K) | Enthalpy (meV/atom) | V (Å³/atom) | Mean order | Move |
| --- | --- | --- | --- | --- |
| 120 | 0.0 | 36.241 | 0.96 | 0.00 |
| 160 | 9.9 | 36.592 | 0.94 | 0.01 |
| 200 | 21.5 | 36.834 | 0.93 | 0.00 |
| 240 | 30.5 | 36.892 | 0.92 | 0.01 |
| 280 | 40.5 | 37.141 | 0.91 | 0.01 |
| 320 | 50.7 | 37.301 | 0.90 | 0.01 |
| 360 | 61.6 | 37.418 | 0.89 | 0.01 |
| 400 | 76.3 | 37.555 | 0.87 | 0.02 |
| 440 | 84.3 | 37.708 | 0.86 | 0.02 |
| 480 | 96.4 | 37.892 | 0.83 | 0.02 |
| 520 | 104.6 | 38.049 | 0.82 | 0.02 |
| 560 | 118.8 | 37.920 | 0.79 | 0.02 |
| 600 | 129.4 | 38.443 | 0.78 | 0.02 |
| 640 | 138.0 | 38.076 | 0.79 | 0.03 |
| 680 | 160.6 | 38.517 | 0.76 | 0.04 |
| 720 | 170.2 | 39.467 | 0.72 | 0.05 |
| 760 | 186.6 | 39.693 | 0.69 | 0.08 |
| 800 | 201.5 | 39.738 | 0.64 | 0.11 |
| 840 | 217.5 | 39.814 | 0.60 | 0.13 |
| 880 | 234.4 | 40.086 | 0.56 | 0.19 |
| 920 | 257.8 | 40.709 | 0.45 | 0.28 |
| 960 | 274.8 | 41.313 | 0.39 | 0.37 |
| 1000 | 308.3 | 42.788 | 0.34 | 0.64 |
| 1040 | 322.3 | 43.662 | 0.20 | 1.05 |
| 1080 | 339.0 | 44.021 | 0.16 | 2.15 |
| 1120 | 354.4 | 44.390 | 0.07 | 2.42 |
| 1160 | 361.4 | 45.087 | 0.04 | 5.16 |
| 1200 | 380.9 | 46.759 | 0.03 | 4.17 |
| 1240 | 393.8 | 46.573 | 0.02 | 5.68 |
| 1280 | 424.6 | 48.300 | 0.02 | 5.09 |
| 1320 | 421.0 | 50.322 | 0.01 | 5.99 |

Read in the same way, the runs give:

| Run | Order lost (K) | Flows (K) |
| --- | --- | --- |
| 1 | 1000 | 1000 |
| 2 | 1000 | 1000 |
| 3 | 1040 | 1080 |

Over 3 independent heating runs the order was lost at 1013 ± 20 K. That error is the runs' scatter, and leaves out the potential's own. It is the standard error of the mean, or half the step between rows if that is larger.

#### The crystal beside its own melt

A second copy of the box was melted, and cooled to 760 K. That melt and the crystal were each followed there for 8 ps at zero pressure. The enthalpy is from the crystal at rest. Errors are from five blocks, and are doubled, since blocks so short are correlated.

|  | Enthalpy (meV/atom) | V (Å³/atom) |
| --- | --- | --- |
| Crystal | 227.9 ± 8.4 | 40.376 ± 0.349 |
| Melt | 283.8 ± 6.6 | 45.200 ± 1.025 |

So the heat of melting at that temperature is 283.8 − 227.9 = 56 ± 11 meV per atom, and the volume changes by 45.200/40.376 − 1 = 12%. A melt that is thick at that temperature may not have had time to settle, which those errors leave out.

A surface takes away the barrier to melting, so such a melt was stacked on a slab of the crystal 46.1 Å thick, cut across the a axis where that leaves the least dipole. That gave 720 atoms, 74.1 Å long, with two interfaces of 414 Å². Copies settled for 4 ps at each temperature and then ran for 40 ps at zero pressure. Melting takes up heat and freezing gives it out, so the enthalpy shows which side grows. The table has it in meV per atom, from the mean of each run's first three values.

| Time (ps) | 600 K | 680 K | 760 K | 830 K | 910 K | 980 K |
| --- | --- | --- | --- | --- | --- | --- |
| 1 | -3.1 | 1.4 | 1.0 | -3.7 | -2.7 | 0.0 |
| 3 | 1.7 | 0.5 | -1.2 | 2.7 | -1.1 | -1.8 |
| 5 | 1.4 | -2.0 | 0.2 | 1.0 | 3.7 | 1.8 |
| 7 | 1.0 | -2.9 | 4.8 | 0.4 | -0.1 | 10.0 |
| 9 | -5.9 | -3.6 | 8.8 | 4.8 | 1.8 | 15.2 |
| 11 | -0.2 | -4.3 | 9.1 | 7.3 | 12.4 | 16.7 |
| 13 | 0.1 | 2.0 | 6.8 | 9.0 | 12.8 | 16.2 |
| 15 | -1.3 | -1.9 | 6.0 | 11.5 | 20.3 | 10.4 |
| 17 | 2.9 | 1.1 | 7.5 | 14.0 | 16.3 | 21.1 |
| 19 | 1.7 | 0.2 | 13.2 | 15.4 | 17.2 | 18.7 |
| 21 | -1.0 | 3.1 | 13.2 | 15.8 | 16.1 | 19.3 |
| 23 | -0.4 | 2.1 | 14.7 | 10.8 | 13.9 | 15.0 |
| 25 | -2.3 | 1.5 | 17.2 | 11.6 | 14.6 | 23.0 |
| 27 | 2.5 | 6.1 | 15.5 | 13.9 | 14.5 | 20.0 |
| 29 | -1.2 | 5.6 | 17.2 | 17.9 | 17.4 | 18.5 |
| 31 | -5.6 | 9.5 | 17.8 | 19.9 | 13.3 | 15.0 |
| 33 | -5.2 | 1.8 | 17.2 | 15.6 | 17.8 | 9.3 |
| 35 | -0.9 | 2.1 | 16.3 | 21.5 | 20.2 | 11.5 |
| 37 | -2.7 | 7.9 | 12.8 | 15.5 | 26.8 | 13.6 |
| 39 | 1.3 | 6.3 | 25.0 | 20.0 | 18.0 | 17.8 |

The mean of the last three values, over the heat of melting of 56 meV per atom, is the run's rise, which is about the share of the box that melted between those times. It misses what melted sooner, so it can be small in a hot run whose slab has gone. Its error is from the scatter between successive values, taken 1.6 times since they are correlated. The table also gives the share of each element's atoms in the slab that ended within 1.5 Å of where they began, and the share of the melt's atoms within 0.7 Å of the crystal's lattice, carried on beyond its faces, at the start and at the end. A run melts if its rise is over 6% and over twice its error. If instead no element kept 30% of its places, its slab counts as gone, by melting while it settled, provided that a colder run melted. Otherwise it has only left its places, as sliding would do too. It grows if half the melt ends on the lattice, or if the enthalpy fell by 6% and the share on the lattice rose by 10 points, since a cold melt also gives out heat by relaxing.

| T (K) | Rise (%) | Li kept (%) | Ag kept (%) | In kept (%) | I kept (%) | Au kept (%) | Melt on the lattice (%) | Verdict |
| --- | --- | --- | --- | --- | --- | --- | --- | --- |
| 600 | -1 ± 6 | 31 | 60 | 94 | 93 | 85 | 3 to 2 | steady |
| 680 | 10 ± 6 | 25 | 35 | 90 | 85 | 58 | 2 to 0 | steady |
| 760 | 32 ± 6 | 0 | 4 | 23 | 17 | 12 | 0 to 1 | melts |
| 830 | 34 ± 6 | 0 | 2 | 23 | 8 | 4 | 1 to 1 | melts |
| 910 | 39 ± 7 | 0 | 0 | 4 | 0 | 0 | 1 to 0 | melts |
| 980 | 26 ± 8 | 0 | 0 | 0 | 1 | 2 | 1 to 1 | melts |

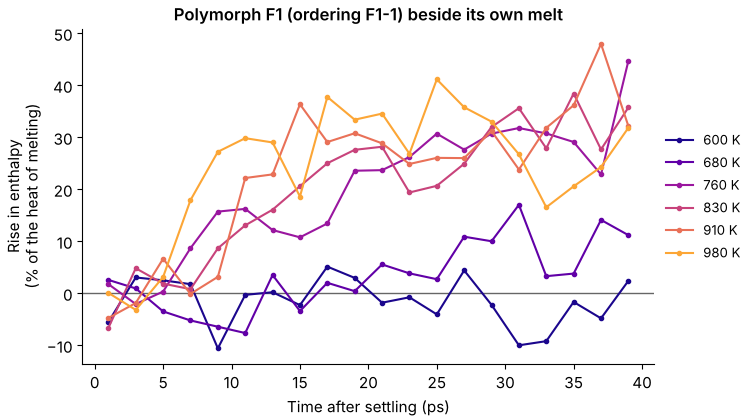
The enthalpy of a box of polymorph F1 (ordering F1-1) and its melt against time, at 6 temperatures, from each run's start and as a share of the heat of melting. A rising line is melting, and a falling one is growth or a relaxing melt. A level line is a slab that neither melts nor grows, or one that has already gone.

Beside its own melt it melted from 760 K, and at 680 K did not clearly melt in 40 ps. It was never seen to grow, so the melting point may be well below 760 K, and below runs in which the slab stood. A complex crystal grows far more slowly than it melts, and a slab this thin can melt a little below the bulk. This is melting to a liquid of the same composition, and a real sample may first split into other compounds, which takes longer than any of these runs.

#### Runs at fixed temperatures

Independent runs began from the crystal at rest. Each settled for 10 ps and was measured for 20 ps at zero pressure, and then ran for 20 ps in its mean cell with a weak thermostat, so that the vibrations are undisturbed. The temperatures were chosen from the runs above. The enthalpy is measured from the crystal at rest, and errors are from five blocks.

| T set (K) | T found (K) | Enthalpy (meV/atom) | V (Å³/atom) | a (Å) | b (Å) | c (Å) | α (°) | β (°) | γ (°) |
| --- | --- | --- | --- | --- | --- | --- | --- | --- | --- |
| 300 | 304 | 80.5 ± 0.6 | 37.360 ± 0.044 | 6.141 ± 0.017 | 7.734 ± 0.016 | 17.449 ± 0.028 | 82.53 ± 0.12 | 79.83 ± 0.10 | 66.65 ± 0.13 |
| 375 | 382 | 102.3 ± 1.5 | 37.719 ± 0.112 | 6.054 ± 0.022 | 7.860 ± 0.017 | 17.555 ± 0.028 | 81.59 ± 0.21 | 79.54 ± 0.13 | 67.15 ± 0.17 |
| 450 | 455 | 123.7 ± 1.3 | 38.171 ± 0.067 | 6.211 ± 0.014 | 7.764 ± 0.018 | 17.693 ± 0.052 | 81.19 ± 0.50 | 79.24 ± 0.17 | 66.13 ± 0.14 |
| 550 | 545 | 150.7 ± 2.0 | 38.432 ± 0.119 | 6.203 ± 0.036 | 7.801 ± 0.019 | 17.613 ± 0.060 | 81.60 ± 0.26 | 79.89 ± 0.19 | 66.87 ± 0.16 |
| 625 | 640 | 185.0 ± 3.6 | 39.087 ± 0.136 | 6.241 ± 0.014 | 7.822 ± 0.011 | 17.907 ± 0.076 | 80.48 ± 0.33 | 79.39 ± 0.11 | 66.16 ± 0.23 |

A run that is still changing shows a drift. These are successive tenths of each measured stretch, as the enthalpy in meV per atom and V in Å³ per atom.

| Tenth | 300 K | 375 K | 450 K | 550 K | 625 K |
| --- | --- | --- | --- | --- | --- |
| 1 | 79.4, 37.397 | 103.8, 37.841 | 124.0, 38.260 | 153.2, 38.776 | 184.4, 38.731 |
| 2 | 78.1, 37.235 | 106.2, 37.539 | 122.7, 38.171 | 157.7, 38.437 | 178.6, 38.768 |
| 3 | 80.1, 37.333 | 104.5, 37.211 | 122.7, 37.684 | 156.7, 38.544 | 172.9, 38.720 |
| 4 | 80.6, 37.231 | 99.4, 37.388 | 121.0, 38.142 | 149.2, 38.555 | 180.8, 39.239 |
| 5 | 79.3, 37.409 | 98.1, 37.699 | 124.6, 38.290 | 153.1, 38.448 | 185.9, 39.050 |
| 6 | 84.2, 37.624 | 102.0, 38.018 | 127.8, 38.291 | 152.8, 38.954 | 183.5, 39.199 |
| 7 | 81.5, 37.338 | 106.6, 37.931 | 130.1, 38.249 | 147.9, 38.460 | 183.4, 39.117 |
| 8 | 81.9, 37.452 | 106.1, 37.949 | 124.1, 38.264 | 141.6, 37.979 | 183.5, 38.895 |
| 9 | 79.8, 37.351 | 101.6, 37.908 | 120.3, 38.310 | 144.6, 37.960 | 193.9, 39.354 |
| 10 | 80.1, 37.225 | 95.2, 37.704 | 120.0, 38.050 | 150.6, 38.206 | 203.3, 39.794 |

Straight lines were put through the runs at 300, 375, 450 and 550 K. They take the two coldest runs, and further ones for as long as the framework stands, no element diffuses and the relaxed frame stays within 3 meV per atom of the coldest's (below). A line's slope is Σ (T − T̄) y / Σ (T − T̄)², where T is the temperature found and Σ (T − T̄)² = 31741 K². With y = ln V, the volume's expansion is 3.836/31741 = 121 ± 13 × 10⁻⁶/K. The same for a, b and c gives 69 ± 65, 17 ± 47 and 43 ± 26 × 10⁻⁶/K. With y the enthalpy in meV, the heat capacity is 9261/31741 = 0.2918 meV/K per atom, or 3.39 ± 0.10 k. The errors are from the blocks' errors, or from the points' scatter about the line where that is larger. These are means over that range with classical nuclei, and a classical harmonic crystal has exactly 3 k.

#### Whether it survives

The last frame of each run was relaxed at 0 K, cell and all. A crystal that only vibrated returns to its starting energy, one that gathered defects ends above it, and an end below it is a lower structure or distortion that this box can hold. The framework counts as standing if the order's mean over the atoms is over 0.2 and some element's is over 0.3.

| T (K) | Li order | Ag order | In order | I order | Au order | Mean order | Relaxed energy (meV/atom) | Relaxed V (Å³/atom) | Atoms off their sites |
| --- | --- | --- | --- | --- | --- | --- | --- | --- | --- |
| 300 | 0.92 | 0.88 | 0.95 | 0.86 | 0.93 | 0.88 | 0.2 | 36.088 | 2 Ag |
| 375 | 0.90 | 0.85 | 0.94 | 0.84 | 0.92 | 0.86 | 0.3 | 36.087 | 1 Ag |
| 450 | 0.88 | 0.82 | 0.93 | 0.81 | 0.91 | 0.84 | 0.4 | 36.135 | 4 Ag |
| 550 | 0.82 | 0.77 | 0.91 | 0.75 | 0.88 | 0.79 | 0.3 | 36.082 | 0 |
| 625 | 0.35 | 0.47 | 0.88 | 0.67 | 0.70 | 0.64 | 22.2 | 36.296 | 16 Li, 12 Ag, 1 I, 4 Au |

The framework stood for 50 ps at 300, 375, 450, 550 and 625 K. Relaxed at 0 K, the last frame from 550 K returned to the starting structure. That from 625 K ended 22.2 meV per atom above the starting structure, with 33 atoms more than 0.7 Å from any starting site of their element. That from 450 K ended level with the starting structure, with 4 atoms more than 0.7 Å from any starting site of their element, and 300 and 375 K gave such a state too. Li diffused through the standing framework at 625 K, with D = 2.3 × 10⁻⁵ cm²/s at 625 K. Ag diffused through the standing framework at 625 K, with D = 3.7 × 10⁻⁶ cm²/s at 625 K. Most Ag atoms were at some time over 1 Å from their first site at 550 K, though no D was resolved. Wide swings, groups that turn or tilt, and a few hops can each do that.

#### Thermal motion

The atoms' paths were followed over the last 40 ps of each run.

The mean squared displacement of Li, in Å²:

| Time (ps) | 300 K | 375 K | 450 K | 550 K | 625 K |
| --- | --- | --- | --- | --- | --- |
| 0.05 | 0.151 | 0.199 | 0.263 | 0.315 | 0.375 |
| 0.10 | 0.130 | 0.195 | 0.302 | 0.410 | 0.633 |
| 0.15 | 0.142 | 0.189 | 0.270 | 0.415 | 0.788 |
| 0.25 | 0.243 | 0.327 | 0.469 | 0.662 | 1.207 |
| 0.45 | 0.366 | 0.475 | 0.662 | 0.959 | 1.937 |
| 0.75 | 0.373 | 0.502 | 0.701 | 1.098 | 2.693 |
| 1.35 | 0.317 | 0.445 | 0.605 | 1.036 | 3.771 |
| 2.30 | 0.293 | 0.407 | 0.584 | 1.074 | 5.126 |
| 4.00 | 0.314 | 0.429 | 0.620 | 1.098 | 7.555 |
| 6.00 | 0.315 | 0.423 | 0.590 | 1.156 | 10.599 |
| 8.00 | 0.309 | 0.422 | 0.630 | 1.200 | 12.919 |
| 10.00 | 0.303 | 0.436 | 0.608 | 1.095 | 15.661 |
| 12.00 | 0.303 | 0.439 | 0.626 | 1.188 | 17.882 |
| 14.00 | 0.318 | 0.428 | 0.649 | 1.057 | 21.445 |
| 16.00 | 0.291 | 0.420 | 0.680 | 1.169 | 23.880 |

The mean squared displacement of Ag, in Å²:

| Time (ps) | 300 K | 375 K | 450 K | 550 K | 625 K |
| --- | --- | --- | --- | --- | --- |
| 0.05 | 0.018 | 0.021 | 0.025 | 0.032 | 0.036 |
| 0.10 | 0.063 | 0.073 | 0.088 | 0.111 | 0.125 |
| 0.15 | 0.120 | 0.139 | 0.168 | 0.212 | 0.239 |
| 0.25 | 0.234 | 0.272 | 0.335 | 0.431 | 0.498 |
| 0.45 | 0.469 | 0.542 | 0.683 | 0.893 | 1.084 |
| 0.75 | 0.626 | 0.721 | 0.929 | 1.276 | 1.693 |
| 1.35 | 0.530 | 0.608 | 0.787 | 1.160 | 1.985 |
| 2.30 | 0.446 | 0.520 | 0.678 | 1.067 | 2.047 |
| 4.00 | 0.489 | 0.566 | 0.736 | 1.206 | 2.563 |
| 6.00 | 0.452 | 0.558 | 0.720 | 1.281 | 3.097 |
| 8.00 | 0.467 | 0.554 | 0.737 | 1.355 | 3.518 |
| 10.00 | 0.478 | 0.584 | 0.755 | 1.385 | 3.999 |
| 12.00 | 0.487 | 0.560 | 0.750 | 1.263 | 4.317 |
| 14.00 | 0.493 | 0.558 | 0.708 | 1.273 | 4.906 |
| 16.00 | 0.530 | 0.550 | 0.698 | 1.315 | 5.207 |

The mean squared displacement of In, in Å²:

| Time (ps) | 300 K | 375 K | 450 K | 550 K | 625 K |
| --- | --- | --- | --- | --- | --- |
| 0.05 | 0.014 | 0.019 | 0.022 | 0.027 | 0.031 |
| 0.10 | 0.039 | 0.051 | 0.058 | 0.073 | 0.085 |
| 0.15 | 0.060 | 0.076 | 0.089 | 0.113 | 0.130 |
| 0.25 | 0.135 | 0.167 | 0.196 | 0.246 | 0.279 |
| 0.45 | 0.230 | 0.285 | 0.337 | 0.423 | 0.489 |
| 0.75 | 0.254 | 0.322 | 0.382 | 0.498 | 0.618 |
| 1.35 | 0.193 | 0.260 | 0.288 | 0.397 | 0.543 |
| 2.30 | 0.168 | 0.226 | 0.263 | 0.364 | 0.486 |
| 4.00 | 0.187 | 0.247 | 0.288 | 0.384 | 0.545 |
| 6.00 | 0.184 | 0.231 | 0.289 | 0.363 | 0.522 |
| 8.00 | 0.191 | 0.253 | 0.287 | 0.379 | 0.522 |
| 10.00 | 0.185 | 0.256 | 0.280 | 0.380 | 0.568 |
| 12.00 | 0.194 | 0.235 | 0.297 | 0.370 | 0.559 |
| 14.00 | 0.197 | 0.236 | 0.295 | 0.358 | 0.574 |
| 16.00 | 0.194 | 0.259 | 0.316 | 0.339 | 0.527 |

The mean squared displacement of I, in Å²:

| Time (ps) | 300 K | 375 K | 450 K | 550 K | 625 K |
| --- | --- | --- | --- | --- | --- |
| 0.05 | 0.015 | 0.018 | 0.021 | 0.027 | 0.031 |
| 0.10 | 0.050 | 0.060 | 0.071 | 0.090 | 0.103 |
| 0.15 | 0.094 | 0.112 | 0.131 | 0.168 | 0.193 |
| 0.25 | 0.186 | 0.223 | 0.263 | 0.339 | 0.389 |
| 0.45 | 0.305 | 0.368 | 0.441 | 0.568 | 0.668 |
| 0.75 | 0.341 | 0.416 | 0.501 | 0.657 | 0.805 |
| 1.35 | 0.278 | 0.350 | 0.401 | 0.555 | 0.753 |
| 2.30 | 0.244 | 0.303 | 0.366 | 0.495 | 0.646 |
| 4.00 | 0.263 | 0.327 | 0.387 | 0.521 | 0.711 |
| 6.00 | 0.250 | 0.316 | 0.384 | 0.499 | 0.695 |
| 8.00 | 0.260 | 0.333 | 0.390 | 0.535 | 0.698 |
| 10.00 | 0.263 | 0.338 | 0.395 | 0.517 | 0.712 |
| 12.00 | 0.262 | 0.315 | 0.388 | 0.518 | 0.725 |
| 14.00 | 0.267 | 0.329 | 0.387 | 0.505 | 0.722 |
| 16.00 | 0.268 | 0.333 | 0.387 | 0.499 | 0.689 |

The mean squared displacement of Au, in Å²:

| Time (ps) | 300 K | 375 K | 450 K | 550 K | 625 K |
| --- | --- | --- | --- | --- | --- |
| 0.05 | 0.010 | 0.012 | 0.014 | 0.018 | 0.020 |
| 0.10 | 0.035 | 0.040 | 0.048 | 0.061 | 0.068 |
| 0.15 | 0.070 | 0.079 | 0.096 | 0.124 | 0.135 |
| 0.25 | 0.166 | 0.189 | 0.228 | 0.295 | 0.320 |
| 0.45 | 0.330 | 0.379 | 0.457 | 0.604 | 0.667 |
| 0.75 | 0.362 | 0.422 | 0.505 | 0.708 | 0.869 |
| 1.35 | 0.307 | 0.357 | 0.434 | 0.603 | 0.873 |
| 2.30 | 0.252 | 0.301 | 0.369 | 0.510 | 0.752 |
| 4.00 | 0.276 | 0.338 | 0.397 | 0.540 | 0.879 |
| 6.00 | 0.261 | 0.311 | 0.375 | 0.523 | 0.893 |
| 8.00 | 0.268 | 0.316 | 0.409 | 0.593 | 0.969 |
| 10.00 | 0.279 | 0.333 | 0.417 | 0.542 | 1.024 |
| 12.00 | 0.265 | 0.312 | 0.387 | 0.565 | 1.114 |
| 14.00 | 0.271 | 0.334 | 0.397 | 0.555 | 1.311 |
| 16.00 | 0.305 | 0.330 | 0.389 | 0.572 | 1.151 |

U is the variance of an atom's position along one direction, for the atoms that kept to one site, with their mean position over each picosecond within 1 Å of it, and B = 8π²U is the thermal factor that diffraction would measure. Their errors are from the scatter among copies of one site, and from how far the run was off its temperature, and are doubled, since the copies don't move independently. The counts and the furthest move compare an atom's mean position in the last picosecond with that in the first, so they leave out vibration and fast turning. D is a sixth of the slope of the mean squared displacement, between a tenth and four tenths of the run. It is resolved if it's over three times its error, from resampling the atoms, and ten atoms went beyond 2 Å, or if it's over twice its error and five went beyond 6 Å. The element then diffuses if two went beyond 6 Å, and otherwise D is an upper limit. Short of that, it changes place if any atom went beyond 2 Å, and strays if over a quarter of its atoms didn't keep to one site. Otherwise it vibrates, off its site if half its atoms ended over 0.5 Å from any.

| T (K) | Element | Atoms | Kept one site | Median from a site (Å) | U (Å²) | B (Å²) | Over 2 Å | Over 6 Å | Furthest (Å) | D (cm²/s) | Verdict |
| --- | --- | --- | --- | --- | --- | --- | --- | --- | --- | --- | --- |
| 300 | Li | 24 | 24 | 0.15 | 0.0526 ± 0.0025 | 4.16 ± 0.20 | 0 | 0 | 0.3 | not resolved | vibrates |
| 300 | Ag | 24 | 20 | 0.34 | 0.0796 ± 0.0034 | 6.29 ± 0.27 | 0 | 0 | 0.8 | not resolved | vibrates |
| 300 | In | 24 | 24 | 0.16 | 0.0312 ± 0.0015 | 2.47 ± 0.12 | 0 | 0 | 0.3 | not resolved | vibrates |
| 300 | I | 144 | 144 | 0.19 | 0.0439 ± 0.0013 | 3.47 ± 0.10 | 0 | 0 | 0.5 | not resolved | vibrates |
| 300 | Au | 24 | 24 | 0.20 | 0.0463 ± 0.0022 | 3.66 ± 0.18 | 0 | 0 | 0.5 | not resolved | vibrates |
| 375 | Li | 24 | 24 | 0.16 | 0.0714 ± 0.0049 | 5.64 ± 0.38 | 0 | 0 | 1.0 | not resolved | vibrates |
| 375 | Ag | 24 | 17 | 0.35 | 0.0941 ± 0.0065 | 7.43 ± 0.51 | 0 | 0 | 0.9 | not resolved | strays |
| 375 | In | 24 | 24 | 0.17 | 0.0401 ± 0.0020 | 3.17 ± 0.16 | 0 | 0 | 0.4 | not resolved | vibrates |
| 375 | I | 144 | 144 | 0.21 | 0.0538 ± 0.0021 | 4.25 ± 0.17 | 0 | 0 | 0.8 | not resolved | vibrates |
| 375 | Au | 24 | 24 | 0.20 | 0.0542 ± 0.0031 | 4.28 ± 0.24 | 0 | 0 | 0.7 | not resolved | vibrates |
| 450 | Li | 24 | 21 | 0.17 | 0.0977 ± 0.0054 | 7.71 ± 0.42 | 0 | 0 | 0.8 | not resolved | vibrates |
| 450 | Ag | 24 | 14 | 0.41 | 0.1151 ± 0.0118 | 9.09 ± 0.93 | 0 | 0 | 1.2 | not resolved | strays |
| 450 | In | 24 | 24 | 0.19 | 0.0473 ± 0.0019 | 3.74 ± 0.15 | 0 | 0 | 0.5 | not resolved | vibrates |
| 450 | I | 144 | 144 | 0.20 | 0.0642 ± 0.0018 | 5.07 ± 0.14 | 0 | 0 | 0.7 | not resolved | vibrates |
| 450 | Au | 24 | 24 | 0.21 | 0.0652 ± 0.0031 | 5.15 ± 0.25 | 0 | 0 | 0.6 | not resolved | vibrates |
| 550 | Li | 24 | 15 | 0.27 | 0.1378 ± 0.0129 | 10.88 ± 1.02 | 0 | 0 | 1.0 | not resolved | strays |
| 550 | Ag | 24 | 4 | 0.46 | 0.1554 ± 0.0270 | 12.27 ± 2.13 | 0 | 0 | 1.3 | not resolved | strays |
| 550 | In | 24 | 24 | 0.21 | 0.0629 ± 0.0025 | 4.96 ± 0.20 | 0 | 0 | 0.7 | not resolved | vibrates |
| 550 | I | 144 | 144 | 0.26 | 0.0858 ± 0.0019 | 6.78 ± 0.15 | 0 | 0 | 0.9 | not resolved | vibrates |
| 550 | Au | 24 | 24 | 0.23 | 0.0905 ± 0.0047 | 7.14 ± 0.37 | 0 | 0 | 0.7 | not resolved | vibrates |
| 625 | Li | 24 | 0 | 3.52 | none | none | 19 | 9 | 14.7 | 2.25e-5 ± 5.78e-6 | diffuses |
| 625 | Ag | 24 | 0 | 1.10 | none | none | 14 | 2 | 7.5 | 3.67e-6 ± 1.11e-6 | diffuses |
| 625 | In | 24 | 24 | 0.35 | 0.0868 ± 0.0057 | 6.85 ± 0.45 | 0 | 0 | 0.8 | not resolved | vibrates |
| 625 | I | 144 | 134 | 0.46 | 0.1139 ± 0.0056 | 8.99 ± 0.44 | 0 | 0 | 1.3 | not resolved | vibrates |
| 625 | Au | 24 | 15 | 0.59 | 0.1150 ± 0.0103 | 9.08 ± 0.81 | 2 | 0 | 2.6 | not resolved | changes place |

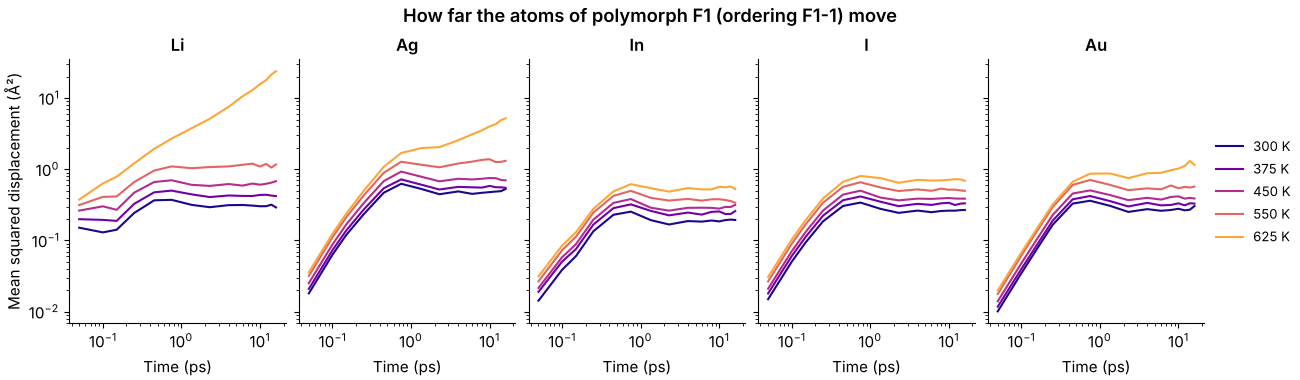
Each element's mean squared displacement against time in polymorph F1 (ordering F1-1), with no defects put in. A level line is bounded motion, such as vibration or a group's turning, and one that keeps rising is hopping, diffusion or the sliding of layers or chains.

#### Radial distributions

g(r) is the density of one element's atoms at a distance r from another's, over their mean density. It was gathered in the mean cell in steps of 0.05 Å, and is printed in steps of 0.1 Å from the first that isn't empty.

At 300 K:

| r (Å) | Li–Li | Li–Ag | Li–In | Li–I | Li–Au | Ag–Ag | Ag–In | Ag–I | Ag–Au | In–In | In–I | In–Au | I–I | I–Au | Au–Au |
| --- | --- | --- | --- | --- | --- | --- | --- | --- | --- | --- | --- | --- | --- | --- | --- |
| 2.35 | 0 | 0 | 0 | 0.01 | 0 | 0 | 0 | 0 | 0 | 0 | 0 | 0 | 0 | 0 | 0 |
| 2.45 | 0 | 0 | 0 | 0.19 | 0 | 0 | 0 | 0 | 0 | 0 | 0 | 0 | 0 | 1.41 | 0 |
| 2.55 | 0 | 0 | 0 | 1.72 | 0.04 | 0 | 0 | 0.07 | 0 | 0 | 0.36 | 0 | 0 | 8.95 | 0 |
| 2.65 | 0 | 0 | 0 | 5.66 | 0 | 0 | 0 | 1.37 | 0.11 | 0 | 8.30 | 0 | 0 | 4.34 | 0 |
| 2.75 | 0 | 0.03 | 0 | 7.50 | 0.06 | 1.12 | 0 | 5.00 | 1.20 | 0 | 14.40 | 0 | 0 | 0.25 | 0.65 |
| 2.85 | 0 | 0.12 | 0 | 5.38 | 0.21 | 2.01 | 0 | 7.19 | 3.09 | 0 | 3.34 | 0 | 0 | 0.01 | 3.83 |
| 2.95 | 0 | 0.22 | 0 | 2.96 | 0.34 | 3.53 | 0 | 5.28 | 6.56 | 0 | 0.19 | 0 | 0 | 0 | 5.00 |
| 3.05 | 0 | 0.48 | 0 | 1.36 | 0.85 | 4.00 | 0 | 2.69 | 7.11 | 0 | 0 | 0 | 0 | 0 | 5.74 |
| 3.15 | 0 | 0.97 | 0 | 0.46 | 1.32 | 4.54 | 0 | 1.16 | 7.95 | 0 | 0 | 0 | 0 | 0 | 4.95 |
| 3.25 | 0 | 1.61 | 0 | 0.16 | 1.94 | 3.47 | 0 | 0.47 | 7.04 | 0 | 0 | 0 | 0 | 0 | 3.81 |
| 3.35 | 0 | 1.41 | 0 | 0.05 | 2.65 | 2.74 | 0 | 0.22 | 6.52 | 0 | 0 | 0 | 0 | 0.06 | 2.35 |
| 3.45 | 0 | 2.30 | 0 | 0.02 | 2.77 | 2.04 | 0 | 0.09 | 5.87 | 0 | 0 | 0 | 0.01 | 0.17 | 1.62 |
| 3.55 | 0 | 2.14 | 0 | 0 | 3.26 | 2.05 | 0.06 | 0.02 | 6.05 | 0 | 0 | 0 | 0.04 | 0.30 | 1.30 |
| 3.65 | 0 | 1.25 | 0 | 0 | 2.94 | 1.27 | 0.04 | 0.02 | 5.38 | 0 | 0 | 0 | 0.13 | 0.61 | 0.48 |
| 3.75 | 0 | 0.80 | 0.18 | 0.01 | 2.75 | 0.85 | 0.10 | 0.01 | 4.87 | 0 | 0 | 0 | 0.37 | 0.91 | 0.28 |
| 3.85 | 0 | 0.60 | 0.60 | 0 | 2.11 | 0.47 | 0.17 | 0.01 | 4.93 | 0 | 0 | 0 | 0.76 | 1.36 | 0.13 |
| 3.95 | 0 | 0.22 | 1.69 | 0.01 | 0.88 | 0.32 | 0.32 | 0.02 | 3.59 | 0 | 0 | 0.05 | 1.41 | 1.62 | 0.03 |
| 4.05 | 0 | 0.15 | 3.98 | 0.02 | 0.67 | 0.03 | 0.83 | 0.03 | 2.36 | 0 | 0 | 0.03 | 2.09 | 1.67 | 0 |
| 4.15 | 0 | 0.06 | 5.89 | 0.02 | 0.40 | 0.06 | 1.52 | 0.05 | 1.48 | 0 | 0 | 0.01 | 2.83 | 1.67 | 0 |
| 4.25 | 0 | 0.01 | 7.70 | 0.05 | 0.19 | 0 | 2.19 | 0.08 | 0.89 | 0 | 0 | 0.14 | 3.50 | 1.55 | 0 |
| 4.35 | 0 | 0.01 | 8.95 | 0.13 | 0.07 | 0 | 2.50 | 0.14 | 0.32 | 0 | 0.03 | 0.29 | 3.78 | 1.47 | 0 |
| 4.45 | 0 | 0 | 7.38 | 0.27 | 0.03 | 0 | 2.34 | 0.25 | 0.16 | 0 | 0.10 | 0.56 | 3.72 | 1.28 | 0 |
| 4.55 | 0 | 0 | 5.63 | 0.45 | 0.01 | 0 | 2.02 | 0.46 | 0.07 | 0 | 0.22 | 0.85 | 3.20 | 1.24 | 0 |
| 4.65 | 0 | 0 | 3.13 | 0.70 | 0.01 | 0.05 | 1.62 | 0.71 | 0.02 | 0 | 0.51 | 1.40 | 2.65 | 1.19 | 0 |
| 4.75 | 0 | 0 | 1.23 | 1.05 | 0.01 | 0 | 0.77 | 0.99 | 0.03 | 0 | 0.94 | 1.84 | 1.79 | 1.15 | 0 |
| 4.85 | 0 | 0 | 0.60 | 1.61 | 0 | 0 | 0.47 | 1.27 | 0.04 | 0 | 1.62 | 1.69 | 1.18 | 1.15 | 0 |
| 4.95 | 0.02 | 0 | 0.20 | 2.21 | 0.04 | 0.08 | 0.18 | 1.61 | 0.10 | 0 | 2.26 | 1.73 | 0.84 | 1.03 | 0 |
| 5.05 | 0.02 | 0 | 0.06 | 2.46 | 0.05 | 0.27 | 0.11 | 1.90 | 0.08 | 0 | 2.87 | 1.54 | 0.73 | 0.80 | 0 |
| 5.15 | 0.04 | 0 | 0 | 2.74 | 0.05 | 0.21 | 0.04 | 2.19 | 0.30 | 0 | 3.15 | 1.09 | 0.60 | 0.70 | 0.06 |
| 5.25 | 0.07 | 0.04 | 0.01 | 2.59 | 0.19 | 0.22 | 0.01 | 2.20 | 0.39 | 0.02 | 3.14 | 0.64 | 0.29 | 0.64 | 0.07 |
| 5.35 | 0.19 | 0.01 | 0 | 2.23 | 0.40 | 0.38 | 0.01 | 2.06 | 0.59 | 0.05 | 2.52 | 0.39 | 0.15 | 0.61 | 0.10 |
| 5.45 | 0.27 | 0.02 | 0.02 | 1.79 | 0.57 | 0.47 | 0.02 | 1.88 | 0.87 | 0.13 | 1.89 | 0.17 | 0.13 | 0.85 | 0.17 |
| 5.55 | 0.71 | 0.06 | 0.01 | 1.33 | 0.84 | 0.77 | 0.02 | 1.61 | 1.03 | 0.18 | 1.21 | 0.05 | 0.14 | 1.01 | 0.47 |
| 5.65 | 1.15 | 0.10 | 0.06 | 0.98 | 1.05 | 0.67 | 0.04 | 1.28 | 1.35 | 0.63 | 0.76 | 0.05 | 0.20 | 1.14 | 0.76 |
| 5.75 | 1.66 | 0.19 | 0.16 | 0.62 | 1.17 | 0.91 | 0.05 | 0.99 | 1.26 | 1.48 | 0.44 | 0 | 0.32 | 1.41 | 0.99 |
| 5.85 | 1.85 | 0.28 | 0.29 | 0.38 | 1.26 | 1.08 | 0.11 | 0.74 | 1.03 | 2.07 | 0.22 | 0.01 | 0.42 | 1.38 | 1.10 |
| 5.95 | 2.44 | 0.33 | 0.50 | 0.27 | 1.12 | 1.78 | 0.17 | 0.51 | 1.15 | 2.69 | 0.12 | 0 | 0.57 | 1.40 | 1.79 |

At 375 K:

| r (Å) | Li–Li | Li–Ag | Li–In | Li–I | Li–Au | Ag–Ag | Ag–In | Ag–I | Ag–Au | In–In | In–I | In–Au | I–I | I–Au | Au–Au |
| --- | --- | --- | --- | --- | --- | --- | --- | --- | --- | --- | --- | --- | --- | --- | --- |
| 2.35 | 0 | 0 | 0 | 0 | 0 | 0 | 0 | 0 | 0 | 0 | 0 | 0 | 0 | 0.03 | 0 |
| 2.45 | 0 | 0 | 0 | 0.25 | 0 | 0 | 0 | 0 | 0 | 0 | 0 | 0 | 0 | 1.69 | 0 |
| 2.55 | 0 | 0 | 0 | 2.08 | 0 | 0 | 0 | 0.13 | 0 | 0 | 0.62 | 0 | 0 | 8.68 | 0 |
| 2.65 | 0 | 0 | 0 | 5.19 | 0.07 | 0.07 | 0 | 1.57 | 0.39 | 0 | 8.47 | 0 | 0 | 4.30 | 0.07 |
| 2.75 | 0 | 0 | 0 | 7.00 | 0.07 | 0.72 | 0 | 4.98 | 1.41 | 0 | 13.27 | 0 | 0 | 0.40 | 0.99 |
| 2.85 | 0 | 0 | 0 | 5.01 | 0.27 | 2.02 | 0 | 6.79 | 4.92 | 0 | 3.91 | 0 | 0 | 0.01 | 2.45 |
| 2.95 | 0 | 0.23 | 0 | 3.43 | 0.72 | 2.77 | 0 | 5.10 | 5.97 | 0 | 0.50 | 0 | 0 | 0 | 5.68 |
| 3.05 | 0 | 0.57 | 0 | 1.46 | 1.26 | 3.66 | 0 | 2.79 | 7.75 | 0 | 0.02 | 0 | 0 | 0 | 5.27 |
| 3.15 | 0 | 0.90 | 0 | 0.71 | 1.73 | 4.49 | 0 | 1.30 | 7.59 | 0 | 0 | 0 | 0 | 0.01 | 4.74 |
| 3.25 | 0 | 1.42 | 0 | 0.23 | 1.82 | 4.40 | 0 | 0.61 | 7.47 | 0 | 0 | 0 | 0 | 0.02 | 4.08 |
| 3.35 | 0 | 1.69 | 0 | 0.10 | 2.69 | 2.59 | 0 | 0.22 | 6.78 | 0 | 0 | 0 | 0 | 0.06 | 2.59 |
| 3.45 | 0 | 1.81 | 0.04 | 0.05 | 2.75 | 2.39 | 0 | 0.16 | 6.55 | 0 | 0 | 0 | 0.01 | 0.19 | 1.51 |
| 3.55 | 0 | 1.47 | 0.02 | 0.02 | 2.84 | 1.74 | 0 | 0.06 | 6.11 | 0 | 0 | 0 | 0.07 | 0.31 | 1.31 |
| 3.65 | 0 | 1.78 | 0.04 | 0 | 2.89 | 1.36 | 0.06 | 0.01 | 6.38 | 0 | 0 | 0 | 0.17 | 0.57 | 0.49 |
| 3.75 | 0 | 1.10 | 0.32 | 0.01 | 2.82 | 0.85 | 0.07 | 0.01 | 4.55 | 0 | 0 | 0 | 0.41 | 0.94 | 0.43 |
| 3.85 | 0 | 0.64 | 0.97 | 0 | 1.64 | 0.58 | 0.32 | 0.01 | 4.24 | 0 | 0 | 0 | 0.84 | 1.15 | 0.34 |
| 3.95 | 0 | 0.32 | 1.81 | 0.01 | 1.09 | 0.38 | 0.54 | 0.01 | 3.05 | 0 | 0 | 0.02 | 1.38 | 1.41 | 0.09 |
| 4.05 | 0 | 0.21 | 3.71 | 0.03 | 0.70 | 0.15 | 0.96 | 0.05 | 2.25 | 0 | 0.01 | 0.02 | 2.05 | 1.56 | 0.06 |
| 4.15 | 0 | 0.07 | 5.38 | 0.06 | 0.39 | 0.12 | 1.33 | 0.03 | 0.93 | 0 | 0 | 0.07 | 2.67 | 1.78 | 0 |
| 4.25 | 0.03 | 0.04 | 7.59 | 0.11 | 0.15 | 0 | 2.20 | 0.09 | 0.69 | 0 | 0.02 | 0.11 | 3.31 | 1.70 | 0 |
| 4.35 | 0 | 0.01 | 8.80 | 0.17 | 0.08 | 0 | 2.42 | 0.18 | 0.34 | 0 | 0.05 | 0.24 | 3.58 | 1.51 | 0 |
| 4.45 | 0 | 0.03 | 7.00 | 0.29 | 0.05 | 0.03 | 2.03 | 0.29 | 0.20 | 0 | 0.19 | 0.40 | 3.47 | 1.41 | 0 |
| 4.55 | 0 | 0 | 5.09 | 0.48 | 0.02 | 0.02 | 2.01 | 0.40 | 0.10 | 0 | 0.35 | 0.64 | 3.18 | 1.32 | 0 |
| 4.65 | 0 | 0 | 3.66 | 0.80 | 0 | 0.02 | 1.48 | 0.71 | 0.02 | 0 | 0.67 | 1.33 | 2.64 | 1.24 | 0.02 |
| 4.75 | 0.04 | 0 | 1.65 | 1.08 | 0.02 | 0.07 | 1.01 | 0.93 | 0.01 | 0 | 1.06 | 1.43 | 1.96 | 1.18 | 0 |
| 4.85 | 0.04 | 0 | 0.87 | 1.50 | 0 | 0.06 | 0.46 | 1.22 | 0.04 | 0 | 1.49 | 1.62 | 1.36 | 1.07 | 0.02 |
| 4.95 | 0.02 | 0 | 0.33 | 1.90 | 0.03 | 0.08 | 0.21 | 1.62 | 0.07 | 0 | 2.03 | 1.51 | 0.98 | 0.95 | 0 |
| 5.05 | 0 | 0.01 | 0.13 | 2.33 | 0.06 | 0.28 | 0.18 | 1.86 | 0.26 | 0 | 2.53 | 1.53 | 0.87 | 0.86 | 0.02 |
| 5.15 | 0.17 | 0 | 0.04 | 2.38 | 0.09 | 0.30 | 0.09 | 2.06 | 0.25 | 0.02 | 2.64 | 1.22 | 0.66 | 0.68 | 0.06 |
| 5.25 | 0.14 | 0 | 0.03 | 2.35 | 0.19 | 0.31 | 0.05 | 2.05 | 0.42 | 0.05 | 2.84 | 0.96 | 0.34 | 0.59 | 0.16 |
| 5.35 | 0.47 | 0.01 | 0.02 | 2.28 | 0.41 | 0.61 | 0.01 | 2.02 | 0.66 | 0.09 | 2.45 | 0.57 | 0.24 | 0.63 | 0.18 |
| 5.45 | 0.59 | 0.03 | 0.01 | 1.82 | 0.45 | 0.57 | 0.01 | 1.91 | 0.96 | 0.35 | 2.01 | 0.32 | 0.17 | 0.81 | 0.37 |
| 5.55 | 0.93 | 0.03 | 0.03 | 1.44 | 0.81 | 0.80 | 0.02 | 1.67 | 1.03 | 0.58 | 1.38 | 0.13 | 0.20 | 0.97 | 0.71 |
| 5.65 | 1.16 | 0.11 | 0.04 | 1.11 | 0.98 | 1.19 | 0.05 | 1.36 | 0.85 | 1.14 | 1.00 | 0.15 | 0.25 | 1.21 | 0.74 |
| 5.75 | 1.55 | 0.13 | 0.16 | 0.79 | 1.07 | 1.48 | 0.04 | 1.13 | 1.00 | 1.53 | 0.67 | 0.03 | 0.33 | 1.40 | 1.38 |
| 5.85 | 2.05 | 0.20 | 0.29 | 0.55 | 1.30 | 1.20 | 0.09 | 0.79 | 1.15 | 2.41 | 0.38 | 0.01 | 0.42 | 1.35 | 2.00 |
| 5.95 | 2.18 | 0.26 | 0.44 | 0.34 | 1.12 | 1.98 | 0.09 | 0.61 | 1.18 | 2.64 | 0.21 | 0.01 | 0.53 | 1.46 | 2.11 |

At 450 K:

| r (Å) | Li–Li | Li–Ag | Li–In | Li–I | Li–Au | Ag–Ag | Ag–In | Ag–I | Ag–Au | In–In | In–I | In–Au | I–I | I–Au | Au–Au |
| --- | --- | --- | --- | --- | --- | --- | --- | --- | --- | --- | --- | --- | --- | --- | --- |
| 2.35 | 0 | 0 | 0 | 0.04 | 0 | 0 | 0 | 0 | 0 | 0 | 0 | 0 | 0 | 0.02 | 0 |
| 2.45 | 0 | 0 | 0 | 0.39 | 0 | 0 | 0 | 0 | 0 | 0 | 0.03 | 0 | 0 | 2.08 | 0 |
| 2.55 | 0 | 0 | 0 | 2.10 | 0.04 | 0 | 0 | 0.20 | 0.08 | 0 | 0.97 | 0 | 0 | 7.72 | 0 |
| 2.65 | 0 | 0 | 0 | 4.76 | 0 | 0.07 | 0 | 1.88 | 0.28 | 0 | 8.44 | 0 | 0 | 4.68 | 0.14 |
| 2.75 | 0 | 0 | 0 | 5.90 | 0.10 | 0.73 | 0 | 5.10 | 2.03 | 0 | 12.25 | 0 | 0 | 0.69 | 1.46 |
| 2.85 | 0 | 0.22 | 0 | 5.06 | 0.28 | 1.81 | 0 | 6.24 | 3.51 | 0 | 4.67 | 0 | 0 | 0.05 | 2.61 |
| 2.95 | 0 | 0.15 | 0 | 3.45 | 0.49 | 2.89 | 0 | 4.81 | 5.87 | 0 | 0.62 | 0 | 0 | 0 | 4.54 |
| 3.05 | 0 | 0.49 | 0 | 1.86 | 1.01 | 2.94 | 0 | 2.78 | 6.45 | 0 | 0.08 | 0 | 0 | 0 | 5.00 |
| 3.15 | 0 | 0.69 | 0 | 0.90 | 1.48 | 2.39 | 0 | 1.36 | 5.91 | 0 | 0.01 | 0 | 0 | 0 | 4.07 |
| 3.25 | 0 | 0.93 | 0 | 0.49 | 1.44 | 3.58 | 0 | 0.72 | 6.57 | 0 | 0 | 0 | 0 | 0.02 | 3.12 |
| 3.35 | 0 | 1.35 | 0 | 0.24 | 2.19 | 3.38 | 0 | 0.37 | 6.05 | 0 | 0 | 0 | 0 | 0.09 | 2.35 |
| 3.45 | 0 | 1.32 | 0.04 | 0.15 | 2.12 | 2.47 | 0 | 0.20 | 5.44 | 0 | 0 | 0 | 0.02 | 0.20 | 2.08 |
| 3.55 | 0 | 1.67 | 0.08 | 0.03 | 2.35 | 1.69 | 0.06 | 0.12 | 5.61 | 0 | 0 | 0 | 0.06 | 0.33 | 1.56 |
| 3.65 | 0 | 1.43 | 0.15 | 0.03 | 2.39 | 1.78 | 0.08 | 0.07 | 5.38 | 0 | 0 | 0 | 0.21 | 0.57 | 1.26 |
| 3.75 | 0 | 1.14 | 0.39 | 0.02 | 2.58 | 1.26 | 0.18 | 0.06 | 4.91 | 0 | 0 | 0.02 | 0.47 | 0.94 | 0.68 |
| 3.85 | 0 | 0.85 | 0.83 | 0.05 | 1.90 | 1.19 | 0.32 | 0.05 | 4.41 | 0 | 0 | 0 | 0.80 | 1.09 | 0.34 |
| 3.95 | 0 | 0.78 | 1.86 | 0.05 | 1.56 | 0.52 | 0.53 | 0.04 | 3.89 | 0 | 0 | 0.03 | 1.32 | 1.38 | 0.26 |
| 4.05 | 0 | 0.42 | 3.02 | 0.05 | 1.34 | 0.31 | 0.94 | 0.05 | 3.26 | 0 | 0 | 0.02 | 1.92 | 1.62 | 0.03 |
| 4.15 | 0 | 0.21 | 4.71 | 0.13 | 0.75 | 0.24 | 1.42 | 0.13 | 2.24 | 0 | 0.01 | 0.03 | 2.56 | 1.65 | 0.15 |
| 4.25 | 0 | 0.11 | 5.51 | 0.17 | 0.70 | 0.11 | 1.68 | 0.18 | 1.57 | 0 | 0.02 | 0.14 | 3.13 | 1.57 | 0 |
| 4.35 | 0 | 0.09 | 7.44 | 0.27 | 0.20 | 0 | 1.94 | 0.26 | 0.95 | 0 | 0.07 | 0.29 | 3.43 | 1.58 | 0.05 |
| 4.45 | 0 | 0.08 | 7.08 | 0.46 | 0.18 | 0 | 1.98 | 0.36 | 0.50 | 0 | 0.13 | 0.47 | 3.48 | 1.40 | 0.03 |
| 4.55 | 0 | 0.01 | 5.90 | 0.57 | 0.04 | 0.07 | 1.99 | 0.60 | 0.16 | 0 | 0.32 | 0.71 | 3.17 | 1.34 | 0 |
| 4.65 | 0.02 | 0 | 4.27 | 0.81 | 0.05 | 0.07 | 1.48 | 0.77 | 0.12 | 0 | 0.59 | 0.98 | 2.70 | 1.23 | 0 |
| 4.75 | 0.02 | 0 | 2.86 | 1.16 | 0 | 0.02 | 1.11 | 1.01 | 0.07 | 0 | 0.94 | 1.33 | 2.07 | 1.22 | 0 |
| 4.85 | 0.04 | 0 | 1.32 | 1.43 | 0 | 0.06 | 0.73 | 1.21 | 0.09 | 0 | 1.49 | 1.69 | 1.47 | 1.16 | 0 |
| 4.95 | 0.02 | 0.02 | 0.82 | 1.75 | 0.02 | 0.16 | 0.38 | 1.41 | 0.11 | 0 | 1.97 | 1.54 | 1.06 | 0.95 | 0 |
| 5.05 | 0.04 | 0.01 | 0.45 | 2.05 | 0.02 | 0.20 | 0.25 | 1.73 | 0.18 | 0 | 2.49 | 1.43 | 0.94 | 0.79 | 0 |
| 5.15 | 0.17 | 0.02 | 0.13 | 2.14 | 0.11 | 0.23 | 0.15 | 1.75 | 0.12 | 0.06 | 2.67 | 1.28 | 0.69 | 0.81 | 0.06 |
| 5.25 | 0.11 | 0 | 0.10 | 2.23 | 0.18 | 0.35 | 0.09 | 1.89 | 0.39 | 0 | 2.58 | 0.94 | 0.44 | 0.70 | 0.02 |
| 5.35 | 0.26 | 0.05 | 0.11 | 1.97 | 0.23 | 0.51 | 0.04 | 1.74 | 0.54 | 0.02 | 2.43 | 0.58 | 0.26 | 0.73 | 0.09 |
| 5.45 | 0.46 | 0.03 | 0.09 | 1.71 | 0.40 | 0.39 | 0.09 | 1.68 | 0.78 | 0.07 | 2.11 | 0.41 | 0.19 | 0.88 | 0.25 |
| 5.55 | 0.74 | 0.13 | 0.17 | 1.51 | 0.56 | 0.66 | 0.05 | 1.44 | 0.87 | 0.20 | 1.52 | 0.31 | 0.19 | 0.89 | 0.54 |
| 5.65 | 1.08 | 0.07 | 0.16 | 1.11 | 0.71 | 0.84 | 0.07 | 1.35 | 1.01 | 0.71 | 1.14 | 0.11 | 0.24 | 1.01 | 0.49 |
| 5.75 | 1.18 | 0.20 | 0.37 | 0.90 | 1.14 | 1.09 | 0.14 | 1.18 | 1.20 | 0.87 | 0.78 | 0.07 | 0.29 | 1.24 | 0.89 |
| 5.85 | 1.64 | 0.34 | 0.59 | 0.71 | 1.06 | 1.06 | 0.13 | 0.95 | 1.29 | 1.73 | 0.44 | 0 | 0.41 | 1.32 | 1.17 |
| 5.95 | 1.92 | 0.32 | 0.62 | 0.52 | 1.32 | 1.70 | 0.26 | 0.84 | 1.40 | 2.19 | 0.27 | 0.02 | 0.53 | 1.33 | 1.46 |

At 550 K:

| r (Å) | Li–Li | Li–Ag | Li–In | Li–I | Li–Au | Ag–Ag | Ag–In | Ag–I | Ag–Au | In–In | In–I | In–Au | I–I | I–Au | Au–Au |
| --- | --- | --- | --- | --- | --- | --- | --- | --- | --- | --- | --- | --- | --- | --- | --- |
| 2.35 | 0 | 0 | 0 | 0.08 | 0 | 0 | 0 | 0 | 0 | 0 | 0 | 0 | 0 | 0.05 | 0 |
| 2.45 | 0 | 0 | 0 | 0.75 | 0.04 | 0 | 0 | 0.03 | 0 | 0 | 0.01 | 0 | 0 | 2.25 | 0 |
| 2.55 | 0 | 0 | 0 | 2.51 | 0.23 | 0 | 0 | 0.47 | 0.19 | 0 | 1.17 | 0 | 0 | 7.18 | 0.23 |
| 2.65 | 0 | 0.11 | 0 | 4.31 | 0.22 | 0.43 | 0 | 2.56 | 0.76 | 0 | 8.51 | 0 | 0 | 4.84 | 0.36 |
| 2.75 | 0 | 0 | 0 | 5.15 | 0.40 | 0.88 | 0 | 4.99 | 2.48 | 0 | 11.35 | 0 | 0 | 0.90 | 1.75 |
| 2.85 | 0 | 0.28 | 0 | 4.61 | 0.31 | 1.87 | 0 | 5.34 | 4.57 | 0 | 5.07 | 0 | 0 | 0.11 | 3.02 |
| 2.95 | 0 | 0.20 | 0 | 3.33 | 0.56 | 2.39 | 0 | 4.17 | 6.40 | 0 | 0.97 | 0 | 0 | 0.01 | 4.12 |
| 3.05 | 0 | 0.66 | 0 | 1.96 | 0.85 | 2.68 | 0.03 | 2.65 | 5.84 | 0 | 0.10 | 0 | 0 | 0.02 | 3.88 |
| 3.15 | 0 | 0.64 | 0.03 | 1.10 | 1.47 | 3.30 | 0 | 1.46 | 5.86 | 0 | 0.01 | 0 | 0 | 0.05 | 3.86 |
| 3.25 | 0 | 0.75 | 0.05 | 0.67 | 1.47 | 2.61 | 0 | 0.93 | 6.25 | 0 | 0 | 0 | 0 | 0.10 | 3.14 |
| 3.35 | 0 | 1.25 | 0.16 | 0.35 | 2.06 | 2.67 | 0.02 | 0.47 | 5.68 | 0 | 0 | 0 | 0.01 | 0.14 | 2.87 |
| 3.45 | 0 | 1.26 | 0.09 | 0.25 | 2.33 | 1.93 | 0.09 | 0.30 | 4.97 | 0 | 0 | 0 | 0.03 | 0.33 | 1.90 |
| 3.55 | 0 | 1.40 | 0.24 | 0.16 | 2.14 | 1.86 | 0.08 | 0.21 | 5.08 | 0 | 0 | 0 | 0.15 | 0.53 | 1.58 |
| 3.65 | 0 | 1.07 | 0.36 | 0.11 | 1.99 | 1.95 | 0.11 | 0.15 | 4.98 | 0 | 0 | 0.02 | 0.31 | 0.68 | 0.80 |
| 3.75 | 0 | 1.39 | 0.69 | 0.07 | 1.97 | 1.56 | 0.32 | 0.14 | 4.53 | 0 | 0 | 0.02 | 0.54 | 0.95 | 0.76 |
| 3.85 | 0 | 1.00 | 1.22 | 0.07 | 1.93 | 1.31 | 0.38 | 0.11 | 4.09 | 0 | 0 | 0.02 | 0.91 | 1.15 | 0.75 |
| 3.95 | 0 | 0.47 | 2.11 | 0.11 | 1.47 | 0.49 | 0.73 | 0.10 | 3.81 | 0 | 0.01 | 0.05 | 1.42 | 1.20 | 0.43 |
| 4.05 | 0.03 | 0.61 | 3.77 | 0.17 | 1.18 | 0.50 | 0.93 | 0.10 | 3.36 | 0 | 0.01 | 0.05 | 2.01 | 1.46 | 0.16 |
| 4.15 | 0 | 0.38 | 4.47 | 0.21 | 0.89 | 0.30 | 1.30 | 0.19 | 2.55 | 0 | 0.05 | 0.09 | 2.50 | 1.36 | 0.03 |
| 4.25 | 0 | 0.14 | 5.29 | 0.28 | 0.67 | 0.09 | 1.72 | 0.25 | 1.70 | 0 | 0.07 | 0.30 | 2.90 | 1.53 | 0.11 |
| 4.35 | 0.08 | 0.09 | 6.31 | 0.39 | 0.34 | 0.14 | 1.78 | 0.35 | 1.07 | 0 | 0.12 | 0.38 | 3.15 | 1.44 | 0.03 |
| 4.45 | 0 | 0.05 | 5.81 | 0.53 | 0.31 | 0.10 | 1.75 | 0.47 | 0.57 | 0 | 0.30 | 0.64 | 3.16 | 1.35 | 0.03 |
| 4.55 | 0 | 0.02 | 5.45 | 0.66 | 0.26 | 0.12 | 1.76 | 0.60 | 0.53 | 0 | 0.43 | 1.02 | 2.86 | 1.42 | 0 |
| 4.65 | 0.09 | 0.01 | 4.11 | 0.88 | 0.12 | 0.12 | 1.45 | 0.71 | 0.34 | 0 | 0.75 | 1.10 | 2.48 | 1.17 | 0 |
| 4.75 | 0.05 | 0.02 | 3.26 | 1.17 | 0.11 | 0.14 | 0.99 | 0.99 | 0.27 | 0 | 0.95 | 1.28 | 2.10 | 1.14 | 0.02 |
| 4.85 | 0.09 | 0.01 | 1.66 | 1.34 | 0.07 | 0.11 | 0.78 | 1.24 | 0.11 | 0 | 1.48 | 1.28 | 1.64 | 1.03 | 0.02 |
| 4.95 | 0.19 | 0.01 | 1.00 | 1.54 | 0.06 | 0.29 | 0.44 | 1.36 | 0.18 | 0.02 | 1.80 | 1.22 | 1.28 | 1.01 | 0.04 |
| 5.05 | 0.24 | 0.02 | 0.51 | 1.76 | 0.14 | 0.32 | 0.27 | 1.46 | 0.18 | 0.04 | 2.09 | 1.34 | 1.08 | 0.89 | 0.06 |
| 5.15 | 0.37 | 0.07 | 0.32 | 1.96 | 0.13 | 0.31 | 0.24 | 1.60 | 0.32 | 0 | 2.25 | 1.08 | 0.79 | 0.86 | 0.06 |
| 5.25 | 0.31 | 0.06 | 0.28 | 1.90 | 0.20 | 0.41 | 0.13 | 1.71 | 0.42 | 0.11 | 2.36 | 0.83 | 0.53 | 0.73 | 0.11 |
| 5.35 | 0.43 | 0.04 | 0.25 | 1.78 | 0.48 | 0.43 | 0.14 | 1.68 | 0.54 | 0.16 | 2.23 | 0.62 | 0.37 | 0.84 | 0.20 |
| 5.45 | 0.74 | 0.10 | 0.22 | 1.63 | 0.45 | 0.60 | 0.10 | 1.57 | 0.68 | 0.36 | 2.04 | 0.41 | 0.27 | 0.85 | 0.36 |
| 5.55 | 0.86 | 0.16 | 0.24 | 1.43 | 0.54 | 0.91 | 0.12 | 1.46 | 0.84 | 0.43 | 1.63 | 0.38 | 0.27 | 0.96 | 0.54 |
| 5.65 | 0.86 | 0.15 | 0.25 | 1.21 | 0.72 | 0.97 | 0.10 | 1.33 | 1.01 | 0.65 | 1.25 | 0.19 | 0.29 | 1.05 | 0.67 |
| 5.75 | 1.39 | 0.30 | 0.34 | 1.04 | 0.76 | 1.08 | 0.11 | 1.14 | 1.16 | 1.03 | 0.92 | 0.13 | 0.33 | 1.11 | 0.80 |
| 5.85 | 1.48 | 0.29 | 0.44 | 0.86 | 1.13 | 1.19 | 0.19 | 1.05 | 1.33 | 1.83 | 0.66 | 0.07 | 0.41 | 1.23 | 1.25 |
| 5.95 | 1.68 | 0.42 | 0.61 | 0.67 | 1.19 | 1.57 | 0.18 | 0.92 | 1.46 | 2.00 | 0.42 | 0.04 | 0.48 | 1.28 | 1.31 |

At 625 K:

| r (Å) | Li–Li | Li–Ag | Li–In | Li–I | Li–Au | Ag–Ag | Ag–In | Ag–I | Ag–Au | In–In | In–I | In–Au | I–I | I–Au | Au–Au |
| --- | --- | --- | --- | --- | --- | --- | --- | --- | --- | --- | --- | --- | --- | --- | --- |
| 2.35 | 0 | 0 | 0 | 0.25 | 0 | 0 | 0 | 0 | 0 | 0 | 0 | 0 | 0 | 0.13 | 0 |
| 2.45 | 0 | 0 | 0 | 0.93 | 0.18 | 0 | 0 | 0.06 | 0.04 | 0 | 0.08 | 0 | 0 | 2.18 | 0 |
| 2.55 | 0 | 0 | 0 | 2.48 | 0.55 | 0.24 | 0 | 0.80 | 0.47 | 0 | 1.93 | 0 | 0 | 6.93 | 0 |
| 2.65 | 0 | 0.04 | 0 | 3.83 | 0.59 | 0.58 | 0 | 3.01 | 1.69 | 0 | 8.29 | 0 | 0 | 4.65 | 0.51 |
| 2.75 | 0 | 0.03 | 0 | 4.50 | 1.06 | 1.02 | 0 | 4.86 | 3.21 | 0 | 10.13 | 0 | 0 | 1.37 | 1.91 |
| 2.85 | 0 | 0.26 | 0.03 | 3.90 | 0.93 | 1.79 | 0.06 | 4.52 | 5.16 | 0 | 4.97 | 0 | 0 | 0.26 | 4.03 |
| 2.95 | 0.06 | 0.30 | 0.03 | 3.04 | 0.93 | 2.33 | 0.03 | 3.76 | 6.47 | 0 | 1.68 | 0.09 | 0 | 0.18 | 4.35 |
| 3.05 | 0 | 0.30 | 0.28 | 2.09 | 1.17 | 1.78 | 0.03 | 2.36 | 6.19 | 0 | 0.41 | 0.03 | 0 | 0.08 | 3.08 |
| 3.15 | 0.10 | 0.57 | 0.26 | 1.35 | 1.41 | 2.09 | 0.08 | 1.44 | 4.91 | 0 | 0.07 | 0.05 | 0 | 0.14 | 3.09 |
| 3.25 | 0.10 | 0.71 | 0.69 | 0.89 | 1.28 | 2.31 | 0 | 0.94 | 4.27 | 0 | 0.02 | 0.07 | 0 | 0.22 | 2.30 |
| 3.35 | 0.05 | 0.81 | 0.65 | 0.69 | 0.99 | 1.76 | 0.14 | 0.65 | 4.43 | 0 | 0 | 0.07 | 0.02 | 0.33 | 2.31 |
| 3.45 | 0.04 | 0.74 | 0.94 | 0.49 | 1.22 | 2.09 | 0.11 | 0.45 | 3.64 | 0 | 0 | 0.19 | 0.06 | 0.52 | 1.18 |
| 3.55 | 0.12 | 0.91 | 0.95 | 0.35 | 1.56 | 2.10 | 0.16 | 0.36 | 4.32 | 0 | 0 | 0.14 | 0.17 | 0.62 | 1.52 |
| 3.65 | 0.27 | 0.80 | 1.17 | 0.40 | 1.38 | 1.71 | 0.29 | 0.37 | 3.48 | 0 | 0 | 0.10 | 0.36 | 0.76 | 0.78 |
| 3.75 | 0.26 | 1.01 | 1.33 | 0.31 | 1.35 | 1.44 | 0.31 | 0.30 | 3.84 | 0 | 0.01 | 0.20 | 0.66 | 0.94 | 0.63 |
| 3.85 | 0.28 | 0.85 | 1.23 | 0.34 | 1.44 | 1.50 | 0.40 | 0.32 | 3.65 | 0 | 0.01 | 0.37 | 0.99 | 1.06 | 0.52 |
| 3.95 | 0.57 | 0.61 | 1.61 | 0.32 | 1.15 | 1.20 | 0.55 | 0.29 | 3.39 | 0 | 0.02 | 0.33 | 1.47 | 1.22 | 0.23 |
| 4.05 | 0.44 | 0.71 | 2.63 | 0.38 | 1.01 | 1.20 | 0.58 | 0.40 | 2.83 | 0 | 0.03 | 0.36 | 1.95 | 1.28 | 0.41 |
| 4.15 | 0.60 | 0.63 | 2.80 | 0.44 | 0.75 | 0.87 | 0.80 | 0.37 | 2.27 | 0 | 0.09 | 0.33 | 2.42 | 1.29 | 0.36 |
| 4.25 | 0.69 | 0.57 | 3.72 | 0.44 | 0.72 | 0.84 | 0.98 | 0.43 | 1.98 | 0 | 0.14 | 0.46 | 2.66 | 1.24 | 0.20 |
| 4.35 | 0.69 | 0.65 | 3.73 | 0.55 | 0.56 | 0.99 | 1.22 | 0.57 | 1.40 | 0 | 0.24 | 0.51 | 2.86 | 1.33 | 0.19 |
| 4.45 | 0.52 | 0.53 | 3.86 | 0.56 | 0.56 | 0.68 | 1.22 | 0.51 | 1.16 | 0 | 0.35 | 0.43 | 2.85 | 1.28 | 0.21 |
| 4.55 | 1.03 | 0.55 | 3.77 | 0.71 | 0.53 | 0.80 | 1.29 | 0.74 | 0.98 | 0 | 0.54 | 0.64 | 2.70 | 1.21 | 0.12 |
| 4.65 | 0.91 | 0.47 | 3.30 | 0.84 | 0.55 | 0.55 | 1.11 | 0.82 | 0.92 | 0 | 0.80 | 0.82 | 2.41 | 1.18 | 0.14 |
| 4.75 | 0.99 | 0.63 | 2.78 | 0.94 | 0.41 | 0.66 | 1.14 | 0.90 | 0.75 | 0 | 1.06 | 0.95 | 2.05 | 1.12 | 0.12 |
| 4.85 | 0.51 | 0.58 | 2.34 | 1.08 | 0.46 | 0.75 | 0.91 | 1.03 | 0.68 | 0.02 | 1.37 | 0.84 | 1.67 | 1.02 | 0.17 |
| 4.95 | 0.87 | 0.38 | 1.70 | 1.23 | 0.50 | 0.72 | 0.78 | 1.07 | 0.71 | 0.02 | 1.58 | 1.04 | 1.38 | 0.94 | 0.19 |
| 5.05 | 0.90 | 0.52 | 1.43 | 1.31 | 0.36 | 0.65 | 0.38 | 1.32 | 0.65 | 0.04 | 1.79 | 1.13 | 1.22 | 0.86 | 0.24 |
| 5.15 | 0.82 | 0.41 | 1.08 | 1.39 | 0.59 | 0.82 | 0.41 | 1.25 | 0.91 | 0.12 | 2.04 | 0.85 | 0.96 | 0.85 | 0.25 |
| 5.25 | 0.96 | 0.47 | 1.09 | 1.41 | 0.51 | 0.60 | 0.30 | 1.28 | 0.88 | 0.09 | 1.95 | 0.84 | 0.73 | 0.94 | 0.26 |
| 5.35 | 0.76 | 0.51 | 0.88 | 1.46 | 0.64 | 1.01 | 0.25 | 1.39 | 0.92 | 0.27 | 1.90 | 0.74 | 0.51 | 0.94 | 0.40 |
| 5.45 | 0.80 | 0.58 | 0.58 | 1.30 | 0.65 | 0.93 | 0.27 | 1.31 | 0.85 | 0.28 | 1.72 | 0.60 | 0.44 | 0.94 | 0.61 |
| 5.55 | 0.93 | 0.63 | 0.59 | 1.30 | 0.62 | 1.20 | 0.24 | 1.24 | 0.90 | 0.72 | 1.59 | 0.29 | 0.37 | 0.96 | 0.71 |
| 5.65 | 0.84 | 0.58 | 0.45 | 1.13 | 0.75 | 1.25 | 0.30 | 1.27 | 1.17 | 0.89 | 1.32 | 0.27 | 0.35 | 1.04 | 0.79 |
| 5.75 | 1.08 | 0.60 | 0.53 | 1.12 | 0.80 | 1.24 | 0.17 | 1.16 | 1.42 | 1.11 | 1.08 | 0.30 | 0.39 | 1.15 | 1.08 |
| 5.85 | 0.74 | 0.70 | 0.51 | 0.99 | 0.86 | 1.56 | 0.33 | 1.03 | 1.20 | 1.33 | 0.88 | 0.30 | 0.41 | 1.17 | 1.48 |
| 5.95 | 0.83 | 0.66 | 0.68 | 0.94 | 0.90 | 1.29 | 0.42 | 0.98 | 1.19 | 1.65 | 0.74 | 0.19 | 0.46 | 1.14 | 1.62 |

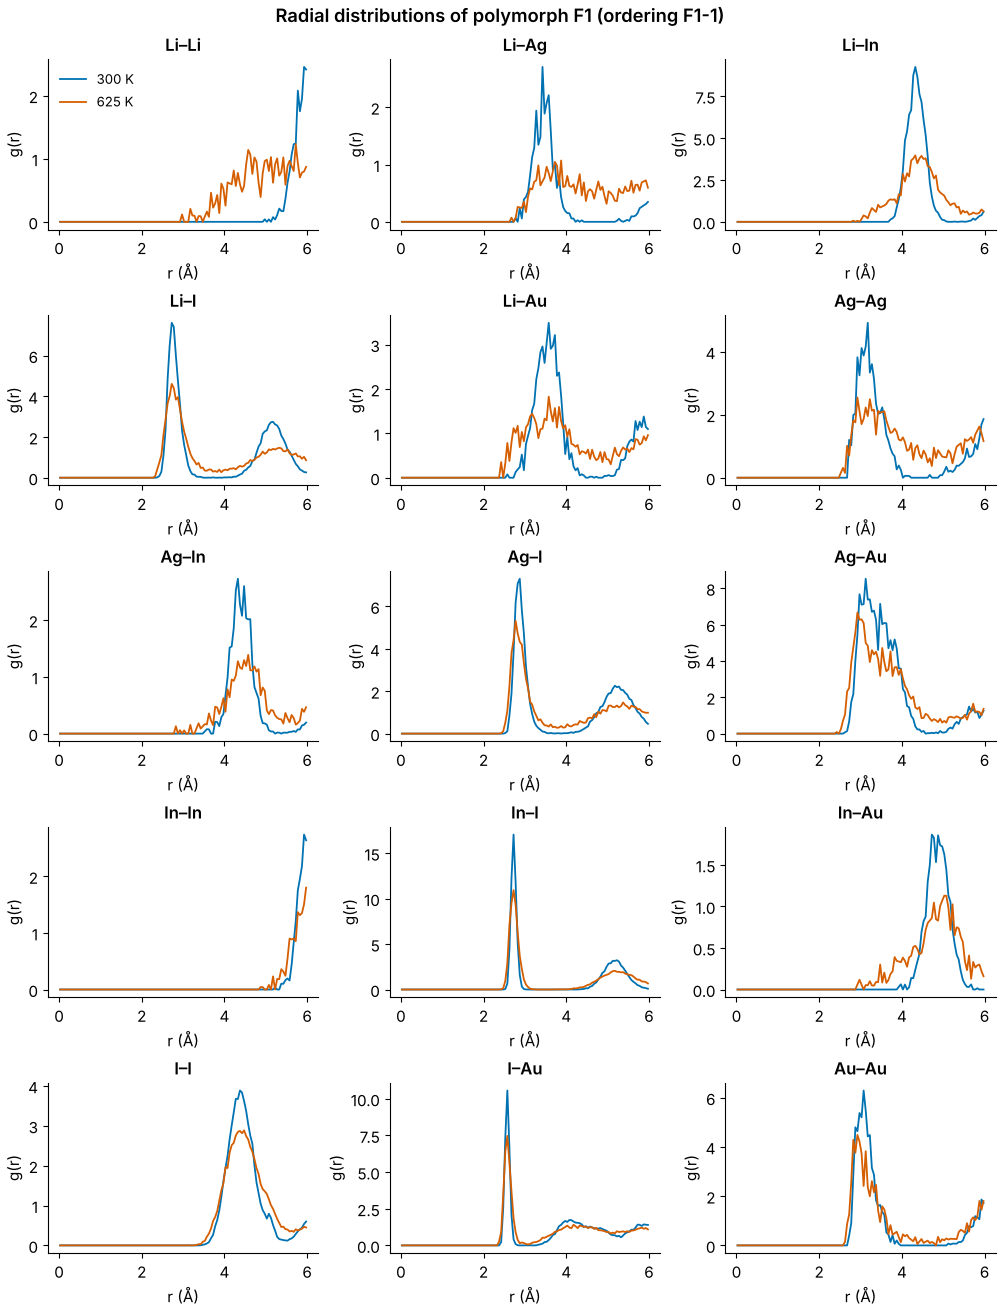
The radial distribution of each pair of elements in polymorph F1 (ordering F1-1), at 300 and 625 K.

The number of neighbours is the integral of 4πr²ρ g(r) out to the minimum after the first peak, on the finer steps. A peak under 0.8 doesn't count, and a pair is left out unless g(r), smoothed, then falls to under 1 and under 0.6 of the peak within the range gathered.

| T (K) | Pair | Peak (Å) | Height | Minimum (Å) | Of the second round the first | Of the first round the second |
| --- | --- | --- | --- | --- | --- | --- |
| 300 | Li–Ag | 3.43 | 2.7 | 4.55 | 0.50 | 0.50 |
| 375 | Li–Ag | 3.43 | 2.2 | 4.65 | 0.50 | 0.50 |
| 450 | Li–Ag | 3.58 | 1.8 | 4.70 | 0.50 | 0.50 |
| 550 | Li–Ag | 3.53 | 1.6 | 5.00 | 0.50 | 0.50 |
| 625 | Li–Ag | 3.88 | 1.1 | 5.20 | 0.76 | 0.76 |
| 300 | Li–In | 4.33 | 9.2 | 5.25 | 3.00 | 3.00 |
| 375 | Li–In | 4.38 | 9.0 | 5.40 | 3.00 | 3.00 |
| 450 | Li–In | 4.33 | 7.6 | 5.25 | 2.99 | 2.99 |
| 550 | Li–In | 4.33 | 6.7 | 5.55 | 3.02 | 3.02 |
| 625 | Li–In | 4.48 | 3.9 | 5.70 | 2.91 | 2.91 |
| 300 | Li–I | 2.73 | 7.6 | 3.60 | 4.00 | 0.67 |
| 375 | Li–I | 2.78 | 7.5 | 3.90 | 4.00 | 0.67 |
| 450 | Li–I | 2.78 | 6.1 | 3.75 | 3.99 | 0.67 |
| 550 | Li–I | 2.73 | 5.3 | 3.80 | 4.01 | 0.67 |
| 625 | Li–I | 2.73 | 4.6 | 3.85 | 4.13 | 0.69 |
| 300 | Li–Au | 3.58 | 3.5 | 4.80 | 1.00 | 1.00 |
| 375 | Li–Au | 3.73 | 3.4 | 4.70 | 1.00 | 1.00 |
| 450 | Li–Au | 3.73 | 2.8 | 4.80 | 1.00 | 1.00 |
| 550 | Li–Au | 3.48 | 2.7 | 4.90 | 1.00 | 1.00 |
| 300 | Ag–Ag | 3.18 | 4.9 | 4.35 | 1.00 | 1.00 |
| 375 | Ag–Ag | 3.28 | 4.9 | 4.35 | 1.00 | 1.00 |
| 450 | Ag–Ag | 3.28 | 4.5 | 4.40 | 1.00 | 1.00 |
| 550 | Ag–Ag | 3.12 | 4.1 | 4.30 | 0.97 | 0.97 |
| 625 | Ag–Ag | 3.23 | 2.5 | 4.70 | 1.21 | 1.21 |
| 300 | Ag–In | 4.33 | 2.7 | 5.40 | 1.00 | 1.00 |
| 375 | Ag–In | 4.33 | 2.5 | 5.45 | 1.00 | 1.00 |
| 450 | Ag–In | 4.53 | 2.2 | 5.55 | 1.01 | 1.01 |
| 550 | Ag–In | 4.33 | 2.1 | 5.70 | 1.02 | 1.02 |
| 625 | Ag–In | 4.58 | 1.4 | 5.75 | 0.96 | 0.96 |
| 300 | Ag–I | 2.88 | 7.3 | 3.80 | 4.00 | 0.67 |
| 375 | Ag–I | 2.88 | 7.0 | 3.90 | 4.00 | 0.67 |
| 450 | Ag–I | 2.83 | 6.4 | 4.00 | 4.02 | 0.67 |
| 550 | Ag–I | 2.83 | 5.4 | 4.00 | 4.04 | 0.67 |
| 625 | Ag–I | 2.78 | 5.3 | 3.80 | 3.96 | 0.66 |
| 300 | Ag–Au | 3.12 | 8.5 | 4.70 | 3.00 | 3.00 |
| 375 | Ag–Au | 3.08 | 8.9 | 4.75 | 3.00 | 3.00 |
| 450 | Ag–Au | 3.23 | 7.1 | 4.80 | 3.00 | 3.00 |
| 550 | Ag–Au | 2.98 | 7.0 | 4.95 | 3.02 | 3.02 |
| 625 | Ag–Au | 2.93 | 6.7 | 5.00 | 2.91 | 2.91 |
| 300 | In–I | 2.73 | 17.0 | 3.20 | 4.00 | 0.67 |
| 375 | In–I | 2.73 | 14.9 | 3.25 | 4.00 | 0.67 |
| 450 | In–I | 2.73 | 13.8 | 3.30 | 4.00 | 0.67 |
| 550 | In–I | 2.73 | 12.2 | 3.30 | 4.00 | 0.67 |
| 625 | In–I | 2.73 | 10.9 | 3.45 | 4.00 | 0.67 |
| 300 | I–I | 4.38 | 3.9 | 5.50 | 12.02 | 12.02 |
| 375 | I–I | 4.38 | 3.6 | 5.50 | 12.05 | 12.05 |
| 450 | I–I | 4.38 | 3.5 | 5.55 | 12.05 | 12.05 |
| 550 | I–I | 4.38 | 3.3 | 5.55 | 12.09 | 12.09 |
| 625 | I–I | 4.48 | 2.9 | 5.65 | 12.27 | 12.27 |
| 300 | I–Au | 2.58 | 10.6 | 3.00 | 0.33 | 2.00 |
| 375 | I–Au | 2.58 | 9.8 | 3.00 | 0.33 | 2.00 |
| 450 | I–Au | 2.58 | 8.1 | 3.10 | 0.33 | 2.00 |
| 550 | I–Au | 2.58 | 7.8 | 3.05 | 0.33 | 2.01 |
| 625 | I–Au | 2.58 | 7.5 | 3.10 | 0.34 | 2.05 |
| 300 | Au–Au | 3.08 | 6.3 | 4.10 | 1.00 | 1.00 |
| 375 | Au–Au | 2.98 | 6.4 | 4.25 | 1.00 | 1.00 |
| 450 | Au–Au | 3.08 | 5.4 | 4.65 | 1.00 | 1.00 |
| 550 | Au–Au | 3.08 | 4.5 | 4.60 | 1.00 | 1.00 |
| 625 | Au–Au | 2.93 | 4.5 | 4.75 | 0.94 | 0.94 |

#### Vibrational spectra

Each element's spectrum is the power of the Fourier transform of its velocities, in overlapping windows of 4 ps, with the frequencies corrected for the time step. For comparison the 720 harmonic modes of the same box were found at 0 K by finite displacements, up to 9.7 THz, and none is imaginary beyond 0.3i THz. The difference between the two is from expansion and anharmonic motion.

The spectrum of Li in 1/THz, smoothed by a Gaussian of σ = 0.15 THz, up to 11.1 THz and without the empty rows:

| THz | Harmonic | 300 K | 375 K | 450 K | 550 K | 625 K |
| --- | --- | --- | --- | --- | --- | --- |
| 0.12 | 0.001 | 0.002 | 0.002 | 0.002 | 0.003 | 0.027 |
| 0.38 | 0.004 | 0.008 | 0.009 | 0.009 | 0.011 | 0.039 |
| 0.62 | 0.013 | 0.016 | 0.017 | 0.019 | 0.020 | 0.046 |
| 0.88 | 0.020 | 0.020 | 0.023 | 0.024 | 0.026 | 0.047 |
| 1.12 | 0.022 | 0.022 | 0.025 | 0.025 | 0.029 | 0.049 |
| 1.38 | 0.026 | 0.025 | 0.026 | 0.027 | 0.030 | 0.049 |
| 1.62 | 0.026 | 0.023 | 0.025 | 0.024 | 0.028 | 0.046 |
| 1.88 | 0.018 | 0.017 | 0.019 | 0.017 | 0.024 | 0.042 |
| 2.12 | 0.006 | 0.009 | 0.012 | 0.012 | 0.020 | 0.046 |
| 2.38 | 0.003 | 0.006 | 0.008 | 0.010 | 0.018 | 0.050 |
| 2.62 | 0.002 | 0.005 | 0.007 | 0.010 | 0.019 | 0.054 |
| 2.88 | 0.002 | 0.004 | 0.007 | 0.011 | 0.022 | 0.061 |
| 3.12 | 0.000 | 0.005 | 0.007 | 0.012 | 0.025 | 0.068 |
| 3.38 | 0.000 | 0.005 | 0.008 | 0.014 | 0.029 | 0.069 |
| 3.62 | 0.001 | 0.005 | 0.009 | 0.016 | 0.034 | 0.070 |
| 3.88 | 0.001 | 0.007 | 0.011 | 0.021 | 0.039 | 0.077 |
| 4.12 | 0.001 | 0.009 | 0.014 | 0.027 | 0.045 | 0.081 |
| 4.38 | 0.001 | 0.011 | 0.018 | 0.034 | 0.054 | 0.081 |
| 4.62 | 0.001 | 0.014 | 0.026 | 0.045 | 0.065 | 0.083 |
| 4.88 | 0.000 | 0.024 | 0.044 | 0.066 | 0.078 | 0.089 |
| 5.12 | 0.002 | 0.040 | 0.063 | 0.086 | 0.085 | 0.094 |
| 5.38 | 0.011 | 0.050 | 0.072 | 0.094 | 0.091 | 0.098 |
| 5.62 | 0.008 | 0.058 | 0.078 | 0.101 | 0.101 | 0.105 |
| 5.88 | 0.009 | 0.071 | 0.094 | 0.116 | 0.119 | 0.111 |
| 6.12 | 0.008 | 0.087 | 0.117 | 0.138 | 0.144 | 0.120 |
| 6.38 | 0.001 | 0.117 | 0.142 | 0.171 | 0.168 | 0.130 |
| 6.62 | 0.000 | 0.164 | 0.174 | 0.204 | 0.193 | 0.134 |
| 6.88 | 0.001 | 0.207 | 0.206 | 0.234 | 0.217 | 0.136 |
| 7.12 | 0.055 | 0.239 | 0.239 | 0.269 | 0.226 | 0.133 |
| 7.38 | 0.281 | 0.274 | 0.279 | 0.293 | 0.225 | 0.131 |
| 7.62 | 0.261 | 0.321 | 0.301 | 0.288 | 0.223 | 0.140 |
| 7.88 | 0.033 | 0.356 | 0.301 | 0.268 | 0.212 | 0.143 |
| 8.12 | 0.188 | 0.340 | 0.283 | 0.235 | 0.187 | 0.134 |
| 8.38 | 0.806 | 0.289 | 0.257 | 0.188 | 0.162 | 0.122 |
| 8.62 | 0.764 | 0.240 | 0.219 | 0.149 | 0.143 | 0.115 |
| 8.88 | 0.264 | 0.197 | 0.168 | 0.116 | 0.124 | 0.109 |
| 9.12 | 0.425 | 0.152 | 0.127 | 0.088 | 0.103 | 0.097 |
| 9.38 | 0.197 | 0.109 | 0.097 | 0.069 | 0.086 | 0.083 |
| 9.62 | 0.411 | 0.077 | 0.072 | 0.056 | 0.071 | 0.072 |
| 9.88 | 0.127 | 0.057 | 0.055 | 0.045 | 0.055 | 0.064 |
| 10.12 | 0.003 | 0.045 | 0.042 | 0.037 | 0.044 | 0.058 |
| 10.38 | 0.000 | 0.034 | 0.033 | 0.031 | 0.038 | 0.052 |
| 10.62 | 0.000 | 0.025 | 0.028 | 0.028 | 0.033 | 0.045 |
| 10.88 | 0.000 | 0.020 | 0.023 | 0.023 | 0.028 | 0.038 |
| 11.12 | 0.000 | 0.017 | 0.019 | 0.019 | 0.024 | 0.033 |

The spectrum of Ag in 1/THz, smoothed by a Gaussian of σ = 0.15 THz, up to 11.1 THz and without the empty rows:

| THz | Harmonic | 300 K | 375 K | 450 K | 550 K | 625 K |
| --- | --- | --- | --- | --- | --- | --- |
| 0.12 | 0.014 | 0.079 | 0.077 | 0.081 | 0.095 | 0.204 |
| 0.38 | 0.101 | 0.271 | 0.272 | 0.284 | 0.308 | 0.392 |
| 0.62 | 0.351 | 0.463 | 0.468 | 0.499 | 0.511 | 0.494 |
| 0.88 | 0.493 | 0.481 | 0.476 | 0.516 | 0.491 | 0.433 |
| 1.12 | 0.481 | 0.378 | 0.375 | 0.385 | 0.351 | 0.314 |
| 1.38 | 0.335 | 0.253 | 0.269 | 0.254 | 0.252 | 0.223 |
| 1.62 | 0.182 | 0.167 | 0.184 | 0.177 | 0.193 | 0.167 |
| 1.88 | 0.088 | 0.138 | 0.152 | 0.148 | 0.152 | 0.139 |
| 2.12 | 0.161 | 0.152 | 0.161 | 0.157 | 0.139 | 0.134 |
| 2.38 | 0.274 | 0.186 | 0.184 | 0.177 | 0.154 | 0.140 |
| 2.62 | 0.290 | 0.214 | 0.202 | 0.188 | 0.176 | 0.150 |
| 2.88 | 0.368 | 0.224 | 0.219 | 0.196 | 0.192 | 0.156 |
| 3.12 | 0.115 | 0.221 | 0.230 | 0.199 | 0.186 | 0.154 |
| 3.38 | 0.088 | 0.218 | 0.205 | 0.183 | 0.167 | 0.149 |
| 3.62 | 0.416 | 0.181 | 0.152 | 0.145 | 0.145 | 0.135 |
| 3.88 | 0.158 | 0.112 | 0.099 | 0.100 | 0.112 | 0.112 |
| 4.12 | 0.014 | 0.062 | 0.061 | 0.069 | 0.081 | 0.087 |
| 4.38 | 0.010 | 0.043 | 0.044 | 0.050 | 0.063 | 0.069 |
| 4.62 | 0.031 | 0.033 | 0.034 | 0.038 | 0.048 | 0.059 |
| 4.88 | 0.009 | 0.023 | 0.025 | 0.028 | 0.034 | 0.046 |
| 5.12 | 0.000 | 0.016 | 0.019 | 0.021 | 0.026 | 0.033 |
| 5.38 | 0.001 | 0.013 | 0.014 | 0.017 | 0.021 | 0.026 |
| 5.62 | 0.001 | 0.010 | 0.012 | 0.013 | 0.016 | 0.023 |
| 5.88 | 0.002 | 0.009 | 0.011 | 0.012 | 0.013 | 0.019 |
| 6.12 | 0.006 | 0.008 | 0.010 | 0.010 | 0.011 | 0.016 |
| 6.38 | 0.001 | 0.006 | 0.007 | 0.008 | 0.008 | 0.012 |
| 6.62 | 0.000 | 0.005 | 0.005 | 0.006 | 0.007 | 0.009 |
| 6.88 | 0.000 | 0.004 | 0.004 | 0.004 | 0.005 | 0.007 |
| 7.12 | 0.000 | 0.003 | 0.003 | 0.004 | 0.004 | 0.006 |
| 7.38 | 0.000 | 0.002 | 0.002 | 0.003 | 0.003 | 0.004 |
| 7.62 | 0.000 | 0.002 | 0.002 | 0.002 | 0.003 | 0.003 |
| 7.88 | 0.000 | 0.001 | 0.001 | 0.002 | 0.002 | 0.003 |
| 8.12 | 0.000 | 0.001 | 0.001 | 0.001 | 0.002 | 0.002 |
| 8.38 | 0.000 | 0.001 | 0.001 | 0.001 | 0.001 | 0.002 |
| 8.62 | 0.000 | 0.000 | 0.001 | 0.001 | 0.001 | 0.001 |
| 8.88 | 0.000 | 0.000 | 0.000 | 0.001 | 0.001 | 0.001 |
| 9.12 | 0.000 | 0.000 | 0.000 | 0.000 | 0.001 | 0.001 |
| 9.38 | 0.000 | 0.000 | 0.000 | 0.000 | 0.000 | 0.001 |
| 9.62 | 0.000 | 0.000 | 0.000 | 0.000 | 0.000 | 0.001 |

The spectrum of In in 1/THz, smoothed by a Gaussian of σ = 0.15 THz, up to 11.1 THz and without the empty rows:

| THz | Harmonic | 300 K | 375 K | 450 K | 550 K | 625 K |
| --- | --- | --- | --- | --- | --- | --- |
| 0.12 | 0.011 | 0.026 | 0.026 | 0.023 | 0.028 | 0.046 |
| 0.38 | 0.056 | 0.107 | 0.105 | 0.100 | 0.115 | 0.143 |
| 0.62 | 0.201 | 0.230 | 0.223 | 0.228 | 0.236 | 0.246 |
| 0.88 | 0.340 | 0.302 | 0.293 | 0.289 | 0.285 | 0.265 |
| 1.12 | 0.302 | 0.266 | 0.254 | 0.229 | 0.242 | 0.229 |
| 1.38 | 0.194 | 0.218 | 0.199 | 0.188 | 0.219 | 0.221 |
| 1.62 | 0.246 | 0.233 | 0.211 | 0.215 | 0.235 | 0.223 |
| 1.88 | 0.237 | 0.193 | 0.184 | 0.178 | 0.185 | 0.168 |
| 2.12 | 0.068 | 0.092 | 0.093 | 0.084 | 0.092 | 0.090 |
| 2.38 | 0.017 | 0.035 | 0.035 | 0.034 | 0.037 | 0.045 |
| 2.62 | 0.009 | 0.016 | 0.016 | 0.016 | 0.019 | 0.027 |
| 2.88 | 0.008 | 0.009 | 0.010 | 0.009 | 0.013 | 0.019 |
| 3.12 | 0.003 | 0.006 | 0.007 | 0.007 | 0.010 | 0.017 |
| 3.38 | 0.000 | 0.005 | 0.005 | 0.006 | 0.009 | 0.020 |
| 3.62 | 0.002 | 0.004 | 0.005 | 0.006 | 0.010 | 0.027 |
| 3.88 | 0.001 | 0.005 | 0.007 | 0.008 | 0.013 | 0.038 |
| 4.12 | 0.000 | 0.007 | 0.011 | 0.013 | 0.019 | 0.055 |
| 4.38 | 0.000 | 0.011 | 0.018 | 0.021 | 0.032 | 0.087 |
| 4.62 | 0.001 | 0.024 | 0.047 | 0.052 | 0.077 | 0.147 |
| 4.88 | 0.002 | 0.120 | 0.194 | 0.209 | 0.230 | 0.228 |
| 5.12 | 0.134 | 0.419 | 0.468 | 0.509 | 0.470 | 0.304 |
| 5.38 | 0.775 | 0.632 | 0.602 | 0.638 | 0.550 | 0.327 |
| 5.62 | 0.676 | 0.523 | 0.491 | 0.459 | 0.391 | 0.291 |
| 5.88 | 0.548 | 0.274 | 0.254 | 0.214 | 0.193 | 0.235 |
| 6.12 | 0.126 | 0.086 | 0.078 | 0.079 | 0.085 | 0.176 |
| 6.38 | 0.004 | 0.033 | 0.035 | 0.040 | 0.046 | 0.114 |
| 6.62 | 0.000 | 0.021 | 0.022 | 0.027 | 0.031 | 0.060 |
| 6.88 | 0.000 | 0.015 | 0.016 | 0.020 | 0.023 | 0.031 |
| 7.12 | 0.001 | 0.012 | 0.012 | 0.016 | 0.016 | 0.019 |
| 7.38 | 0.003 | 0.009 | 0.009 | 0.012 | 0.011 | 0.012 |
| 7.62 | 0.002 | 0.007 | 0.007 | 0.008 | 0.008 | 0.009 |
| 7.88 | 0.000 | 0.006 | 0.005 | 0.006 | 0.006 | 0.007 |
| 8.12 | 0.002 | 0.005 | 0.004 | 0.004 | 0.004 | 0.006 |
| 8.38 | 0.009 | 0.004 | 0.003 | 0.003 | 0.003 | 0.005 |
| 8.62 | 0.008 | 0.003 | 0.003 | 0.003 | 0.003 | 0.005 |
| 8.88 | 0.002 | 0.003 | 0.003 | 0.003 | 0.004 | 0.005 |
| 9.12 | 0.002 | 0.004 | 0.004 | 0.005 | 0.005 | 0.005 |
| 9.38 | 0.001 | 0.004 | 0.004 | 0.005 | 0.005 | 0.005 |
| 9.62 | 0.004 | 0.003 | 0.004 | 0.004 | 0.004 | 0.004 |
| 9.88 | 0.001 | 0.002 | 0.003 | 0.003 | 0.003 | 0.004 |
| 10.12 | 0.000 | 0.001 | 0.003 | 0.003 | 0.004 | 0.004 |
| 10.38 | 0.000 | 0.002 | 0.003 | 0.004 | 0.004 | 0.003 |
| 10.62 | 0.000 | 0.003 | 0.004 | 0.004 | 0.004 | 0.003 |
| 10.88 | 0.000 | 0.003 | 0.003 | 0.003 | 0.003 | 0.002 |
| 11.12 | 0.000 | 0.002 | 0.002 | 0.002 | 0.002 | 0.002 |

The spectrum of I in 1/THz, smoothed by a Gaussian of σ = 0.15 THz, up to 11.1 THz and without the empty rows:

| THz | Harmonic | 300 K | 375 K | 450 K | 550 K | 625 K |
| --- | --- | --- | --- | --- | --- | --- |
| 0.12 | 0.014 | 0.041 | 0.040 | 0.038 | 0.044 | 0.066 |
| 0.38 | 0.082 | 0.158 | 0.157 | 0.156 | 0.166 | 0.201 |
| 0.62 | 0.279 | 0.322 | 0.320 | 0.336 | 0.328 | 0.349 |
| 0.88 | 0.459 | 0.420 | 0.424 | 0.436 | 0.419 | 0.418 |
| 1.12 | 0.495 | 0.418 | 0.425 | 0.407 | 0.423 | 0.415 |
| 1.38 | 0.391 | 0.368 | 0.361 | 0.346 | 0.390 | 0.381 |
| 1.62 | 0.327 | 0.324 | 0.320 | 0.318 | 0.351 | 0.339 |
| 1.88 | 0.263 | 0.275 | 0.290 | 0.277 | 0.297 | 0.274 |
| 2.12 | 0.180 | 0.222 | 0.236 | 0.210 | 0.222 | 0.194 |
| 2.38 | 0.173 | 0.174 | 0.176 | 0.156 | 0.150 | 0.134 |
| 2.62 | 0.134 | 0.132 | 0.127 | 0.119 | 0.110 | 0.102 |
| 2.88 | 0.172 | 0.105 | 0.095 | 0.091 | 0.086 | 0.082 |
| 3.12 | 0.065 | 0.075 | 0.070 | 0.066 | 0.064 | 0.066 |
| 3.38 | 0.018 | 0.057 | 0.053 | 0.053 | 0.053 | 0.061 |
| 3.62 | 0.070 | 0.062 | 0.061 | 0.062 | 0.065 | 0.078 |
| 3.88 | 0.074 | 0.105 | 0.102 | 0.106 | 0.098 | 0.108 |
| 4.12 | 0.144 | 0.118 | 0.105 | 0.120 | 0.107 | 0.115 |
| 4.38 | 0.062 | 0.099 | 0.084 | 0.110 | 0.099 | 0.105 |
| 4.62 | 0.140 | 0.081 | 0.073 | 0.091 | 0.084 | 0.088 |
| 4.88 | 0.038 | 0.051 | 0.060 | 0.065 | 0.064 | 0.065 |
| 5.12 | 0.019 | 0.064 | 0.076 | 0.083 | 0.075 | 0.058 |
| 5.38 | 0.105 | 0.084 | 0.086 | 0.093 | 0.079 | 0.056 |
| 5.62 | 0.086 | 0.072 | 0.074 | 0.076 | 0.065 | 0.057 |
| 5.88 | 0.078 | 0.062 | 0.066 | 0.067 | 0.051 | 0.056 |
| 6.12 | 0.082 | 0.044 | 0.048 | 0.047 | 0.034 | 0.041 |
| 6.38 | 0.018 | 0.018 | 0.020 | 0.018 | 0.015 | 0.023 |
| 6.62 | 0.000 | 0.006 | 0.007 | 0.007 | 0.008 | 0.011 |
| 6.88 | 0.000 | 0.004 | 0.004 | 0.005 | 0.005 | 0.006 |
| 7.12 | 0.001 | 0.003 | 0.003 | 0.004 | 0.004 | 0.004 |
| 7.38 | 0.002 | 0.003 | 0.003 | 0.004 | 0.003 | 0.003 |
| 7.62 | 0.002 | 0.003 | 0.003 | 0.003 | 0.003 | 0.003 |
| 7.88 | 0.000 | 0.003 | 0.002 | 0.003 | 0.002 | 0.002 |
| 8.12 | 0.001 | 0.002 | 0.002 | 0.002 | 0.002 | 0.002 |
| 8.38 | 0.005 | 0.002 | 0.002 | 0.002 | 0.002 | 0.002 |
| 8.62 | 0.004 | 0.002 | 0.002 | 0.001 | 0.002 | 0.002 |
| 8.88 | 0.002 | 0.002 | 0.001 | 0.001 | 0.002 | 0.002 |
| 9.12 | 0.003 | 0.001 | 0.001 | 0.001 | 0.002 | 0.001 |
| 9.38 | 0.001 | 0.001 | 0.001 | 0.001 | 0.001 | 0.001 |
| 9.62 | 0.003 | 0.001 | 0.001 | 0.001 | 0.001 | 0.001 |
| 9.88 | 0.001 | 0.001 | 0.001 | 0.001 | 0.001 | 0.001 |
| 10.12 | 0.000 | 0.001 | 0.001 | 0.001 | 0.001 | 0.001 |
| 10.38 | 0.000 | 0.001 | 0.001 | 0.001 | 0.001 | 0.001 |
| 10.62 | 0.000 | 0.001 | 0.001 | 0.001 | 0.001 | 0.001 |
| 10.88 | 0.000 | 0.001 | 0.001 | 0.001 | 0.001 | 0.001 |
| 11.12 | 0.000 | 0.000 | 0.000 | 0.000 | 0.000 | 0.001 |

The spectrum of Au in 1/THz, smoothed by a Gaussian of σ = 0.15 THz, up to 11.1 THz and without the empty rows:

| THz | Harmonic | 300 K | 375 K | 450 K | 550 K | 625 K |
| --- | --- | --- | --- | --- | --- | --- |
| 0.12 | 0.024 | 0.078 | 0.067 | 0.069 | 0.083 | 0.146 |
| 0.38 | 0.165 | 0.286 | 0.262 | 0.257 | 0.299 | 0.372 |
| 0.62 | 0.501 | 0.561 | 0.538 | 0.521 | 0.581 | 0.580 |
| 0.88 | 0.624 | 0.721 | 0.727 | 0.712 | 0.743 | 0.642 |
| 1.12 | 0.657 | 0.721 | 0.709 | 0.693 | 0.684 | 0.553 |
| 1.38 | 0.720 | 0.511 | 0.472 | 0.460 | 0.449 | 0.379 |
| 1.62 | 0.448 | 0.224 | 0.212 | 0.217 | 0.221 | 0.219 |
| 1.88 | 0.073 | 0.081 | 0.085 | 0.089 | 0.100 | 0.117 |
| 2.12 | 0.013 | 0.040 | 0.044 | 0.045 | 0.056 | 0.071 |
| 2.38 | 0.019 | 0.028 | 0.029 | 0.030 | 0.037 | 0.047 |
| 2.62 | 0.013 | 0.020 | 0.021 | 0.023 | 0.027 | 0.035 |
| 2.88 | 0.010 | 0.015 | 0.016 | 0.019 | 0.020 | 0.028 |
| 3.12 | 0.004 | 0.012 | 0.013 | 0.015 | 0.016 | 0.022 |
| 3.38 | 0.002 | 0.011 | 0.011 | 0.012 | 0.013 | 0.017 |
| 3.62 | 0.010 | 0.009 | 0.009 | 0.010 | 0.011 | 0.015 |
| 3.88 | 0.005 | 0.007 | 0.007 | 0.008 | 0.009 | 0.014 |
| 4.12 | 0.000 | 0.005 | 0.006 | 0.007 | 0.008 | 0.013 |
| 4.38 | 0.001 | 0.004 | 0.005 | 0.006 | 0.008 | 0.014 |
| 4.62 | 0.002 | 0.004 | 0.005 | 0.006 | 0.009 | 0.016 |
| 4.88 | 0.000 | 0.005 | 0.006 | 0.008 | 0.011 | 0.020 |
| 5.12 | 0.000 | 0.009 | 0.010 | 0.015 | 0.018 | 0.031 |
| 5.38 | 0.001 | 0.020 | 0.022 | 0.031 | 0.043 | 0.061 |
| 5.62 | 0.004 | 0.071 | 0.083 | 0.111 | 0.107 | 0.131 |
| 5.88 | 0.117 | 0.205 | 0.235 | 0.261 | 0.182 | 0.179 |
| 6.12 | 0.454 | 0.216 | 0.251 | 0.235 | 0.147 | 0.130 |
| 6.38 | 0.114 | 0.081 | 0.098 | 0.077 | 0.052 | 0.054 |
| 6.62 | 0.002 | 0.015 | 0.019 | 0.017 | 0.015 | 0.019 |
| 6.88 | 0.000 | 0.006 | 0.006 | 0.007 | 0.007 | 0.008 |
| 7.12 | 0.000 | 0.003 | 0.003 | 0.004 | 0.004 | 0.005 |
| 7.38 | 0.001 | 0.002 | 0.002 | 0.002 | 0.003 | 0.003 |
| 7.62 | 0.001 | 0.001 | 0.001 | 0.002 | 0.002 | 0.002 |
| 7.88 | 0.000 | 0.001 | 0.001 | 0.001 | 0.001 | 0.002 |
| 8.12 | 0.000 | 0.001 | 0.001 | 0.001 | 0.001 | 0.001 |
| 8.38 | 0.000 | 0.001 | 0.001 | 0.001 | 0.001 | 0.001 |
| 8.62 | 0.000 | 0.000 | 0.000 | 0.001 | 0.001 | 0.001 |
| 8.88 | 0.000 | 0.000 | 0.000 | 0.000 | 0.001 | 0.001 |
| 9.12 | 0.000 | 0.000 | 0.000 | 0.001 | 0.001 | 0.001 |
| 9.38 | 0.000 | 0.000 | 0.000 | 0.001 | 0.001 | 0.001 |
| 9.62 | 0.000 | 0.000 | 0.000 | 0.001 | 0.001 | 0.001 |
| 9.88 | 0.000 | 0.001 | 0.001 | 0.001 | 0.002 | 0.002 |
| 10.12 | 0.000 | 0.001 | 0.001 | 0.002 | 0.002 | 0.002 |
| 10.38 | 0.000 | 0.001 | 0.002 | 0.003 | 0.002 | 0.002 |
| 10.62 | 0.000 | 0.001 | 0.002 | 0.002 | 0.002 | 0.002 |
| 10.88 | 0.000 | 0.001 | 0.001 | 0.001 | 0.001 | 0.001 |
| 11.12 | 0.000 | 0.000 | 0.000 | 0.000 | 0.000 | 0.001 |

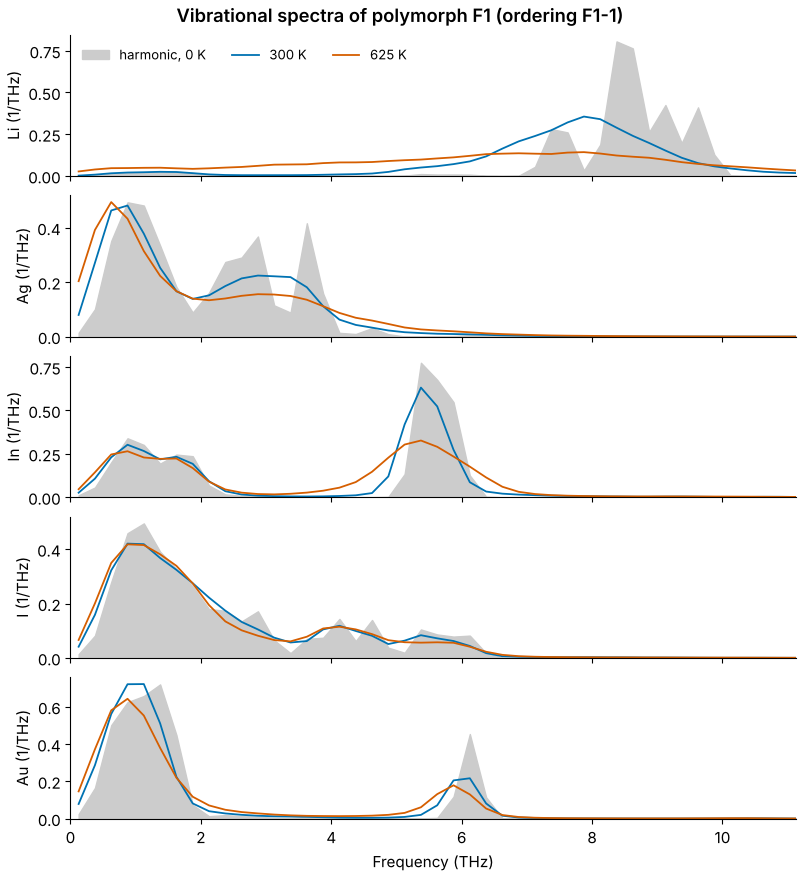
Each element's vibrational spectrum in polymorph F1 (ordering F1-1), from its velocities at 300 and 625 K, over the harmonic spectrum of the same box at 0 K (grey). Each curve has an area of 1.

Each element's mean frequency is the first moment of its spectrum before smoothing, from 0.2 THz to a quarter above the highest harmonic mode. Broad tails count in it, so it can rise while the peaks fall. The table has it in THz, with the error from the scatter between parts of the run, and its change from the harmonic one.

| Element | Harmonic | 300 K | 375 K | 450 K | 550 K | 625 K |
| --- | --- | --- | --- | --- | --- | --- |
| Li | 8.33 | 7.56 ± 0.02 (−9.3%) | 7.37 ± 0.04 (−11.6%) | 7.07 ± 0.02 (−15.1%) | 6.93 ± 0.07 (−16.8%) | 6.30 ± 0.06 (−24.4%) |
| Ag | 2.03 | 1.97 ± 0.02 (−3.1%) | 1.95 ± 0.03 (−3.7%) | 1.93 ± 0.02 (−5.1%) | 1.96 ± 0.03 (−3.5%) | 1.96 ± 0.05 (−3.2%) |
| In | 3.78 | 3.68 ± 0.06 (−2.5%) | 3.75 ± 0.05 (−0.9%) | 3.80 ± 0.04 (+0.5%) | 3.67 ± 0.02 (−2.9%) | 3.65 ± 0.05 (−3.5%) |
| I | 2.32 | 2.26 ± 0.03 (−2.8%) | 2.26 ± 0.03 (−2.5%) | 2.32 ± 0.01 (−0.3%) | 2.22 ± 0.01 (−4.5%) | 2.20 ± 0.01 (−5.2%) |
| Au | 2.00 | 1.88 ± 0.10 (−6.2%) | 2.01 ± 0.13 (+0.7%) | 2.07 ± 0.02 (+3.5%) | 1.84 ± 0.08 (−8.0%) | 1.93 ± 0.06 (−3.6%) |

### Ordering S9

#### The box

Relaxed again in the learned potential, the cell has 20 atoms, with a = 6.139, b = 7.664 and c = 17.035 Å, α = 82.1°, β = 80.0° and γ = 67.1°. Its volume is 36.255 Å³ per atom, 3.2% less than in r²SCAN+rVV10. This is the smallest cell with its shortest edges, and all directions below refer to it.

| Atom | Element | x | y | z |
| --- | --- | --- | --- | --- |
| 1 | Li | 0.4163 | 0.8147 | 0.8237 |
| 2 | Li | 0.7233 | 0.4961 | 0.4999 |
| 3 | Ag | 0.0313 | 0.1718 | 0.1713 |
| 4 | Ag | 0.1827 | 0.0073 | 0.0060 |
| 5 | In | 0.0678 | 0.6518 | 0.6619 |
| 6 | In | 0.3779 | 0.3405 | 0.3377 |
| 7 | I | 0.8302 | 0.5089 | 0.7874 |
| 8 | I | 0.4626 | 0.6405 | 0.3751 |
| 9 | I | 0.1332 | 0.4848 | 0.2099 |
| 10 | I | 0.4797 | 0.3525 | 0.6243 |
| 11 | I | 0.1394 | 0.9557 | 0.7015 |
| 12 | I | 0.4696 | 0.8587 | 0.1374 |
| 13 | I | 0.7869 | 0.0339 | 0.3039 |
| 14 | I | 0.4438 | 0.1399 | 0.8661 |
| 15 | I | 0.8041 | 0.7990 | 0.5386 |
| 16 | I | 0.2168 | 0.6550 | 0.9588 |
| 17 | I | 0.1375 | 0.1947 | 0.4613 |
| 18 | I | 0.8135 | 0.3702 | 0.0325 |
| 19 | Au | 0.6672 | 0.0975 | 0.0803 |
| 20 | Au | 0.8269 | 0.9135 | 0.9213 |

It was repeated 3×3×2 times, which gives 360 atoms and a box 16.8 Å wide at its narrowest. The time step was 2 fs, set by the lightest atom.

#### Heating until it flows

Three independent runs began at 100 K and were heated at 20 K/ps at zero pressure, with the cell free to change size and shape. The first run's table has every element. Each row is a mean over 2 ps. An element's order is the projection of its 20 strongest Bragg amplitudes on those of the crystal at rest, Re Σ F(hkl) F₀(hkl)* / Σ |F₀(hkl)|². Vibration lowers it gently, and melting takes it to 0. Its move is the mean squared shift, in Å², of its atoms' mean positions since two rows before. The order counts as lost from where its mean over the atoms stays under 0.25, which sliding layers or turning groups can bring about too. The box flows from where every element's move stays over 1.5 Å².

| T (K) | Enthalpy (meV/atom) | V (Å³/atom) | Li order | Ag order | In order | I order | Au order | Mean order | Li move | Ag move | In move | I move | Au move |
| --- | --- | --- | --- | --- | --- | --- | --- | --- | --- | --- | --- | --- | --- |
| 120 | 0.0 | 36.626 | 0.97 | 0.91 | 0.99 | 0.94 | 0.97 | 0.95 | 0.00 | 0.00 | 0.00 | 0.00 | 0.00 |
| 160 | 9.4 | 36.482 | 0.97 | 0.89 | 0.98 | 0.93 | 0.97 | 0.94 | 0.01 | 0.06 | 0.01 | 0.02 | 0.01 |
| 200 | 19.8 | 36.689 | 0.96 | 0.87 | 0.98 | 0.91 | 0.95 | 0.92 | 0.01 | 0.06 | 0.01 | 0.01 | 0.01 |
| 240 | 30.1 | 36.968 | 0.95 | 0.88 | 0.97 | 0.90 | 0.95 | 0.91 | 0.01 | 0.05 | 0.01 | 0.01 | 0.01 |
| 280 | 41.6 | 37.132 | 0.94 | 0.86 | 0.96 | 0.88 | 0.95 | 0.90 | 0.01 | 0.05 | 0.01 | 0.01 | 0.02 |
| 320 | 51.8 | 37.263 | 0.92 | 0.86 | 0.95 | 0.85 | 0.93 | 0.88 | 0.01 | 0.08 | 0.01 | 0.02 | 0.01 |
| 360 | 65.4 | 37.644 | 0.90 | 0.84 | 0.94 | 0.83 | 0.92 | 0.86 | 0.01 | 0.06 | 0.01 | 0.02 | 0.02 |
| 400 | 75.3 | 37.664 | 0.90 | 0.83 | 0.95 | 0.83 | 0.92 | 0.86 | 0.02 | 0.07 | 0.01 | 0.02 | 0.02 |
| 440 | 83.8 | 37.463 | 0.88 | 0.83 | 0.94 | 0.82 | 0.92 | 0.85 | 0.02 | 0.11 | 0.01 | 0.02 | 0.03 |
| 480 | 95.7 | 37.383 | 0.87 | 0.79 | 0.93 | 0.80 | 0.90 | 0.83 | 0.03 | 0.08 | 0.01 | 0.02 | 0.02 |
| 520 | 107.9 | 37.721 | 0.88 | 0.80 | 0.93 | 0.78 | 0.89 | 0.82 | 0.04 | 0.14 | 0.01 | 0.03 | 0.04 |
| 560 | 118.0 | 38.359 | 0.86 | 0.79 | 0.92 | 0.76 | 0.87 | 0.80 | 0.04 | 0.12 | 0.03 | 0.04 | 0.05 |
| 600 | 129.1 | 38.762 | 0.82 | 0.77 | 0.91 | 0.74 | 0.87 | 0.78 | 0.09 | 0.17 | 0.02 | 0.05 | 0.06 |
| 640 | 140.5 | 38.595 | 0.80 | 0.76 | 0.90 | 0.71 | 0.86 | 0.76 | 0.08 | 0.16 | 0.04 | 0.05 | 0.06 |
| 680 | 157.4 | 38.705 | 0.75 | 0.71 | 0.87 | 0.65 | 0.83 | 0.71 | 0.17 | 0.29 | 0.05 | 0.08 | 0.11 |
| 720 | 173.3 | 39.912 | 0.70 | 0.71 | 0.87 | 0.64 | 0.82 | 0.69 | 0.21 | 0.35 | 0.06 | 0.10 | 0.12 |
| 760 | 193.4 | 40.035 | 0.52 | 0.69 | 0.85 | 0.62 | 0.81 | 0.66 | 2.09 | 0.59 | 0.10 | 0.12 | 0.14 |
| 800 | 209.2 | 40.305 | 0.36 | 0.55 | 0.80 | 0.52 | 0.76 | 0.56 | 5.12 | 2.19 | 0.20 | 0.26 | 0.23 |
| 840 | 219.7 | 40.387 | 0.37 | 0.47 | 0.83 | 0.57 | 0.77 | 0.59 | 8.87 | 3.56 | 0.14 | 0.16 | 0.30 |
| 880 | 230.4 | 40.182 | 0.30 | 0.42 | 0.79 | 0.52 | 0.75 | 0.54 | 11.77 | 3.75 | 0.32 | 0.30 | 0.56 |
| 920 | 253.7 | 40.359 | 0.18 | 0.28 | 0.79 | 0.51 | 0.61 | 0.49 | 21.59 | 7.58 | 0.32 | 0.31 | 1.58 |
| 960 | 274.9 | 41.255 | 0.13 | 0.22 | 0.76 | 0.47 | 0.49 | 0.44 | 24.89 | 11.29 | 0.28 | 0.33 | 3.60 |
| 1000 | 301.2 | 42.142 | 0.10 | 0.11 | 0.68 | 0.31 | 0.37 | 0.31 | 27.38 | 13.36 | 0.75 | 0.91 | 3.72 |
| 1040 | 317.0 | 42.755 | 0.05 | 0.15 | 0.57 | 0.23 | 0.24 | 0.24 | 19.09 | 11.89 | 1.02 | 1.69 | 4.09 |
| 1080 | 338.7 | 43.857 | 0.04 | 0.06 | 0.44 | 0.09 | 0.17 | 0.12 | 30.93 | 17.56 | 2.15 | 4.12 | 5.53 |
| 1120 | 343.7 | 44.937 | 0.01 | 0.02 | 0.25 | 0.07 | 0.08 | 0.08 | 42.76 | 16.14 | 3.86 | 5.95 | 7.54 |
| 1160 | 371.4 | 45.289 | 0.01 | -0.01 | 0.12 | 0.03 | 0.04 | 0.04 | 40.27 | 21.28 | 5.41 | 8.06 | 7.77 |
| 1200 | 380.5 | 46.381 | -0.01 | -0.01 | 0.12 | 0.01 | 0.04 | 0.02 | 34.85 | 21.86 | 4.66 | 8.29 | 8.23 |
| 1240 | 384.9 | 47.171 | -0.02 | -0.02 | -0.01 | 0.01 | 0.05 | 0.01 | 32.68 | 18.34 | 5.61 | 9.05 | 9.57 |
| 1280 | 413.5 | 48.146 | -0.01 | 0.03 | 0.01 | 0.00 | 0.04 | 0.01 | 41.95 | 21.00 | 7.73 | 11.91 | 13.88 |
| 1320 | 425.7 | 48.179 | 0.01 | 0.03 | 0.00 | 0.02 | 0.04 | 0.02 | 49.88 | 26.25 | 10.37 | 14.52 | 19.39 |

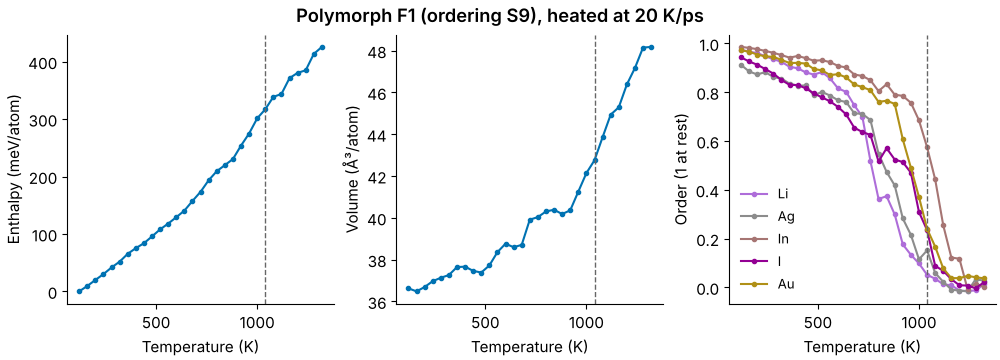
The enthalpy (from the first point), volume and each element's order as polymorph F1 (ordering S9) is heated at 20 K/ps in the learned potential. The dashed line, at 1040 K, is where the order's mean over the atoms falls under 0.25 for good.

Heated at 20 K/ps, the crystal lost its order at about 1040 K, and all its atoms flowed from about 1080 K. A perfect crystal with no surface superheats at this rate, so it would melt below where it flowed.

Another run, with the order's mean over the atoms, and the least move among the elements:

| T (K) | Enthalpy (meV/atom) | V (Å³/atom) | Mean order | Move |
| --- | --- | --- | --- | --- |
| 120 | 0.0 | 36.449 | 0.95 | 0.00 |
| 160 | 10.4 | 36.545 | 0.93 | 0.01 |
| 200 | 20.7 | 36.845 | 0.93 | 0.00 |
| 240 | 31.0 | 36.849 | 0.91 | 0.01 |
| 280 | 40.9 | 37.187 | 0.90 | 0.01 |
| 320 | 52.7 | 37.193 | 0.88 | 0.01 |
| 360 | 61.4 | 37.393 | 0.87 | 0.01 |
| 400 | 74.2 | 37.552 | 0.85 | 0.01 |
| 440 | 86.0 | 37.844 | 0.84 | 0.01 |
| 480 | 95.3 | 37.900 | 0.82 | 0.02 |
| 520 | 106.5 | 37.832 | 0.81 | 0.02 |
| 560 | 116.7 | 38.192 | 0.80 | 0.03 |
| 600 | 127.2 | 38.210 | 0.77 | 0.03 |
| 640 | 142.5 | 38.786 | 0.76 | 0.04 |
| 680 | 156.1 | 39.078 | 0.72 | 0.04 |
| 720 | 170.6 | 39.539 | 0.70 | 0.08 |
| 760 | 183.1 | 39.734 | 0.68 | 0.08 |
| 800 | 196.9 | 39.574 | 0.65 | 0.10 |
| 840 | 212.8 | 39.743 | 0.57 | 0.14 |
| 880 | 232.8 | 40.101 | 0.54 | 0.13 |
| 920 | 256.8 | 40.901 | 0.46 | 0.61 |
| 960 | 282.1 | 42.031 | 0.35 | 0.68 |
| 1000 | 308.7 | 42.775 | 0.20 | 1.40 |
| 1040 | 324.6 | 44.584 | 0.09 | 2.57 |
| 1080 | 335.6 | 44.487 | 0.05 | 2.97 |
| 1120 | 352.8 | 44.838 | 0.03 | 5.21 |
| 1160 | 364.2 | 45.995 | 0.00 | 7.07 |
| 1200 | 385.2 | 46.581 | 0.00 | 5.89 |
| 1240 | 384.7 | 46.844 | 0.01 | 6.41 |

Another run, with the order's mean over the atoms, and the least move among the elements:

| T (K) | Enthalpy (meV/atom) | V (Å³/atom) | Mean order | Move |
| --- | --- | --- | --- | --- |
| 120 | 0.0 | 36.556 | 0.95 | 0.00 |
| 160 | 9.0 | 36.658 | 0.94 | 0.01 |
| 200 | 19.3 | 36.767 | 0.92 | 0.00 |
| 240 | 29.9 | 37.097 | 0.91 | 0.01 |
| 280 | 40.3 | 37.016 | 0.90 | 0.01 |
| 320 | 50.8 | 37.060 | 0.89 | 0.01 |
| 360 | 62.8 | 37.501 | 0.87 | 0.01 |
| 400 | 73.2 | 37.400 | 0.85 | 0.01 |
| 440 | 85.6 | 37.781 | 0.84 | 0.02 |
| 480 | 95.6 | 38.042 | 0.83 | 0.02 |
| 520 | 108.9 | 38.121 | 0.81 | 0.02 |
| 560 | 122.2 | 38.365 | 0.79 | 0.03 |
| 600 | 131.1 | 38.575 | 0.78 | 0.03 |
| 640 | 142.6 | 38.984 | 0.76 | 0.04 |
| 680 | 157.7 | 39.246 | 0.74 | 0.05 |
| 720 | 177.3 | 39.664 | 0.69 | 0.06 |
| 760 | 186.2 | 39.603 | 0.70 | 0.08 |
| 800 | 203.4 | 39.726 | 0.62 | 0.10 |
| 840 | 222.5 | 40.200 | 0.57 | 0.16 |
| 880 | 242.8 | 40.507 | 0.52 | 0.19 |
| 920 | 264.8 | 40.692 | 0.46 | 0.36 |
| 960 | 275.5 | 41.195 | 0.42 | 0.32 |
| 1000 | 287.3 | 41.476 | 0.31 | 0.69 |
| 1040 | 303.7 | 41.707 | 0.24 | 0.90 |
| 1080 | 332.3 | 41.841 | 0.16 | 1.67 |
| 1120 | 328.0 | 43.645 | 0.07 | 3.91 |
| 1160 | 356.9 | 44.436 | 0.02 | 3.99 |
| 1200 | 375.2 | 44.916 | 0.02 | 4.19 |
| 1240 | 390.8 | 46.088 | 0.02 | 6.72 |
| 1280 | 403.6 | 47.373 | 0.01 | 7.02 |
| 1320 | 416.9 | 47.754 | 0.01 | 6.78 |

Read in the same way, the runs give:

| Run | Order lost (K) | Flows (K) |
| --- | --- | --- |
| 1 | 1040 | 1080 |
| 2 | 1000 | 1040 |
| 3 | 1040 | 1080 |

Over 3 independent heating runs the order was lost at 1027 ± 20 K. That error is the runs' scatter, and leaves out the potential's own. It is the standard error of the mean, or half the step between rows if that is larger.

#### The crystal beside its own melt

A second copy of the box was melted, and cooled to 800 K. That melt and the crystal were each followed there for 8 ps at zero pressure. The enthalpy is from the crystal at rest. Errors are from five blocks, and are doubled, since blocks so short are correlated.

|  | Enthalpy (meV/atom) | V (Å³/atom) |
| --- | --- | --- |
| Crystal | 251.2 ± 10.6 | 40.525 ± 0.462 |
| Melt | 300.4 ± 2.9 | 45.022 ± 0.599 |

So the heat of melting at that temperature is 300.4 − 251.2 = 49 ± 11 meV per atom, and the volume changes by 45.022/40.525 − 1 = 11%. A melt that is thick at that temperature may not have had time to settle, which those errors leave out.

A surface takes away the barrier to melting, so such a melt was stacked on a slab of the crystal 34.1 Å thick, cut across the a axis where that leaves the least dipole. That gave 1080 atoms, 54.8 Å long, with two interfaces of 851 Å². Copies settled for 4 ps at each temperature and then ran for 40 ps at zero pressure. Melting takes up heat and freezing gives it out, so the enthalpy shows which side grows. The table has it in meV per atom, from the mean of each run's first three values.

| Time (ps) | 410 K | 490 K | 570 K | 650 K | 730 K | 810 K | 890 K | 970 K | 1060 K |
| --- | --- | --- | --- | --- | --- | --- | --- | --- | --- |
| 1 | 1.7 | 4.6 | 0.9 | 0.1 | 1.0 | -0.6 | -1.0 | -5.1 | -2.0 |
| 3 | 0.0 | -0.8 | -0.5 | -0.4 | -1.1 | -1.1 | -3.2 | 0.9 | -0.5 |
| 5 | -1.7 | -3.8 | -0.4 | 0.3 | 0.1 | 1.8 | 4.2 | 4.2 | 2.5 |
| 7 | -1.2 | -3.6 | 5.4 | 0.9 | 2.8 | 4.5 | 5.2 | 7.2 | -0.3 |
| 9 | -4.6 | -5.4 | 2.6 | 0.0 | 3.3 | 9.0 | 5.4 | 12.0 | 1.2 |
| 11 | -5.5 | -4.8 | 5.5 | 3.6 | 0.8 | 11.0 | 11.4 | 6.1 | -3.2 |
| 13 | -6.2 | -4.4 | -0.4 | 4.8 | 3.3 | 10.5 | 10.4 | 7.9 | -1.1 |
| 15 | -5.9 | -4.8 | 1.0 | -0.4 | 6.9 | 9.8 | 6.3 | 5.8 | 6.1 |
| 17 | -4.9 | -5.5 | 2.5 | 3.2 | 8.3 | 11.0 | 4.2 | 10.6 | 12.9 |
| 19 | -6.8 | -8.5 | 0.0 | 6.9 | 7.1 | 18.8 | 7.5 | 3.5 | 3.3 |
| 21 | -5.8 | -6.5 | 0.7 | 10.3 | 6.8 | 17.6 | 3.1 | 6.2 | 8.2 |
| 23 | -7.4 | -8.0 | 1.1 | 2.8 | 8.9 | 13.5 | 7.3 | 6.1 | 12.1 |
| 25 | -9.5 | -6.2 | 0.5 | -0.5 | 8.7 | 15.7 | 5.4 | 6.3 | 16.0 |
| 27 | -10.4 | -5.3 | -2.2 | 5.2 | 10.7 | 19.6 | 11.4 | 13.8 | 8.9 |
| 29 | -10.5 | -8.3 | -2.5 | 3.3 | 13.1 | 17.2 | 15.5 | 10.6 | 4.6 |
| 31 | -10.9 | -6.2 | 0.6 | 3.0 | 12.4 | 19.1 | 12.6 | 11.9 | 7.1 |
| 33 | -11.0 | -6.8 | -4.0 | 3.3 | 17.0 | 20.9 | 13.5 | 10.8 | 9.9 |
| 35 | -11.1 | -11.1 | -0.2 | 1.9 | 14.8 | 22.2 | 18.2 | 4.1 | 9.2 |
| 37 | -9.4 | -7.1 | -0.7 | 1.2 | 15.0 | 16.5 | 15.0 | 10.9 | 3.0 |
| 39 | -9.0 | -7.2 | -0.5 | 6.7 | 26.0 | 19.5 | 18.8 | 11.7 | 7.8 |

The mean of the last three values, over the heat of melting of 49 meV per atom, is the run's rise, which is about the share of the box that melted between those times. It misses what melted sooner, so it can be small in a hot run whose slab has gone. Its error is from the scatter between successive values, taken 1.6 times since they are correlated. The table also gives the share of each element's atoms in the slab that ended within 1.5 Å of where they began, and the share of the melt's atoms within 0.7 Å of the crystal's lattice, carried on beyond its faces, at the start and at the end. A run melts if its rise is over 6% and over twice its error. If instead no element kept 30% of its places, its slab counts as gone, by melting while it settled, provided that a colder run melted. Otherwise it has only left its places, as sliding would do too. It grows if half the melt ends on the lattice, or if the enthalpy fell by 6% and the share on the lattice rose by 10 points, since a cold melt also gives out heat by relaxing.

| T (K) | Rise (%) | Li kept (%) | Ag kept (%) | In kept (%) | I kept (%) | Au kept (%) | Melt on the lattice (%) | Verdict |
| --- | --- | --- | --- | --- | --- | --- | --- | --- |
| 410 | -20 ± 2 | 74 | 88 | 99 | 94 | 92 | 3 to 6 | steady |
| 490 | -17 ± 4 | 69 | 81 | 100 | 96 | 88 | 4 to 2 | steady |
| 570 | -1 ± 5 | 58 | 74 | 93 | 92 | 83 | 3 to 6 | steady |
| 650 | 7 ± 6 | 21 | 51 | 76 | 78 | 72 | 1 to 1 | steady |
| 730 | 38 ± 6 | 1 | 3 | 29 | 19 | 19 | 2 to 1 | melts |
| 810 | 39 ± 6 | 0 | 1 | 8 | 3 | 1 | 2 to 1 | melts |
| 890 | 35 ± 7 | 0 | 1 | 1 | 1 | 1 | 1 to 1 | melts |
| 970 | 18 ± 8 | 0 | 0 | 1 | 0 | 0 | 2 to 2 | melts |
| 1060 | 14 ± 9 | 0 | 0 | 0 | 0 | 1 | 1 to 2 | slab gone |

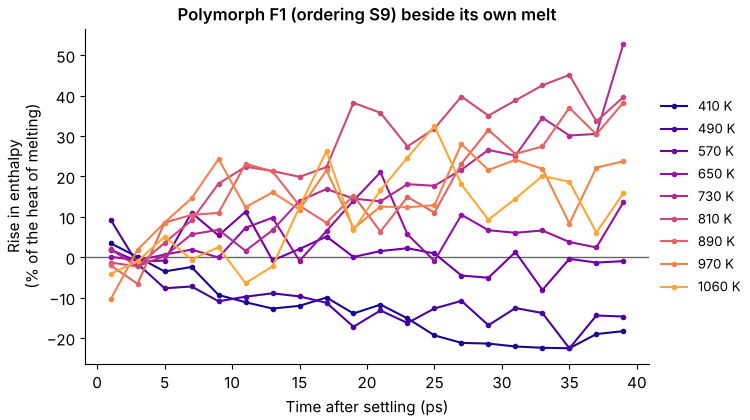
The enthalpy of a box of polymorph F1 (ordering S9) and its melt against time, at 9 temperatures, from each run's start and as a share of the heat of melting. A rising line is melting, and a falling one is growth or a relaxing melt. A level line is a slab that neither melts nor grows, or one that has already gone. At 1060 K the slab had gone, but any rise from the run's start to its end is too small or too uncertain to show by itself that it melted.

Beside its own melt it melted from 730 K, and at 650 K did not clearly melt in 40 ps. It was never seen to grow, so the melting point may be well below 730 K, and below runs in which the slab stood. A complex crystal grows far more slowly than it melts, and a slab this thin can melt a little below the bulk. This is melting to a liquid of the same composition, and a real sample may first split into other compounds, which takes longer than any of these runs.

#### Runs at fixed temperatures

Independent runs began from the crystal at rest. Each settled for 10 ps and was measured for 20 ps at zero pressure, and then ran for 20 ps in its mean cell with a weak thermostat, so that the vibrations are undisturbed. The temperatures were chosen from the runs above. The enthalpy is measured from the crystal at rest, and errors are from five blocks.

| T set (K) | T found (K) | Enthalpy (meV/atom) | V (Å³/atom) | a (Å) | b (Å) | c (Å) | α (°) | β (°) | γ (°) |
| --- | --- | --- | --- | --- | --- | --- | --- | --- | --- |
| 300 | 298 | 78.2 ± 0.5 | 37.268 ± 0.040 | 6.069 ± 0.016 | 7.776 ± 0.016 | 17.474 ± 0.049 | 82.02 ± 0.18 | 79.71 ± 0.13 | 67.14 ± 0.04 |
| 375 | 375 | 99.4 ± 0.3 | 37.661 ± 0.042 | 6.148 ± 0.036 | 7.740 ± 0.009 | 17.478 ± 0.054 | 82.23 ± 0.16 | 80.00 ± 0.21 | 67.28 ± 0.23 |
| 450 | 452 | 120.6 ± 0.9 | 37.883 ± 0.108 | 6.127 ± 0.002 | 7.736 ± 0.020 | 17.626 ± 0.038 | 82.92 ± 0.21 | 79.56 ± 0.10 | 67.50 ± 0.14 |
| 525 | 527 | 142.8 ± 2.3 | 38.335 ± 0.099 | 6.223 ± 0.019 | 7.874 ± 0.015 | 17.404 ± 0.024 | 81.73 ± 0.21 | 79.41 ± 0.25 | 66.59 ± 0.19 |
| 600 | 606 | 168.3 ± 1.5 | 38.563 ± 0.096 | 6.233 ± 0.007 | 7.802 ± 0.010 | 17.680 ± 0.025 | 81.18 ± 0.13 | 79.99 ± 0.12 | 66.19 ± 0.07 |

A run that is still changing shows a drift. These are successive tenths of each measured stretch, as the enthalpy in meV per atom and V in Å³ per atom.

| Tenth | 300 K | 375 K | 450 K | 525 K | 600 K |
| --- | --- | --- | --- | --- | --- |
| 1 | 79.4, 37.384 | 99.8, 37.734 | 118.5, 37.551 | 144.7, 38.301 | 166.5, 38.500 |
| 2 | 79.1, 37.180 | 98.1, 37.616 | 123.6, 38.088 | 145.3, 38.269 | 169.8, 38.180 |
| 3 | 77.5, 37.231 | 99.8, 37.610 | 121.4, 38.135 | 139.5, 38.197 | 175.2, 38.449 |
| 4 | 75.6, 37.187 | 99.7, 37.574 | 121.1, 38.088 | 138.1, 38.022 | 167.0, 38.299 |
| 5 | 76.3, 37.085 | 98.3, 37.633 | 123.5, 37.876 | 133.4, 38.184 | 165.5, 38.281 |
| 6 | 78.8, 37.393 | 99.1, 37.641 | 122.4, 38.195 | 138.4, 38.299 | 164.8, 38.905 |
| 7 | 80.0, 37.167 | 98.4, 37.625 | 119.5, 38.173 | 142.2, 38.154 | 169.1, 38.942 |
| 8 | 76.0, 37.219 | 100.1, 37.545 | 115.7, 37.729 | 152.8, 38.522 | 175.0, 38.790 |
| 9 | 80.4, 37.342 | 99.6, 37.770 | 117.8, 37.399 | 148.9, 38.588 | 164.7, 38.626 |
| 10 | 78.5, 37.490 | 101.1, 37.862 | 122.4, 37.594 | 144.5, 38.815 | 165.3, 38.654 |

Straight lines were put through the runs at 300, 375, 450 and 525 K. They take the two coldest runs, and further ones for as long as the framework stands, no element diffuses and the relaxed frame stays within 3 meV per atom of the coldest's (below). A line's slope is Σ (T − T̄) y / Σ (T − T̄)², where T is the temperature found and Σ (T − T̄)² = 29186 K². With y = ln V, the volume's expansion is 3.459/29186 = 119 ± 12 × 10⁻⁶/K. The same for a, b and c gives 94 ± 33, 48 ± 48 and -4 ± 38 × 10⁻⁶/K. With y the enthalpy in meV, the heat capacity is 8215/29186 = 0.2815 meV/K per atom, or 3.27 ± 0.11 k. The errors are from the blocks' errors, or from the points' scatter about the line where that is larger. These are means over that range with classical nuclei, and a classical harmonic crystal has exactly 3 k.

#### Whether it survives

The last frame of each run was relaxed at 0 K, cell and all. A crystal that only vibrated returns to its starting energy, one that gathered defects ends above it, and an end below it is a lower structure or distortion that this box can hold. The framework counts as standing if the order's mean over the atoms is over 0.2 and some element's is over 0.3.

| T (K) | Li order | Ag order | In order | I order | Au order | Mean order | Relaxed energy (meV/atom) | Relaxed V (Å³/atom) | Atoms off their sites |
| --- | --- | --- | --- | --- | --- | --- | --- | --- | --- |
| 300 | 0.93 | 0.87 | 0.96 | 0.87 | 0.94 | 0.89 | -0.6 | 36.081 | 14 Ag |
| 375 | 0.91 | 0.85 | 0.95 | 0.84 | 0.93 | 0.87 | -0.4 | 36.141 | 9 Ag |
| 450 | 0.89 | 0.83 | 0.94 | 0.80 | 0.91 | 0.84 | -0.5 | 36.099 | 13 Ag |
| 525 | 0.83 | 0.79 | 0.92 | 0.76 | 0.87 | 0.79 | -0.5 | 36.120 | 10 Ag |
| 600 | 0.70 | 0.69 | 0.91 | 0.73 | 0.81 | 0.75 | 6.9 | 36.205 | 5 Li, 12 Ag, 2 Au |

The framework stood for 50 ps at 300, 375, 450, 525 and 600 K. That from 300 K ended 0.6 meV per atom below the starting structure, with 14 atoms more than 0.7 Å from any starting site of their element. That from 600 K ended 6.9 meV per atom above the starting structure, with 19 atoms more than 0.7 Å from any starting site of their element. That from 375 K ended level with the starting structure, with 9 atoms more than 0.7 Å from any starting site of their element, and 450 and 525 K gave such a state too. Most Li atoms were at some time over 1 Å from their first site at 600 K, though no D was resolved. Wide swings, groups that turn or tilt, and a few hops can each do that. Most Ag atoms were at some time over 1 Å from their first site at 525 and 600 K, though no D was resolved. Wide swings, groups that turn or tilt, and a few hops can each do that. No element's own diffusion was resolved while the framework stood.

#### Thermal motion

The atoms' paths were followed over the last 40 ps of each run.

The mean squared displacement of Li, in Å²:

| Time (ps) | 300 K | 375 K | 450 K | 525 K | 600 K |
| --- | --- | --- | --- | --- | --- |
| 0.05 | 0.148 | 0.205 | 0.246 | 0.293 | 0.343 |
| 0.10 | 0.124 | 0.194 | 0.270 | 0.361 | 0.495 |
| 0.15 | 0.137 | 0.186 | 0.267 | 0.358 | 0.535 |
| 0.25 | 0.232 | 0.321 | 0.451 | 0.580 | 0.819 |
| 0.45 | 0.347 | 0.469 | 0.643 | 0.835 | 1.198 |
| 0.75 | 0.354 | 0.498 | 0.683 | 0.932 | 1.440 |
| 1.35 | 0.301 | 0.434 | 0.615 | 0.881 | 1.579 |
| 2.30 | 0.288 | 0.417 | 0.579 | 0.821 | 1.754 |
| 4.00 | 0.291 | 0.411 | 0.611 | 0.877 | 2.013 |
| 6.00 | 0.300 | 0.435 | 0.610 | 0.853 | 2.358 |
| 8.00 | 0.306 | 0.411 | 0.588 | 0.849 | 2.837 |
| 10.00 | 0.298 | 0.417 | 0.615 | 0.850 | 3.259 |
| 12.00 | 0.277 | 0.403 | 0.609 | 0.843 | 3.641 |
| 14.00 | 0.286 | 0.406 | 0.606 | 0.948 | 4.278 |
| 16.00 | 0.301 | 0.418 | 0.587 | 0.856 | 4.731 |

The mean squared displacement of Ag, in Å²:

| Time (ps) | 300 K | 375 K | 450 K | 525 K | 600 K |
| --- | --- | --- | --- | --- | --- |
| 0.05 | 0.017 | 0.021 | 0.025 | 0.029 | 0.034 |
| 0.10 | 0.060 | 0.072 | 0.089 | 0.103 | 0.119 |
| 0.15 | 0.113 | 0.137 | 0.168 | 0.196 | 0.229 |
| 0.25 | 0.218 | 0.272 | 0.331 | 0.396 | 0.471 |
| 0.45 | 0.431 | 0.546 | 0.658 | 0.814 | 0.999 |
| 0.75 | 0.560 | 0.727 | 0.875 | 1.132 | 1.472 |
| 1.35 | 0.467 | 0.626 | 0.756 | 1.059 | 1.538 |
| 2.30 | 0.404 | 0.548 | 0.630 | 0.888 | 1.450 |
| 4.00 | 0.419 | 0.578 | 0.690 | 0.935 | 1.613 |
| 6.00 | 0.447 | 0.611 | 0.686 | 0.970 | 1.738 |
| 8.00 | 0.426 | 0.583 | 0.696 | 1.000 | 1.809 |
| 10.00 | 0.434 | 0.561 | 0.721 | 0.930 | 1.907 |
| 12.00 | 0.429 | 0.582 | 0.707 | 0.939 | 2.012 |
| 14.00 | 0.434 | 0.556 | 0.681 | 0.940 | 1.984 |
| 16.00 | 0.416 | 0.552 | 0.665 | 0.923 | 2.108 |

The mean squared displacement of In, in Å²:

| Time (ps) | 300 K | 375 K | 450 K | 525 K | 600 K |
| --- | --- | --- | --- | --- | --- |
| 0.05 | 0.014 | 0.018 | 0.022 | 0.025 | 0.029 |
| 0.10 | 0.037 | 0.049 | 0.059 | 0.068 | 0.079 |
| 0.15 | 0.058 | 0.074 | 0.090 | 0.105 | 0.121 |
| 0.25 | 0.129 | 0.164 | 0.198 | 0.231 | 0.261 |
| 0.45 | 0.218 | 0.278 | 0.337 | 0.396 | 0.451 |
| 0.75 | 0.238 | 0.311 | 0.386 | 0.467 | 0.536 |
| 1.35 | 0.183 | 0.244 | 0.307 | 0.402 | 0.436 |
| 2.30 | 0.164 | 0.230 | 0.279 | 0.350 | 0.413 |
| 4.00 | 0.167 | 0.230 | 0.290 | 0.366 | 0.428 |
| 6.00 | 0.179 | 0.238 | 0.304 | 0.385 | 0.437 |
| 8.00 | 0.179 | 0.218 | 0.309 | 0.357 | 0.435 |
| 10.00 | 0.173 | 0.233 | 0.282 | 0.364 | 0.419 |
| 12.00 | 0.178 | 0.231 | 0.310 | 0.348 | 0.422 |
| 14.00 | 0.179 | 0.237 | 0.311 | 0.378 | 0.410 |
| 16.00 | 0.176 | 0.213 | 0.304 | 0.354 | 0.407 |

The mean squared displacement of I, in Å²:

| Time (ps) | 300 K | 375 K | 450 K | 525 K | 600 K |
| --- | --- | --- | --- | --- | --- |
| 0.05 | 0.014 | 0.017 | 0.022 | 0.025 | 0.028 |
| 0.10 | 0.047 | 0.059 | 0.073 | 0.083 | 0.096 |
| 0.15 | 0.087 | 0.109 | 0.136 | 0.156 | 0.179 |
| 0.25 | 0.172 | 0.217 | 0.269 | 0.314 | 0.358 |
| 0.45 | 0.282 | 0.358 | 0.440 | 0.529 | 0.604 |
| 0.75 | 0.307 | 0.406 | 0.499 | 0.620 | 0.711 |
| 1.35 | 0.252 | 0.339 | 0.422 | 0.552 | 0.619 |
| 2.30 | 0.225 | 0.306 | 0.367 | 0.475 | 0.561 |
| 4.00 | 0.230 | 0.313 | 0.394 | 0.495 | 0.585 |
| 6.00 | 0.245 | 0.332 | 0.400 | 0.509 | 0.604 |
| 8.00 | 0.239 | 0.308 | 0.403 | 0.520 | 0.601 |
| 10.00 | 0.238 | 0.313 | 0.397 | 0.481 | 0.561 |
| 12.00 | 0.233 | 0.311 | 0.398 | 0.487 | 0.597 |
| 14.00 | 0.242 | 0.322 | 0.397 | 0.508 | 0.570 |
| 16.00 | 0.236 | 0.309 | 0.400 | 0.480 | 0.594 |

The mean squared displacement of Au, in Å²:

| Time (ps) | 300 K | 375 K | 450 K | 525 K | 600 K |
| --- | --- | --- | --- | --- | --- |
| 0.05 | 0.009 | 0.011 | 0.014 | 0.016 | 0.018 |
| 0.10 | 0.032 | 0.039 | 0.048 | 0.056 | 0.064 |
| 0.15 | 0.064 | 0.078 | 0.098 | 0.112 | 0.129 |
| 0.25 | 0.151 | 0.186 | 0.231 | 0.266 | 0.305 |
| 0.45 | 0.298 | 0.374 | 0.458 | 0.542 | 0.625 |
| 0.75 | 0.323 | 0.422 | 0.504 | 0.635 | 0.760 |
| 1.35 | 0.270 | 0.362 | 0.452 | 0.586 | 0.735 |
| 2.30 | 0.226 | 0.308 | 0.352 | 0.471 | 0.654 |
| 4.00 | 0.234 | 0.312 | 0.398 | 0.494 | 0.702 |
| 6.00 | 0.256 | 0.330 | 0.398 | 0.515 | 0.753 |
| 8.00 | 0.247 | 0.327 | 0.388 | 0.534 | 0.811 |
| 10.00 | 0.251 | 0.315 | 0.404 | 0.477 | 0.827 |
| 12.00 | 0.242 | 0.314 | 0.399 | 0.507 | 0.888 |
| 14.00 | 0.249 | 0.321 | 0.418 | 0.521 | 0.899 |
| 16.00 | 0.239 | 0.323 | 0.405 | 0.478 | 0.936 |

U is the variance of an atom's position along one direction, for the atoms that kept to one site, with their mean position over each picosecond within 1 Å of it, and B = 8π²U is the thermal factor that diffraction would measure. Their errors are from the scatter among copies of one site, and from how far the run was off its temperature, and are doubled, since the copies don't move independently. The counts and the furthest move compare an atom's mean position in the last picosecond with that in the first, so they leave out vibration and fast turning. D is a sixth of the slope of the mean squared displacement, between a tenth and four tenths of the run. It is resolved if it's over three times its error, from resampling the atoms, and ten atoms went beyond 2 Å, or if it's over twice its error and five went beyond 6 Å. The element then diffuses if two went beyond 6 Å, and otherwise D is an upper limit. Short of that, it changes place if any atom went beyond 2 Å, and strays if over a quarter of its atoms didn't keep to one site. Otherwise it vibrates, off its site if half its atoms ended over 0.5 Å from any.

| T (K) | Element | Atoms | Kept one site | Median from a site (Å) | U (Å²) | B (Å²) | Over 2 Å | Over 6 Å | Furthest (Å) | D (cm²/s) | Verdict |
| --- | --- | --- | --- | --- | --- | --- | --- | --- | --- | --- | --- |
| 300 | Li | 36 | 36 | 0.13 | 0.0503 ± 0.0017 | 3.97 ± 0.13 | 0 | 0 | 0.4 | not resolved | vibrates |
| 300 | Ag | 36 | 36 | 0.29 | 0.0717 ± 0.0025 | 5.66 ± 0.20 | 0 | 0 | 0.7 | not resolved | vibrates |
| 300 | In | 36 | 36 | 0.12 | 0.0294 ± 0.0008 | 2.32 ± 0.07 | 0 | 0 | 0.4 | not resolved | vibrates |
| 300 | I | 216 | 216 | 0.16 | 0.0400 ± 0.0007 | 3.16 ± 0.05 | 0 | 0 | 0.5 | not resolved | vibrates |
| 300 | Au | 36 | 36 | 0.19 | 0.0416 ± 0.0011 | 3.28 ± 0.09 | 0 | 0 | 0.5 | not resolved | vibrates |
| 375 | Li | 36 | 36 | 0.16 | 0.0707 ± 0.0023 | 5.58 ± 0.18 | 0 | 0 | 0.6 | not resolved | vibrates |
| 375 | Ag | 36 | 33 | 0.27 | 0.0934 ± 0.0030 | 7.37 ± 0.24 | 0 | 0 | 1.1 | not resolved | vibrates |
| 375 | In | 36 | 36 | 0.14 | 0.0391 ± 0.0011 | 3.09 ± 0.09 | 0 | 0 | 0.4 | not resolved | vibrates |
| 375 | I | 216 | 216 | 0.17 | 0.0529 ± 0.0006 | 4.17 ± 0.05 | 0 | 0 | 0.7 | not resolved | vibrates |
| 375 | Au | 36 | 36 | 0.20 | 0.0542 ± 0.0018 | 4.28 ± 0.14 | 0 | 0 | 0.5 | not resolved | vibrates |
| 450 | Li | 36 | 33 | 0.20 | 0.0965 ± 0.0060 | 7.62 ± 0.47 | 0 | 0 | 0.6 | not resolved | vibrates |
| 450 | Ag | 36 | 28 | 0.37 | 0.1114 ± 0.0044 | 8.80 ± 0.35 | 0 | 0 | 1.4 | not resolved | vibrates |
| 450 | In | 36 | 36 | 0.16 | 0.0485 ± 0.0016 | 3.83 ± 0.13 | 0 | 0 | 0.4 | not resolved | vibrates |
| 450 | I | 216 | 216 | 0.20 | 0.0653 ± 0.0010 | 5.15 ± 0.08 | 0 | 0 | 0.8 | not resolved | vibrates |
| 450 | Au | 36 | 36 | 0.21 | 0.0662 ± 0.0019 | 5.23 ± 0.15 | 0 | 0 | 0.6 | not resolved | vibrates |
| 525 | Li | 36 | 26 | 0.24 | 0.1256 ± 0.0067 | 9.92 ± 0.53 | 0 | 0 | 1.2 | not resolved | strays |
| 525 | Ag | 36 | 13 | 0.44 | 0.1414 ± 0.0086 | 11.16 ± 0.68 | 0 | 0 | 1.2 | not resolved | strays |
| 525 | In | 36 | 36 | 0.18 | 0.0605 ± 0.0018 | 4.78 ± 0.14 | 0 | 0 | 0.7 | not resolved | vibrates |
| 525 | I | 216 | 216 | 0.24 | 0.0822 ± 0.0011 | 6.49 ± 0.09 | 0 | 0 | 0.8 | not resolved | vibrates |
| 525 | Au | 36 | 36 | 0.27 | 0.0838 ± 0.0025 | 6.61 ± 0.20 | 0 | 0 | 0.7 | not resolved | vibrates |
| 600 | Li | 36 | 8 | 0.32 | 0.1682 ± 0.0142 | 13.28 ± 1.12 | 9 | 4 | 8.0 | not resolved | changes place |
| 600 | Ag | 36 | 3 | 0.42 | none | none | 5 | 0 | 5.5 | not resolved | changes place |
| 600 | In | 36 | 36 | 0.25 | 0.0710 ± 0.0025 | 5.61 ± 0.20 | 0 | 0 | 1.0 | not resolved | vibrates |
| 600 | I | 216 | 213 | 0.27 | 0.0962 ± 0.0023 | 7.60 ± 0.18 | 0 | 0 | 0.9 | not resolved | vibrates |
| 600 | Au | 36 | 32 | 0.27 | 0.0986 ± 0.0045 | 7.79 ± 0.36 | 1 | 0 | 2.8 | not resolved | changes place |

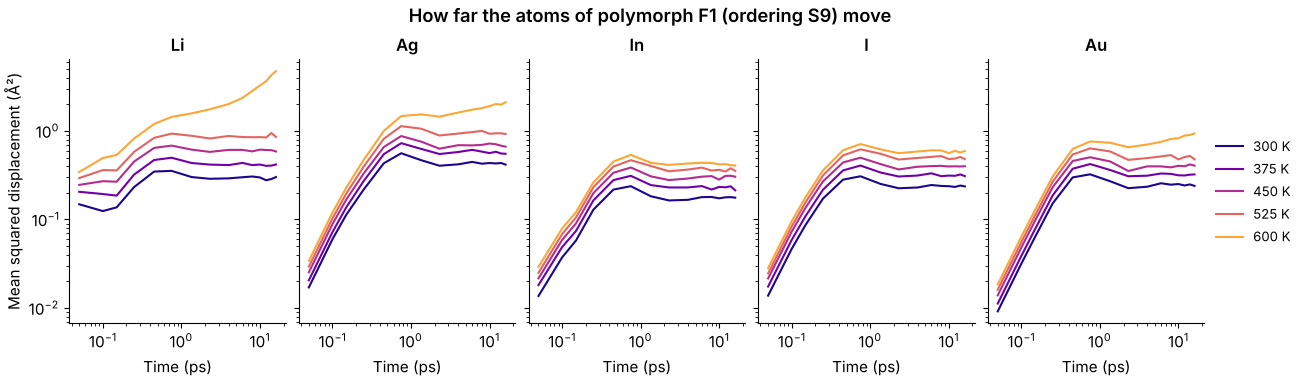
Each element's mean squared displacement against time in polymorph F1 (ordering S9), with no defects put in. A level line is bounded motion, such as vibration or a group's turning, and one that keeps rising is hopping, diffusion or the sliding of layers or chains.

#### Radial distributions

g(r) is the density of one element's atoms at a distance r from another's, over their mean density. It was gathered in the mean cell in steps of 0.05 Å, and is printed in steps of 0.1 Å from the first that isn't empty.

At 300 K:

| r (Å) | Li–Li | Li–Ag | Li–In | Li–I | Li–Au | Ag–Ag | Ag–In | Ag–I | Ag–Au | In–In | In–I | In–Au | I–I | I–Au | Au–Au |
| --- | --- | --- | --- | --- | --- | --- | --- | --- | --- | --- | --- | --- | --- | --- | --- |
| 2.45 | 0 | 0 | 0 | 0.14 | 0 | 0 | 0 | 0 | 0 | 0 | 0 | 0 | 0 | 1.49 | 0 |
| 2.55 | 0 | 0 | 0 | 1.71 | 0 | 0 | 0 | 0.07 | 0.02 | 0 | 0.27 | 0 | 0 | 9.25 | 0 |
| 2.65 | 0 | 0 | 0 | 5.48 | 0.02 | 0 | 0 | 1.12 | 0 | 0 | 8.34 | 0 | 0 | 4.00 | 0.09 |
| 2.75 | 0 | 0.02 | 0 | 7.81 | 0.02 | 0.60 | 0 | 5.02 | 1.25 | 0 | 14.40 | 0 | 0 | 0.20 | 0.86 |
| 2.85 | 0 | 0.04 | 0 | 5.91 | 0.14 | 2.06 | 0 | 7.26 | 3.44 | 0 | 3.38 | 0 | 0 | 0 | 2.76 |
| 2.95 | 0 | 0.25 | 0 | 2.88 | 0.40 | 3.56 | 0 | 5.55 | 6.47 | 0 | 0.12 | 0 | 0 | 0 | 5.26 |
| 3.05 | 0 | 0.41 | 0 | 1.07 | 0.80 | 4.78 | 0 | 2.75 | 7.57 | 0 | 0.01 | 0 | 0 | 0 | 6.33 |
| 3.15 | 0 | 0.83 | 0 | 0.32 | 1.43 | 4.22 | 0 | 1.10 | 8.54 | 0 | 0 | 0 | 0 | 0.01 | 4.97 |
| 3.25 | 0 | 1.54 | 0 | 0.11 | 2.18 | 4.34 | 0 | 0.44 | 7.41 | 0 | 0 | 0 | 0 | 0.01 | 3.69 |
| 3.35 | 0 | 1.93 | 0 | 0.05 | 2.90 | 2.83 | 0.01 | 0.18 | 7.28 | 0 | 0 | 0 | 0 | 0.04 | 2.36 |
| 3.45 | 0 | 2.13 | 0 | 0.01 | 3.33 | 2.39 | 0 | 0.05 | 6.56 | 0 | 0 | 0 | 0 | 0.10 | 1.92 |
| 3.55 | 0 | 1.84 | 0.01 | 0 | 3.49 | 1.57 | 0 | 0.02 | 6.32 | 0 | 0 | 0 | 0.04 | 0.23 | 0.79 |
| 3.65 | 0 | 1.36 | 0.05 | 0 | 3.15 | 1.06 | 0.04 | 0.01 | 5.84 | 0 | 0 | 0 | 0.13 | 0.45 | 0.52 |
| 3.75 | 0 | 0.97 | 0.03 | 0 | 2.51 | 0.64 | 0.07 | 0.01 | 5.16 | 0 | 0 | 0 | 0.36 | 0.81 | 0.35 |
| 3.85 | 0 | 0.51 | 0.53 | 0 | 1.72 | 0.36 | 0.14 | 0.01 | 4.36 | 0 | 0 | 0 | 0.68 | 1.28 | 0.11 |
| 3.95 | 0 | 0.28 | 1.40 | 0.01 | 0.89 | 0.19 | 0.42 | 0.01 | 2.88 | 0 | 0 | 0 | 1.32 | 1.69 | 0.04 |
| 4.05 | 0 | 0.13 | 3.53 | 0 | 0.57 | 0.04 | 0.75 | 0.01 | 1.76 | 0 | 0 | 0.02 | 2.06 | 1.82 | 0.04 |
| 4.15 | 0 | 0.06 | 5.84 | 0.01 | 0.19 | 0.02 | 1.32 | 0.02 | 1.10 | 0 | 0 | 0.02 | 2.94 | 1.87 | 0.02 |
| 4.25 | 0 | 0.01 | 8.66 | 0.04 | 0.07 | 0 | 2.27 | 0.04 | 0.43 | 0 | 0.01 | 0.04 | 3.60 | 1.65 | 0 |
| 4.35 | 0 | 0 | 9.91 | 0.07 | 0.01 | 0 | 2.78 | 0.13 | 0.24 | 0 | 0.02 | 0.23 | 3.91 | 1.49 | 0 |
| 4.45 | 0 | 0 | 8.01 | 0.18 | 0.01 | 0 | 2.75 | 0.18 | 0.08 | 0 | 0.07 | 0.42 | 3.79 | 1.27 | 0 |
| 4.55 | 0 | 0 | 5.07 | 0.31 | 0 | 0 | 1.98 | 0.35 | 0.06 | 0 | 0.21 | 0.76 | 3.34 | 1.23 | 0 |
| 4.65 | 0 | 0 | 2.67 | 0.64 | 0 | 0 | 1.27 | 0.62 | 0.02 | 0 | 0.47 | 1.23 | 2.56 | 1.30 | 0 |
| 4.75 | 0 | 0 | 1.02 | 1.08 | 0 | 0.01 | 0.76 | 0.92 | 0 | 0 | 0.92 | 1.55 | 1.76 | 1.27 | 0 |
| 4.85 | 0 | 0 | 0.39 | 1.61 | 0 | 0.03 | 0.39 | 1.33 | 0 | 0 | 1.57 | 1.96 | 1.12 | 1.12 | 0 |
| 4.95 | 0.01 | 0.01 | 0.07 | 2.26 | 0.01 | 0.08 | 0.22 | 1.78 | 0.05 | 0 | 2.37 | 2.02 | 0.78 | 0.94 | 0 |
| 5.05 | 0.05 | 0 | 0.04 | 2.55 | 0.03 | 0.19 | 0.06 | 2.00 | 0.12 | 0 | 2.99 | 1.64 | 0.70 | 0.77 | 0.03 |
| 5.15 | 0.01 | 0 | 0.02 | 2.95 | 0.07 | 0.30 | 0.05 | 2.27 | 0.21 | 0 | 3.29 | 1.18 | 0.58 | 0.63 | 0 |
| 5.25 | 0.08 | 0 | 0.01 | 2.68 | 0.17 | 0.39 | 0.01 | 2.30 | 0.57 | 0.04 | 3.06 | 0.66 | 0.28 | 0.49 | 0.07 |
| 5.35 | 0.16 | 0 | 0 | 2.32 | 0.34 | 0.66 | 0 | 2.16 | 0.63 | 0.05 | 2.56 | 0.35 | 0.15 | 0.58 | 0.10 |
| 5.45 | 0.41 | 0.02 | 0 | 1.85 | 0.53 | 0.68 | 0.01 | 1.93 | 0.88 | 0.11 | 1.89 | 0.20 | 0.12 | 0.75 | 0.19 |
| 5.55 | 0.69 | 0.02 | 0.01 | 1.29 | 0.86 | 0.84 | 0.01 | 1.68 | 1.16 | 0.34 | 1.20 | 0.04 | 0.13 | 0.97 | 0.49 |
| 5.65 | 1.01 | 0.06 | 0.03 | 0.91 | 1.03 | 0.88 | 0.01 | 1.30 | 1.27 | 0.60 | 0.72 | 0.02 | 0.21 | 1.28 | 0.89 |
| 5.75 | 1.55 | 0.08 | 0.09 | 0.57 | 1.32 | 1.31 | 0.04 | 0.96 | 1.20 | 1.41 | 0.37 | 0 | 0.30 | 1.53 | 1.33 |
| 5.85 | 2.30 | 0.19 | 0.22 | 0.32 | 1.42 | 1.48 | 0.10 | 0.65 | 1.08 | 2.53 | 0.20 | 0 | 0.43 | 1.63 | 1.91 |
| 5.95 | 2.76 | 0.35 | 0.34 | 0.21 | 1.14 | 1.57 | 0.14 | 0.46 | 1.06 | 3.29 | 0.08 | 0 | 0.60 | 1.47 | 2.16 |

At 375 K:

| r (Å) | Li–Li | Li–Ag | Li–In | Li–I | Li–Au | Ag–Ag | Ag–In | Ag–I | Ag–Au | In–In | In–I | In–Au | I–I | I–Au | Au–Au |
| --- | --- | --- | --- | --- | --- | --- | --- | --- | --- | --- | --- | --- | --- | --- | --- |
| 2.35 | 0 | 0 | 0 | 0.01 | 0 | 0 | 0 | 0 | 0 | 0 | 0 | 0 | 0 | 0.02 | 0 |
| 2.45 | 0 | 0 | 0 | 0.40 | 0 | 0 | 0 | 0 | 0 | 0 | 0 | 0 | 0 | 1.45 | 0 |
| 2.55 | 0 | 0 | 0 | 2.19 | 0 | 0 | 0 | 0.16 | 0 | 0 | 0.71 | 0 | 0 | 8.78 | 0 |
| 2.65 | 0 | 0.05 | 0 | 5.11 | 0.02 | 0.28 | 0 | 1.58 | 0.19 | 0 | 8.19 | 0 | 0 | 4.46 | 0.14 |
| 2.75 | 0 | 0.02 | 0 | 6.71 | 0.09 | 0.96 | 0 | 5.21 | 1.27 | 0 | 13.35 | 0 | 0 | 0.35 | 0.65 |
| 2.85 | 0 | 0.16 | 0 | 5.29 | 0.14 | 2.67 | 0 | 6.72 | 3.72 | 0 | 4.11 | 0 | 0 | 0.01 | 2.78 |
| 2.95 | 0 | 0.23 | 0 | 3.10 | 0.31 | 3.63 | 0 | 5.15 | 5.81 | 0 | 0.36 | 0 | 0 | 0 | 5.49 |
| 3.05 | 0 | 0.63 | 0 | 1.56 | 0.77 | 3.43 | 0 | 2.63 | 7.41 | 0 | 0.02 | 0 | 0 | 0 | 5.10 |
| 3.15 | 0 | 1.02 | 0 | 0.66 | 1.31 | 3.46 | 0 | 1.23 | 7.75 | 0 | 0 | 0 | 0 | 0 | 4.67 |
| 3.25 | 0 | 1.23 | 0 | 0.29 | 1.89 | 3.57 | 0 | 0.61 | 6.65 | 0 | 0 | 0 | 0 | 0.02 | 3.72 |
| 3.35 | 0 | 1.41 | 0 | 0.12 | 2.29 | 2.79 | 0.03 | 0.23 | 5.65 | 0 | 0 | 0 | 0 | 0.09 | 3.14 |
| 3.45 | 0 | 1.96 | 0 | 0.06 | 2.82 | 2.27 | 0 | 0.11 | 5.95 | 0 | 0 | 0 | 0.01 | 0.15 | 1.66 |
| 3.55 | 0 | 1.90 | 0.03 | 0.02 | 3.26 | 1.83 | 0.01 | 0.06 | 6.35 | 0 | 0 | 0 | 0.04 | 0.31 | 1.25 |
| 3.65 | 0 | 1.31 | 0.11 | 0 | 3.16 | 1.15 | 0.05 | 0.04 | 6.10 | 0 | 0 | 0 | 0.17 | 0.56 | 0.63 |
| 3.75 | 0 | 0.99 | 0.27 | 0.01 | 2.92 | 0.83 | 0.12 | 0.03 | 5.37 | 0 | 0 | 0 | 0.38 | 0.92 | 0.50 |
| 3.85 | 0 | 0.60 | 0.82 | 0.01 | 1.86 | 0.58 | 0.30 | 0.01 | 4.18 | 0 | 0 | 0 | 0.76 | 1.19 | 0.16 |
| 3.95 | 0 | 0.44 | 1.77 | 0.01 | 1.30 | 0.60 | 0.47 | 0.03 | 3.56 | 0 | 0 | 0.01 | 1.34 | 1.49 | 0.06 |
| 4.05 | 0 | 0.21 | 3.43 | 0.01 | 0.73 | 0.26 | 1.01 | 0.04 | 2.79 | 0 | 0 | 0.03 | 2.07 | 1.75 | 0.04 |
| 4.15 | 0 | 0.11 | 5.36 | 0.05 | 0.40 | 0.10 | 1.38 | 0.05 | 1.37 | 0 | 0 | 0.04 | 2.72 | 1.72 | 0.02 |
| 4.25 | 0 | 0.06 | 7.58 | 0.08 | 0.13 | 0.02 | 1.88 | 0.10 | 0.97 | 0 | 0.02 | 0.07 | 3.33 | 1.61 | 0 |
| 4.35 | 0 | 0.01 | 8.14 | 0.16 | 0.06 | 0.04 | 2.37 | 0.12 | 0.49 | 0 | 0.04 | 0.29 | 3.69 | 1.49 | 0 |
| 4.45 | 0 | 0.01 | 7.29 | 0.26 | 0.04 | 0 | 2.24 | 0.30 | 0.21 | 0 | 0.12 | 0.60 | 3.65 | 1.38 | 0 |
| 4.55 | 0 | 0 | 5.71 | 0.47 | 0.02 | 0.02 | 2.17 | 0.42 | 0.08 | 0 | 0.27 | 0.92 | 3.27 | 1.27 | 0 |
| 4.65 | 0 | 0.01 | 3.38 | 0.82 | 0.01 | 0.02 | 1.36 | 0.72 | 0.05 | 0 | 0.51 | 1.25 | 2.60 | 1.22 | 0 |
| 4.75 | 0 | 0 | 1.91 | 1.13 | 0 | 0 | 0.93 | 0.96 | 0.03 | 0 | 0.97 | 1.82 | 1.91 | 1.20 | 0 |
| 4.85 | 0 | 0 | 0.97 | 1.54 | 0.01 | 0.06 | 0.54 | 1.31 | 0.05 | 0 | 1.55 | 1.56 | 1.31 | 1.08 | 0 |
| 4.95 | 0.03 | 0 | 0.27 | 1.99 | 0 | 0.05 | 0.24 | 1.61 | 0.10 | 0 | 2.10 | 1.76 | 0.93 | 1.03 | 0 |
| 5.05 | 0.04 | 0 | 0.14 | 2.30 | 0.05 | 0.07 | 0.16 | 1.90 | 0.09 | 0 | 2.67 | 1.49 | 0.81 | 0.78 | 0 |
| 5.15 | 0.05 | 0 | 0.06 | 2.49 | 0.08 | 0.20 | 0.06 | 1.98 | 0.23 | 0.02 | 2.90 | 1.04 | 0.64 | 0.72 | 0.01 |
| 5.25 | 0.18 | 0 | 0.04 | 2.48 | 0.12 | 0.40 | 0.04 | 2.02 | 0.44 | 0.02 | 2.94 | 0.80 | 0.34 | 0.59 | 0.01 |
| 5.35 | 0.16 | 0.02 | 0.01 | 2.26 | 0.31 | 0.42 | 0.02 | 2.04 | 0.64 | 0.07 | 2.59 | 0.45 | 0.19 | 0.66 | 0.10 |
| 5.45 | 0.47 | 0.05 | 0.01 | 1.81 | 0.42 | 0.49 | 0.03 | 1.83 | 0.81 | 0.15 | 2.01 | 0.22 | 0.14 | 0.80 | 0.28 |
| 5.55 | 0.60 | 0.11 | 0.04 | 1.48 | 0.85 | 0.88 | 0.03 | 1.64 | 0.96 | 0.33 | 1.34 | 0.13 | 0.15 | 0.94 | 0.42 |
| 5.65 | 1.06 | 0.09 | 0.08 | 1.05 | 1.05 | 0.97 | 0.04 | 1.37 | 1.00 | 0.64 | 0.94 | 0.03 | 0.20 | 1.20 | 0.72 |
| 5.75 | 1.41 | 0.13 | 0.16 | 0.71 | 1.05 | 1.20 | 0.07 | 1.11 | 1.10 | 1.21 | 0.57 | 0.01 | 0.29 | 1.35 | 0.93 |
| 5.85 | 1.97 | 0.29 | 0.33 | 0.48 | 1.19 | 1.31 | 0.13 | 0.79 | 1.17 | 1.88 | 0.32 | 0 | 0.41 | 1.47 | 1.28 |
| 5.95 | 2.26 | 0.40 | 0.42 | 0.33 | 1.33 | 1.35 | 0.18 | 0.61 | 1.38 | 2.79 | 0.15 | 0 | 0.54 | 1.39 | 1.82 |

At 450 K:

| r (Å) | Li–Li | Li–Ag | Li–In | Li–I | Li–Au | Ag–Ag | Ag–In | Ag–I | Ag–Au | In–In | In–I | In–Au | I–I | I–Au | Au–Au |
| --- | --- | --- | --- | --- | --- | --- | --- | --- | --- | --- | --- | --- | --- | --- | --- |
| 2.35 | 0 | 0 | 0 | 0.04 | 0 | 0 | 0 | 0 | 0 | 0 | 0 | 0 | 0 | 0.03 | 0 |
| 2.45 | 0 | 0 | 0 | 0.54 | 0 | 0 | 0 | 0 | 0 | 0 | 0.01 | 0 | 0 | 1.85 | 0 |
| 2.55 | 0 | 0 | 0 | 2.46 | 0 | 0 | 0 | 0.25 | 0 | 0 | 0.82 | 0 | 0 | 8.03 | 0 |
| 2.65 | 0 | 0 | 0 | 5.01 | 0.05 | 0.57 | 0 | 2.05 | 0.50 | 0 | 8.46 | 0 | 0 | 4.53 | 0.33 |
| 2.75 | 0 | 0.13 | 0 | 5.87 | 0.33 | 1.45 | 0 | 4.92 | 2.05 | 0 | 12.56 | 0 | 0 | 0.62 | 1.19 |
| 2.85 | 0 | 0.15 | 0 | 4.94 | 0.43 | 2.35 | 0 | 6.02 | 4.43 | 0 | 4.36 | 0 | 0 | 0.05 | 2.96 |
| 2.95 | 0 | 0.38 | 0 | 3.20 | 0.68 | 2.88 | 0 | 4.69 | 6.43 | 0 | 0.61 | 0 | 0 | 0 | 4.70 |
| 3.05 | 0 | 0.50 | 0 | 1.75 | 1.10 | 3.99 | 0 | 2.77 | 6.85 | 0 | 0.05 | 0 | 0 | 0 | 4.40 |
| 3.15 | 0 | 1.03 | 0.02 | 0.85 | 1.30 | 3.31 | 0 | 1.42 | 7.46 | 0 | 0 | 0 | 0 | 0.01 | 3.72 |
| 3.25 | 0 | 1.01 | 0 | 0.39 | 1.98 | 3.11 | 0 | 0.65 | 6.33 | 0 | 0 | 0 | 0 | 0.07 | 3.81 |
| 3.35 | 0 | 1.44 | 0.03 | 0.20 | 2.37 | 3.20 | 0 | 0.40 | 6.52 | 0 | 0 | 0 | 0 | 0.17 | 2.60 |
| 3.45 | 0 | 1.35 | 0.07 | 0.09 | 2.63 | 2.11 | 0.04 | 0.22 | 5.71 | 0 | 0 | 0 | 0.02 | 0.26 | 2.06 |
| 3.55 | 0 | 1.57 | 0.11 | 0.06 | 2.70 | 1.75 | 0 | 0.15 | 5.99 | 0 | 0 | 0 | 0.08 | 0.48 | 1.44 |
| 3.65 | 0 | 1.46 | 0.18 | 0.05 | 2.44 | 1.31 | 0.09 | 0.05 | 5.05 | 0 | 0 | 0 | 0.22 | 0.66 | 1.11 |
| 3.75 | 0 | 1.14 | 0.59 | 0.05 | 2.43 | 0.91 | 0.13 | 0.08 | 4.73 | 0 | 0 | 0 | 0.47 | 0.83 | 0.57 |
| 3.85 | 0 | 0.78 | 1.20 | 0.02 | 1.71 | 0.45 | 0.28 | 0.05 | 4.27 | 0 | 0 | 0.01 | 0.93 | 1.13 | 0.36 |
| 3.95 | 0 | 0.55 | 2.23 | 0.06 | 1.16 | 0.52 | 0.64 | 0.06 | 3.36 | 0 | 0 | 0.02 | 1.45 | 1.43 | 0.15 |
| 4.05 | 0 | 0.29 | 3.95 | 0.07 | 1.11 | 0.30 | 1.02 | 0.07 | 2.63 | 0 | 0.01 | 0.05 | 2.05 | 1.52 | 0.18 |
| 4.15 | 0 | 0.18 | 5.77 | 0.14 | 0.60 | 0.14 | 1.63 | 0.08 | 2.02 | 0 | 0.01 | 0.16 | 2.62 | 1.56 | 0.04 |
| 4.25 | 0.02 | 0.11 | 6.73 | 0.14 | 0.37 | 0.11 | 1.54 | 0.15 | 1.00 | 0 | 0.04 | 0.24 | 3.15 | 1.47 | 0.04 |
| 4.35 | 0.02 | 0.02 | 6.91 | 0.23 | 0.17 | 0.05 | 2.11 | 0.23 | 0.64 | 0 | 0.07 | 0.45 | 3.34 | 1.46 | 0.02 |
| 4.45 | 0 | 0.04 | 6.55 | 0.44 | 0.08 | 0.05 | 2.20 | 0.33 | 0.35 | 0 | 0.20 | 0.64 | 3.42 | 1.40 | 0.02 |
| 4.55 | 0 | 0.01 | 5.46 | 0.58 | 0.05 | 0 | 1.84 | 0.56 | 0.24 | 0 | 0.36 | 1.03 | 3.07 | 1.31 | 0 |
| 4.65 | 0.02 | 0 | 3.56 | 0.83 | 0.02 | 0.06 | 1.37 | 0.73 | 0.12 | 0 | 0.60 | 1.11 | 2.55 | 1.19 | 0 |
| 4.75 | 0.06 | 0.01 | 2.30 | 1.22 | 0.05 | 0.07 | 1.08 | 1.03 | 0.04 | 0 | 1.07 | 1.65 | 2.00 | 1.10 | 0 |
| 4.85 | 0.07 | 0.01 | 1.05 | 1.45 | 0.04 | 0.04 | 0.65 | 1.28 | 0.12 | 0 | 1.54 | 1.57 | 1.43 | 1.10 | 0.01 |
| 4.95 | 0.05 | 0.01 | 0.46 | 1.87 | 0.05 | 0.22 | 0.35 | 1.46 | 0.11 | 0 | 1.99 | 1.52 | 1.06 | 0.97 | 0.01 |
| 5.05 | 0.07 | 0.03 | 0.30 | 2.04 | 0.07 | 0.14 | 0.16 | 1.69 | 0.27 | 0.01 | 2.49 | 1.29 | 0.90 | 0.85 | 0.04 |
| 5.15 | 0.23 | 0.01 | 0.10 | 2.14 | 0.11 | 0.32 | 0.11 | 1.81 | 0.26 | 0.04 | 2.63 | 1.09 | 0.70 | 0.80 | 0.04 |
| 5.25 | 0.32 | 0.04 | 0.07 | 2.23 | 0.22 | 0.34 | 0.08 | 1.86 | 0.53 | 0.08 | 2.63 | 0.64 | 0.42 | 0.70 | 0.15 |
| 5.35 | 0.42 | 0.05 | 0.06 | 1.98 | 0.28 | 0.48 | 0.02 | 1.86 | 0.64 | 0.15 | 2.43 | 0.48 | 0.27 | 0.73 | 0.17 |
| 5.45 | 0.44 | 0.08 | 0.05 | 1.75 | 0.56 | 0.69 | 0.08 | 1.73 | 0.78 | 0.42 | 2.03 | 0.33 | 0.23 | 0.88 | 0.45 |
| 5.55 | 0.67 | 0.11 | 0.08 | 1.37 | 0.65 | 0.85 | 0.06 | 1.60 | 0.90 | 0.55 | 1.48 | 0.17 | 0.21 | 0.98 | 0.47 |
| 5.65 | 1.30 | 0.14 | 0.20 | 1.14 | 0.92 | 1.05 | 0.03 | 1.38 | 0.95 | 0.80 | 1.04 | 0.11 | 0.26 | 1.13 | 0.87 |
| 5.75 | 1.36 | 0.19 | 0.23 | 0.85 | 1.05 | 1.15 | 0.09 | 1.11 | 1.05 | 1.53 | 0.67 | 0.05 | 0.32 | 1.24 | 1.11 |
| 5.85 | 1.92 | 0.23 | 0.24 | 0.65 | 1.09 | 1.31 | 0.15 | 0.93 | 1.18 | 1.94 | 0.41 | 0.03 | 0.42 | 1.33 | 1.42 |
| 5.95 | 2.12 | 0.40 | 0.42 | 0.50 | 1.20 | 1.69 | 0.16 | 0.73 | 1.28 | 2.61 | 0.26 | 0.02 | 0.54 | 1.28 | 1.60 |

At 525 K:

| r (Å) | Li–Li | Li–Ag | Li–In | Li–I | Li–Au | Ag–Ag | Ag–In | Ag–I | Ag–Au | In–In | In–I | In–Au | I–I | I–Au | Au–Au |
| --- | --- | --- | --- | --- | --- | --- | --- | --- | --- | --- | --- | --- | --- | --- | --- |
| 2.35 | 0 | 0 | 0 | 0.06 | 0.03 | 0 | 0 | 0 | 0 | 0 | 0 | 0 | 0 | 0.04 | 0 |
| 2.45 | 0 | 0 | 0 | 0.61 | 0 | 0 | 0 | 0.01 | 0 | 0 | 0.01 | 0 | 0 | 2.04 | 0 |
| 2.55 | 0 | 0.03 | 0 | 2.61 | 0.05 | 0.10 | 0 | 0.39 | 0.13 | 0 | 1.07 | 0 | 0 | 7.67 | 0.05 |
| 2.65 | 0 | 0.02 | 0 | 4.78 | 0.19 | 0.10 | 0 | 2.28 | 0.43 | 0 | 8.36 | 0 | 0 | 4.72 | 0.14 |
| 2.75 | 0 | 0.09 | 0 | 5.51 | 0.18 | 2.01 | 0 | 4.94 | 2.14 | 0 | 12.10 | 0 | 0 | 0.73 | 1.47 |
| 2.85 | 0 | 0.21 | 0 | 4.68 | 0.36 | 2.03 | 0 | 5.51 | 4.09 | 0 | 4.73 | 0 | 0 | 0.07 | 3.61 |
| 2.95 | 0 | 0.40 | 0 | 3.24 | 0.84 | 2.41 | 0 | 4.47 | 5.75 | 0 | 0.82 | 0 | 0 | 0.01 | 4.19 |
| 3.05 | 0 | 0.85 | 0 | 1.88 | 1.04 | 3.17 | 0 | 2.88 | 6.64 | 0 | 0.06 | 0 | 0 | 0.02 | 4.48 |
| 3.15 | 0 | 1.08 | 0.03 | 0.96 | 1.31 | 3.15 | 0 | 1.51 | 6.05 | 0 | 0 | 0 | 0 | 0.03 | 3.59 |
| 3.25 | 0 | 0.97 | 0.08 | 0.52 | 1.80 | 2.50 | 0.02 | 0.75 | 5.88 | 0 | 0 | 0 | 0 | 0.13 | 3.79 |
| 3.35 | 0 | 1.28 | 0.11 | 0.32 | 1.75 | 2.51 | 0.06 | 0.43 | 5.42 | 0 | 0 | 0 | 0 | 0.19 | 2.63 |
| 3.45 | 0 | 1.39 | 0.18 | 0.16 | 2.19 | 1.94 | 0.04 | 0.25 | 5.80 | 0 | 0 | 0 | 0.03 | 0.31 | 1.91 |
| 3.55 | 0.03 | 1.33 | 0.15 | 0.12 | 2.38 | 1.91 | 0.07 | 0.16 | 5.85 | 0 | 0 | 0.01 | 0.09 | 0.47 | 1.57 |
| 3.65 | 0 | 1.31 | 0.29 | 0.09 | 2.53 | 1.51 | 0.20 | 0.14 | 5.07 | 0 | 0 | 0 | 0.24 | 0.74 | 0.87 |
| 3.75 | 0 | 1.10 | 0.79 | 0.07 | 2.24 | 1.49 | 0.25 | 0.09 | 4.43 | 0 | 0 | 0 | 0.56 | 0.96 | 0.70 |
| 3.85 | 0 | 0.78 | 1.34 | 0.07 | 1.96 | 0.99 | 0.44 | 0.07 | 4.36 | 0 | 0 | 0.05 | 0.93 | 1.20 | 0.25 |
| 3.95 | 0 | 0.55 | 2.26 | 0.07 | 1.29 | 0.59 | 0.71 | 0.11 | 3.86 | 0 | 0 | 0.09 | 1.40 | 1.33 | 0.33 |
| 4.05 | 0 | 0.40 | 3.69 | 0.10 | 1.32 | 0.50 | 1.00 | 0.13 | 3.04 | 0 | 0.01 | 0.12 | 2.01 | 1.45 | 0.15 |
| 4.15 | 0.02 | 0.19 | 4.77 | 0.16 | 0.78 | 0.47 | 1.48 | 0.17 | 2.40 | 0 | 0.01 | 0.20 | 2.46 | 1.51 | 0.16 |
| 4.25 | 0 | 0.12 | 6.01 | 0.20 | 0.43 | 0.11 | 1.73 | 0.23 | 1.64 | 0 | 0.06 | 0.32 | 2.96 | 1.48 | 0.06 |
| 4.35 | 0 | 0.13 | 6.85 | 0.38 | 0.29 | 0.07 | 1.81 | 0.31 | 1.05 | 0 | 0.11 | 0.46 | 3.25 | 1.44 | 0.02 |
| 4.45 | 0.03 | 0.02 | 6.25 | 0.50 | 0.16 | 0.07 | 1.79 | 0.39 | 0.64 | 0 | 0.24 | 0.67 | 3.25 | 1.31 | 0.03 |
| 4.55 | 0.05 | 0.04 | 5.05 | 0.66 | 0.07 | 0.08 | 1.78 | 0.60 | 0.30 | 0 | 0.44 | 1.05 | 2.95 | 1.15 | 0 |
| 4.65 | 0 | 0.02 | 3.94 | 0.89 | 0.10 | 0.03 | 1.39 | 0.80 | 0.24 | 0 | 0.74 | 1.11 | 2.57 | 1.14 | 0 |
| 4.75 | 0.06 | 0.03 | 2.39 | 1.06 | 0.07 | 0.07 | 0.96 | 0.98 | 0.17 | 0 | 1.02 | 1.43 | 2.06 | 1.13 | 0 |
| 4.85 | 0.09 | 0.04 | 1.58 | 1.34 | 0.03 | 0.09 | 0.69 | 1.21 | 0.14 | 0 | 1.37 | 1.53 | 1.58 | 1.09 | 0.01 |
| 4.95 | 0.14 | 0.03 | 0.92 | 1.67 | 0.12 | 0.07 | 0.43 | 1.43 | 0.25 | 0 | 1.81 | 1.33 | 1.26 | 0.90 | 0.05 |
| 5.05 | 0.19 | 0.03 | 0.53 | 1.81 | 0.11 | 0.23 | 0.36 | 1.56 | 0.26 | 0 | 2.18 | 1.38 | 1.02 | 0.83 | 0.04 |
| 5.15 | 0.25 | 0.08 | 0.25 | 1.94 | 0.15 | 0.28 | 0.17 | 1.65 | 0.34 | 0.01 | 2.39 | 1.18 | 0.81 | 0.77 | 0.06 |
| 5.25 | 0.41 | 0.04 | 0.13 | 2.01 | 0.23 | 0.32 | 0.09 | 1.72 | 0.38 | 0.05 | 2.38 | 0.67 | 0.48 | 0.77 | 0.09 |
| 5.35 | 0.58 | 0.08 | 0.11 | 1.91 | 0.36 | 0.50 | 0.13 | 1.74 | 0.60 | 0.18 | 2.36 | 0.47 | 0.33 | 0.78 | 0.13 |
| 5.45 | 0.50 | 0.11 | 0.11 | 1.70 | 0.50 | 0.57 | 0.05 | 1.65 | 0.67 | 0.33 | 2.00 | 0.34 | 0.25 | 0.87 | 0.24 |
| 5.55 | 0.92 | 0.20 | 0.16 | 1.49 | 0.70 | 0.84 | 0.10 | 1.47 | 0.75 | 0.59 | 1.63 | 0.21 | 0.25 | 0.99 | 0.47 |
| 5.65 | 1.10 | 0.22 | 0.19 | 1.21 | 0.86 | 0.74 | 0.06 | 1.32 | 1.12 | 0.88 | 1.22 | 0.13 | 0.28 | 1.10 | 0.90 |
| 5.75 | 1.33 | 0.27 | 0.24 | 0.97 | 0.99 | 1.10 | 0.16 | 1.22 | 1.07 | 1.12 | 0.92 | 0.04 | 0.32 | 1.14 | 0.82 |
| 5.85 | 1.54 | 0.39 | 0.41 | 0.77 | 1.10 | 1.20 | 0.17 | 1.00 | 1.21 | 2.01 | 0.58 | 0.04 | 0.40 | 1.29 | 0.96 |
| 5.95 | 1.77 | 0.48 | 0.48 | 0.62 | 1.23 | 1.47 | 0.17 | 0.77 | 1.15 | 1.98 | 0.38 | 0.02 | 0.49 | 1.32 | 1.25 |

At 600 K:

| r (Å) | Li–Li | Li–Ag | Li–In | Li–I | Li–Au | Ag–Ag | Ag–In | Ag–I | Ag–Au | In–In | In–I | In–Au | I–I | I–Au | Au–Au |
| --- | --- | --- | --- | --- | --- | --- | --- | --- | --- | --- | --- | --- | --- | --- | --- |
| 2.25 | 0 | 0 | 0 | 0.01 | 0 | 0 | 0 | 0 | 0 | 0 | 0 | 0 | 0 | 0 | 0 |
| 2.35 | 0 | 0 | 0 | 0.12 | 0.03 | 0 | 0 | 0 | 0 | 0 | 0 | 0 | 0 | 0.08 | 0 |
| 2.45 | 0 | 0 | 0 | 0.84 | 0.14 | 0 | 0 | 0.05 | 0 | 0 | 0.02 | 0 | 0 | 2.05 | 0 |
| 2.55 | 0 | 0 | 0 | 2.42 | 0.08 | 0.05 | 0 | 0.55 | 0.21 | 0 | 1.61 | 0 | 0 | 7.32 | 0 |
| 2.65 | 0 | 0.02 | 0 | 4.40 | 0.27 | 0.48 | 0 | 2.56 | 0.87 | 0 | 8.15 | 0 | 0 | 4.67 | 0.82 |
| 2.75 | 0 | 0.14 | 0 | 5.02 | 0.38 | 0.86 | 0 | 4.77 | 2.60 | 0 | 10.78 | 0 | 0 | 1.06 | 1.48 |
| 2.85 | 0 | 0.15 | 0 | 4.24 | 0.60 | 1.55 | 0 | 5.34 | 5.06 | 0 | 5.33 | 0 | 0 | 0.15 | 2.43 |
| 2.95 | 0 | 0.29 | 0 | 3.11 | 0.78 | 1.84 | 0 | 3.90 | 5.80 | 0 | 1.15 | 0 | 0 | 0.05 | 4.93 |
| 3.05 | 0 | 0.55 | 0.05 | 1.96 | 1.08 | 2.31 | 0.02 | 2.52 | 5.89 | 0 | 0.18 | 0 | 0 | 0.08 | 3.52 |
| 3.15 | 0 | 0.64 | 0.03 | 1.07 | 1.21 | 2.13 | 0 | 1.43 | 5.79 | 0 | 0.02 | 0 | 0 | 0.08 | 3.27 |
| 3.25 | 0 | 1.06 | 0.23 | 0.79 | 1.53 | 2.36 | 0.02 | 0.94 | 5.48 | 0 | 0 | 0.02 | 0 | 0.15 | 3.52 |
| 3.35 | 0.03 | 1.22 | 0.23 | 0.47 | 1.94 | 1.88 | 0.06 | 0.61 | 5.00 | 0 | 0 | 0.02 | 0.01 | 0.20 | 2.31 |
| 3.45 | 0.06 | 0.98 | 0.42 | 0.28 | 1.93 | 1.78 | 0.11 | 0.37 | 4.67 | 0 | 0 | 0 | 0.05 | 0.40 | 1.90 |
| 3.55 | 0.03 | 1.24 | 0.39 | 0.23 | 1.86 | 1.93 | 0.15 | 0.25 | 4.43 | 0 | 0 | 0.01 | 0.13 | 0.50 | 1.60 |
| 3.65 | 0.03 | 1.19 | 0.55 | 0.18 | 1.84 | 1.38 | 0.17 | 0.20 | 4.90 | 0 | 0 | 0.03 | 0.32 | 0.63 | 1.56 |
| 3.75 | 0.02 | 0.93 | 0.91 | 0.15 | 2.22 | 1.72 | 0.47 | 0.20 | 4.10 | 0 | 0 | 0.05 | 0.62 | 0.88 | 0.85 |
| 3.85 | 0.02 | 0.93 | 1.39 | 0.15 | 1.89 | 1.27 | 0.46 | 0.21 | 3.54 | 0 | 0 | 0.03 | 1.02 | 1.11 | 0.78 |
| 3.95 | 0.15 | 0.71 | 2.27 | 0.18 | 1.50 | 1.16 | 0.59 | 0.21 | 3.36 | 0 | 0.01 | 0.02 | 1.44 | 1.23 | 0.50 |
| 4.05 | 0.04 | 0.56 | 3.01 | 0.24 | 1.10 | 0.69 | 1.10 | 0.20 | 2.86 | 0 | 0.01 | 0.11 | 1.95 | 1.33 | 0.27 |
| 4.15 | 0.08 | 0.37 | 3.65 | 0.27 | 0.90 | 0.54 | 1.20 | 0.27 | 2.31 | 0 | 0.03 | 0.20 | 2.47 | 1.39 | 0.38 |
| 4.25 | 0.06 | 0.26 | 4.97 | 0.33 | 0.62 | 0.53 | 1.49 | 0.34 | 1.97 | 0 | 0.08 | 0.31 | 2.85 | 1.46 | 0.21 |
| 4.35 | 0.07 | 0.29 | 4.94 | 0.43 | 0.48 | 0.40 | 1.79 | 0.43 | 1.40 | 0 | 0.18 | 0.47 | 3.03 | 1.40 | 0.18 |
| 4.45 | 0.05 | 0.19 | 5.86 | 0.57 | 0.34 | 0.36 | 1.64 | 0.56 | 0.95 | 0 | 0.26 | 0.52 | 3.07 | 1.33 | 0.14 |
| 4.55 | 0.15 | 0.24 | 5.00 | 0.74 | 0.13 | 0.35 | 1.70 | 0.70 | 0.53 | 0 | 0.52 | 0.76 | 2.85 | 1.33 | 0.18 |
| 4.65 | 0.08 | 0.14 | 3.71 | 0.94 | 0.20 | 0.27 | 1.32 | 0.84 | 0.48 | 0 | 0.79 | 0.86 | 2.49 | 1.21 | 0.14 |
| 4.75 | 0.21 | 0.23 | 3.12 | 1.09 | 0.14 | 0.26 | 1.11 | 1.00 | 0.38 | 0 | 1.08 | 1.29 | 2.02 | 1.19 | 0.24 |
| 4.85 | 0.16 | 0.12 | 1.96 | 1.27 | 0.10 | 0.28 | 0.70 | 1.08 | 0.35 | 0 | 1.49 | 1.14 | 1.60 | 1.11 | 0.10 |
| 4.95 | 0.15 | 0.19 | 1.46 | 1.44 | 0.16 | 0.38 | 0.61 | 1.20 | 0.33 | 0.01 | 1.69 | 1.22 | 1.32 | 0.98 | 0.14 |
| 5.05 | 0.24 | 0.16 | 0.86 | 1.65 | 0.21 | 0.48 | 0.47 | 1.46 | 0.31 | 0.01 | 2.06 | 1.26 | 1.09 | 0.90 | 0.16 |
| 5.15 | 0.37 | 0.15 | 0.53 | 1.75 | 0.28 | 0.46 | 0.32 | 1.43 | 0.47 | 0.08 | 2.26 | 0.98 | 0.87 | 0.80 | 0.15 |
| 5.25 | 0.41 | 0.22 | 0.46 | 1.84 | 0.26 | 0.53 | 0.19 | 1.55 | 0.40 | 0.09 | 2.24 | 0.82 | 0.61 | 0.82 | 0.24 |
| 5.35 | 0.46 | 0.20 | 0.35 | 1.67 | 0.33 | 0.75 | 0.18 | 1.48 | 0.52 | 0.16 | 2.10 | 0.72 | 0.41 | 0.80 | 0.27 |
| 5.45 | 0.67 | 0.15 | 0.30 | 1.55 | 0.54 | 0.78 | 0.22 | 1.46 | 0.66 | 0.34 | 1.84 | 0.54 | 0.32 | 0.89 | 0.29 |
| 5.55 | 0.93 | 0.27 | 0.33 | 1.40 | 0.63 | 0.93 | 0.20 | 1.41 | 0.90 | 0.51 | 1.63 | 0.34 | 0.28 | 0.96 | 0.45 |
| 5.65 | 1.10 | 0.31 | 0.38 | 1.20 | 0.81 | 1.18 | 0.18 | 1.27 | 1.08 | 0.82 | 1.26 | 0.33 | 0.29 | 1.06 | 0.61 |
| 5.75 | 1.09 | 0.30 | 0.53 | 1.01 | 0.88 | 1.21 | 0.21 | 1.16 | 1.26 | 1.20 | 0.96 | 0.18 | 0.35 | 1.10 | 0.88 |
| 5.85 | 1.47 | 0.50 | 0.53 | 0.86 | 0.97 | 1.12 | 0.25 | 1.05 | 1.34 | 1.63 | 0.67 | 0.09 | 0.42 | 1.17 | 1.06 |
| 5.95 | 1.47 | 0.48 | 0.55 | 0.74 | 1.09 | 1.43 | 0.32 | 0.92 | 1.43 | 2.03 | 0.53 | 0.08 | 0.48 | 1.21 | 1.57 |

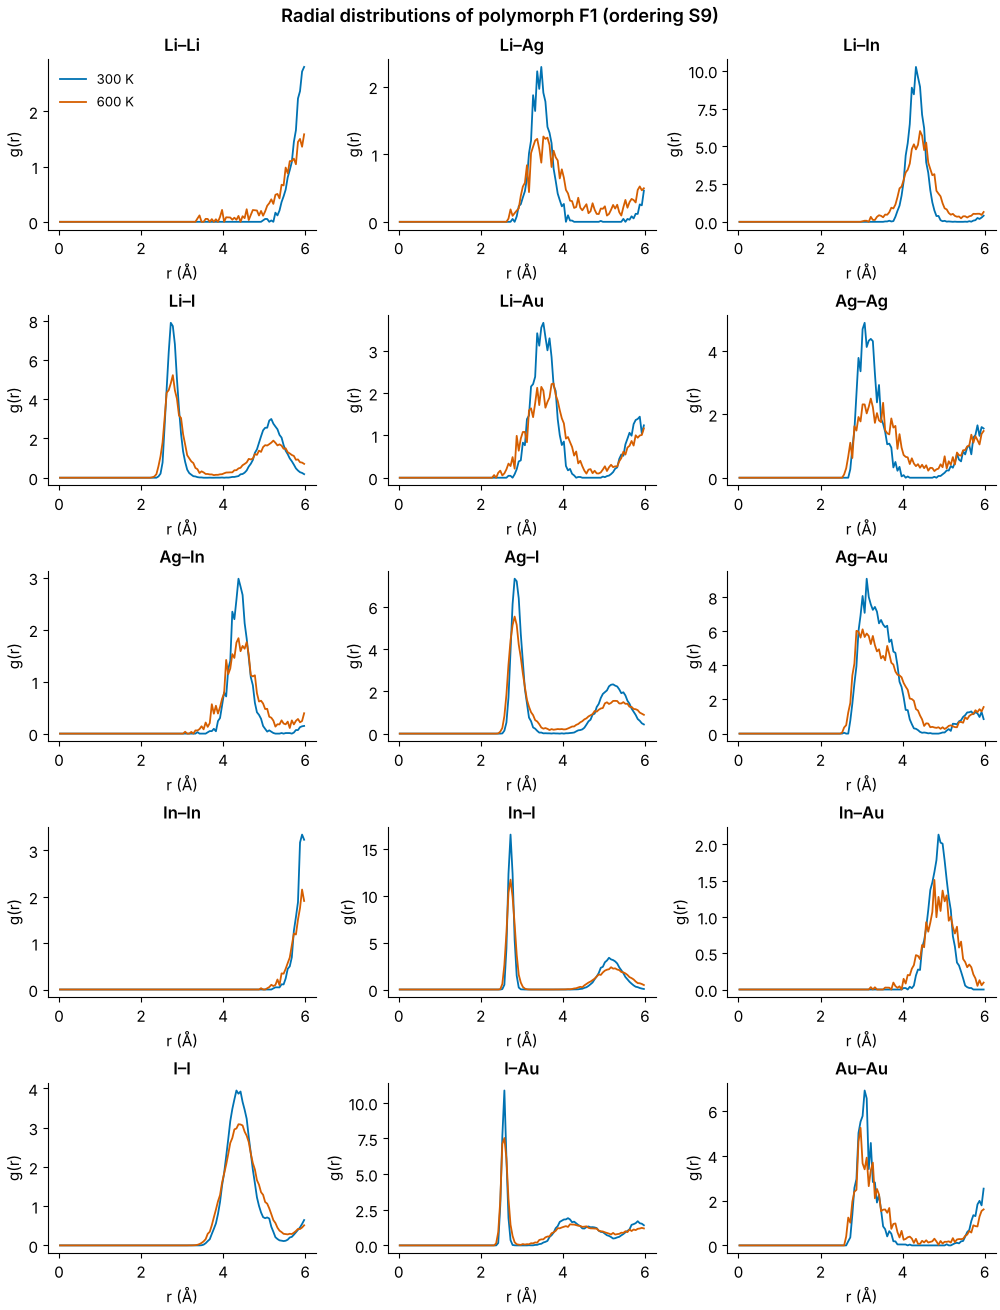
The radial distribution of each pair of elements in polymorph F1 (ordering S9), at 300 and 600 K.

The number of neighbours is the integral of 4πr²ρ g(r) out to the minimum after the first peak, on the finer steps. A peak under 0.8 doesn't count, and a pair is left out unless g(r), smoothed, then falls to under 1 and under 0.6 of the peak within the range gathered.

| T (K) | Pair | Peak (Å) | Height | Minimum (Å) | Of the second round the first | Of the first round the second |
| --- | --- | --- | --- | --- | --- | --- |
| 300 | Li–Ag | 3.48 | 2.3 | 4.40 | 0.50 | 0.50 |
| 375 | Li–Ag | 3.48 | 2.1 | 4.85 | 0.50 | 0.50 |
| 450 | Li–Ag | 3.53 | 1.7 | 4.75 | 0.50 | 0.50 |
| 525 | Li–Ag | 3.48 | 1.5 | 4.70 | 0.50 | 0.50 |
| 600 | Li–Ag | 3.53 | 1.3 | 5.10 | 0.57 | 0.57 |
| 300 | Li–In | 4.33 | 10.3 | 5.45 | 3.00 | 3.00 |
| 375 | Li–In | 4.33 | 8.4 | 5.40 | 3.00 | 3.00 |
| 450 | Li–In | 4.33 | 7.1 | 5.45 | 3.00 | 3.00 |
| 525 | Li–In | 4.38 | 7.0 | 5.35 | 2.98 | 2.98 |
| 600 | Li–In | 4.42 | 6.0 | 5.45 | 2.94 | 2.94 |
| 300 | Li–I | 2.73 | 7.9 | 3.65 | 4.00 | 0.67 |
| 375 | Li–I | 2.78 | 6.8 | 3.70 | 4.00 | 0.67 |
| 450 | Li–I | 2.78 | 6.2 | 3.85 | 4.01 | 0.67 |
| 525 | Li–I | 2.73 | 5.6 | 3.85 | 4.02 | 0.67 |
| 600 | Li–I | 2.78 | 5.2 | 3.80 | 4.01 | 0.67 |
| 300 | Li–Au | 3.53 | 3.7 | 4.60 | 1.00 | 1.00 |
| 375 | Li–Au | 3.58 | 3.4 | 4.95 | 1.00 | 1.00 |
| 450 | Li–Au | 3.48 | 2.7 | 4.65 | 0.99 | 0.99 |
| 525 | Li–Au | 3.62 | 2.8 | 4.85 | 0.99 | 0.99 |
| 600 | Li–Au | 3.78 | 2.2 | 4.85 | 0.99 | 0.99 |
| 300 | Ag–Ag | 3.08 | 4.9 | 4.30 | 1.00 | 1.00 |
| 375 | Ag–Ag | 3.23 | 4.0 | 4.50 | 1.00 | 1.00 |
| 450 | Ag–Ag | 3.08 | 4.2 | 4.55 | 1.00 | 1.00 |
| 525 | Ag–Ag | 3.08 | 3.4 | 4.65 | 1.00 | 1.00 |
| 600 | Ag–Ag | 3.23 | 2.5 | 4.80 | 1.03 | 1.03 |
| 300 | Ag–In | 4.38 | 3.0 | 5.40 | 1.00 | 1.00 |
| 375 | Ag–In | 4.38 | 2.5 | 5.40 | 1.00 | 1.00 |
| 450 | Ag–In | 4.42 | 2.2 | 5.40 | 0.99 | 0.99 |
| 525 | Ag–In | 4.33 | 1.9 | 5.50 | 1.00 | 1.00 |
| 600 | Ag–In | 4.38 | 1.8 | 5.65 | 1.06 | 1.06 |
| 300 | Ag–I | 2.83 | 7.3 | 3.95 | 4.00 | 0.67 |
| 375 | Ag–I | 2.83 | 6.8 | 3.85 | 4.00 | 0.67 |
| 450 | Ag–I | 2.83 | 6.2 | 3.95 | 4.01 | 0.67 |
| 525 | Ag–I | 2.83 | 5.5 | 3.85 | 3.99 | 0.66 |
| 600 | Ag–I | 2.83 | 5.5 | 3.80 | 3.96 | 0.66 |
| 300 | Ag–Au | 3.12 | 9.1 | 4.85 | 3.00 | 3.00 |
| 375 | Ag–Au | 3.18 | 7.8 | 4.80 | 3.00 | 3.00 |
| 450 | Ag–Au | 3.18 | 8.5 | 4.80 | 3.00 | 3.00 |
| 525 | Ag–Au | 3.03 | 7.0 | 4.85 | 3.00 | 3.00 |
| 600 | Ag–Au | 3.03 | 6.1 | 5.00 | 2.93 | 2.93 |
| 300 | In–I | 2.73 | 16.5 | 3.20 | 4.00 | 0.67 |
| 375 | In–I | 2.73 | 14.8 | 3.25 | 4.00 | 0.67 |
| 450 | In–I | 2.73 | 14.0 | 3.25 | 4.00 | 0.67 |
| 525 | In–I | 2.73 | 13.5 | 3.30 | 4.00 | 0.67 |
| 600 | In–I | 2.73 | 11.7 | 3.35 | 4.00 | 0.67 |
| 300 | In–Au | 4.88 | 2.1 | 5.85 | 1.00 | 1.00 |
| 300 | I–I | 4.33 | 3.9 | 5.50 | 12.02 | 12.02 |
| 375 | I–I | 4.38 | 3.7 | 5.50 | 12.02 | 12.02 |
| 450 | I–I | 4.42 | 3.4 | 5.55 | 12.10 | 12.10 |
| 525 | I–I | 4.38 | 3.3 | 5.55 | 12.09 | 12.09 |
| 600 | I–I | 4.38 | 3.1 | 5.60 | 12.18 | 12.18 |
| 300 | I–Au | 2.58 | 10.9 | 3.00 | 0.33 | 2.00 |
| 375 | I–Au | 2.58 | 9.7 | 3.05 | 0.33 | 2.00 |
| 450 | I–Au | 2.58 | 8.6 | 3.05 | 0.33 | 2.00 |
| 525 | I–Au | 2.58 | 8.4 | 3.00 | 0.33 | 2.00 |
| 600 | I–Au | 2.58 | 7.5 | 3.00 | 0.33 | 2.01 |
| 300 | Au–Au | 3.08 | 6.9 | 4.35 | 1.00 | 1.00 |
| 375 | Au–Au | 2.98 | 6.5 | 4.35 | 1.00 | 1.00 |
| 450 | Au–Au | 2.93 | 4.9 | 4.60 | 1.00 | 1.00 |
| 525 | Au–Au | 2.98 | 5.1 | 4.65 | 1.00 | 1.00 |
| 600 | Au–Au | 2.98 | 5.2 | 4.95 | 1.11 | 1.11 |

#### Vibrational spectra

Each element's spectrum is the power of the Fourier transform of its velocities, in overlapping windows of 4 ps, with the frequencies corrected for the time step. For comparison the 1080 harmonic modes of the same box were found at 0 K by finite displacements, up to 9.7 THz, and none is imaginary beyond 0.3i THz. The difference between the two is from expansion and anharmonic motion.

The spectrum of Li in 1/THz, smoothed by a Gaussian of σ = 0.15 THz, up to 11.1 THz and without the empty rows:

| THz | Harmonic | 300 K | 375 K | 450 K | 525 K | 600 K |
| --- | --- | --- | --- | --- | --- | --- |
| 0.12 | 0.001 | 0.002 | 0.002 | 0.002 | 0.004 | 0.006 |
| 0.38 | 0.005 | 0.007 | 0.007 | 0.009 | 0.013 | 0.016 |
| 0.62 | 0.014 | 0.016 | 0.014 | 0.018 | 0.022 | 0.026 |
| 0.88 | 0.019 | 0.020 | 0.018 | 0.024 | 0.026 | 0.032 |
| 1.12 | 0.021 | 0.023 | 0.020 | 0.027 | 0.027 | 0.034 |
| 1.38 | 0.026 | 0.025 | 0.022 | 0.029 | 0.027 | 0.033 |
| 1.62 | 0.026 | 0.023 | 0.021 | 0.025 | 0.025 | 0.031 |
| 1.88 | 0.018 | 0.016 | 0.016 | 0.019 | 0.021 | 0.029 |
| 2.12 | 0.004 | 0.009 | 0.010 | 0.014 | 0.017 | 0.027 |
| 2.38 | 0.002 | 0.005 | 0.007 | 0.011 | 0.015 | 0.027 |
| 2.62 | 0.002 | 0.004 | 0.006 | 0.011 | 0.015 | 0.030 |
| 2.88 | 0.002 | 0.004 | 0.006 | 0.013 | 0.017 | 0.034 |
| 3.12 | 0.001 | 0.004 | 0.007 | 0.015 | 0.019 | 0.038 |
| 3.38 | 0.001 | 0.004 | 0.007 | 0.017 | 0.022 | 0.042 |
| 3.62 | 0.001 | 0.004 | 0.008 | 0.019 | 0.026 | 0.047 |
| 3.88 | 0.001 | 0.005 | 0.011 | 0.022 | 0.031 | 0.054 |
| 4.12 | 0.001 | 0.007 | 0.015 | 0.027 | 0.037 | 0.061 |
| 4.38 | 0.001 | 0.009 | 0.019 | 0.032 | 0.044 | 0.068 |
| 4.62 | 0.001 | 0.012 | 0.025 | 0.040 | 0.056 | 0.077 |
| 4.88 | 0.000 | 0.019 | 0.037 | 0.053 | 0.074 | 0.089 |
| 5.12 | 0.003 | 0.034 | 0.055 | 0.069 | 0.087 | 0.099 |
| 5.38 | 0.012 | 0.044 | 0.065 | 0.079 | 0.092 | 0.104 |
| 5.62 | 0.007 | 0.049 | 0.072 | 0.088 | 0.100 | 0.111 |
| 5.88 | 0.008 | 0.058 | 0.085 | 0.100 | 0.113 | 0.123 |
| 6.12 | 0.008 | 0.079 | 0.111 | 0.126 | 0.135 | 0.138 |
| 6.38 | 0.002 | 0.109 | 0.150 | 0.161 | 0.165 | 0.156 |
| 6.62 | 0.000 | 0.144 | 0.185 | 0.194 | 0.191 | 0.173 |
| 6.88 | 0.000 | 0.183 | 0.212 | 0.215 | 0.209 | 0.186 |
| 7.12 | 0.019 | 0.217 | 0.239 | 0.228 | 0.225 | 0.202 |
| 7.38 | 0.196 | 0.256 | 0.276 | 0.245 | 0.240 | 0.207 |
| 7.62 | 0.333 | 0.314 | 0.314 | 0.264 | 0.243 | 0.200 |
| 7.88 | 0.084 | 0.361 | 0.325 | 0.264 | 0.234 | 0.188 |
| 8.12 | 0.238 | 0.362 | 0.297 | 0.241 | 0.217 | 0.170 |
| 8.38 | 0.888 | 0.325 | 0.254 | 0.215 | 0.189 | 0.153 |
| 8.62 | 0.649 | 0.284 | 0.214 | 0.184 | 0.160 | 0.132 |
| 8.88 | 0.177 | 0.236 | 0.168 | 0.153 | 0.130 | 0.108 |
| 9.12 | 0.369 | 0.173 | 0.124 | 0.124 | 0.102 | 0.087 |
| 9.38 | 0.363 | 0.116 | 0.090 | 0.092 | 0.082 | 0.072 |
| 9.62 | 0.411 | 0.079 | 0.068 | 0.069 | 0.067 | 0.063 |
| 9.88 | 0.087 | 0.056 | 0.054 | 0.055 | 0.054 | 0.056 |
| 10.12 | 0.002 | 0.043 | 0.044 | 0.045 | 0.045 | 0.048 |
| 10.38 | 0.000 | 0.034 | 0.036 | 0.037 | 0.039 | 0.040 |
| 10.62 | 0.000 | 0.026 | 0.029 | 0.032 | 0.032 | 0.034 |
| 10.88 | 0.000 | 0.020 | 0.024 | 0.028 | 0.027 | 0.030 |
| 11.12 | 0.000 | 0.016 | 0.019 | 0.023 | 0.023 | 0.026 |

The spectrum of Ag in 1/THz, smoothed by a Gaussian of σ = 0.15 THz, up to 11.1 THz and without the empty rows:

| THz | Harmonic | 300 K | 375 K | 450 K | 525 K | 600 K |
| --- | --- | --- | --- | --- | --- | --- |
| 0.12 | 0.019 | 0.072 | 0.080 | 0.078 | 0.105 | 0.145 |
| 0.38 | 0.160 | 0.253 | 0.267 | 0.268 | 0.316 | 0.366 |
| 0.62 | 0.405 | 0.436 | 0.460 | 0.465 | 0.499 | 0.513 |
| 0.88 | 0.474 | 0.461 | 0.475 | 0.487 | 0.498 | 0.461 |
| 1.12 | 0.454 | 0.387 | 0.375 | 0.380 | 0.386 | 0.344 |
| 1.38 | 0.319 | 0.277 | 0.273 | 0.268 | 0.259 | 0.242 |
| 1.62 | 0.172 | 0.179 | 0.192 | 0.196 | 0.172 | 0.173 |
| 1.88 | 0.069 | 0.146 | 0.156 | 0.160 | 0.138 | 0.139 |
| 2.12 | 0.110 | 0.161 | 0.163 | 0.156 | 0.137 | 0.136 |
| 2.38 | 0.270 | 0.188 | 0.177 | 0.172 | 0.151 | 0.149 |
| 2.62 | 0.250 | 0.220 | 0.190 | 0.189 | 0.172 | 0.160 |
| 2.88 | 0.278 | 0.247 | 0.213 | 0.206 | 0.186 | 0.168 |
| 3.12 | 0.121 | 0.245 | 0.227 | 0.208 | 0.187 | 0.166 |
| 3.38 | 0.391 | 0.214 | 0.206 | 0.188 | 0.177 | 0.157 |
| 3.62 | 0.337 | 0.163 | 0.157 | 0.148 | 0.148 | 0.139 |
| 3.88 | 0.104 | 0.104 | 0.104 | 0.103 | 0.109 | 0.113 |
| 4.12 | 0.012 | 0.058 | 0.066 | 0.072 | 0.078 | 0.087 |
| 4.38 | 0.006 | 0.038 | 0.046 | 0.052 | 0.059 | 0.066 |
| 4.62 | 0.023 | 0.030 | 0.035 | 0.041 | 0.045 | 0.052 |
| 4.88 | 0.008 | 0.023 | 0.025 | 0.031 | 0.032 | 0.041 |
| 5.12 | 0.000 | 0.016 | 0.018 | 0.022 | 0.023 | 0.030 |
| 5.38 | 0.001 | 0.012 | 0.015 | 0.017 | 0.018 | 0.022 |
| 5.62 | 0.001 | 0.010 | 0.012 | 0.014 | 0.015 | 0.017 |
| 5.88 | 0.001 | 0.009 | 0.011 | 0.013 | 0.014 | 0.015 |
| 6.12 | 0.005 | 0.008 | 0.010 | 0.011 | 0.011 | 0.012 |
| 6.38 | 0.002 | 0.006 | 0.007 | 0.008 | 0.009 | 0.009 |
| 6.62 | 0.000 | 0.004 | 0.005 | 0.006 | 0.007 | 0.007 |
| 6.88 | 0.000 | 0.003 | 0.004 | 0.005 | 0.005 | 0.006 |
| 7.12 | 0.000 | 0.002 | 0.003 | 0.004 | 0.004 | 0.005 |
| 7.38 | 0.000 | 0.002 | 0.002 | 0.003 | 0.003 | 0.004 |
| 7.62 | 0.001 | 0.001 | 0.002 | 0.002 | 0.002 | 0.003 |
| 7.88 | 0.000 | 0.001 | 0.001 | 0.002 | 0.002 | 0.002 |
| 8.12 | 0.000 | 0.001 | 0.001 | 0.001 | 0.001 | 0.002 |
| 8.38 | 0.000 | 0.001 | 0.001 | 0.001 | 0.001 | 0.001 |
| 8.62 | 0.000 | 0.000 | 0.001 | 0.001 | 0.001 | 0.001 |
| 8.88 | 0.000 | 0.000 | 0.000 | 0.001 | 0.001 | 0.001 |
| 9.12 | 0.000 | 0.000 | 0.000 | 0.000 | 0.001 | 0.001 |
| 9.38 | 0.000 | 0.000 | 0.000 | 0.000 | 0.000 | 0.001 |

The spectrum of In in 1/THz, smoothed by a Gaussian of σ = 0.15 THz, up to 11.1 THz and without the empty rows:

| THz | Harmonic | 300 K | 375 K | 450 K | 525 K | 600 K |
| --- | --- | --- | --- | --- | --- | --- |
| 0.12 | 0.013 | 0.021 | 0.024 | 0.026 | 0.038 | 0.033 |
| 0.38 | 0.075 | 0.099 | 0.099 | 0.108 | 0.132 | 0.117 |
| 0.62 | 0.218 | 0.226 | 0.211 | 0.232 | 0.235 | 0.228 |
| 0.88 | 0.324 | 0.301 | 0.284 | 0.295 | 0.278 | 0.272 |
| 1.12 | 0.286 | 0.261 | 0.256 | 0.255 | 0.242 | 0.231 |
| 1.38 | 0.178 | 0.217 | 0.218 | 0.216 | 0.216 | 0.205 |
| 1.62 | 0.257 | 0.234 | 0.238 | 0.231 | 0.235 | 0.213 |
| 1.88 | 0.242 | 0.191 | 0.193 | 0.193 | 0.190 | 0.169 |
| 2.12 | 0.061 | 0.091 | 0.091 | 0.100 | 0.098 | 0.089 |
| 2.38 | 0.017 | 0.033 | 0.034 | 0.040 | 0.041 | 0.039 |
| 2.62 | 0.007 | 0.015 | 0.015 | 0.019 | 0.020 | 0.020 |
| 2.88 | 0.007 | 0.009 | 0.009 | 0.011 | 0.013 | 0.013 |
| 3.12 | 0.003 | 0.006 | 0.007 | 0.008 | 0.010 | 0.010 |
| 3.38 | 0.002 | 0.004 | 0.005 | 0.007 | 0.008 | 0.010 |
| 3.62 | 0.002 | 0.004 | 0.005 | 0.007 | 0.008 | 0.012 |
| 3.88 | 0.000 | 0.005 | 0.007 | 0.008 | 0.010 | 0.016 |
| 4.12 | 0.000 | 0.007 | 0.009 | 0.012 | 0.015 | 0.024 |
| 4.38 | 0.000 | 0.010 | 0.015 | 0.021 | 0.026 | 0.046 |
| 4.62 | 0.001 | 0.023 | 0.036 | 0.051 | 0.065 | 0.106 |
| 4.88 | 0.004 | 0.114 | 0.159 | 0.180 | 0.213 | 0.254 |
| 5.12 | 0.176 | 0.407 | 0.441 | 0.424 | 0.439 | 0.452 |
| 5.38 | 0.806 | 0.635 | 0.616 | 0.567 | 0.524 | 0.515 |
| 5.62 | 0.604 | 0.552 | 0.506 | 0.467 | 0.416 | 0.383 |
| 5.88 | 0.540 | 0.298 | 0.260 | 0.244 | 0.232 | 0.209 |
| 6.12 | 0.136 | 0.090 | 0.085 | 0.089 | 0.095 | 0.104 |
| 6.38 | 0.005 | 0.029 | 0.038 | 0.043 | 0.046 | 0.058 |
| 6.62 | 0.000 | 0.018 | 0.025 | 0.028 | 0.030 | 0.036 |
| 6.88 | 0.000 | 0.014 | 0.019 | 0.020 | 0.022 | 0.025 |
| 7.12 | 0.000 | 0.011 | 0.014 | 0.014 | 0.016 | 0.017 |
| 7.38 | 0.002 | 0.009 | 0.011 | 0.010 | 0.011 | 0.011 |
| 7.62 | 0.003 | 0.007 | 0.008 | 0.008 | 0.008 | 0.008 |
| 7.88 | 0.001 | 0.006 | 0.006 | 0.006 | 0.006 | 0.006 |
| 8.12 | 0.003 | 0.005 | 0.005 | 0.004 | 0.004 | 0.004 |
| 8.38 | 0.010 | 0.004 | 0.004 | 0.003 | 0.004 | 0.004 |
| 8.62 | 0.006 | 0.003 | 0.003 | 0.003 | 0.003 | 0.004 |
| 8.88 | 0.001 | 0.003 | 0.003 | 0.003 | 0.004 | 0.005 |
| 9.12 | 0.002 | 0.004 | 0.004 | 0.004 | 0.005 | 0.006 |
| 9.38 | 0.002 | 0.004 | 0.004 | 0.005 | 0.005 | 0.006 |
| 9.62 | 0.004 | 0.003 | 0.004 | 0.004 | 0.004 | 0.005 |
| 9.88 | 0.001 | 0.002 | 0.002 | 0.003 | 0.003 | 0.004 |
| 10.12 | 0.000 | 0.001 | 0.002 | 0.003 | 0.003 | 0.004 |
| 10.38 | 0.000 | 0.002 | 0.003 | 0.003 | 0.004 | 0.005 |
| 10.62 | 0.000 | 0.003 | 0.004 | 0.004 | 0.004 | 0.004 |
| 10.88 | 0.000 | 0.003 | 0.003 | 0.003 | 0.003 | 0.003 |
| 11.12 | 0.000 | 0.002 | 0.002 | 0.002 | 0.002 | 0.002 |

The spectrum of I in 1/THz, smoothed by a Gaussian of σ = 0.15 THz, up to 11.1 THz and without the empty rows:

| THz | Harmonic | 300 K | 375 K | 450 K | 525 K | 600 K |
| --- | --- | --- | --- | --- | --- | --- |
| 0.12 | 0.017 | 0.034 | 0.038 | 0.038 | 0.057 | 0.053 |
| 0.38 | 0.109 | 0.142 | 0.147 | 0.149 | 0.190 | 0.181 |
| 0.62 | 0.304 | 0.304 | 0.299 | 0.307 | 0.342 | 0.341 |
| 0.88 | 0.449 | 0.410 | 0.398 | 0.408 | 0.422 | 0.418 |
| 1.12 | 0.485 | 0.421 | 0.413 | 0.413 | 0.416 | 0.402 |
| 1.38 | 0.379 | 0.375 | 0.368 | 0.369 | 0.364 | 0.358 |
| 1.62 | 0.314 | 0.327 | 0.326 | 0.329 | 0.326 | 0.326 |
| 1.88 | 0.253 | 0.277 | 0.295 | 0.292 | 0.288 | 0.286 |
| 2.12 | 0.162 | 0.219 | 0.244 | 0.240 | 0.225 | 0.218 |
| 2.38 | 0.188 | 0.166 | 0.174 | 0.176 | 0.159 | 0.153 |
| 2.62 | 0.106 | 0.133 | 0.123 | 0.127 | 0.116 | 0.112 |
| 2.88 | 0.156 | 0.112 | 0.100 | 0.098 | 0.089 | 0.086 |
| 3.12 | 0.062 | 0.080 | 0.073 | 0.071 | 0.067 | 0.066 |
| 3.38 | 0.083 | 0.055 | 0.055 | 0.055 | 0.055 | 0.057 |
| 3.62 | 0.065 | 0.058 | 0.062 | 0.063 | 0.063 | 0.071 |
| 3.88 | 0.073 | 0.109 | 0.107 | 0.109 | 0.100 | 0.112 |
| 4.12 | 0.141 | 0.122 | 0.119 | 0.124 | 0.113 | 0.118 |
| 4.38 | 0.050 | 0.096 | 0.102 | 0.105 | 0.095 | 0.099 |
| 4.62 | 0.139 | 0.085 | 0.085 | 0.084 | 0.073 | 0.083 |
| 4.88 | 0.048 | 0.057 | 0.057 | 0.060 | 0.058 | 0.069 |
| 5.12 | 0.025 | 0.065 | 0.071 | 0.068 | 0.070 | 0.076 |
| 5.38 | 0.109 | 0.086 | 0.086 | 0.078 | 0.075 | 0.078 |
| 5.62 | 0.076 | 0.076 | 0.075 | 0.070 | 0.067 | 0.067 |
| 5.88 | 0.070 | 0.068 | 0.064 | 0.059 | 0.059 | 0.055 |
| 6.12 | 0.081 | 0.051 | 0.044 | 0.038 | 0.038 | 0.036 |
| 6.38 | 0.027 | 0.021 | 0.018 | 0.016 | 0.016 | 0.017 |
| 6.62 | 0.001 | 0.006 | 0.007 | 0.007 | 0.007 | 0.009 |
| 6.88 | 0.000 | 0.004 | 0.004 | 0.005 | 0.005 | 0.006 |
| 7.12 | 0.000 | 0.003 | 0.004 | 0.004 | 0.004 | 0.004 |
| 7.38 | 0.002 | 0.003 | 0.003 | 0.003 | 0.003 | 0.003 |
| 7.62 | 0.003 | 0.003 | 0.003 | 0.003 | 0.003 | 0.003 |
| 7.88 | 0.001 | 0.003 | 0.003 | 0.003 | 0.002 | 0.002 |
| 8.12 | 0.001 | 0.003 | 0.002 | 0.002 | 0.002 | 0.002 |
| 8.38 | 0.005 | 0.002 | 0.002 | 0.002 | 0.002 | 0.002 |
| 8.62 | 0.004 | 0.002 | 0.002 | 0.002 | 0.002 | 0.002 |
| 8.88 | 0.001 | 0.002 | 0.002 | 0.002 | 0.002 | 0.002 |
| 9.12 | 0.002 | 0.002 | 0.001 | 0.002 | 0.001 | 0.002 |
| 9.38 | 0.002 | 0.001 | 0.001 | 0.001 | 0.001 | 0.001 |
| 9.62 | 0.003 | 0.001 | 0.001 | 0.001 | 0.001 | 0.001 |
| 9.88 | 0.001 | 0.001 | 0.001 | 0.001 | 0.001 | 0.001 |
| 10.12 | 0.000 | 0.001 | 0.001 | 0.001 | 0.001 | 0.001 |
| 10.38 | 0.000 | 0.001 | 0.001 | 0.001 | 0.001 | 0.001 |
| 10.62 | 0.000 | 0.001 | 0.001 | 0.001 | 0.001 | 0.001 |
| 10.88 | 0.000 | 0.001 | 0.001 | 0.001 | 0.001 | 0.001 |
| 11.12 | 0.000 | 0.000 | 0.000 | 0.000 | 0.000 | 0.001 |

The spectrum of Au in 1/THz, smoothed by a Gaussian of σ = 0.15 THz, up to 11.1 THz and without the empty rows:

| THz | Harmonic | 300 K | 375 K | 450 K | 525 K | 600 K |
| --- | --- | --- | --- | --- | --- | --- |
| 0.12 | 0.029 | 0.064 | 0.072 | 0.071 | 0.106 | 0.115 |
| 0.38 | 0.197 | 0.257 | 0.275 | 0.258 | 0.336 | 0.338 |
| 0.62 | 0.493 | 0.520 | 0.526 | 0.534 | 0.579 | 0.562 |
| 0.88 | 0.650 | 0.692 | 0.677 | 0.731 | 0.709 | 0.666 |
| 1.12 | 0.702 | 0.730 | 0.705 | 0.723 | 0.677 | 0.635 |
| 1.38 | 0.747 | 0.532 | 0.517 | 0.499 | 0.448 | 0.431 |
| 1.62 | 0.373 | 0.231 | 0.237 | 0.232 | 0.203 | 0.213 |
| 1.88 | 0.047 | 0.080 | 0.088 | 0.094 | 0.087 | 0.104 |
| 2.12 | 0.008 | 0.040 | 0.044 | 0.051 | 0.049 | 0.058 |
| 2.38 | 0.011 | 0.028 | 0.030 | 0.035 | 0.033 | 0.039 |
| 2.62 | 0.008 | 0.022 | 0.023 | 0.026 | 0.023 | 0.029 |
| 2.88 | 0.009 | 0.017 | 0.017 | 0.020 | 0.018 | 0.023 |
| 3.12 | 0.004 | 0.012 | 0.013 | 0.016 | 0.015 | 0.019 |
| 3.38 | 0.004 | 0.010 | 0.011 | 0.013 | 0.012 | 0.017 |
| 3.62 | 0.007 | 0.009 | 0.009 | 0.011 | 0.010 | 0.014 |
| 3.88 | 0.003 | 0.007 | 0.007 | 0.009 | 0.009 | 0.012 |
| 4.12 | 0.000 | 0.005 | 0.006 | 0.008 | 0.007 | 0.010 |
| 4.38 | 0.001 | 0.004 | 0.005 | 0.007 | 0.007 | 0.010 |
| 4.62 | 0.006 | 0.004 | 0.005 | 0.007 | 0.008 | 0.011 |
| 4.88 | 0.002 | 0.004 | 0.006 | 0.009 | 0.010 | 0.015 |
| 5.12 | 0.000 | 0.007 | 0.010 | 0.015 | 0.016 | 0.024 |
| 5.38 | 0.001 | 0.015 | 0.024 | 0.033 | 0.037 | 0.050 |
| 5.62 | 0.002 | 0.063 | 0.089 | 0.101 | 0.111 | 0.122 |
| 5.88 | 0.074 | 0.223 | 0.231 | 0.203 | 0.205 | 0.195 |
| 6.12 | 0.436 | 0.263 | 0.231 | 0.174 | 0.166 | 0.151 |
| 6.38 | 0.171 | 0.107 | 0.084 | 0.061 | 0.056 | 0.055 |
| 6.62 | 0.004 | 0.017 | 0.016 | 0.015 | 0.014 | 0.017 |
| 6.88 | 0.000 | 0.005 | 0.005 | 0.006 | 0.006 | 0.008 |
| 7.12 | 0.000 | 0.003 | 0.003 | 0.004 | 0.003 | 0.004 |
| 7.38 | 0.001 | 0.002 | 0.002 | 0.002 | 0.002 | 0.003 |
| 7.62 | 0.001 | 0.001 | 0.001 | 0.002 | 0.002 | 0.002 |
| 7.88 | 0.000 | 0.001 | 0.001 | 0.001 | 0.001 | 0.001 |
| 8.12 | 0.000 | 0.001 | 0.001 | 0.001 | 0.001 | 0.001 |
| 8.38 | 0.000 | 0.001 | 0.001 | 0.001 | 0.001 | 0.001 |
| 8.62 | 0.000 | 0.000 | 0.000 | 0.001 | 0.001 | 0.001 |
| 8.88 | 0.000 | 0.000 | 0.000 | 0.001 | 0.001 | 0.001 |
| 9.12 | 0.000 | 0.000 | 0.000 | 0.001 | 0.001 | 0.001 |
| 9.38 | 0.000 | 0.000 | 0.000 | 0.001 | 0.001 | 0.001 |
| 9.62 | 0.000 | 0.000 | 0.001 | 0.001 | 0.001 | 0.001 |
| 9.88 | 0.000 | 0.000 | 0.001 | 0.001 | 0.001 | 0.002 |
| 10.12 | 0.000 | 0.001 | 0.001 | 0.002 | 0.002 | 0.002 |
| 10.38 | 0.000 | 0.001 | 0.002 | 0.002 | 0.002 | 0.002 |
| 10.62 | 0.000 | 0.002 | 0.002 | 0.002 | 0.001 | 0.002 |
| 10.88 | 0.000 | 0.001 | 0.001 | 0.001 | 0.001 | 0.001 |

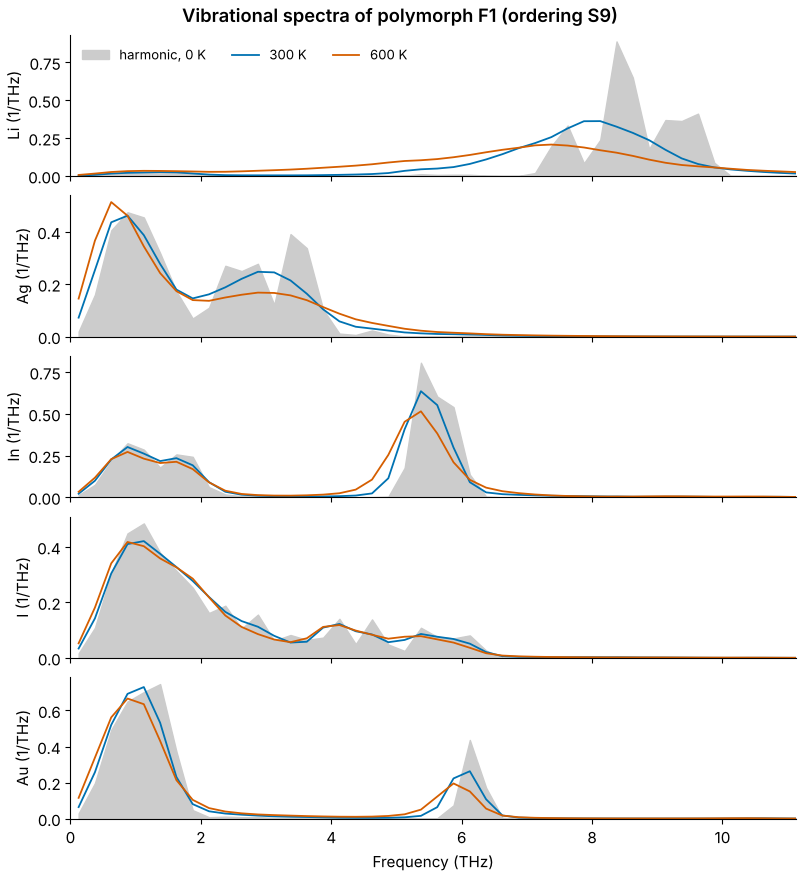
Each element's vibrational spectrum in polymorph F1 (ordering S9), from its velocities at 300 and 600 K, over the harmonic spectrum of the same box at 0 K (grey). Each curve has an area of 1.

Each element's mean frequency is the first moment of its spectrum before smoothing, from 0.2 THz to a quarter above the highest harmonic mode. Broad tails count in it, so it can rise while the peaks fall. The table has it in THz, with the error from the scatter between parts of the run, and its change from the harmonic one.

| Element | Harmonic | 300 K | 375 K | 450 K | 525 K | 600 K |
| --- | --- | --- | --- | --- | --- | --- |
| Li | 8.34 | 7.65 ± 0.03 (−8.2%) | 7.43 ± 0.02 (−10.9%) | 7.20 ± 0.03 (−13.6%) | 7.02 ± 0.02 (−15.7%) | 6.69 ± 0.03 (−19.8%) |
| Ag | 2.01 | 1.97 ± 0.01 (−1.8%) | 1.96 ± 0.03 (−2.4%) | 1.97 ± 0.03 (−1.9%) | 1.93 ± 0.03 (−3.9%) | 1.94 ± 0.03 (−3.7%) |
| In | 3.77 | 3.72 ± 0.06 (−1.3%) | 3.75 ± 0.08 (−0.7%) | 3.68 ± 0.02 (−2.4%) | 3.65 ± 0.07 (−3.3%) | 3.75 ± 0.04 (−0.6%) |
| I | 2.32 | 2.31 ± 0.01 (−0.6%) | 2.31 ± 0.02 (−0.7%) | 2.28 ± 0.02 (−1.9%) | 2.20 ± 0.02 (−5.2%) | 2.25 ± 0.01 (−3.0%) |
| Au | 1.98 | 1.99 ± 0.03 (+0.7%) | 1.99 ± 0.02 (+0.3%) | 1.90 ± 0.11 (−4.1%) | 1.86 ± 0.03 (−6.1%) | 1.92 ± 0.04 (−3.1%) |

### Over the orderings

Averaged over these orderings, with their spread and their mean error in quadrature, the volume at 300 K is 37.333 ± 0.060 Å³ per atom, the volume's expansion is 120 ± 13 × 10⁻⁶/K and the heat capacity is 3.35 ± 0.11 k per atom.

## NMR shieldings of LiInAgAuI6, polymorph F1

A magnetic field drives currents in the electrons, whose own field at a nucleus is −σB. The shielding tensor σ has principal values σ₁₁ ≤ σ₂₂ ≤ σ₃₃. Their mean is the isotropic shielding, which places a line under fast spinning. The span σ₃₃ − σ₁₁ and the skew, 3(mean − σ₂₂)/span, give the shape of a powder's line at rest. A spectrum shows shifts and not shieldings, δ = σ(reference) − σ, so each reference here is calculated too.

VASP finds the currents by linear response with gauge-including projectors (GIPAW), at a cutoff of 600 eV and with scalar relativity. It has that response neither for hybrids nor with the kinetic-energy density, so the functional is r²SCAN-L, the form of r²SCAN that takes the density's Laplacian in its place, on the structures as r²SCAN+rVV10 relaxed them. Its gaps are too narrow, which tends to stretch the differences between sites. The k-meshes are moved off Γ, which makes them converge faster, and each crystal is run on two. Their difference is the error bar, which leaves out the functional's error, vibrations and spin–orbit coupling. That last omission matters at and beside In, I, Au.

VASP lists each atom's tensor without and with the field of the sample's own magnetisation. The first is used here, and that field is added for a sphere from the valence electrons' susceptibility, since spherical cores add nothing to another nucleus's isotropic shielding. VASP has two approximations to that susceptibility, and this is the one called vGv, whereas its own second column takes pGv. The tensors are then averaged over the crystal's symmetry, of which VASP may use only a part.

Orderings of polymorph F1: F1-1, P1, 20 atoms, standing for orderings with 69% of the polymorph's weight at 300 K; S9, P1, 20 atoms, standing for orderings with 29% of the polymorph's weight at 300 K. Taken as metals: Au.

For reference, InAgI4, LiAuI4, LiI and Au are relaxed in the same way and put through the same calculation. They made up the lowest mixture of competing phases at 0 K in the learned potential of the structure search. DFT may favour another mixture, so a sample that split could hold other phases, with other spectra.

### LiInAgAuI6, polymorph F1, ordering F1-1

Within 0.02 Å its space group is P1, and its cell of 20 atoms has these vectors in Å, which fix x, y and z: a₁ = (6.0156, 0.0000, 0.0000); a₂ = (2.9243, 7.1219, 0.0000); a₃ = (2.9970, 0.9810, 17.2830). Each atom's number in VASP's tables for this cell (a supercell has its own), its site and its fractional coordinates are:

```
  1 Li1   0.38858 0.09382 0.07531
  2 Li2   0.05777 0.43203 0.40206
  3 Ag1   0.96530 0.61487 0.58410
  4 Ag2   0.69388 0.74651 0.74029
  5 In1   0.05048 0.92610 0.91362
  6 In2   0.72410 0.26288 0.23729
  7 I1    0.80806 0.78997 0.03797
  8 I2    0.50192 0.94620 0.60334
  9 I3    0.11241 0.75962 0.43163
 10 I4    0.47411 0.62341 0.88081
 11 I5    0.13358 0.23045 0.95177
 12 I6    0.48331 0.12915 0.36307
 13 I7    0.87142 0.28891 0.54146
 14 I8    0.46483 0.40070 0.11496
 15 I9    0.81179 0.05665 0.78675
 16 I10   0.14292 0.96030 0.19991
 17 I11   0.15904 0.43721 0.72460
 18 I12   0.80346 0.56670 0.27649
 19 Au1   0.46995 0.52817 0.49925
 20 Au2   0.33587 0.68470 0.65747
```

| Site | Atoms in the cell | Neighbours (within 1.2 times either atom's nearest, as they are or scaled by covalent radii, with no atom but hydrogen between; a cation among anions lists only those) |
| --- | --- | --- |
| Li1 | 1 | 4 I at 2.75–2.76 Å |
| Li2 | 1 | 4 I at 2.77–2.80 Å |
| Ag1 | 1 | 4 I at 2.88–2.98 Å |
| Ag2 | 1 | 4 I at 2.83–2.97 Å |
| In1 | 1 | 4 I at 2.74–2.75 Å |
| In2 | 1 | 4 I at 2.74–2.75 Å |
| I1 | 1 | 1 In at 2.75 Å; 1 Li at 2.75 Å |
| I2 | 1 | 1 Au at 2.59 Å; 2 Ag at 2.87–2.98 Å |
| I3 | 1 | 1 Au at 2.58 Å; 1 Li at 2.78 Å; 1 Ag at 2.91 Å |
| I4 | 1 | 1 In at 2.75 Å; 1 Ag at 2.83 Å |
| I5 | 1 | 1 Li at 2.75 Å; 1 In at 2.75 Å |
| I6 | 1 | 1 In at 2.75 Å; 1 Li at 2.77 Å |
| I7 | 1 | 1 Au at 2.59 Å; 1 Li at 2.80 Å; 1 Ag at 2.97 Å |
| I8 | 1 | 1 In at 2.74 Å; 1 Li at 2.76 Å |
| I9 | 1 | 1 In at 2.74 Å; 1 Ag at 2.97 Å |
| I10 | 1 | 1 In at 2.75 Å; 1 Li at 2.75 Å |
| I11 | 1 | 1 Au at 2.60 Å; 2 Ag at 2.88–2.90 Å |
| I12 | 1 | 1 In at 2.74 Å; 1 Li at 2.77 Å |
| Au1 | 1 | 2 I at 2.58 Å |
| Au2 | 1 | 2 I at 2.59–2.60 Å |

The main mesh makes the crystal repeat after at least 17.6 Å, with 12 k-points. On it r²SCAN-L's least direct gap is 2.22 eV. VASP's susceptibility, in 10⁻⁶ cm³ per mole of cells, and its tensors, in ppm, are:

```
Approximate magnetic susceptibility, vGv (10^-6 cm^3/mole)
     1       -449.941099         -1.525146         -0.962372
     2         -1.109683       -457.399954         -2.592880
     3         -0.813727         -2.312293       -437.413950

CSA tensor (J. Mason, Solid State Nucl. Magn. Reson. 2, 285 (1993))
  for chemical shielding  (including the isotropic core contribution)
  BDIR labels direction of applied magnetic field (i.e. B0)
  For BDIR==1, B0 along x-axis, etc.
  Induced field listed along cartesian directions for each BDIR
 ------------------------------------------------------------------------------------------
                 EXCLUDING G=0 CONTRIBUTION              INCLUDING G=0 CONTRIBUTION
 ------------------------------------------------------------------------------------------
  ion  BDIR            X           Y           Z                X           Y           Z
          (   iso_shield        span        skew ) (   iso_shield        span        skew )
 ------------------------------------------------------------------------------------------
    1     1      76.8467     -0.2126      0.0380          89.1005     -0.2084      0.0403
          2      -0.1267     75.9982      0.8790          -0.1217     88.3785      0.9159
          3       0.0704      0.6305     79.3491           0.0892      0.6550     91.4123
          (      77.3980      3.7056      0.4220 ) (      89.6305      3.4492      0.4327 )
    2     1      78.4259     -0.2381      0.4513          90.6797     -0.2338      0.4536
          2       0.1219     76.3712      1.6417           0.1269     88.7516      1.6786
          3       0.2948      1.6190     79.4690           0.3137      1.6435     91.5322
          (      78.0887      4.5694     -0.1935 ) (      90.3212      4.4115     -0.2123 )
    3     1    2680.2314   -179.1177     -3.2425        2692.4852   -179.1134     -3.2401
          2    -208.2791   2521.0450   -196.1793        -208.2741   2533.4254   -196.1424
          3      34.9751   -181.1791   3042.1837          34.9939   -181.1547   3054.2469
          (    2747.8201    759.9691     -0.0796 ) (    2760.0525    759.7099     -0.0797 )
    4     1    2648.5084   -205.4700     -0.8426        2660.7622   -205.4657     -0.8403
          2    -230.9830   2671.4957   -235.3291        -230.9780   2683.8761   -235.2922
          3      21.7041   -213.6229   3038.9915          21.7229   -213.5985   3051.0547
          (    2786.3318    764.5411     -0.0015 ) (    2798.5643    764.3363     -0.0015 )
    5     1    2973.5816      6.3274      9.1355        2985.8354      6.3317      9.1379
          2      -5.2815   2945.8456     -2.4382          -5.2765   2958.2260     -2.4013
          3       8.1701    -13.0640   2987.8336           8.1889    -13.0395   2999.8968
          (    2969.0869     48.5980     -0.0589 ) (    2981.3194     48.3191     -0.0584 )
    6     1    2952.3017    -14.5760     13.4680        2964.5555    -14.5718     13.4703
          2      -9.5948   2963.9393      0.3295          -9.5898   2976.3197      0.3664
          3       9.6491     -5.3804   2954.6934           9.6680     -5.3560   2966.7566
          (    2956.9781     35.9712      0.0551 ) (    2969.2106     36.0446      0.0549 )
    7     1    4154.0587    192.6186   -441.5615        4166.3125    192.6229   -441.5591
          2     201.0273   3914.8166   -278.9895         201.0323   3927.1970   -278.9526
          3    -481.0294   -257.5369   4483.3711        -481.0106   -257.5124   4495.4343
          (    4184.0821   1115.5662      0.9514 ) (    4196.3146   1115.3337      0.9516 )
    8     1    4912.7976    295.1875    -76.2739        4925.0514    295.1918    -76.2715
          2     187.8818   4975.0998    302.8115         187.8867   4987.4802    302.8484
          3    -120.6312    171.0361   4329.4049        -120.6123    171.0606   4341.4681
          (    4739.1008    995.5700     -0.1979 ) (    4751.3332    995.8116     -0.1979 )
    9     1    4682.7919     94.2415    288.0091        4695.0457     94.2457    288.0114
          2      52.9240   4771.8433   -150.4273          52.9290   4784.2237   -150.3903
          3     281.3216    -30.4800   4593.5744         281.3404    -30.4556   4605.6376
          (    4682.7365    606.4138     -0.5893 ) (    4694.9690    606.4374     -0.5899 )
   10     1    4140.3145   -311.0818    -90.2802        4152.5683   -311.0776    -90.2778
          2    -340.4005   4262.2715    128.3721        -340.3955   4274.6519    128.4090
          3     -62.2926    150.4447   3841.7579         -62.2738    150.4691   3853.8212
          (    4081.4480    770.1211      0.7778 ) (    4093.6805    770.3503      0.7773 )
   11     1    4159.1327    488.1280    183.2776        4171.3865    488.1322    183.2800
          2     501.7655   4529.1910    163.4664         501.7705   4541.5714    163.5033
          3     146.8346    187.3047   3896.1304         146.8534    187.3292   3908.1936
          (    4194.8181   1136.1928      0.8698 ) (    4207.0505   1136.3228      0.8699 )
   12     1    4216.4838    113.9118   -388.2783        4228.7376    113.9160   -388.2759
          2     116.7686   3967.1731   -224.8053         116.7736   3979.5535   -224.7684
          3    -435.3191   -217.8439   4438.6813        -435.3002   -217.8194   4450.7445
          (    4207.4461    967.3498      0.8288 ) (    4219.6785    967.1932      0.8288 )
   13     1    4766.9907   -195.6851    -18.5799        4779.2445   -195.6808    -18.5776
          2    -189.8632   4619.3671    -12.7154        -189.8582   4631.7475    -12.6785
          3      49.5335    -14.3424   4148.1286          49.5523    -14.3179   4160.1918
          (    4511.4955    752.5977      0.0985 ) (    4523.7279    752.8230      0.0981 )
   14     1    4192.1175   -186.5307    488.8573        4204.3713   -186.5264    488.8596
          2    -204.3019   4017.1581   -277.6664        -204.2969   4029.5385   -277.6295
          3     486.3278   -254.1904   4479.0634         486.3466   -254.1660   4491.1266
          (    4229.4463   1132.1929      0.8685 ) (    4241.6788   1132.1691      0.8681 )
   15     1    4030.6787   -127.9129    362.2559        4042.9325   -127.9086    362.2582
          2    -140.9250   4009.3292   -209.7163        -140.9200   4021.7096   -209.6794
          3     390.1720   -149.9984   4340.3143         390.1908   -149.9740   4352.3775
          (    4126.7741    890.7251      0.6498 ) (    4139.0065    890.6789      0.6494 )
   16     1    4207.5961   -458.8123   -130.5171        4219.8499   -458.8080   -130.5148
          2    -482.0594   4557.6381    169.7885        -482.0544   4570.0184    169.8255
          3    -142.1678    180.5943   3910.5230        -142.1490    180.6188   3922.5862
          (    4225.2524   1075.9177      0.9448 ) (    4237.4849   1076.1261      0.9446 )
   17     1    4845.9694    245.7226   -282.9549        4858.2232    245.7269   -282.9526
          2     242.4704   4916.3439     48.6599         242.4754   4928.7243     48.6968
          3    -270.0899    111.3454   4601.3009        -270.0711    111.3698   4613.3641
          (    4787.8714    815.5940     -0.2511 ) (    4800.1039    815.7177     -0.2511 )
   18     1    4111.4875    418.7020    158.7759        4123.7413    418.7063    158.7782
          2     405.0044   4403.2928    195.2278         405.0094   4415.6732    195.2647
          3     152.5509    192.4930   3896.6940         152.5697    192.5175   3908.7572
          (    4137.1581    957.0348      0.9377 ) (    4149.3906    957.1799      0.9378 )
   19     1    7435.5078  -1635.5238    680.9439        7447.7617  -1635.5196    680.9462
          2   -1569.1328   6740.1161   -723.4239       -1569.1278   6752.4965   -723.3869
          3     678.1214   -772.7059   6465.8546         678.1402   -772.6814   6477.9179
          (    6880.4928   3690.2659      0.6185 ) (    6892.7253   3690.1861      0.6186 )
   20     1    7127.9056   1597.6759   -494.1004        7140.1595   1597.6802   -494.0981
          2    1537.8557   6511.2579  -1117.4173        1537.8607   6523.6383  -1117.3804
          3    -488.8108  -1167.5699   6122.1624        -488.7920  -1167.5454   6134.2256
          (    6587.1086   4010.3009      0.4243 ) (    6599.3411   4010.2715      0.4244 )
```

The susceptibility's mean is -448.3. For a cell of 740.4 Å³ that is -1.005×10⁻⁶ by volume, so the sample's own field adds −(8π/3) × (-1.005) = 8.42 ppm. Atom 1's tensor without that term has the diagonal 76.85, 76.00, 79.35, whose mean is 77.40. With the term, and averaged over like atoms, Li1 has 85.82 ppm. Like atoms differ by at most 0.00 ppm before they are averaged.

| Site | σ₁₁ | σ₂₂ | σ₃₃ | Isotropic |
| --- | --- | --- | --- | --- |
| Li1 | 84.4 | 85.3 | 87.8 | 85.8 |
| Li2 | 84.2 | 86.8 | 88.6 | 86.5 |
| Ag1 | 2366.3 | 2776.4 | 3126.0 | 2756.2 |
| Ag2 | 2412.4 | 2795.1 | 3176.7 | 2794.8 |
| In1 | 2952.9 | 2978.5 | 3001.2 | 2977.5 |
| In2 | 2947.7 | 2964.8 | 2983.7 | 2965.4 |
| I1 | 3811.7 | 3838.7 | 4927.0 | 4192.5 |
| I2 | 4216.7 | 4813.2 | 5212.6 | 4747.5 |
| I3 | 4328.3 | 4810.4 | 4934.8 | 4691.2 |
| I4 | 3804.5 | 3890.3 | 4574.8 | 4089.9 |
| I5 | 3799.8 | 3873.7 | 4936.2 | 4203.2 |
| I6 | 3865.9 | 3948.7 | 4833.0 | 4215.9 |
| I7 | 4155.8 | 4495.3 | 4908.6 | 4519.9 |
| I8 | 3835.6 | 3910.3 | 4967.7 | 4237.9 |
| I9 | 3786.3 | 3942.4 | 4676.9 | 4135.2 |
| I10 | 3865.0 | 3894.8 | 4941.2 | 4233.7 |
| I11 | 4354.3 | 4864.6 | 5170.0 | 4796.3 |
| I12 | 3816.6 | 3846.4 | 4773.8 | 4145.6 |
| Au1 | 5424.3 | 6127.9 | 9114.5 | 6888.9 |
| Au2 | 4874.0 | 6028.2 | 8884.3 | 6595.5 |

The coarser mesh makes the crystal repeat after at least 15.4 Å, with 6 k-points. On it r²SCAN-L's least direct gap is 2.23 eV. VASP's susceptibility, in 10⁻⁶ cm³ per mole of cells, and its tensors, in ppm, are:

```
Approximate magnetic susceptibility, vGv (10^-6 cm^3/mole)
     1       -438.237682         -4.376232          1.765606
     2         -4.391722       -461.803206         -1.569273
     3          1.637502         -1.939557       -415.390565

CSA tensor (J. Mason, Solid State Nucl. Magn. Reson. 2, 285 (1993))
  for chemical shielding  (including the isotropic core contribution)
  BDIR labels direction of applied magnetic field (i.e. B0)
  For BDIR==1, B0 along x-axis, etc.
  Induced field listed along cartesian directions for each BDIR
 ------------------------------------------------------------------------------------------
                 EXCLUDING G=0 CONTRIBUTION              INCLUDING G=0 CONTRIBUTION
 ------------------------------------------------------------------------------------------
  ion  BDIR            X           Y           Z                X           Y           Z
          (   iso_shield        span        skew ) (   iso_shield        span        skew )
 ------------------------------------------------------------------------------------------
    1     1      77.0801     -0.3942      0.2589          89.1057     -0.3167      0.1684
          2      -0.2520     76.0571      0.8549          -0.1676     88.5328      0.8721
          3       0.3514      0.3381     79.6194           0.2759      0.3564     91.2253
          (      77.5855      3.8918      0.3220 ) (      89.6213      3.0727      0.4169 )
    2     1      78.5772     -0.3293      0.5947          90.6029     -0.2518      0.5042
          2       0.1493     76.4263      1.6729           0.2337     88.9021      1.6901
          3       0.4571      1.4573     79.6647           0.3816      1.4756     91.2707
          (      78.2228      4.6458     -0.1740 ) (      90.2585      4.0702     -0.1934 )
    3     1    2680.7729   -179.4273      1.5453        2692.7986   -179.3498      1.4548
          2    -209.7387   2530.3905   -197.6387        -209.6543   2542.8662   -197.6214
          3      43.2708   -173.6224   3058.9347          43.1953   -173.6041   3070.5407
          (    2756.6994    766.4488     -0.0507 ) (    2768.7352    765.7422     -0.0508 )
    4     1    2657.6388   -219.5328      6.7978        2669.6644   -219.4553      6.7072
          2    -230.5263   2673.5810   -235.6533        -230.4419   2686.0567   -235.6360
          3      18.5682   -215.5839   3065.4014          18.4927   -215.5656   3077.0074
          (    2798.8737    787.5068     -0.0069 ) (    2810.9095    786.9614     -0.0070 )
    5     1    2978.9518     -3.5293     19.4467        2990.9775     -3.4518     19.3561
          2      -8.3523   2947.8265     -1.4852          -8.2679   2960.3023     -1.4679
          3       8.8667    -23.4533   3007.0682           8.7912    -23.4350   3018.6741
          (    2977.9489     70.7536      0.2067 ) (    2989.9846     69.9159      0.2099 )
    6     1    2948.3385    -17.5754     15.8404        2960.3642    -17.4979     15.7498
          2      -7.6858   2961.5672      0.9655          -7.6014   2974.0429      0.9828
          3       7.0543    -11.6399   2962.8599           6.9788    -11.6216   2974.4659
          (    2957.5885     39.1576      0.0501 ) (    2969.6243     38.9345      0.0504 )
    7     1    4234.8533    115.0922   -348.4250        4246.8789    115.1697   -348.5155
          2     109.7791   3941.1822   -341.3822         109.8635   3953.6579   -341.3650
          3    -380.2769   -309.2929   4606.9231        -380.3524   -309.2746   4618.5290
          (    4260.9862   1138.8512      0.5953 ) (    4273.0220   1138.3809      0.5959 )
    8     1    5034.3761    178.9056     19.5108        5046.4018    178.9832     19.4202
          2      83.5136   5000.6208    237.4243          83.5980   5013.0965    237.4415
          3      24.6076    129.2033   4358.6580          24.5320    129.2216   4370.2639
          (    4797.8850    864.8142     -0.3864 ) (    4809.9207    865.4609     -0.3865 )
    9     1    4803.6172      6.2491    388.1098        4815.6429      6.3267    388.0192
          2       3.7214   4797.8104   -238.9600           3.8059   4810.2861   -238.9427
          3     426.1280    -37.8163   4797.0699         426.0525    -37.7979   4808.6758
          (    4799.4991    860.0742     -0.0068 ) (    4811.5349    859.9051     -0.0083 )
   10     1    4178.9447   -363.9848    -35.2148        4190.9704   -363.9072    -35.3053
          2    -394.5861   4309.8255     57.2386        -394.5017   4322.3012     57.2558
          3       1.7685    102.4303   4045.4386           1.6930    102.4486   4057.0445
          (    4178.0696    786.4870      0.5088 ) (    4190.1054    786.4134      0.5106 )
   11     1    4241.6353    431.6670    267.8825        4253.6610    431.7446    267.7919
          2     449.3071   4561.3672    144.4649         449.3915   4573.8429    144.4822
          3     201.8105    168.5625   4031.8893         201.7350    168.5808   4043.4953
          (    4278.2973   1101.5832      0.6399 ) (    4290.3330   1101.9557      0.6401 )
   12     1    4303.0785     32.8415   -314.3802        4315.1041     32.9190   -314.4708
          2      63.8590   3987.0293   -289.7836          63.9434   3999.5050   -289.7664
          3    -371.1451   -239.0083   4536.6542        -371.2206   -238.9900   4548.2602
          (    4275.5873    994.1551      0.4769 ) (    4287.6231    993.7420      0.4774 )
   13     1    4804.6686   -197.6810     20.9439        4816.6943   -197.6035     20.8533
          2    -216.8429   4648.7896    -74.4644        -216.7585   4661.2653    -74.4472
          3      78.4684    -66.4460   4191.6206          78.3929    -66.4277   4203.2266
          (    4548.3596    776.3735      0.1562 ) (    4560.3954    776.8184      0.1547 )
   14     1    4327.9657   -264.0780    645.2777        4339.9914   -264.0005    645.1871
          2    -304.7231   4042.3168   -366.2562        -304.6387   4054.7925   -366.2390
          3     639.7436   -322.7720   4722.1287         639.6681   -322.7537   4733.7346
          (    4364.1371   1507.1468      0.9224 ) (    4376.1728   1506.7430      0.9222 )
   15     1    4154.7995   -173.2339    505.9128        4166.8251   -173.1564    505.8223
          2    -206.7206   4057.8210   -292.6283        -206.6362   4070.2967   -292.6111
          3     494.8254   -263.2368   4539.0923         494.7498   -263.2185   4550.6982
          (    4250.5709   1191.9204      0.7870 ) (    4262.6067   1191.6696      0.7862 )
   16     1    4244.8881   -499.4986    -67.9491        4256.9137   -499.4211    -68.0396
          2    -542.7444   4576.5464    141.0370        -542.6600   4589.0221    141.0543
          3     -81.7911    157.6943   4044.2141         -81.8666    157.7126   4055.8201
          (    4288.5495   1127.3640      0.7142 ) (    4300.5853   1127.3393      0.7154 )
   17     1    4929.4008    263.0346   -280.0198        4941.4265    263.1121   -280.1103
          2     200.2011   4968.0607     -7.3846         200.2855   4980.5364     -7.3674
          3    -177.8347     87.7336   4678.5062        -177.9102     87.7520   4690.1122
          (    4858.6559    727.2896     -0.0574 ) (    4870.6917    727.8413     -0.0576 )
   18     1    4160.8832    373.7407    204.7561        4172.9088    373.8183    204.6655
          2     343.6218   4429.0574    185.6786         343.7062   4441.5331    185.6958
          3     186.9593    192.5028   3990.5400         186.8838    192.5211   4002.1459
          (    4193.4935    915.0756      0.7786 ) (    4205.5293    915.4767      0.7786 )
   19     1    7448.1939  -1636.6826    654.5636        7460.2196  -1636.6051    654.4731
          2   -1580.1028   6739.5887   -704.9783       -1580.0184   6752.0644   -704.9611
          3     642.2694   -792.6470   6475.6317         642.1939   -792.6287   6487.2377
          (    6887.8048   3696.6626      0.5961 ) (    6899.8406   3696.3295      0.5964 )
   20     1    7131.6660   1598.2378   -526.7990        7143.6916   1598.3153   -526.8896
          2    1563.6344   6525.5450  -1101.2971        1563.7188   6538.0207  -1101.2798
          3    -519.3823  -1163.5018   6104.7715        -519.4578  -1163.4835   6116.3775
          (    6587.3275   4020.6235      0.4563 ) (    6599.3633   4020.7058      0.4565 )
```

The susceptibility's mean is -438.5. For a cell of 740.4 Å³ that is -0.983×10⁻⁶ by volume, so the sample's own field adds −(8π/3) × (-0.983) = 8.24 ppm. Atom 1's tensor without that term has the diagonal 77.08, 76.06, 79.62, whose mean is 77.59. With the term, and averaged over like atoms, Li1 has 85.82 ppm. Like atoms differ by at most 0.00 ppm before they are averaged.

| Site | σ₁₁ | σ₂₂ | σ₃₃ | Isotropic |
| --- | --- | --- | --- | --- |
| Li1 | 84.5 | 85.4 | 87.6 | 85.8 |
| Li2 | 84.3 | 86.7 | 88.4 | 86.5 |
| Ag1 | 2375.6 | 2777.9 | 3141.3 | 2764.9 |
| Ag2 | 2412.7 | 2808.9 | 3199.7 | 2807.1 |
| In1 | 2953.7 | 2981.3 | 3023.6 | 2986.2 |
| In2 | 2946.7 | 2965.2 | 2985.6 | 2965.8 |
| I1 | 3813.1 | 4043.1 | 4951.4 | 4269.2 |
| I2 | 4317.6 | 4917.6 | 5183.1 | 4806.1 |
| I3 | 4376.5 | 4810.1 | 5236.5 | 4807.7 |
| I4 | 3860.0 | 4052.5 | 4646.4 | 4186.3 |
| I5 | 3853.1 | 4051.4 | 4955.1 | 4286.5 |
| I6 | 3866.0 | 4125.7 | 4859.7 | 4283.8 |
| I7 | 4188.2 | 4516.5 | 4965.0 | 4556.6 |
| I8 | 3850.5 | 3909.2 | 5357.4 | 4372.4 |
| I9 | 3819.1 | 3946.5 | 5010.8 | 4258.8 |
| I10 | 3867.5 | 4028.0 | 4994.9 | 4296.8 |
| I11 | 4496.0 | 4880.8 | 5223.8 | 4866.9 |
| I12 | 3862.7 | 3964.2 | 4778.3 | 4201.7 |
| Au1 | 5415.3 | 6161.1 | 9111.7 | 6896.0 |
| Au2 | 4891.1 | 5983.8 | 8911.8 | 6595.6 |

| Site | Atoms | Isotropic shielding (ppm) | Span (ppm) | Skew |
| --- | --- | --- | --- | --- |
| Li1 | 1 | 85.8 ± <0.1 | 3.4 ± 0.3 | +0.43 |
| Li2 | 1 | 86.5 ± <0.1 | 4.4 ± 0.3 | -0.21 |
| Ag1 | 1 | 2756.2 ± 8.7 | 759.6 ± 6.1 | -0.08 |
| Ag2 | 1 | 2794.8 ± 12.4 | 764.3 ± 22.7 | +0.00 |
| In1 | 1 | 2977.5 ± 8.7 | 48.3 ± 21.7 | -0.06 |
| In2 | 1 | 2965.4 ± 0.4 | 36.0 ± 2.9 | +0.05 |
| I1 | 1 | 4192.5 ± 76.7 | 1115.3 ± 23.0 | +0.95 |
| I2 | 1 | 4747.5 ± 58.6 | 995.9 ± 130.4 | -0.20 |
| I3 | 1 | 4691.2 ± 116.6 | 606.5 ± 253.5 | -0.59 |
| I4 | 1 | 4089.9 ± 96.4 | 770.4 ± 16.0 | +0.78 |
| I5 | 1 | 4203.2 ± 83.3 | 1136.4 ± 34.4 | +0.87 |
| I6 | 1 | 4215.9 ± 68.0 | 967.1 ± 26.5 | +0.83 |
| I7 | 1 | 4519.9 ± 36.7 | 752.9 ± 24.0 | +0.10 |
| I8 | 1 | 4237.9 ± 134.5 | 1132.2 ± 374.7 | +0.87 |
| I9 | 1 | 4135.2 ± 123.6 | 890.7 ± 301.1 | +0.65 |
| I10 | 1 | 4233.7 ± 63.1 | 1076.1 ± 51.2 | +0.94 |
| I11 | 1 | 4796.3 ± 70.6 | 815.8 ± 88.0 | -0.25 |
| I12 | 1 | 4145.6 ± 56.2 | 957.2 ± 41.7 | +0.94 |
| Au1 | 1 | 6888.9 ± 7.1 | 3690.1 ± 6.2 | +0.62 |
| Au2 | 1 | 6595.5 ± <0.1 | 4010.3 ± 10.4 | +0.42 |

### LiInAgAuI6, polymorph F1, ordering S9

Within 0.02 Å its space group is P1, and its cell of 20 atoms has these vectors in Å, which fix x, y and z: a₁ = (6.0877, 0.0000, 0.0000); a₂ = (2.9162, 7.2401, 0.0000); a₃ = (2.8977, 1.2084, 16.9979). Each atom's number in VASP's tables for this cell (a supercell has its own), its site and its fractional coordinates are:

```
  1 Li1   0.41615 0.82115 0.82511
  2 Li2   0.72446 0.49489 0.49921
  3 Ag1   0.02706 0.16039 0.16687
  4 Ag2   0.17567 0.01169 0.00654
  5 In1   0.06862 0.65449 0.66211
  6 In2   0.38047 0.33371 0.33739
  7 I1    0.82713 0.51719 0.78782
  8 I2    0.46626 0.63308 0.37434
  9 I3    0.13616 0.46882 0.20987
 10 I4    0.47948 0.35846 0.62505
 11 I5    0.14030 0.95662 0.70278
 12 I6    0.47162 0.85811 0.13658
 13 I7    0.79083 0.03264 0.30375
 14 I8    0.44228 0.14393 0.86856
 15 I9    0.80494 0.79622 0.53901
 16 I10   0.21517 0.66086 0.95778
 17 I11   0.13722 0.19521 0.46209
 18 I12   0.80851 0.37251 0.03209
 19 Au1   0.67192 0.09499 0.07871
 20 Au2   0.82663 0.92175 0.92335
```

| Site | Atoms in the cell | Neighbours (within 1.2 times either atom's nearest, as they are or scaled by covalent radii, with no atom but hydrogen between; a cation among anions lists only those) |
| --- | --- | --- |
| Li1 | 1 | 4 I at 2.78–2.79 Å |
| Li2 | 1 | 4 I at 2.75–2.77 Å |
| Ag1 | 1 | 4 I at 2.83–2.93 Å |
| Ag2 | 1 | 4 I at 2.88–2.97 Å |
| In1 | 1 | 4 I at 2.74 Å |
| In2 | 1 | 4 I at 2.74–2.75 Å |
| I1 | 1 | 1 In at 2.75 Å; 1 Li at 2.78 Å |
| I2 | 1 | 1 In at 2.75 Å; 1 Li at 2.75 Å |
| I3 | 1 | 1 In at 2.74 Å; 1 Ag at 2.93 Å |
| I4 | 1 | 1 In at 2.74 Å; 1 Li at 2.76 Å |
| I5 | 1 | 1 In at 2.75 Å; 1 Li at 2.78 Å |
| I6 | 1 | 1 Au at 2.59 Å; 2 Ag at 2.87–2.97 Å |
| I7 | 1 | 1 In at 2.75 Å; 1 Ag at 2.83 Å |
| I8 | 1 | 1 Au at 2.58 Å; 1 Li at 2.79 Å; 1 Ag at 2.95 Å |
| I9 | 1 | 1 In at 2.75 Å; 1 Li at 2.76 Å |
| I10 | 1 | 1 Au at 2.58 Å; 1 Li at 2.79 Å; 1 Ag at 2.88 Å |
| I11 | 1 | 1 In at 2.75 Å; 1 Li at 2.77 Å |
| I12 | 1 | 1 Au at 2.59 Å; 2 Ag at 2.89–2.90 Å |
| Au1 | 1 | 2 I at 2.59 Å |
| Au2 | 1 | 2 I at 2.58 Å |

The main mesh makes the crystal repeat after at least 17.3 Å, with 9 k-points. On it r²SCAN-L's least direct gap is 2.14 eV. VASP's susceptibility, in 10⁻⁶ cm³ per mole of cells, and its tensors, in ppm, are:

```
Approximate magnetic susceptibility, vGv (10^-6 cm^3/mole)
     1       -457.830129         -1.795525          2.421445
     2         -0.891863       -455.834852          2.303602
     3          2.973571          3.229618       -456.845162

CSA tensor (J. Mason, Solid State Nucl. Magn. Reson. 2, 285 (1993))
  for chemical shielding  (including the isotropic core contribution)
  BDIR labels direction of applied magnetic field (i.e. B0)
  For BDIR==1, B0 along x-axis, etc.
  Induced field listed along cartesian directions for each BDIR
 ------------------------------------------------------------------------------------------
                 EXCLUDING G=0 CONTRIBUTION              INCLUDING G=0 CONTRIBUTION
 ------------------------------------------------------------------------------------------
  ion  BDIR            X           Y           Z                X           Y           Z
          (   iso_shield        span        skew ) (   iso_shield        span        skew )
 ------------------------------------------------------------------------------------------
    1     1      78.4760     -0.7219      0.1612          90.7594     -0.6876      0.0910
          2      -0.2629     76.9353      1.9454          -0.2328     89.2197      1.9313
          3      -0.0098      2.0715     78.9000          -0.0808      2.0177     91.1383
          (      78.1038      4.5683     -0.2773 ) (      90.3725      4.4808     -0.2719 )
    2     1      77.2303     -0.0845      0.1474          89.5136     -0.0502      0.0773
          2      -0.1131     76.1771      0.9854          -0.0829     88.4615      0.9713
          3       0.2257      0.8298     79.3687           0.1547      0.7760     91.6071
          (      77.5920      3.6976      0.2889 ) (      89.8607      3.6091      0.2861 )
    3     1    2577.9724   -153.2603     43.5190        2590.2558   -153.2260     43.4489
          2    -156.7456   2738.6807   -126.0092        -156.7154   2750.9651   -126.0233
          3      42.2711   -106.2867   2883.1587          42.2001   -106.3405   2895.3971
          (    2733.2706    500.6438     -0.0093 ) (    2745.5393    500.5844     -0.0093 )
    4     1    2619.6193   -147.3550     26.7357        2631.9027   -147.3207     26.6656
          2    -154.6177   2934.4155    149.5475        -154.5875   2946.6999    149.5334
          3      51.7135    124.5662   2601.1717          51.6425    124.5124   2613.4101
          (    2718.4022    546.3340      0.3794 ) (    2730.6709    546.2347      0.3799 )
    5     1    2950.1318    -24.2968      5.2801        2962.4151    -24.2625      5.2099
          2     -17.5410   2971.2069      7.3311         -17.5108   2983.4913      7.3170
          3       6.9055      1.5717   2946.1589           6.8345      1.5179   2958.3973
          (    2955.8325     51.1442      0.3164 ) (    2968.1012     51.0385      0.3218 )
    6     1    2969.6414      7.9855      7.6514        2981.9248      8.0198      7.5813
          2      -2.2583   2947.2572      4.2683          -2.2281   2959.5416      4.2542
          3       4.7845     -1.0973   2977.6794           4.7135     -1.1511   2989.9178
          (    2964.8594     34.4148     -0.1355 ) (    2977.1281     34.3241     -0.1421 )
    7     1    4265.6535    105.9539   -422.0350        4277.9368    105.9882   -422.1052
          2     115.4827   3979.9486   -206.5367         115.5128   3992.2330   -206.5508
          3    -461.4955   -198.1525   4424.4431        -461.5665   -198.2063   4436.6814
          (    4223.3484    989.2359      0.8171 ) (    4235.6171    989.3660      0.8171 )
    8     1    4150.7665    491.4093    204.2308        4163.0498    491.4436    204.1607
          2     513.6726   4597.3513    170.0891         513.7027   4609.6357    170.0750
          3     169.7772    196.3868   3882.2240         169.7062    196.3330   3894.4624
          (    4210.1139   1215.4361      0.8175 ) (    4222.3826   1215.4117      0.8176 )
    9     1    4084.7686   -149.3569    421.8908        4097.0519   -149.3226    421.8206
          2    -179.2266   4028.8101   -207.0077        -179.1965   4041.0945   -207.0218
          3     418.4607   -149.4842   4404.0881         418.3897   -149.5380   4416.3265
          (    4172.5556    983.2023      0.6556 ) (    4184.8243    983.0548      0.6558 )
   10     1    4192.3471   -471.7663   -136.4742        4204.6305   -471.7320   -136.5443
          2    -498.0306   4610.7407    173.1779        -498.0004   4623.0252    173.1638
          3    -141.3423    180.5894   3916.4590        -141.4133    180.5356   3928.6974
          (    4239.8490   1124.3357      0.9339 ) (    4252.1177   1124.4024      0.9336 )
   11     1    4067.0183    397.2540    149.9804        4079.3017    397.2883    149.9103
          2     394.4263   4531.6858    205.0072         394.4565   4543.9702    204.9931
          3     158.9395    217.9920   3925.3914         158.8685    217.9382   3937.6297
          (    4174.6985   1015.8421      0.8885 ) (    4186.9672   1015.8037      0.8887 )
   12     1    4892.8293    315.5472   -266.2069        4905.1127    315.5815   -266.2771
          2     338.8891   4423.7027   -217.5789         338.9192   4435.9871   -217.5930
          3    -189.7512   -121.0287   4531.4300        -189.8222   -121.0826   4543.6684
          (    4615.9874    937.5905      0.6218 ) (    4628.2561    937.6885      0.6220 )
   13     1    4153.6225   -374.6510    -51.9928        4165.9058   -374.6167    -52.0629
          2    -456.1801   4455.3725    183.1254        -456.1499   4467.6570    183.1113
          3     -34.0593    166.3241   3928.4360         -34.1303    166.2703   3940.6744
          (    4179.1437    966.7486      0.7273 ) (    4191.4124    966.6468      0.7277 )
   14     1    4699.7624   -107.0711    243.1287        4712.0457   -107.0368    243.0585
          2    -150.4912   4290.0953   -225.9005        -150.4611   4302.3797   -225.9146
          3     145.3025   -177.7520   4450.4577         145.2315   -177.8058   4462.6961
          (    4480.1051    730.2093      0.3130 ) (    4492.3739    730.1802      0.3126 )
   15     1    4189.7722   -203.1156    513.4281        4202.0555   -203.0813    513.3580
          2    -230.0332   4019.5501   -292.5917        -230.0030   4031.8346   -292.6058
          3     505.2111   -268.3378   4488.7234         505.1401   -268.3916   4500.9618
          (    4232.6819   1190.1644      0.8598 ) (    4244.9506   1190.0276      0.8599 )
   16     1    4792.9310   -203.5776   -200.7866        4805.2144   -203.5433   -200.8567
          2    -276.8132   4748.2790   -141.9621        -276.7830   4760.5635   -141.9762
          3    -199.4448   -172.2708   4694.7323        -199.5158   -172.3246   4706.9707
          (    4745.3141    673.8363     -0.5472 ) (    4757.5829    673.8847     -0.5474 )
   17     1    4187.5011    176.5441   -466.9760        4199.7844    176.5784   -467.0461
          2     176.9464   3975.6228   -301.0448         176.9766   3987.9072   -301.0589
          3    -502.0036   -267.3759   4498.9171        -502.0746   -267.4297   4511.1555
          (    4220.6803   1143.5502      0.9042 ) (    4232.9490   1143.6866      0.9042 )
   18     1    4955.0809    201.9623     16.1339        4967.3642    201.9966     16.0638
          2     248.1553   5053.7741    116.3278         248.1855   5066.0585    116.3138
          3     -13.4992     39.8423   4874.1355         -13.5702     39.7885   4886.3738
          (    4960.9968    491.5871      0.4690 ) (    4973.2655    491.6490      0.4688 )
   19     1    7119.8498   1487.3535   -760.0605        7132.1332   1487.3878   -760.1306
          2    1466.2960   6992.3592   -750.6540        1466.3261   7004.6436   -750.6680
          3    -724.4008   -726.0679   5648.0520        -724.4718   -726.1217   5660.2904
          (    6586.7537   3566.8858      0.8474 ) (    6599.0224   3567.0325      0.8474 )
   20     1    7464.6196  -1534.6449    926.6453        7476.9029  -1534.6106    926.5752
          2   -1469.9836   7253.5884   -399.9984       -1469.9535   7265.8728   -400.0125
          3     885.0526   -344.9957   5960.9026         884.9816   -345.0495   5973.1410
          (    6893.0369   3700.3694      0.6321 ) (    6905.3056   3700.2570      0.6321 )
```

The susceptibility's mean is -456.8. For a cell of 749.2 Å³ that is -1.013×10⁻⁶ by volume, so the sample's own field adds −(8π/3) × (-1.013) = 8.48 ppm. Atom 1's tensor without that term has the diagonal 78.48, 76.94, 78.90, whose mean is 78.10. With the term, and averaged over like atoms, Li1 has 86.59 ppm. Like atoms differ by at most 0.00 ppm before they are averaged.

| Site | σ₁₁ | σ₂₂ | σ₃₃ | Isotropic |
| --- | --- | --- | --- | --- |
| Li1 | 84.1 | 87.0 | 88.6 | 86.6 |
| Li2 | 84.4 | 85.7 | 88.1 | 86.1 |
| Ag1 | 2490.7 | 2743.3 | 2991.3 | 2741.8 |
| Ag2 | 2488.4 | 2657.7 | 3034.6 | 2726.9 |
| In1 | 2941.5 | 2958.9 | 2992.6 | 2964.3 |
| In2 | 2955.3 | 2975.0 | 2989.7 | 2973.3 |
| I1 | 3871.9 | 3962.4 | 4861.2 | 4231.8 |
| I2 | 3776.5 | 3887.4 | 4991.9 | 4218.6 |
| I3 | 3796.9 | 3966.1 | 4780.1 | 4181.0 |
| I4 | 3861.1 | 3898.4 | 4985.5 | 4248.3 |
| I5 | 3825.7 | 3882.3 | 4841.5 | 4183.2 |
| I6 | 4252.8 | 4430.1 | 5190.5 | 4624.5 |
| I7 | 3821.5 | 3953.2 | 4788.2 | 4187.6 |
| I8 | 4161.5 | 4412.5 | 4891.8 | 4488.6 |
| I9 | 3816.7 | 3900.0 | 5006.8 | 4241.2 |
| I10 | 4355.4 | 4876.8 | 5029.2 | 4753.8 |
| I11 | 3829.7 | 3884.5 | 4973.4 | 4229.2 |
| I12 | 4762.1 | 4892.7 | 5253.7 | 4969.5 |
| Au1 | 5315.5 | 5587.7 | 8882.5 | 6595.2 |
| Au2 | 5441.2 | 6121.8 | 9141.5 | 6901.5 |

The coarser mesh makes the crystal repeat after at least 15.6 Å, with 6 k-points. On it r²SCAN-L's least direct gap is 2.21 eV. VASP's susceptibility, in 10⁻⁶ cm³ per mole of cells, and its tensors, in ppm, are:

```
Approximate magnetic susceptibility, vGv (10^-6 cm^3/mole)
     1       -442.131861         -2.798086         -4.275577
     2         -2.533773       -447.068491          5.601681
     3         -3.243877          5.819231       -431.311702

CSA tensor (J. Mason, Solid State Nucl. Magn. Reson. 2, 285 (1993))
  for chemical shielding  (including the isotropic core contribution)
  BDIR labels direction of applied magnetic field (i.e. B0)
  For BDIR==1, B0 along x-axis, etc.
  Induced field listed along cartesian directions for each BDIR
 ------------------------------------------------------------------------------------------
                 EXCLUDING G=0 CONTRIBUTION              INCLUDING G=0 CONTRIBUTION
 ------------------------------------------------------------------------------------------
  ion  BDIR            X           Y           Z                X           Y           Z
          (   iso_shield        span        skew ) (   iso_shield        span        skew )
 ------------------------------------------------------------------------------------------
    1     1      78.6685     -0.8576      0.3006          90.7358     -0.7944      0.3126
          2      -0.2867     76.9784      1.9913          -0.2271     89.1978      1.9261
          3       0.1443      1.9014     79.0149           0.1502      1.8136     90.8284
          (      78.2206      4.5233     -0.3731 ) (      90.2540      4.1928     -0.4171 )
    2     1      77.4065     -0.2629      0.3128          89.4738     -0.1997      0.3248
          2      -0.1756     76.2538      0.9464          -0.1160     88.4732      0.8812
          3       0.4208      0.5800     79.6035           0.4267      0.4922     91.4170
          (      77.7546      3.7848      0.2584 ) (      89.7880      3.3479      0.2856 )
    3     1    2588.4371   -163.4369     57.4077        2600.5044   -163.3737     57.4197
          2    -162.2784   2743.1697   -126.1012        -162.2188   2755.3891   -126.1664
          3      32.5747   -115.3134   2926.1624          32.5806   -115.4012   2937.9759
          (    2752.5897    535.5173     -0.0122 ) (    2764.6231    535.3460     -0.0116 )
    4     1    2626.7549   -141.5277     31.0075        2638.8223   -141.4646     31.0195
          2    -157.7269   2933.2521    147.4605        -157.6673   2945.4715    147.3953
          3      52.2518    119.9407   2631.8967          52.2578    119.8529   2643.7103
          (    2730.6346    529.6301      0.3378 ) (    2742.6680    529.6650      0.3383 )
    5     1    2946.8145    -23.1160      6.3741        2958.8818    -23.0528      6.3862
          2     -16.1194   2970.4668      9.8562         -16.0598   2982.6862      9.7910
          3       4.3941     -1.3165   2954.2644           4.4001     -1.4043   2966.0780
          (    2957.1819     48.0794      0.0461 ) (    2969.2153     48.0626      0.0586 )
    6     1    2974.4737     -0.4418     16.8225        2986.5410     -0.3786     16.8345
          2      -4.8506   2951.5605      4.9842          -4.7910   2963.7799      4.9190
          3       2.5917    -15.0325   2997.4460           2.5976    -15.1203   3009.2595
          (    2974.4934     50.7315      0.2096 ) (    2986.5268     50.3877      0.2115 )
    7     1    4324.2906     20.2937   -332.8103        4336.3580     20.3569   -332.7982
          2      37.6556   3961.0193   -242.3071          37.7152   3973.2387   -242.3723
          3    -380.0571   -210.8062   4489.7155        -380.0512   -210.8939   4501.5291
          (    4258.3418    970.8770      0.4611 ) (    4270.3753    970.7366      0.4612 )
    8     1    4243.2614    440.0378    256.6292        4255.3287    440.1009    256.6412
          2     463.4290   4607.1854    142.7133         463.4886   4619.4048    142.6481
          3     208.8648    168.5148   4028.2314         208.8707    168.4270   4040.0449
          (    4292.8927   1138.2940      0.6396 ) (    4304.9261   1138.5516      0.6394 )
    9     1    4257.4910   -218.2327    588.0630        4269.5583   -218.1695    588.0750
          2    -253.1209   4063.4537   -294.5818        -253.0613   4075.6731   -294.6470
          3     593.8189   -294.9504   4659.4900         593.8248   -295.0382   4671.3036
          (    4326.8116   1375.9771      0.8378 ) (    4338.8450   1375.9107      0.8376 )
   10     1    4242.1826   -500.1961    -84.4709        4254.2499   -500.1329    -84.4589
          2    -536.8037   4601.6896    138.1258        -536.7441   4613.9090    138.0606
          3     -92.8549    159.9299   4030.9839         -92.8490    159.8421   4042.7975
          (    4291.6187   1129.8525      0.7697 ) (    4303.6522   1129.7473      0.7703 )
   11     1    4124.1627    373.7100    183.1463        4136.2300    373.7732    183.1583
          2     341.2972   4536.8955    198.4046         341.3568   4549.1149    198.3394
          3     187.9349    202.2993   3989.0891         187.9408    202.2115   4000.9026
          (    4216.7157    975.2684      0.7621 ) (    4228.7492    975.5238      0.7619 )
   12     1    4819.6551    322.9449   -332.9623        4831.7224    323.0081   -332.9502
          2     294.9316   4375.7506   -212.4013         294.9912   4387.9700   -212.4665
          3    -247.0753    -91.4700   4492.3056        -247.0694    -91.5578   4504.1191
          (    4562.5704    925.6271      0.7615 ) (    4574.6038    925.5937      0.7621 )
   13     1    4211.9136   -438.4368    -20.9253        4223.9809   -438.3736    -20.9133
          2    -491.1320   4452.8831     93.3276        -491.0724   4465.1025     93.2624
          3      34.4916    101.4678   4101.3753          34.4975    101.3800   4113.1888
          (    4255.3907    983.9701      0.4427 ) (    4267.4241    983.8737      0.4434 )
   14     1    4808.8660   -221.2534    276.1901        4820.9333   -221.1902    276.2022
          2    -230.4256   4251.2332   -332.6540        -230.3660   4263.4526   -332.7192
          3     263.8205   -207.0457   4651.3253         263.8265   -207.1335   4663.1389
          (    4570.4748   1040.8805      0.3070 ) (    4582.5083   1040.7639      0.3072 )
   15     1    4314.4877   -256.3782    636.5190        4326.5550   -256.3150    636.5311
          2    -296.3741   4026.5682   -358.7140        -296.3146   4038.7876   -358.7792
          3     628.5822   -323.9919   4685.2034         628.5882   -324.0796   4697.0170
          (    4342.0864   1474.4279      0.9356 ) (    4354.1199   1474.3111      0.9356 )
   16     1    4856.6009   -214.3470   -114.5560        4868.6682   -214.2839   -114.5439
          2    -294.0523   4751.1482   -224.9746        -293.9927   4763.3676   -225.0398
          3    -121.2985   -204.8774   4875.1739        -121.2926   -204.9652   4886.9874
          (    4827.6410    666.4162     -0.7006 ) (    4839.6744    666.4281     -0.7000 )
   17     1    4273.3434     96.4779   -385.2978        4285.4107     96.5411   -385.2857
          2     107.6992   3963.0083   -356.1524         107.7588   3975.2277   -356.2176
          3    -405.4233   -312.4110   4602.6767        -405.4174   -312.4988   4614.4903
          (    4279.6761   1170.5752      0.5787 ) (    4291.7096   1170.4558      0.5787 )
   18     1    5113.6087     97.1059    132.7921        5125.6760     97.1691    132.8041
          2     118.7517   5043.0265     66.4616         118.8113   5055.2460     66.3964
          3     122.8867    -46.1318   5018.7514         122.8926    -46.2196   5030.5649
          (    5058.4622    344.1404      0.3045 ) (    5070.4956    344.2978      0.3034 )
   19     1    7140.1656   1480.4288   -780.3315        7152.2330   1480.4920   -780.3194
          2    1477.7185   7000.2874   -742.4278        1477.7781   7012.5068   -742.4930
          3    -746.5110   -744.7283   5611.2995        -746.5051   -744.8161   5623.1130
          (    6583.9175   3631.3207      0.8213 ) (    6595.9509   3631.6910      0.8211 )
   20     1    7478.7115  -1524.2219    913.1632        7490.7789  -1524.1588    913.1752
          2   -1469.0119   7256.2302   -376.9227       -1468.9523   7268.4496   -376.9879
          3     859.2192   -375.0164   6002.1347         859.2251   -375.1042   6013.9483
          (    6912.3588   3651.0532      0.6489 ) (    6924.3923   3651.1405      0.6489 )
```

The susceptibility's mean is -440.2. For a cell of 749.2 Å³ that is -0.976×10⁻⁶ by volume, so the sample's own field adds −(8π/3) × (-0.976) = 8.17 ppm. Atom 1's tensor without that term has the diagonal 78.67, 76.98, 79.01, whose mean is 78.22. With the term, and averaged over like atoms, Li1 has 86.39 ppm. Like atoms differ by at most 0.00 ppm before they are averaged.

| Site | σ₁₁ | σ₂₂ | σ₃₃ | Isotropic |
| --- | --- | --- | --- | --- |
| Li1 | 84.0 | 87.0 | 88.2 | 86.4 |
| Li2 | 84.4 | 85.6 | 87.8 | 85.9 |
| Ag1 | 2492.0 | 2762.8 | 3027.5 | 2760.8 |
| Ag2 | 2503.8 | 2679.2 | 3033.4 | 2738.8 |
| In1 | 2941.8 | 2964.5 | 2989.8 | 2965.4 |
| In2 | 2959.2 | 2979.1 | 3009.7 | 2982.7 |
| I1 | 3855.7 | 4117.4 | 4826.5 | 4266.5 |
| I2 | 3853.1 | 4058.5 | 4991.6 | 4301.1 |
| I3 | 3839.1 | 3950.8 | 5215.1 | 4335.0 |
| I4 | 3879.9 | 4009.8 | 5009.7 | 4299.8 |
| I5 | 3861.0 | 3977.2 | 4836.5 | 4224.9 |
| I6 | 4225.5 | 4335.7 | 5151.1 | 4570.7 |
| I7 | 3844.3 | 4118.2 | 4828.2 | 4263.6 |
| I8 | 4111.5 | 4472.0 | 5152.4 | 4578.6 |
| I9 | 3843.0 | 3890.4 | 5317.4 | 4350.3 |
| I10 | 4424.8 | 4991.3 | 5091.3 | 4835.8 |
| I11 | 3815.5 | 4062.1 | 4986.0 | 4287.8 |
| I12 | 4911.9 | 5031.8 | 5256.2 | 5066.6 |
| Au1 | 5273.3 | 5598.1 | 8904.9 | 6592.1 |
| Au2 | 5489.8 | 6130.8 | 9141.0 | 6920.5 |

| Site | Atoms | Isotropic shielding (ppm) | Span (ppm) | Skew |
| --- | --- | --- | --- | --- |
| Li1 | 1 | 86.6 ± 0.2 | 4.5 ± 0.3 | -0.28 |
| Li2 | 1 | 86.1 ± 0.1 | 3.7 ± 0.2 | +0.28 |
| Ag1 | 1 | 2741.8 ± 19.0 | 500.6 ± 34.8 | -0.01 |
| Ag2 | 1 | 2726.9 ± 11.9 | 546.2 ± 16.6 | +0.38 |
| In1 | 1 | 2964.3 ± 1.0 | 51.0 ± 3.0 | +0.32 |
| In2 | 1 | 2973.3 ± 9.3 | 34.4 ± 16.2 | -0.14 |
| I1 | 1 | 4231.8 ± 34.7 | 989.4 ± 18.6 | +0.82 |
| I2 | 1 | 4218.6 ± 82.5 | 1215.4 ± 76.8 | +0.82 |
| I3 | 1 | 4181.0 ± 153.9 | 983.1 ± 392.9 | +0.66 |
| I4 | 1 | 4248.3 ± 51.5 | 1124.4 ± 5.4 | +0.93 |
| I5 | 1 | 4183.2 ± 41.7 | 1015.8 ± 40.3 | +0.89 |
| I6 | 1 | 4624.5 ± 53.7 | 937.7 ± 12.1 | +0.62 |
| I7 | 1 | 4187.6 ± 75.9 | 966.6 ± 17.3 | +0.73 |
| I8 | 1 | 4488.6 ± 90.1 | 730.2 ± 310.7 | +0.31 |
| I9 | 1 | 4241.2 ± 109.1 | 1190.1 ± 284.4 | +0.86 |
| I10 | 1 | 4753.8 ± 82.0 | 673.9 ± 7.4 | -0.55 |
| I11 | 1 | 4229.2 ± 58.7 | 1143.7 ± 26.8 | +0.90 |
| I12 | 1 | 4969.5 ± 97.2 | 491.6 ± 147.2 | +0.47 |
| Au1 | 1 | 6595.2 ± 3.1 | 3567.0 ± 64.6 | +0.85 |
| Au2 | 1 | 6901.5 ± 19.0 | 3700.3 ± 49.1 | +0.63 |

### InAgI4, a competing phase

Within 0.02 Å its space group is I-4, and its cell of 6 atoms has these vectors in Å, which fix x, y and z: a₁ = (0.0000, 6.3032, 0.0000); a₂ = (-6.3032, 0.0000, 0.0000); a₃ = (3.1516, -3.1516, 6.0948). Each atom's number in VASP's tables for this cell (a supercell has its own), its site and its fractional coordinates are:

```
  1 Ag1   0.00000 0.00000 0.00000
  2 In1   0.75000 0.25000 0.50000
  3 I1    0.14824 0.13794 0.75137
  4 I1    0.60313 0.61343 0.75137
  5 I1    0.86206 0.39687 0.24863
  6 I1    0.38657 0.85176 0.24863
```

| Site | Atoms in the cell | Neighbours (within 1.2 times either atom's nearest, as they are or scaled by covalent radii, with no atom but hydrogen between; a cation among anions lists only those) |
| --- | --- | --- |
| Ag1 | 1 | 4 I at 2.82 Å |
| In1 | 1 | 4 I at 2.75 Å |
| I1 | 4 | 1 In at 2.75 Å; 1 Ag at 2.82 Å |

The main mesh makes the crystal repeat after at least 44.1 Å, with 392 k-points. On it r²SCAN-L's least direct gap is 2.20 eV. VASP's susceptibility, in 10⁻⁶ cm³ per mole of cells, and its tensors, in ppm, are:

```
Approximate magnetic susceptibility, vGv (10^-6 cm^3/mole)
     1       -143.898333         -0.082582          0.000000
     2          0.082582       -143.898333         -0.000000
     3          0.000000         -0.000000       -143.163070

CSA tensor (J. Mason, Solid State Nucl. Magn. Reson. 2, 285 (1993))
  for chemical shielding  (including the isotropic core contribution)
  BDIR labels direction of applied magnetic field (i.e. B0)
  For BDIR==1, B0 along x-axis, etc.
  Induced field listed along cartesian directions for each BDIR
 ------------------------------------------------------------------------------------------
                 EXCLUDING G=0 CONTRIBUTION              INCLUDING G=0 CONTRIBUTION
 ------------------------------------------------------------------------------------------
  ion  BDIR            X           Y           Z                X           Y           Z
          (   iso_shield        span        skew ) (   iso_shield        span        skew )
 ------------------------------------------------------------------------------------------
    1     1    2853.6100     -3.9473      0.0000        2865.6321     -3.9564      0.0000
          2       3.9473   2853.6100     -0.0000           3.9564   2865.6321     -0.0000
          3       0.0000     -0.0000   2661.8978           0.0000     -0.0000   2673.8690
          (    2789.7059    191.7122     -1.0000 ) (    2801.7110    191.7631     -1.0000 )
    2     1    2971.0517      8.0760      0.0000        2983.0737      8.0669      0.0000
          2      -8.0760   2971.0517     -0.0000          -8.0669   2983.0737     -0.0000
          3       0.0000     -0.0000   2992.1264           0.0000     -0.0000   3004.0977
          (    2978.0766     21.0747      1.0000 ) (    2990.0817     21.0239      1.0000 )
    3     1    4128.0405    403.1320    266.2776        4140.0626    403.1230    266.2776
          2     394.6834   4281.3393    459.6698         394.6924   4293.3613    459.6698
          3     218.7320    430.9108   4176.0855         218.7320    430.9108   4188.0568
          (    4195.1551   1201.1603      0.7162 ) (    4207.1602   1201.1580      0.7162 )
    4     1    4128.0405    403.1320   -266.2776        4140.0626    403.1230   -266.2776
          2     394.6834   4281.3393   -459.6698         394.6924   4293.3613   -459.6698
          3    -218.7320   -430.9108   4176.0855        -218.7320   -430.9108   4188.0568
          (    4195.1551   1201.1603      0.7162 ) (    4207.1602   1201.1580      0.7162 )
    5     1    4281.3393   -394.6834    459.6698        4293.3613   -394.6924    459.6698
          2    -403.1320   4128.0405   -266.2776        -403.1230   4140.0626   -266.2776
          3     430.9108   -218.7320   4176.0855         430.9108   -218.7320   4188.0568
          (    4195.1551   1201.1603      0.7162 ) (    4207.1602   1201.1580      0.7162 )
    6     1    4281.3393   -394.6834   -459.6698        4293.3613   -394.6924   -459.6698
          2    -403.1320   4128.0405    266.2776        -403.1230   4140.0626    266.2776
          3    -430.9108    218.7320   4176.0855        -430.9108    218.7320   4188.0568
          (    4195.1551   1201.1603      0.7162 ) (    4207.1602   1201.1580      0.7162 )
```

The susceptibility's mean is -143.7. For a cell of 242.1 Å³ that is -0.985×10⁻⁶ by volume, so the sample's own field adds −(8π/3) × (-0.985) = 8.25 ppm. Atom 1's tensor without that term has the diagonal 2853.61, 2853.61, 2661.90, whose mean is 2789.71. With the term, and averaged over like atoms, Ag1 has 2797.96 ppm. Like atoms differ by at most 0.00 ppm before they are averaged.

| Site | σ₁₁ | σ₂₂ | σ₃₃ | Isotropic |
| --- | --- | --- | --- | --- |
| Ag1 | 2670.1 | 2861.9 | 2861.9 | 2798.0 |
| In1 | 2979.3 | 2979.3 | 3000.4 | 2986.3 |
| I1 | 3746.2 | 3916.6 | 4947.4 | 4203.4 |

The coarser mesh makes the crystal repeat after at least 31.5 Å, with 150 k-points. On it r²SCAN-L's least direct gap is 2.29 eV. VASP's susceptibility, in 10⁻⁶ cm³ per mole of cells, and its tensors, in ppm, are:

```
Approximate magnetic susceptibility, vGv (10^-6 cm^3/mole)
     1       -145.521877          0.069249          0.000000
     2         -0.069249       -145.521877         -0.000000
     3          0.000000         -0.000000       -144.736441

CSA tensor (J. Mason, Solid State Nucl. Magn. Reson. 2, 285 (1993))
  for chemical shielding  (including the isotropic core contribution)
  BDIR labels direction of applied magnetic field (i.e. B0)
  For BDIR==1, B0 along x-axis, etc.
  Induced field listed along cartesian directions for each BDIR
 ------------------------------------------------------------------------------------------
                 EXCLUDING G=0 CONTRIBUTION              INCLUDING G=0 CONTRIBUTION
 ------------------------------------------------------------------------------------------
  ion  BDIR            X           Y           Z                X           Y           Z
          (   iso_shield        span        skew ) (   iso_shield        span        skew )
 ------------------------------------------------------------------------------------------
    1     1    2852.8240     -3.8780      0.0000        2864.8509     -3.8905      0.0000
          2       3.8780   2852.8240     -0.0000           3.8905   2864.8509     -0.0000
          3       0.0000     -0.0000   2661.0263           0.0000     -0.0000   2672.9837
          (    2788.8914    191.7977     -1.0000 ) (    2800.8951    191.8672     -1.0000 )
    2     1    2971.0583      8.0973      0.0000        2983.0852      8.0848      0.0000
          2      -8.0973   2971.0583     -0.0000          -8.0848   2983.0852     -0.0000
          3       0.0000     -0.0000   2992.0852           0.0000     -0.0000   3004.0425
          (    2978.0672     21.0269      1.0000 ) (    2990.0710     20.9574      1.0000 )
    3     1    4130.2508    403.3810    266.4720        4142.2777    403.3685    266.4720
          2     395.0999   4283.2482    459.4430         395.1124   4295.2750    459.4430
          3     219.4380    430.6576   4179.9797         219.4380    430.6576   4191.9370
          (    4197.8262   1201.3933      0.7165 ) (    4209.8299   1201.3899      0.7165 )
    4     1    4130.2508    403.3810   -266.4720        4142.2777    403.3685   -266.4720
          2     395.0999   4283.2482   -459.4430         395.1124   4295.2750   -459.4430
          3    -219.4380   -430.6576   4179.9797        -219.4380   -430.6576   4191.9370
          (    4197.8262   1201.3933      0.7165 ) (    4209.8299   1201.3899      0.7165 )
    5     1    4283.2482   -395.0999    459.4430        4295.2750   -395.1124    459.4430
          2    -403.3810   4130.2508   -266.4720        -403.3685   4142.2777   -266.4720
          3     430.6576   -219.4380   4179.9797         430.6576   -219.4380   4191.9370
          (    4197.8262   1201.3933      0.7165 ) (    4209.8299   1201.3899      0.7165 )
    6     1    4283.2482   -395.0999   -459.4430        4295.2750   -395.1124   -459.4430
          2    -403.3810   4130.2508    266.4720        -403.3685   4142.2777    266.4720
          3    -430.6576    219.4380   4179.9797        -430.6576    219.4380   4191.9370
          (    4197.8262   1201.3933      0.7165 ) (    4209.8299   1201.3899      0.7165 )
```

The susceptibility's mean is -145.3. For a cell of 242.1 Å³ that is -0.996×10⁻⁶ by volume, so the sample's own field adds −(8π/3) × (-0.996) = 8.35 ppm. Atom 1's tensor without that term has the diagonal 2852.82, 2852.82, 2661.03, whose mean is 2788.89. With the term, and averaged over like atoms, Ag1 has 2797.24 ppm. Like atoms differ by at most 0.00 ppm before they are averaged.

| Site | σ₁₁ | σ₂₂ | σ₃₃ | Isotropic |
| --- | --- | --- | --- | --- |
| Ag1 | 2669.3 | 2861.2 | 2861.2 | 2797.2 |
| In1 | 2979.4 | 2979.4 | 3000.4 | 2986.4 |
| I1 | 3748.9 | 3919.2 | 4950.3 | 4206.2 |

| Site | Atoms | Isotropic shielding (ppm) | Span (ppm) | Skew |
| --- | --- | --- | --- | --- |
| Ag1 | 1 | 2798.0 ± 0.7 | 191.8 ± 0.1 | -1.00 |
| In1 | 1 | 2986.3 ± 0.1 | 21.0 ± 0.1 | +1.00 |
| I1 | 4 | 4203.4 ± 2.8 | 1201.2 ± 0.2 | +0.72 |

### LiAuI4, a competing phase

It has no shieldings, since its least direct gap is under 1 eV, where the response converges too slowly with the k-mesh to be trusted.

### LiI, a competing phase

Within 0.02 Å its space group is P63mc, and its cell of 4 atoms has these vectors in Å, which fix x, y and z: a₁ = (4.5570, 0.0000, 0.0000); a₂ = (-2.2785, 3.9465, 0.0000); a₃ = (0.0000, 0.0000, 7.2366). Each atom's number in VASP's tables for this cell (a supercell has its own), its site and its fractional coordinates are:

```
  1 Li1   0.33333 0.66667 0.00413
  2 Li1   0.66667 0.33333 0.50413
  3 I1    0.33333 0.66667 0.62087
  4 I1    0.66667 0.33333 0.12087
```

| Site | Atoms in the cell | Neighbours (within 1.2 times either atom's nearest, as they are or scaled by covalent radii, with no atom but hydrogen between; a cation among anions lists only those) |
| --- | --- | --- |
| Li1 | 2 | 4 I at 2.76–2.77 Å |
| I1 | 2 | 4 Li at 2.76–2.77 Å |

The main mesh makes the crystal repeat after at least 28.9 Å, with 196 k-points. On it r²SCAN-L's least direct gap is 5.14 eV. VASP's susceptibility, in 10⁻⁶ cm³ per mole of cells, and its tensors, in ppm, are:

```
Approximate magnetic susceptibility, vGv (10^-6 cm^3/mole)
     1        -73.098866          0.000000          0.000000
     2          0.000000        -73.044821          0.000000
     3          0.000000          0.000000        -73.552147

CSA tensor (J. Mason, Solid State Nucl. Magn. Reson. 2, 285 (1993))
  for chemical shielding  (including the isotropic core contribution)
  BDIR labels direction of applied magnetic field (i.e. B0)
  For BDIR==1, B0 along x-axis, etc.
  Induced field listed along cartesian directions for each BDIR
 ------------------------------------------------------------------------------------------
                 EXCLUDING G=0 CONTRIBUTION              INCLUDING G=0 CONTRIBUTION
 ------------------------------------------------------------------------------------------
  ion  BDIR            X           Y           Z                X           Y           Z
          (   iso_shield        span        skew ) (   iso_shield        span        skew )
 ------------------------------------------------------------------------------------------
    1     1      80.0522     -0.0000      0.0000          90.7662     -0.0000      0.0000
          2      -0.0000     80.0502     -0.0008          -0.0000     90.7612     -0.0008
          3       0.0000     -0.0008     79.3385           0.0000     -0.0008     90.0899
          (      79.8136      0.7137     -0.9943 ) (      90.5391      0.6762     -0.9852 )
    2     1      80.0522     -0.0000      0.0000          90.7662     -0.0000      0.0000
          2      -0.0000     80.0502      0.0008          -0.0000     90.7612      0.0008
          3       0.0000      0.0008     79.3385           0.0000      0.0008     90.0899
          (      79.8136      0.7137     -0.9943 ) (      90.5391      0.6762     -0.9852 )
    3     1    5084.1266      0.0000      0.0000        5094.8405      0.0000      0.0000
          2       0.0000   5083.8396     -0.0245           0.0000   5094.5506     -0.0245
          3       0.0000      0.0001   5120.4318           0.0000      0.0001   5131.1832
          (    5096.1326     36.5922      0.9843 ) (    5106.8581     36.6327      0.9842 )
    4     1    5084.1266      0.0000      0.0000        5094.8405      0.0000      0.0000
          2       0.0000   5083.8396      0.0245           0.0000   5094.5506      0.0245
          3       0.0000     -0.0001   5120.4318           0.0000     -0.0001   5131.1832
          (    5096.1326     36.5922      0.9843 ) (    5106.8581     36.6327      0.9842 )
```

The susceptibility's mean is -73.2. For a cell of 130.1 Å³ that is -0.934×10⁻⁶ by volume, so the sample's own field adds −(8π/3) × (-0.934) = 7.83 ppm. Atom 1's tensor without that term has the diagonal 80.05, 80.05, 79.34, whose mean is 79.81. With the term, and averaged over like atoms, Li1 has 87.64 ppm. Like atoms differ by at most 0.00 ppm before they are averaged.

| Site | σ₁₁ | σ₂₂ | σ₃₃ | Isotropic |
| --- | --- | --- | --- | --- |
| Li1 | 87.2 | 87.9 | 87.9 | 87.6 |
| I1 | 5091.8 | 5091.8 | 5128.3 | 5104.0 |

The coarser mesh makes the crystal repeat after at least 21.7 Å, with 75 k-points. On it r²SCAN-L's least direct gap is 5.35 eV. VASP's susceptibility, in 10⁻⁶ cm³ per mole of cells, and its tensors, in ppm, are:

```
Approximate magnetic susceptibility, vGv (10^-6 cm^3/mole)
     1        -72.769950          0.000000          0.000000
     2          0.000000        -72.933115          0.000000
     3          0.000000          0.000000        -70.487035

CSA tensor (J. Mason, Solid State Nucl. Magn. Reson. 2, 285 (1993))
  for chemical shielding  (including the isotropic core contribution)
  BDIR labels direction of applied magnetic field (i.e. B0)
  For BDIR==1, B0 along x-axis, etc.
  Induced field listed along cartesian directions for each BDIR
 ------------------------------------------------------------------------------------------
                 EXCLUDING G=0 CONTRIBUTION              INCLUDING G=0 CONTRIBUTION
 ------------------------------------------------------------------------------------------
  ion  BDIR            X           Y           Z                X           Y           Z
          (   iso_shield        span        skew ) (   iso_shield        span        skew )
 ------------------------------------------------------------------------------------------
    1     1      80.0590      0.0000      0.0000          90.7316      0.0000      0.0000
          2       0.0000     80.0455     -0.0200           0.0000     90.7421     -0.0200
          3       0.0000     -0.0236     79.3544           0.0000     -0.0236     89.7460
          (      79.8196      0.7053     -0.9636 ) (      90.4066      0.9970     -0.9781 )
    2     1      80.0590      0.0000      0.0000          90.7316      0.0000      0.0000
          2       0.0000     80.0455      0.0200           0.0000     90.7421      0.0200
          3       0.0000      0.0236     79.3544           0.0000      0.0236     89.7460
          (      79.8196      0.7053     -0.9636 ) (      90.4066      0.9970     -0.9781 )
    3     1    5090.9001      0.0000      0.0000        5101.5728      0.0000      0.0000
          2       0.0000   5085.7471     -0.9269           0.0000   5096.4437     -0.9269
          3       0.0000     -0.2720   5121.5614           0.0000     -0.2720   5131.9530
          (    5099.4029     35.8344      0.7118 ) (    5109.9898     35.5295      0.7107 )
    4     1    5090.9001      0.0000      0.0000        5101.5728      0.0000      0.0000
          2       0.0000   5085.7471      0.9269           0.0000   5096.4437      0.9269
          3       0.0000      0.2720   5121.5614           0.0000      0.2720   5131.9530
          (    5099.4029     35.8344      0.7118 ) (    5109.9898     35.5295      0.7107 )
```

The susceptibility's mean is -72.1. For a cell of 130.1 Å³ that is -0.919×10⁻⁶ by volume, so the sample's own field adds −(8π/3) × (-0.919) = 7.70 ppm. Atom 1's tensor without that term has the diagonal 80.06, 80.05, 79.35, whose mean is 79.82. With the term, and averaged over like atoms, Li1 has 87.52 ppm. Like atoms differ by at most 0.00 ppm before they are averaged.

| Site | σ₁₁ | σ₂₂ | σ₃₃ | Isotropic |
| --- | --- | --- | --- | --- |
| Li1 | 86.9 | 87.8 | 87.8 | 87.5 |
| I1 | 5096.1 | 5096.1 | 5129.1 | 5107.1 |

| Site | Atoms | Isotropic shielding (ppm) | Span (ppm) | Skew |
| --- | --- | --- | --- | --- |
| Li1 | 2 | 87.6 ± 0.1 | 0.7 ± 0.3 | -1.00 |
| I1 | 2 | 5104.0 ± 3.1 | 36.5 ± 3.5 | +1.00 |

### Au, a competing phase

It has no shieldings, since it has next to no gap in r²SCAN.

### Shifts

Li's mean shielding in LiI is 87.6 ppm, so Li1 has a shift of 87.6 − (85.8) = +1.8 ppm. The others follow in the same way.

| Element | Reference | Its mean shielding (ppm) |
| --- | --- | --- |
| Li | LiI | 87.6 |
| Ag | InAgI4 | 2798.0 |
| In | InAgI4 | 2986.3 |
| I | InAgI4 | 4203.4 |

| Phase | Site | Reference | Shift (ppm) |
| --- | --- | --- | --- |
| F1-1 | Li1 | LiI | +1.8 ± 0.1 |
| F1-1 | Li2 | LiI | +1.1 ± 0.1 |
| S9 | Li1 | LiI | +1.1 ± 0.1 |
| S9 | Li2 | LiI | +1.6 ± <0.1 |
| F1-1 | Ag1 | InAgI4 | +41.7 ± 9.4 |
| F1-1 | Ag2 | InAgI4 | +3.2 ± 13.1 |
| S9 | Ag1 | InAgI4 | +56.2 ± 19.7 |
| S9 | Ag2 | InAgI4 | +71.1 ± 12.6 |
| F1-1 | In1 | InAgI4 | +8.8 ± 8.6 |
| F1-1 | In2 | InAgI4 | +20.9 ± 0.3 |
| S9 | In1 | InAgI4 | +22.0 ± 1.0 |
| S9 | In2 | InAgI4 | +13.0 ± 9.2 |
| F1-1 | I1 | InAgI4 | +10.9 ± 74.0 |
| F1-1 | I2 | InAgI4 | -544.1 ± 55.8 |
| F1-1 | I3 | InAgI4 | -487.8 ± 113.8 |
| F1-1 | I4 | InAgI4 | +113.5 ± 93.7 |
| F1-1 | I5 | InAgI4 | +0.2 ± 80.5 |
| F1-1 | I6 | InAgI4 | -12.5 ± 65.2 |
| F1-1 | I7 | InAgI4 | -316.5 ± 33.9 |
| F1-1 | I8 | InAgI4 | -34.5 ± 131.7 |
| F1-1 | I9 | InAgI4 | +68.2 ± 120.8 |
| F1-1 | I10 | InAgI4 | -30.3 ± 60.4 |
| F1-1 | I11 | InAgI4 | -592.9 ± 67.8 |
| F1-1 | I12 | InAgI4 | +57.8 ± 53.4 |
| S9 | I1 | InAgI4 | -28.4 ± 31.9 |
| S9 | I2 | InAgI4 | -15.2 ± 79.7 |
| S9 | I3 | InAgI4 | +22.4 ± 151.2 |
| S9 | I4 | InAgI4 | -44.9 ± 48.7 |
| S9 | I5 | InAgI4 | +20.2 ± 38.9 |
| S9 | I6 | InAgI4 | -421.1 ± 56.5 |
| S9 | I7 | InAgI4 | +15.8 ± 73.2 |
| S9 | I8 | InAgI4 | -285.2 ± 87.3 |
| S9 | I9 | InAgI4 | -37.8 ± 106.3 |
| S9 | I10 | InAgI4 | -550.4 ± 79.3 |
| S9 | I11 | InAgI4 | -25.8 ± 55.9 |
| S9 | I12 | InAgI4 | -766.1 ± 94.4 |
| LiI | I1 | InAgI4 | -900.6 ± 0.4 |

### Pictures

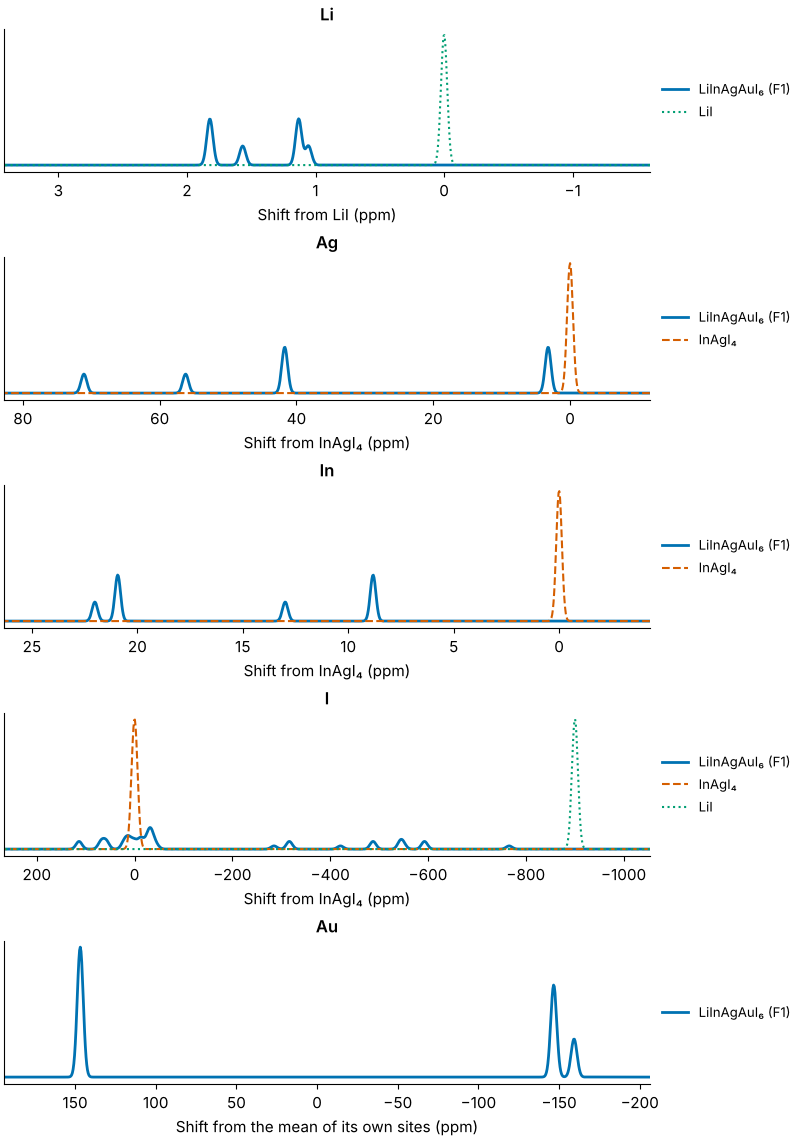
The isotropic NMR lines of LiInAgAuI6 (F1) and of its competing phases, as fast spinning would leave them, in r²SCAN-L. Areas follow the numbers of atoms. The widths are only for drawing, and quadrupolar shifts and broadening are left out.

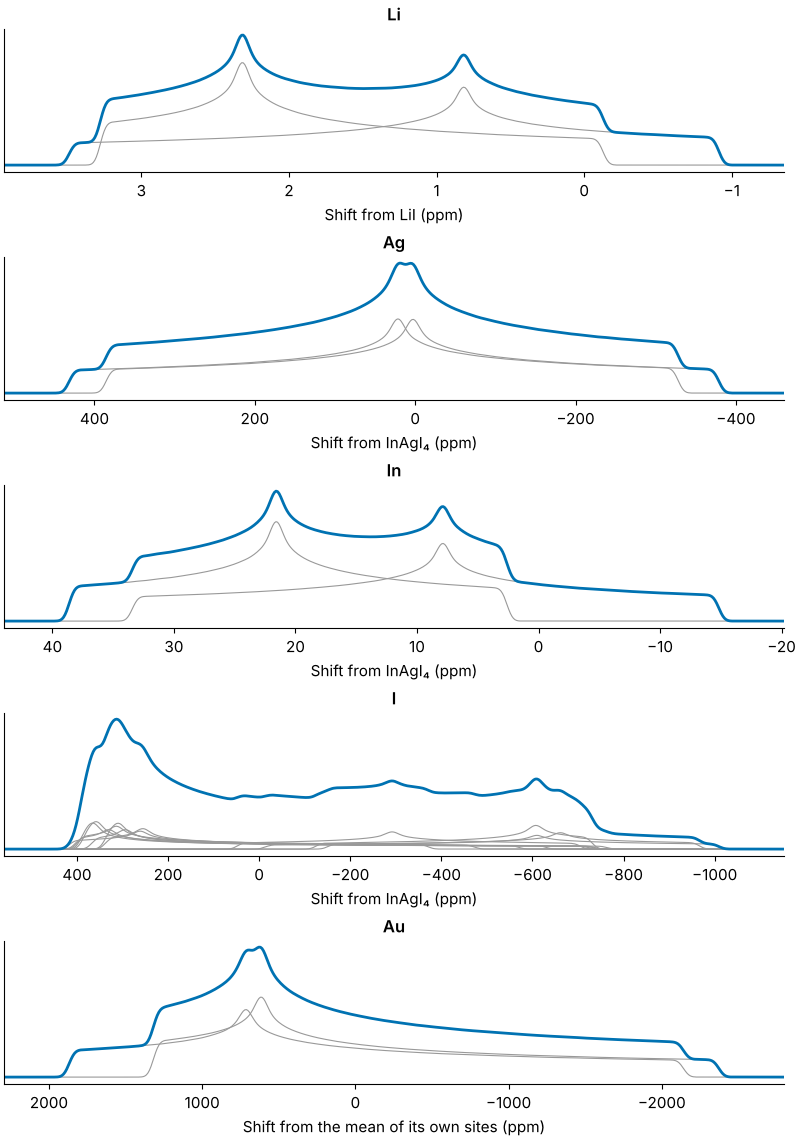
The lines of a powder of LiInAgAuI6 (F1-1) at rest, from the shieldings' anisotropy alone. Thick lines are the sums, and thin ones single sites. Quadrupolar and dipolar broadening are left out.

### Wall times

Each is the whole time from the start to the converged result. Like runs can differ several times over from one machine to another.

```
VASP, r²SCAN-L, NMR shieldings, LiInAgAuI6 (F1-1), 20 atoms, 600 eV, 12 k-points: 152.7 min on 60 virtual CPU cores (Intel(R) Xeon(R) Processor)
VASP, r²SCAN-L, NMR shieldings, LiInAgAuI6 (F1-1), 20 atoms, 600 eV, 6 k-points: 156.9 min on 16 virtual CPU cores (Intel(R) Xeon(R) Processor @ 2.80GHz)
VASP, r²SCAN-L, NMR shieldings, LiInAgAuI6 (S9), 20 atoms, 600 eV, 9 k-points: 146.1 min on 60 virtual CPU cores (AMD EPYC)
VASP, r²SCAN-L, NMR shieldings, LiInAgAuI6 (S9), 20 atoms, 600 eV, 6 k-points: 211.8 min on 16 virtual CPU cores (Intel(R) Xeon(R) Processor @ 2.80GHz)
VASP, r²SCAN-L, NMR shieldings, InAgI4, 6 atoms, 600 eV, 392 k-points: 48.6 min on 60 virtual CPU cores (Intel(R) Xeon(R) Processor)
VASP, r²SCAN-L, NMR shieldings, InAgI4, 6 atoms, 600 eV, 150 k-points: 34.5 min on 16 virtual CPU cores (Intel(R) Xeon(R) Processor)
VASP, r²SCAN-L, NMR shieldings, LiI, 4 atoms, 600 eV, 196 k-points: 3.2 min on 16 virtual CPU cores (Intel(R) Xeon(R) Processor)
VASP, r²SCAN-L, NMR shieldings, LiI, 4 atoms, 600 eV, 75 k-points: 3.1 min on 16 virtual CPU cores (AMD EPYC)
```

## Core-level photoemission of LiInAgAuI6, polymorph F1

A core electron's binding energy is the cost of taking it out, and has two parts. The first is the depth of its level in the ground state, which follows the electrostatic potential at the atom. The second is the energy that the other electrons gain as they screen the hole. The second's change between crystals can outweigh the first's, so both are calculated. What the hole adds to the depth is E(hole) − E(ground) + the level in that supercell + the images' correction, or in a metal less the Fermi level in place of that correction. Softer PAW files move the zero of all levels, so a supercell's level differs from that in the crystal's own cell.

The depths come from the crystal's own cell, in r²SCAN at a cutoff of 500 eV, on the structure that r²SCAN+rVV10 relaxed. They are repeated in LAK, a meta-GGA of another design, for an error bar. A level includes exchange and correlation, and feels the potential over its own shell, so its shifts differ from shell to shell, and from those of the electrostatic potential at the core. The holes are made one at a time in supercells, in the same functional at 450 eV with the atoms held, and with softer PAW files for the atoms that only screen. They are made on sites that are picked to differ in depth and in neighbours, and each other site takes the screening of the one that is most like it in both.

Every energy with a hole holds a constant of that atom's PAW file, so the sums below aren't binding energies, and only their differences between crystals or sites have meaning. Each crystal's energies are counted from its own valence top, or from its Fermi level if it has no gap. A spectrometer counts from the Fermi level, whose place in a gap depends on the sample, so a measurement would shift all of one insulator's lines together, and their spacings are the safer test. Spin–orbit partners, multiplets and satellites aren't calculated.

Orderings of polymorph F1: F1-1, P1, 20 atoms, standing for orderings with 69% of the polymorph's weight at 300 K; S9, P1, 20 atoms, standing for orderings with 29% of the polymorph's weight at 300 K. Taken as metals: Au.

For reference, InAgI4, LiAuI4, LiI and Au are relaxed in the same way and put through the same calculation. They made up the lowest mixture of competing phases at 0 K in the learned potential of the structure search. DFT may favour another mixture, so a sample that split could hold other phases, with other spectra.

### LiInAgAuI6, polymorph F1, ordering F1-1

Within 0.02 Å its space group is P1, and its cell of 20 atoms has these vectors in Å, which fix x, y and z: a₁ = (6.0156, -0.0099, 0.0031); a₂ = (2.9361, 7.1170, -0.0247); a₃ = (2.9899, 1.0397, 17.2808). Each atom's number in VASP's tables for this cell (a supercell has its own), its site and its fractional coordinates are:

(This output is printed above, under “Field gradients at the nuclei of LiInAgAuI6, polymorph F1”.)

(This table is printed above, under “NMR shieldings of LiInAgAuI6, polymorph F1”.)

The ground state in r²SCAN, on a 4×3×2 mesh, where the highest filled level is at 1.7802 and the lowest empty one at 3.8860 eV. Its core levels, by atom, are:

```
       N       E                     dE             d eps       ncg     rms          rms(c)
DAV:  12    -0.495144985130E+03   -0.16845E-05   -0.63978E-06  2680   0.371E-02
   1 F= -.49514499E+03 E0= -.49514499E+03  d E =-.302496E-65

the core state eigenenergies are
   1-  1s    -47.5248
   2-  1s    -47.6085
   3-  1s -25428.9499  2s  -3762.3726  2p  -3380.0425  3s   -695.1051  3p   -568.2731
       3d   -368.2120
   4-  1s -25428.9028  2s  -3762.3277  2p  -3379.9975  3s   -695.0608  3p   -568.2288
       3d   -368.1677
   5-  1s -27857.5164  2s  -4190.8138  2p  -3766.9767  3s   -801.3274  3p   -661.3021
       3d   -443.9437  4s   -121.0036  4p    -78.7958
   6-  1s -27857.5221  2s  -4190.8195  2p  -3766.9824  3s   -801.3333  3p   -661.3081
       3d   -443.9496  4s   -121.0100  4p    -78.8022
   7-  1s -33096.0179  2s  -5134.3390  2p  -4613.9901  3s  -1041.8544  3p   -872.0463
       3d   -617.9636  4s   -181.7509  4p   -127.9729  4d    -48.9141
   8-  1s -33096.4356  2s  -5134.7389  2p  -4614.3916  3s  -1042.2406  3p   -872.4325
       3d   -618.3506  4s   -182.1157  4p   -128.3351  4d    -49.2656
   9-  1s -33096.2348  2s  -5134.5445  2p  -4614.1965  3s  -1042.0534  3p   -872.2453
       3d   -618.1629  4s   -181.9399  4p   -128.1606  4d    -49.0955
  10-  1s -33096.1780  2s  -5134.4933  2p  -4614.1449  3s  -1042.0034  3p   -872.1953
       3d   -618.1130  4s   -181.8919  4p   -128.1130  4d    -49.0506
  11-  1s -33096.0076  2s  -5134.3289  2p  -4613.9799  3s  -1041.8445  3p   -872.0364
       3d   -617.9537  4s   -181.7414  4p   -127.9635  4d    -48.9049
  12-  1s -33096.0472  2s  -5134.3677  2p  -4614.0189  3s  -1041.8824  3p   -872.0743
       3d   -617.9917  4s   -181.7778  4p   -127.9997  4d    -48.9406
  13-  1s -33096.2586  2s  -5134.5677  2p  -4614.2198  3s  -1042.0750  3p   -872.2669
       3d   -618.1847  4s   -181.9587  4p   -128.1790  4d    -49.1131
  14-  1s -33096.0298  2s  -5134.3508  2p  -4614.0018  3s  -1041.8660  3p   -872.0579
       3d   -617.9753  4s   -181.7623  4p   -127.9843  4d    -48.9254
  15-  1s -33096.1374  2s  -5134.4521  2p  -4614.1039  3s  -1041.9603  3p   -872.1523
       3d   -618.0702  4s   -181.8454  4p   -128.0663  4d    -49.0031
  16-  1s -33096.0161  2s  -5134.3373  2p  -4613.9883  3s  -1041.8529  3p   -872.0448
       3d   -617.9621  4s   -181.7497  4p   -127.9718  4d    -48.9131
  17-  1s -33096.4190  2s  -5134.7220  2p  -4614.3748  3s  -1042.2235  3p   -872.4155
       3d   -618.3336  4s   -182.0983  4p   -128.3178  4d    -49.2481
  18-  1s -33096.0076  2s  -5134.3285  2p  -4613.9796  3s  -1041.8439  3p   -872.0358
       3d   -617.9531  4s   -181.7404  4p   -127.9625  4d    -48.9037
  19-  1s -80957.0457  2s -14323.0857  2p -12389.9020  3s  -3396.9874  3p  -2834.6894
       3d  -2235.9375  4s   -745.4407  4p   -560.0114  4d   -337.1204  4f    -89.3644
  20-  1s -80957.1839  2s -14323.2253  2p -12390.0416  3s  -3397.1268  3p  -2834.8289
       3d  -2236.0771  4s   -745.5797  4p   -560.1504  4d   -337.2594  4f    -89.5033
```

The ground state in LAK, on a 4×3×2 mesh, where the highest filled level is at 1.9627 and the lowest empty one at 4.2831 eV. Its core levels, by atom, are:

```
       N       E                     dE             d eps       ncg     rms          rms(c)
DAV:  12     0.614451738039E+03    0.50929E-06   -0.40397E-06  2720   0.355E-02
   1 F= 0.61445174E+03 E0= 0.61445174E+03  d E =-.946512E-54

the core state eigenenergies are
   1-  1s    -47.2218
   2-  1s    -47.3650
   3-  1s -25450.1209  2s  -3773.9188  2p  -3392.6431  3s   -699.6557  3p   -572.8375
       3d   -373.0305
   4-  1s -25450.0735  2s  -3773.8745  2p  -3392.5988  3s   -699.6113  3p   -572.7931
       3d   -372.9862
   5-  1s -27879.1385  2s  -4202.5800  2p  -3779.8283  3s   -805.8133  3p   -665.8570
       3d   -448.8947  4s   -122.7895  4p    -80.4810
   6-  1s -27879.1397  2s  -4202.5811  2p  -3779.8294  3s   -805.8146  3p   -665.8583
       3d   -448.8960  4s   -122.7911  4p    -80.4825
   7-  1s -33120.2729  2s  -5147.9577  2p  -4628.7891  3s  -1047.2211  3p   -877.5846
       3d   -624.1948  4s   -184.3770  4p   -130.4993  4d    -50.9490
   8-  1s -33120.6280  2s  -5148.3021  2p  -4629.1342  3s  -1047.5611  3p   -877.9245
       3d   -624.5347  4s   -184.7105  4p   -130.8318  4d    -51.2731
   9-  1s -33120.4546  2s  -5148.1320  2p  -4628.9638  3s  -1047.3939  3p   -877.7573
       3d   -624.3674  4s   -184.5477  4p   -130.6691  4d    -51.1125
  10-  1s -33120.3840  2s  -5148.0669  2p  -4628.8984  3s  -1047.3305  3p   -877.6940
       3d   -624.3040  4s   -184.4876  4p   -130.6101  4d    -51.0590
  11-  1s -33120.2612  2s  -5147.9463  2p  -4628.7777  3s  -1047.2100  3p   -877.5735
       3d   -624.1837  4s   -184.3666  4p   -130.4890  4d    -50.9389
  12-  1s -33120.2965  2s  -5147.9813  2p  -4628.8128  3s  -1047.2449  3p   -877.6083
       3d   -624.2185  4s   -184.4011  4p   -130.5235  4d    -50.9734
  13-  1s -33120.4769  2s  -5148.1542  2p  -4628.9861  3s  -1047.4155  3p   -877.7790
       3d   -624.3891  4s   -184.5682  4p   -130.6895  4d    -51.1328
  14-  1s -33120.2834  2s  -5147.9681  2p  -4628.7996  3s  -1047.2313  3p   -877.5948
       3d   -624.2051  4s   -184.3870  4p   -130.5092  4d    -50.9588
  15-  1s -33120.3572  2s  -5148.0394  2p  -4628.8711  3s  -1047.3009  3p   -877.6644
       3d   -624.2746  4s   -184.4541  4p   -130.5764  4d    -51.0248
  16-  1s -33120.2682  2s  -5147.9531  2p  -4628.7846  3s  -1047.2167  3p   -877.5802
       3d   -624.1904  4s   -184.3730  4p   -130.4953  4d    -50.9451
  17-  1s -33120.6086  2s  -5148.2824  2p  -4629.1146  3s  -1047.5413  3p   -877.9048
       3d   -624.5150  4s   -184.6905  4p   -130.8116  4d    -51.2526
  18-  1s -33120.2567  2s  -5147.9417  2p  -4628.7732  3s  -1047.2057  3p   -877.5692
       3d   -624.1793  4s   -184.3626  4p   -130.4850  4d    -50.9351
  19-  1s -80990.9993  2s -14344.5051  2p -12413.4042  3s  -3406.5100  3p  -2844.7592
       3d  -2247.3317  4s   -749.9033  4p   -564.4146  4d   -341.5662  4f    -93.1665
  20-  1s -80991.1290  2s -14344.6358  2p -12413.5348  3s  -3406.6417  3p  -2844.8909
       3d  -2247.4633  4s   -750.0366  4p   -564.5480  4d   -341.6997  4f    -93.3003
```

A level's depth is the highest filled level less its own energy:

| Site | Shell | Depth in r²SCAN (eV) | Depth in LAK (eV) |
| --- | --- | --- | --- |
| Li1 | 1s | 49.305 | 49.184 |
| Li2 | 1s | 49.389 | 49.328 |
| Ag1 | 3d | 369.992 | 374.993 |
| Ag2 | 3d | 369.948 | 374.949 |
| In1 | 3d | 445.724 | 450.857 |
| In2 | 3d | 445.730 | 450.859 |
| I1 | 3d | 619.744 | 626.158 |
| I2 | 3d | 620.131 | 626.497 |
| I3 | 3d | 619.943 | 626.330 |
| I4 | 3d | 619.893 | 626.267 |
| I5 | 3d | 619.734 | 626.146 |
| I6 | 3d | 619.772 | 626.181 |
| I7 | 3d | 619.965 | 626.352 |
| I8 | 3d | 619.755 | 626.168 |
| I9 | 3d | 619.850 | 626.237 |
| I10 | 3d | 619.742 | 626.153 |
| I11 | 3d | 620.114 | 626.478 |
| I12 | 3d | 619.733 | 626.142 |
| Au1 | 4f | 91.145 | 95.129 |
| Au2 | 4f | 91.283 | 95.263 |

Its holes are made in a supercell of 60 atoms, in which a hole's images lie at least 11.4 Å away. The electron leaves the cell, whose charge a uniform background cancels.

The charge's images are screened by the electrons' permittivity, which r²SCAN gives, for independent particles and at zero frequency, as:

```
  frequency dependent      REAL DIELECTRIC FUNCTION (independent particle, no local field effects) density-density
     E(ev)        X           Y           Z
  ------------------------------------------------
    0.000000    4.767066    4.809600    4.772596
```

Only the diagonal is shown and used.

With it, Ewald's sum for a point charge in this supercell gives 0.307 eV, which the images have taken off the hole's energy and is added back.

A hole in Li2's 1s shell, on a 2×2×1 mesh. The settings with the hole are below, and then the last cycles without it and with it.

```
ENCUT = 450
LREAL = Auto
NBANDS = 213
ISMEAR = 0
SIGMA = 0.03
METAGGA = R2SCAN
ICORELEVEL = 2
CLNT = 1
CLN = 1
CLL = 0
CLZ = 1
NELECT = 408.0

       N       E                     dE             d eps       ncg     rms          rms(c)
DAV:   7    -0.150199204521E+04   -0.20377E-04   -0.79858E-04  1950   0.571E-02    0.581E-02
DAV:   8    -0.150199201533E+04    0.29884E-04   -0.21647E-04  1635   0.339E-02
   1 F= -.15019920E+04 E0= -.15019920E+04  d E =-.307574E-13
the core state eigenenergies are
   1-  1s    -47.4599

       N       E                     dE             d eps       ncg     rms          rms(c)
DAV:  14    -0.149536353594E+04   -0.19760E-04   -0.20170E-03  1980   0.920E-02    0.395E-01
DAV:  15    -0.149536348607E+04    0.49867E-04   -0.14455E-04  1395   0.294E-02
   1 F= -.14953635E+04 E0= -.14953635E+04  d E =-.300858E-19
```

VASP's list of core levels for the supercell without the hole has it at -47.4599 eV. So the hole adds (-1495.363) − (-1501.992) + (-47.460) + 0.307 = -40.525 eV to the level's depth.

A hole in Ag1's 3d shell, on a 2×2×1 mesh. The settings with the hole are below, and then the last cycles without it and with it.

```
ENCUT = 450
LREAL = Auto
NBANDS = 217
ISMEAR = 0
SIGMA = 0.03
NELECT = 416.0
METAGGA = R2SCAN
ICORELEVEL = 2
CLNT = 2
CLN = 3
CLL = 2
CLZ = 1

       N       E                     dE             d eps       ncg     rms          rms(c)
DAV:   6    -0.149987189725E+04   -0.17645E-04   -0.18566E-03  2610   0.286E-01    0.166E-01
DAV:   7    -0.149987193714E+04   -0.39896E-04   -0.37878E-04  1740   0.556E-02
   1 F= -.14998719E+04 E0= -.14998719E+04  d E =-.104281E-10
the core state eigenenergies are
   7-  1s -25428.6363  2s  -3762.0917  2p  -3379.7568  3s   -694.8807  3p   -568.0487
       3d   -367.9832

       N       E                     dE             d eps       ncg     rms          rms(c)
DAV:  17    -0.192590452416E+04    0.86618E-04   -0.14237E-04  1245   0.409E-02    0.137E-01
DAV:  18    -0.192590448239E+04    0.41770E-04   -0.82013E-05  1170   0.275E-02
   1 F= -.19259045E+04 E0= -.19259045E+04  d E =-.239986E-31
```

VASP's list of core levels for the supercell without the hole has it at -367.9832 eV. So the hole adds (-1925.904) − (-1499.872) + (-367.983) + 0.307 = -793.709 eV to the level's depth.

A hole in Ag2's 3d shell, on a 2×2×1 mesh. The settings with the hole are below, and then the last cycles without it and with it.

```
ENCUT = 450
LREAL = Auto
NBANDS = 217
ISMEAR = 0
SIGMA = 0.03
NELECT = 416.0
METAGGA = R2SCAN
ICORELEVEL = 2
CLNT = 2
CLN = 3
CLL = 2
CLZ = 1

       N       E                     dE             d eps       ncg     rms          rms(c)
DAV:   6    -0.149987204017E+04   -0.10702E-03   -0.20557E-03  2565   0.183E-01    0.158E-01
DAV:   7    -0.149987207101E+04   -0.30835E-04   -0.26159E-04  1740   0.105E-01
   1 F= -.14998721E+04 E0= -.14998721E+04  d E =-.183994E-11
the core state eigenenergies are
   7-  1s -25428.5902  2s  -3762.0476  2p  -3379.7126  3s   -694.8366  3p   -568.0046
       3d   -367.9392

       N       E                     dE             d eps       ncg     rms          rms(c)
DAV:  17    -0.192592604259E+04    0.22569E-03   -0.21136E-04  1680   0.615E-02    0.155E-01
DAV:  18    -0.192592599249E+04    0.50106E-04   -0.39630E-04  1995   0.452E-02
   1 F= -.19259260E+04 E0= -.19259260E+04  d E =-.307629E-35
```

VASP's list of core levels for the supercell without the hole has it at -367.9392 eV. So the hole adds (-1925.926) − (-1499.872) + (-367.939) + 0.307 = -793.686 eV to the level's depth.

A hole in In1's 3d shell, on a 2×2×1 mesh. The settings with the hole are below, and then the last cycles without it and with it.

```
ENCUT = 450
LREAL = Auto
NBANDS = 218
ISMEAR = 0
SIGMA = 0.03
NELECT = 418.0
METAGGA = R2SCAN
ICORELEVEL = 2
CLNT = 3
CLN = 3
CLL = 2
CLZ = 1

       N       E                     dE             d eps       ncg     rms          rms(c)
DAV:   7    -0.150201448001E+04   -0.32063E-04   -0.67953E-04  2550   0.638E-02    0.517E-02
DAV:   8    -0.150201444738E+04    0.32633E-04   -0.13334E-04  1290   0.455E-02
   1 F= -.15020144E+04 E0= -.15020144E+04  d E =-.621355E-16
the core state eigenenergies are
  13-  1s -27857.3130  2s  -4190.6135  2p  -3766.7757  3s   -801.1368  3p   -661.1114
       3d   -443.7521  4s   -120.8273  4p    -78.6206

       N       E                     dE             d eps       ncg     rms          rms(c)
DAV:  17    -0.172230140430E+04    0.94769E-04   -0.25373E-04  1665   0.966E-02    0.142E-01
DAV:  18    -0.172230141806E+04   -0.13759E-04   -0.51322E-04  2490   0.684E-02
   1 F= -.17223014E+04 E0= -.17223014E+04  d E =-.139246E-13
```

VASP's list of core levels for the supercell without the hole has it at -443.7521 eV. So the hole adds (-1722.301) − (-1502.014) + (-443.752) + 0.307 = -663.732 eV to the level's depth.

A hole in I2's 3d shell, on a 2×2×1 mesh. The settings with the hole are below, and then the last cycles without it and with it.

```
ENCUT = 450
LREAL = Auto
NBANDS = 213
ISMEAR = 0
SIGMA = 0.03
METAGGA = R2SCAN
ICORELEVEL = 2
CLNT = 4
CLN = 3
CLL = 2
CLZ = 1
NELECT = 408.0

       N       E                     dE             d eps       ncg     rms          rms(c)
DAV:   7    -0.150200321467E+04   -0.21920E-04   -0.74352E-04  1950   0.548E-02    0.588E-02
DAV:   8    -0.150200318658E+04    0.28088E-04   -0.19860E-04  1485   0.317E-02
   1 F= -.15020032E+04 E0= -.15020032E+04  d E =-.305758E-13
the core state eigenenergies are
  19-  1s -33096.2722  2s  -5134.5754  2p  -4614.2282  3s  -1042.0771  3p   -872.2690
       3d   -618.1871  4s   -181.9520  4p   -128.1715  4d    -49.1019

       N       E                     dE             d eps       ncg     rms          rms(c)
DAV:  17    -0.148517301955E+04    0.32131E-04   -0.11272E-03  1920   0.695E-02    0.194E-01
DAV:  18    -0.148517297205E+04    0.47506E-04   -0.13194E-04  1380   0.302E-02
   1 F= -.14851730E+04 E0= -.14851730E+04  d E =-.883243E-18
```

VASP's list of core levels for the supercell without the hole has it at -618.1871 eV. So the hole adds (-1485.173) − (-1502.003) + (-618.187) + 0.307 = -601.050 eV to the level's depth.

A hole in I3's 3d shell, on a 2×2×1 mesh. The settings with the hole are below, and then the last cycles without it and with it.

```
ENCUT = 450
LREAL = Auto
NBANDS = 213
ISMEAR = 0
SIGMA = 0.03
METAGGA = R2SCAN
ICORELEVEL = 2
CLNT = 4
CLN = 3
CLL = 2
CLZ = 1
NELECT = 408.0

       N       E                     dE             d eps       ncg     rms          rms(c)
DAV:   7    -0.150200180095E+04   -0.22002E-04   -0.76500E-04  1950   0.555E-02    0.559E-02
DAV:   8    -0.150200177185E+04    0.29102E-04   -0.20519E-04  1560   0.329E-02
   1 F= -.15020018E+04 E0= -.15020018E+04  d E =-.306605E-13
the core state eigenenergies are
  19-  1s -33096.0736  2s  -5134.3830  2p  -4614.0351  3s  -1041.8915  3p   -872.0834
       3d   -618.0010  4s   -181.7773  4p   -127.9979  4d    -48.9325

       N       E                     dE             d eps       ncg     rms          rms(c)
DAV:  18    -0.148521107005E+04    0.93260E-04   -0.23163E-04  1770   0.520E-02    0.213E-01
DAV:  19    -0.148521107259E+04   -0.25368E-05   -0.47666E-04  1770   0.720E-02
   1 F= -.14852111E+04 E0= -.14852111E+04  d E =-.920631E-20
```

VASP's list of core levels for the supercell without the hole has it at -618.0010 eV. So the hole adds (-1485.211) − (-1502.002) + (-618.001) + 0.307 = -600.904 eV to the level's depth.

A hole in I9's 3d shell, on a 2×2×1 mesh. The settings with the hole are below, and then the last cycles without it and with it.

```
ENCUT = 450
LREAL = Auto
NBANDS = 213
ISMEAR = 0
SIGMA = 0.03
METAGGA = R2SCAN
ICORELEVEL = 2
CLNT = 4
CLN = 3
CLL = 2
CLZ = 1
NELECT = 408.0

       N       E                     dE             d eps       ncg     rms          rms(c)
DAV:   7    -0.150199891845E+04   -0.20174E-04   -0.75764E-04  1950   0.547E-02    0.586E-02
DAV:   8    -0.150199889073E+04    0.27721E-04   -0.20373E-04  1545   0.316E-02
   1 F= -.15019989E+04 E0= -.15019989E+04  d E =-.313690E-13
the core state eigenenergies are
  19-  1s -33095.9639  2s  -5134.2794  2p  -4613.9312  3s  -1041.7882  3p   -871.9801
       3d   -617.8980  4s   -181.6742  4p   -127.8952  4d    -48.8324

       N       E                     dE             d eps       ncg     rms          rms(c)
DAV:  20    -0.148530137108E+04    0.14087E-03   -0.23369E-04  1710   0.533E-02    0.662E-02
DAV:  21    -0.148530136746E+04    0.36252E-05   -0.33448E-04  1920   0.345E-02
   1 F= -.14853014E+04 E0= -.14853014E+04  d E =-.300940E-12
```

VASP's list of core levels for the supercell without the hole has it at -617.8980 eV. So the hole adds (-1485.301) − (-1501.999) + (-617.898) + 0.307 = -600.894 eV to the level's depth.

A hole in I12's 3d shell, on a 2×2×1 mesh. The settings with the hole are below, and then the last cycles without it and with it.

```
ENCUT = 450
LREAL = Auto
NBANDS = 213
ISMEAR = 0
SIGMA = 0.03
METAGGA = R2SCAN
ICORELEVEL = 2
CLNT = 4
CLN = 3
CLL = 2
CLZ = 1
NELECT = 408.0

       N       E                     dE             d eps       ncg     rms          rms(c)
DAV:   7    -0.150199823747E+04   -0.22157E-04   -0.75161E-04  1950   0.544E-02    0.581E-02
DAV:   8    -0.150199820897E+04    0.28500E-04   -0.20416E-04  1560   0.317E-02
   1 F= -.15019982E+04 E0= -.15019982E+04  d E =-.316713E-13
the core state eigenenergies are
  19-  1s -33095.8335  2s  -5134.1550  2p  -4613.8061  3s  -1041.6706  3p   -871.8625
       3d   -617.7798  4s   -181.5676  4p   -127.7897  4d    -48.7313

       N       E                     dE             d eps       ncg     rms          rms(c)
DAV:  24    -0.148526865896E+04   -0.98112E-04   -0.14422E-03  1995   0.845E-02    0.249E-01
DAV:  25    -0.148526861356E+04    0.45397E-04   -0.19772E-04  1305   0.518E-02
   1 F= -.14852686E+04 E0= -.14852686E+04  d E =-.644867E-16
```

VASP's list of core levels for the supercell without the hole has it at -617.7798 eV. So the hole adds (-1485.269) − (-1501.998) + (-617.780) + 0.307 = -600.743 eV to the level's depth.

A hole in Au1's 4f shell, on a 2×2×1 mesh. The settings with the hole are below, and then the last cycles without it and with it.

```
ENCUT = 450
LREAL = Auto
NBANDS = 217
ISMEAR = 0
SIGMA = 0.03
NELECT = 416.0
METAGGA = R2SCAN
ICORELEVEL = 2
CLNT = 5
CLN = 4
CLL = 3
CLZ = 1

       N       E                     dE             d eps       ncg     rms          rms(c)
DAV:   6    -0.150128101752E+04   -0.27203E-03   -0.64713E-03  3315   0.316E-01    0.189E-01
DAV:   7    -0.150128099783E+04    0.19684E-04   -0.49769E-04  2325   0.145E-01
   1 F= -.15012810E+04 E0= -.15012810E+04  d E =-.111037E-35
the core state eigenenergies are
  55-  1s -80956.9121  2s -14322.9519  2p -12389.7684  3s  -3396.8498  3p  -2834.5518
       3d  -2235.8005  4s   -745.2971  4p   -559.8671  4d   -336.9756  4f    -89.2182

       N       E                     dE             d eps       ncg     rms          rms(c)
DAV:  20    -0.186893115396E+04    0.11043E-03   -0.34302E-04  2190   0.793E-02    0.192E-01
DAV:  21    -0.186893115162E+04    0.23482E-05   -0.93623E-05  1200   0.316E-02
   1 F= -.18689312E+04 E0= -.18689312E+04  d E =-.253871E-30
```

VASP's list of core levels for the supercell without the hole has it at -89.2182 eV. So the hole adds (-1868.931) − (-1501.281) + (-89.218) + 0.307 = -456.562 eV to the level's depth.

A hole in Au2's 4f shell, on a 2×2×1 mesh. The settings with the hole are below, and then the last cycles without it and with it.

```
ENCUT = 450
LREAL = Auto
NBANDS = 217
ISMEAR = 0
SIGMA = 0.03
NELECT = 416.0
METAGGA = R2SCAN
ICORELEVEL = 2
CLNT = 5
CLN = 4
CLL = 3
CLZ = 1

       N       E                     dE             d eps       ncg     rms          rms(c)
DAV:   7    -0.150128028215E+04    0.15303E-04   -0.61348E-04  2445   0.166E-01    0.108E-01
DAV:   8    -0.150128032525E+04   -0.43104E-04   -0.21939E-04  1605   0.474E-02
   1 F= -.15012803E+04 E0= -.15012803E+04  d E =-.109886E-34
the core state eigenenergies are
  55-  1s -80957.0445  2s -14323.0872  2p -12389.9035  3s  -3396.9865  3p  -2834.6885
       3d  -2235.9371  4s   -745.4355  4p   -560.0058  4d   -337.1145  4f    -89.3574

       N       E                     dE             d eps       ncg     rms          rms(c)
DAV:  16    -0.186887108111E+04    0.32306E-03   -0.73913E-04  2040   0.776E-02    0.536E-01
DAV:  17    -0.186887109105E+04   -0.99347E-05   -0.18184E-04  1455   0.560E-02
   1 F= -.18688711E+04 E0= -.18688711E+04  d E =-.365980E-25
```

VASP's list of core levels for the supercell without the hole has it at -89.3574 eV. So the hole adds (-1868.871) − (-1501.280) + (-89.357) + 0.307 = -456.641 eV to the level's depth.

| Site | Depth (eV) | Hole taken from | What it adds (eV) | Sum (eV) |
| --- | --- | --- | --- | --- |
| Li1 | 49.305 | Li2 | -40.525 | 8.780 |
| Li2 | 49.389 | Li2 | -40.525 | 8.864 |
| Ag1 | 369.992 | Ag1 | -793.709 | -423.717 |
| Ag2 | 369.948 | Ag2 | -793.686 | -423.738 |
| In1 | 445.724 | In1 | -663.732 | -218.008 |
| In2 | 445.730 | In1 | -663.732 | -218.003 |
| I1 | 619.744 | I12 | -600.743 | 19.000 |
| I2 | 620.131 | I2 | -601.050 | 19.081 |
| I3 | 619.943 | I3 | -600.904 | 19.040 |
| I4 | 619.893 | I9 | -600.894 | 18.999 |
| I5 | 619.734 | I12 | -600.743 | 18.990 |
| I6 | 619.772 | I12 | -600.743 | 19.028 |
| I7 | 619.965 | I3 | -600.904 | 19.061 |
| I8 | 619.755 | I12 | -600.743 | 19.012 |
| I9 | 619.850 | I9 | -600.894 | 18.957 |
| I10 | 619.742 | I12 | -600.743 | 18.999 |
| I11 | 620.114 | I2 | -601.050 | 19.064 |
| I12 | 619.733 | I12 | -600.743 | 18.990 |
| Au1 | 91.145 | Au1 | -456.562 | -365.417 |
| Au2 | 91.283 | Au2 | -456.641 | -365.358 |

### LiInAgAuI6, polymorph F1, ordering S9

Within 0.02 Å its space group is P1, and its cell of 20 atoms has these vectors in Å, which fix x, y and z: a₁ = (6.0876, -0.0152, -0.0061); a₂ = (2.9342, 7.2327, -0.0285); a₃ = (2.9178, 1.2612, 16.9906). Each atom's number in VASP's tables for this cell (a supercell has its own), its site and its fractional coordinates are:

(This output is printed above, under “NMR shieldings of LiInAgAuI6, polymorph F1”.)

(This table is printed above, under “NMR shieldings of LiInAgAuI6, polymorph F1”.)

The ground state in r²SCAN, on a 4×3×2 mesh, where the highest filled level is at 1.6437 and the lowest empty one at 3.7683 eV. Its core levels, by atom, are:

```
       N       E                     dE             d eps       ncg     rms          rms(c)
DAV:  12    -0.495154565225E+03   -0.16375E-05   -0.44258E-06  2670   0.312E-02
   1 F= -.49515457E+03 E0= -.49515457E+03  d E =-.158759E-63

the core state eigenenergies are
   1-  1s    -47.7037
   2-  1s    -47.6394
   3-  1s -25428.9638  2s  -3762.3896  2p  -3380.0594  3s   -695.1235  3p   -568.2915
       3d   -368.2304
   4-  1s -25429.0099  2s  -3762.4333  2p  -3380.1032  3s   -695.1666  3p   -568.3346
       3d   -368.2734
   5-  1s -27857.6236  2s  -4190.9206  2p  -3767.0835  3s   -801.4343  3p   -661.4090
       3d   -444.0506  4s   -121.1108  4p    -78.9029
   6-  1s -27857.6163  2s  -4190.9135  2p  -3767.0764  3s   -801.4271  3p   -661.4018
       3d   -444.0434  4s   -121.1034  4p    -78.8956
   7-  1s -33096.1295  2s  -5134.4500  2p  -4614.1011  3s  -1041.9644  3p   -872.1563
       3d   -618.0738  4s   -181.8595  4p   -128.0814  4d    -49.0221
   8-  1s -33096.1089  2s  -5134.4296  2p  -4614.0807  3s  -1041.9443  3p   -872.1362
       3d   -618.0536  4s   -181.8395  4p   -128.0614  4d    -49.0022
   9-  1s -33096.2388  2s  -5134.5533  2p  -4614.2051  3s  -1042.0614  3p   -872.2533
       3d   -618.1712  4s   -181.9461  4p   -128.1669  4d    -49.1035
  10-  1s -33096.1223  2s  -5134.4429  2p  -4614.0940  3s  -1041.9574  3p   -872.1493
       3d   -618.0667  4s   -181.8524  4p   -128.0742  4d    -49.0150
  11-  1s -33096.1293  2s  -5134.4493  2p  -4614.1005  3s  -1041.9631  3p   -872.1550
       3d   -618.0725  4s   -181.8569  4p   -128.0786  4d    -49.0190
  12-  1s -33096.4870  2s  -5134.7898  2p  -4614.4426  3s  -1042.2905  3p   -872.4825
       3d   -618.4007  4s   -182.1636  4p   -128.3827  4d    -49.3126
  13-  1s -33096.3024  2s  -5134.6165  2p  -4614.2684  3s  -1042.1251  3p   -872.3170
       3d   -618.2348  4s   -182.0108  4p   -128.2316  4d    -49.1682
  14-  1s -33096.3107  2s  -5134.6202  2p  -4614.2722  3s  -1042.1280  3p   -872.3200
       3d   -618.2377  4s   -182.0126  4p   -128.2330  4d    -49.1673
  15-  1s -33096.1228  2s  -5134.4434  2p  -4614.0945  3s  -1041.9579  3p   -872.1498
       3d   -618.0672  4s   -181.8528  4p   -128.0747  4d    -49.0154
  16-  1s -33096.3764  2s  -5134.6866  2p  -4614.3385  3s  -1042.1970  3p   -872.3889
       3d   -618.3063  4s   -182.0864  4p   -128.3074  4d    -49.2430
  17-  1s -33096.1135  2s  -5134.4340  2p  -4614.0852  3s  -1041.9485  3p   -872.1404
       3d   -618.0578  4s   -181.8434  4p   -128.0653  4d    -49.0060
  18-  1s -33096.5079  2s  -5134.8125  2p  -4614.4650  3s  -1042.3170  3p   -872.5089
       3d   -618.4267  4s   -182.1971  4p   -128.4172  4d    -49.3491
  19-  1s -80957.2423  2s -14323.2836  2p -12390.0999  3s  -3397.1854  3p  -2834.8874
       3d  -2236.1356  4s   -745.6386  4p   -560.2093  4d   -337.3184  4f    -89.5623
  20-  1s -80957.0999  2s -14323.1398  2p -12389.9561  3s  -3397.0417  3p  -2834.7437
       3d  -2235.9918  4s   -745.4953  4p   -560.0660  4d   -337.1751  4f    -89.4191
```

The ground state in LAK, on a 4×3×2 mesh, where the highest filled level is at 1.8243 and the lowest empty one at 4.1540 eV. Its core levels, by atom, are:

```
       N       E                     dE             d eps       ncg     rms          rms(c)
DAV:  12     0.614438526499E+03   -0.19253E-05   -0.68647E-06  2930   0.405E-02
   1 F= 0.61443853E+03 E0= 0.61443853E+03  d E =-.510920E-47

the core state eigenenergies are
   1-  1s    -47.4587
   2-  1s    -47.3407
   3-  1s -25450.1375  2s  -3773.9397  2p  -3392.6639  3s   -699.6775  3p   -572.8592
       3d   -373.0523
   4-  1s -25450.1817  2s  -3773.9807  2p  -3392.7049  3s   -699.7186  3p   -572.9004
       3d   -373.0933
   5-  1s -27879.2460  2s  -4202.6870  2p  -3779.9353  3s   -805.9201  3p   -665.9638
       3d   -449.0016  4s   -122.8962  4p    -80.5875
   6-  1s -27879.2433  2s  -4202.6844  2p  -3779.9328  3s   -805.9176  3p   -665.9614
       3d   -448.9991  4s   -122.8939  4p    -80.5853
   7-  1s -33120.3850  2s  -5148.0696  2p  -4628.9011  3s  -1047.3329  3p   -877.6964
       3d   -624.3066  4s   -184.4887  4p   -130.6109  4d    -51.0607
   8-  1s -33120.3735  2s  -5148.0577  2p  -4628.8892  3s  -1047.3201  3p   -877.6836
       3d   -624.2939  4s   -184.4743  4p   -130.5964  4d    -51.0456
   9-  1s -33120.4668  2s  -5148.1486  2p  -4628.9803  3s  -1047.4095  3p   -877.7730
       3d   -624.3833  4s   -184.5618  4p   -130.6839  4d    -51.1319
  10-  1s -33120.3845  2s  -5148.0686  2p  -4628.9002  3s  -1047.3308  3p   -877.6943
       3d   -624.3046  4s   -184.4846  4p   -130.6066  4d    -51.0556
  11-  1s -33120.3869  2s  -5148.0709  2p  -4628.9024  3s  -1047.3330  3p   -877.6965
       3d   -624.3069  4s   -184.4869  4p   -130.6090  4d    -51.0581
  12-  1s -33120.6807  2s  -5148.3542  2p  -4629.1864  3s  -1047.6122  3p   -877.9757
       3d   -624.5860  4s   -184.7596  4p   -130.8805  4d    -51.3210
  13-  1s -33120.5187  2s  -5148.2003  2p  -4629.0320  3s  -1047.4620  3p   -877.8255
       3d   -624.4357  4s   -184.6156  4p   -130.7377  4d    -51.1854
  14-  1s -33120.5322  2s  -5148.2095  2p  -4629.0413  3s  -1047.4706  3p   -877.8341
       3d   -624.4442  4s   -184.6229  4p   -130.7441  4d    -51.1872
  15-  1s -33120.3860  2s  -5148.0701  2p  -4628.9017  3s  -1047.3323  3p   -877.6958
       3d   -624.3061  4s   -184.4861  4p   -130.6081  4d    -51.0571
  16-  1s -33120.5939  2s  -5148.2724  2p  -4629.1040  3s  -1047.5368  3p   -877.9002
       3d   -624.5100  4s   -184.6951  4p   -130.8170  4d    -51.2615
  17-  1s -33120.3784  2s  -5148.0625  2p  -4628.8940  3s  -1047.3247  3p   -877.6882
       3d   -624.2985  4s   -184.4785  4p   -130.6006  4d    -51.0496
  18-  1s -33120.7014  2s  -5148.3767  2p  -4629.2086  3s  -1047.6385  3p   -878.0019
       3d   -624.6118  4s   -184.7930  4p   -130.9147  4d    -51.3574
  19-  1s -80991.1921  2s -14344.6990  2p -12413.5980  3s  -3406.7049  3p  -2844.9541
       3d  -2247.5266  4s   -750.0998  4p   -564.6112  4d   -341.7629  4f    -93.3635
  20-  1s -80991.0582  2s -14344.5640  2p -12413.4631  3s  -3406.5689  3p  -2844.8181
       3d  -2247.3906  4s   -749.9622  4p   -564.4735  4d   -341.6251  4f    -93.2254
```

A level's depth is the highest filled level less its own energy:

| Site | Shell | Depth in r²SCAN (eV) | Depth in LAK (eV) |
| --- | --- | --- | --- |
| Li1 | 1s | 49.347 | 49.283 |
| Li2 | 1s | 49.283 | 49.165 |
| Ag1 | 3d | 369.874 | 374.877 |
| Ag2 | 3d | 369.917 | 374.918 |
| In1 | 3d | 445.694 | 450.826 |
| In2 | 3d | 445.687 | 450.823 |
| I1 | 3d | 619.717 | 626.131 |
| I2 | 3d | 619.697 | 626.118 |
| I3 | 3d | 619.815 | 626.208 |
| I4 | 3d | 619.710 | 626.129 |
| I5 | 3d | 619.716 | 626.131 |
| I6 | 3d | 620.044 | 626.410 |
| I7 | 3d | 619.878 | 626.260 |
| I8 | 3d | 619.881 | 626.269 |
| I9 | 3d | 619.711 | 626.130 |
| I10 | 3d | 619.950 | 626.334 |
| I11 | 3d | 619.702 | 626.123 |
| I12 | 3d | 620.070 | 626.436 |
| Au1 | 4f | 91.206 | 95.188 |
| Au2 | 4f | 91.063 | 95.050 |

Its holes are made in a supercell of 60 atoms, in which a hole's images lie at least 11.6 Å away. The electron leaves the cell, whose charge a uniform background cancels.

The charge's images are screened by the electrons' permittivity, which r²SCAN gives, for independent particles and at zero frequency, as:

```
  frequency dependent      REAL DIELECTRIC FUNCTION (independent particle, no local field effects) density-density
     E(ev)        X           Y           Z
  ------------------------------------------------
    0.000000    4.707347    4.850564    4.596070
```

Only the diagonal is shown and used.

With it, Ewald's sum for a point charge in this supercell gives 0.311 eV, which the images have taken off the hole's energy and is added back.

A hole in Li1's 1s shell, on a 2×2×1 mesh. The settings with the hole are below, and then the last cycles without it and with it.

```
ENCUT = 450
LREAL = Auto
NBANDS = 213
ISMEAR = 0
SIGMA = 0.03
METAGGA = R2SCAN
ICORELEVEL = 2
CLNT = 1
CLN = 1
CLL = 0
CLZ = 1
NELECT = 408.0

       N       E                     dE             d eps       ncg     rms          rms(c)
DAV:   7    -0.150201711292E+04   -0.21715E-04   -0.84730E-04  1935   0.581E-02    0.600E-02
DAV:   8    -0.150201708090E+04    0.32021E-04   -0.24009E-04  1740   0.351E-02
   1 F= -.15020171E+04 E0= -.15020171E+04  d E =-.189481E-11
the core state eigenenergies are
   1-  1s    -47.5558

       N       E                     dE             d eps       ncg     rms          rms(c)
DAV:  14    -0.149529450934E+04    0.49667E-04   -0.16109E-03  2025   0.984E-02    0.430E-01
DAV:  15    -0.149529451608E+04   -0.67417E-05   -0.25872E-04  1755   0.419E-02
   1 F= -.14952945E+04 E0= -.14952945E+04  d E =-.116000E-12
```

VASP's list of core levels for the supercell without the hole has it at -47.5558 eV. So the hole adds (-1495.295) − (-1502.017) + (-47.556) + 0.311 = -40.522 eV to the level's depth.

A hole in Ag1's 3d shell, on a 2×2×1 mesh. The settings with the hole are below, and then the last cycles without it and with it.

```
ENCUT = 450
LREAL = Auto
NBANDS = 217
ISMEAR = 0
SIGMA = 0.03
NELECT = 416.0
METAGGA = R2SCAN
ICORELEVEL = 2
CLNT = 2
CLN = 3
CLL = 2
CLZ = 1

       N       E                     dE             d eps       ncg     rms          rms(c)
DAV:   6    -0.149989609807E+04   -0.17576E-04   -0.16135E-03  2610   0.300E-01    0.166E-01
DAV:   7    -0.149989614893E+04   -0.50855E-04   -0.39587E-04  1920   0.557E-02
   1 F= -.14998961E+04 E0= -.14998961E+04  d E =-.171696E-75
the core state eigenenergies are
   7-  1s -25428.6505  2s  -3762.1089  2p  -3379.7738  3s   -694.8994  3p   -568.0673
       3d   -368.0018

       N       E                     dE             d eps       ncg     rms          rms(c)
DAV:  17    -0.192587752122E+04   -0.12937E-03   -0.14783E-03  1905   0.741E-02    0.236E-01
DAV:  18    -0.192587751225E+04    0.89711E-05   -0.47340E-05  1080   0.177E-02
   1 F= -.19258775E+04 E0= -.19258775E+04  d E =-.977656E-49
```

VASP's list of core levels for the supercell without the hole has it at -368.0018 eV. So the hole adds (-1925.878) − (-1499.896) + (-368.002) + 0.311 = -793.672 eV to the level's depth.

A hole in Ag2's 3d shell, on a 2×2×1 mesh. The settings with the hole are below, and then the last cycles without it and with it.

```
ENCUT = 450
LREAL = Auto
NBANDS = 217
ISMEAR = 0
SIGMA = 0.03
NELECT = 416.0
METAGGA = R2SCAN
ICORELEVEL = 2
CLNT = 2
CLN = 3
CLL = 2
CLZ = 1

       N       E                     dE             d eps       ncg     rms          rms(c)
DAV:   6    -0.149989660063E+04    0.29418E-04   -0.18326E-03  2625   0.343E-01    0.159E-01
DAV:   7    -0.149989664456E+04   -0.43933E-04   -0.44887E-04  1890   0.631E-02
   1 F= -.14998966E+04 E0= -.14998966E+04  d E =-.103061E-75
the core state eigenenergies are
   7-  1s -25428.6935  2s  -3762.1501  2p  -3379.8151  3s   -694.9409  3p   -568.1089
       3d   -368.0433

       N       E                     dE             d eps       ncg     rms          rms(c)
DAV:  17    -0.192586206416E+04    0.84224E-04   -0.14498E-04  1350   0.426E-02    0.125E-01
DAV:  18    -0.192586204708E+04    0.17074E-04   -0.68099E-05  1080   0.249E-02
   1 F= -.19258620E+04 E0= -.19258620E+04  d E =-.591120E-45
```

VASP's list of core levels for the supercell without the hole has it at -368.0433 eV. So the hole adds (-1925.862) − (-1499.897) + (-368.043) + 0.311 = -793.697 eV to the level's depth.

A hole in In2's 3d shell, on a 2×2×1 mesh. The settings with the hole are below, and then the last cycles without it and with it.

```
ENCUT = 450
LREAL = Auto
NBANDS = 218
ISMEAR = 0
SIGMA = 0.03
NELECT = 418.0
METAGGA = R2SCAN
ICORELEVEL = 2
CLNT = 3
CLN = 3
CLL = 2
CLZ = 1

       N       E                     dE             d eps       ncg     rms          rms(c)
DAV:   7    -0.150203946502E+04   -0.33028E-04   -0.73799E-04  2550   0.645E-02    0.526E-02
DAV:   8    -0.150203943052E+04    0.34500E-04   -0.15381E-04  1350   0.465E-02
   1 F= -.15020394E+04 E0= -.15020394E+04  d E =-.397294E-11
the core state eigenenergies are
  13-  1s -27857.4157  2s  -4190.7159  2p  -3766.8781  3s   -801.2392  3p   -661.2139
       3d   -443.8545  4s   -120.9299  4p    -78.7232

       N       E                     dE             d eps       ncg     rms          rms(c)
DAV:  15    -0.172221491038E+04   -0.62532E-04   -0.26641E-03  2565   0.147E-01    0.356E-01
DAV:  16    -0.172221487691E+04    0.33468E-04   -0.13191E-04  1245   0.274E-02
   1 F= -.17222149E+04 E0= -.17222149E+04  d E =-.182314E-25
```

VASP's list of core levels for the supercell without the hole has it at -443.8545 eV. So the hole adds (-1722.215) − (-1502.039) + (-443.854) + 0.311 = -663.719 eV to the level's depth.

A hole in I2's 3d shell, on a 2×2×1 mesh. The settings with the hole are below, and then the last cycles without it and with it.

```
ENCUT = 450
LREAL = Auto
NBANDS = 213
ISMEAR = 0
SIGMA = 0.03
METAGGA = R2SCAN
ICORELEVEL = 2
CLNT = 4
CLN = 3
CLL = 2
CLZ = 1
NELECT = 408.0

       N       E                     dE             d eps       ncg     rms          rms(c)
DAV:   7    -0.150202343643E+04   -0.21486E-04   -0.81284E-04  1935   0.563E-02    0.598E-02
DAV:   8    -0.150202340610E+04    0.30327E-04   -0.22799E-04  1665   0.335E-02
   1 F= -.15020234E+04 E0= -.15020234E+04  d E =-.197027E-11
the core state eigenenergies are
  19-  1s -33095.9357  2s  -5134.2571  2p  -4613.9082  3s  -1041.7724  3p   -871.9643
       3d   -617.8817  4s   -181.6686  4p   -127.8906  4d    -48.8320

       N       E                     dE             d eps       ncg     rms          rms(c)
DAV:  24    -0.148518073045E+04    0.89230E-05   -0.14292E-03  1995   0.105E-01    0.199E-01
DAV:  25    -0.148518069489E+04    0.35561E-04   -0.31689E-04  1800   0.555E-02
   1 F= -.14851807E+04 E0= -.14851807E+04  d E =-.256088E-21
```

VASP's list of core levels for the supercell without the hole has it at -617.8817 eV. So the hole adds (-1485.181) − (-1502.023) + (-617.882) + 0.311 = -600.728 eV to the level's depth.

A hole in I3's 3d shell, on a 2×2×1 mesh. The settings with the hole are below, and then the last cycles without it and with it.

```
ENCUT = 450
LREAL = Auto
NBANDS = 213
ISMEAR = 0
SIGMA = 0.03
METAGGA = R2SCAN
ICORELEVEL = 2
CLNT = 4
CLN = 3
CLL = 2
CLZ = 1
NELECT = 408.0

       N       E                     dE             d eps       ncg     rms          rms(c)
DAV:   7    -0.150202440436E+04   -0.21199E-04   -0.80725E-04  1935   0.560E-02    0.600E-02
DAV:   8    -0.150202437452E+04    0.29835E-04   -0.22588E-04  1650   0.331E-02
   1 F= -.15020244E+04 E0= -.15020244E+04  d E =-.200697E-11
the core state eigenenergies are
  19-  1s -33096.0663  2s  -5134.3816  2p  -4614.0334  3s  -1041.8903  3p   -872.0822
       3d   -618.0001  4s   -181.7761  4p   -127.9970  4d    -48.9341

       N       E                     dE             d eps       ncg     rms          rms(c)
DAV:  25    -0.148521376066E+04   -0.11624E-03   -0.10294E-03  1920   0.784E-02    0.231E-01
DAV:  26    -0.148521373235E+04    0.28308E-04   -0.80635E-05  1245   0.272E-02
   1 F= -.14852137E+04 E0= -.14852137E+04  d E =-.500980E-12
```

VASP's list of core levels for the supercell without the hole has it at -618.0001 eV. So the hole adds (-1485.214) − (-1502.024) + (-618.000) + 0.311 = -600.878 eV to the level's depth.

A hole in I8's 3d shell, on a 2×2×1 mesh. The settings with the hole are below, and then the last cycles without it and with it.

```
ENCUT = 450
LREAL = Auto
NBANDS = 213
ISMEAR = 0
SIGMA = 0.03
METAGGA = R2SCAN
ICORELEVEL = 2
CLNT = 4
CLN = 3
CLL = 2
CLZ = 1
NELECT = 408.0

       N       E                     dE             d eps       ncg     rms          rms(c)
DAV:   7    -0.150202644456E+04   -0.21102E-04   -0.78578E-04  1935   0.570E-02    0.563E-02
DAV:   8    -0.150202641608E+04    0.28472E-04   -0.20935E-04  1560   0.342E-02
   1 F= -.15020264E+04 E0= -.15020264E+04  d E =-.210043E-11
the core state eigenenergies are
  19-  1s -33096.1521  2s  -5134.4611  2p  -4614.1132  3s  -1041.9683  3p   -872.1602
       3d   -618.0780  4s   -181.8517  4p   -128.0719  4d    -49.0059

       N       E                     dE             d eps       ncg     rms          rms(c)
DAV:  17    -0.148514749268E+04   -0.17130E-04   -0.12697E-03  2040   0.780E-02    0.139E-01
DAV:  18    -0.148514746269E+04    0.29990E-04   -0.22503E-04  1665   0.444E-02
   1 F= -.14851475E+04 E0= -.14851475E+04  d E =-.344496E-12
```

VASP's list of core levels for the supercell without the hole has it at -618.0780 eV. So the hole adds (-1485.147) − (-1502.026) + (-618.078) + 0.311 = -600.888 eV to the level's depth.

A hole in I12's 3d shell, on a 2×2×1 mesh. The settings with the hole are below, and then the last cycles without it and with it.

```
ENCUT = 450
LREAL = Auto
NBANDS = 213
ISMEAR = 0
SIGMA = 0.03
METAGGA = R2SCAN
ICORELEVEL = 2
CLNT = 4
CLN = 3
CLL = 2
CLZ = 1
NELECT = 408.0

       N       E                     dE             d eps       ncg     rms          rms(c)
DAV:   7    -0.150202796603E+04   -0.22980E-04   -0.77723E-04  1935   0.560E-02    0.599E-02
DAV:   8    -0.150202793679E+04    0.29240E-04   -0.21355E-04  1605   0.328E-02
   1 F= -.15020279E+04 E0= -.15020279E+04  d E =-.196522E-11
the core state eigenenergies are
  19-  1s -33096.3436  2s  -5134.6481  2p  -4614.3007  3s  -1042.1526  3p   -872.3446
       3d   -618.2623  4s   -182.0328  4p   -128.2528  4d    -49.1847

       N       E                     dE             d eps       ncg     rms          rms(c)
DAV:  17    -0.148512255321E+04    0.24808E-04   -0.12694E-03  1920   0.736E-02    0.251E-01
DAV:  18    -0.148512253076E+04    0.22454E-04   -0.83095E-05  1320   0.181E-02
   1 F= -.14851225E+04 E0= -.14851225E+04  d E =-.314971E-11
```

VASP's list of core levels for the supercell without the hole has it at -618.2623 eV. So the hole adds (-1485.123) − (-1502.028) + (-618.262) + 0.311 = -601.046 eV to the level's depth.

A hole in Au1's 4f shell, on a 2×2×1 mesh. The settings with the hole are below, and then the last cycles without it and with it.

```
ENCUT = 450
LREAL = Auto
NBANDS = 217
ISMEAR = 0
SIGMA = 0.03
NELECT = 416.0
METAGGA = R2SCAN
ICORELEVEL = 2
CLNT = 5
CLN = 4
CLL = 3
CLZ = 1

       N       E                     dE             d eps       ncg     rms          rms(c)
DAV:   6    -0.150130497718E+04   -0.34090E-03   -0.77321E-03  3075   0.313E-01    0.202E-01
DAV:   7    -0.150130494938E+04    0.27799E-04   -0.52566E-04  2220   0.138E-01
   1 F= -.15013049E+04 E0= -.15013049E+04  d E =-.321335E-31
the core state eigenenergies are
  55-  1s -80957.1031  2s -14323.1442  2p -12389.9606  3s  -3397.0423  3p  -2834.7443
       3d  -2235.9930  4s   -745.4897  4p   -560.0598  4d   -337.1683  4f    -89.4110

       N       E                     dE             d eps       ncg     rms          rms(c)
DAV:  15    -0.186883998155E+04    0.12743E-03   -0.54090E-04  2205   0.983E-02    0.499E-01
DAV:  16    -0.186883993366E+04    0.47885E-04   -0.23994E-05  1065   0.174E-02
   1 F= -.18688399E+04 E0= -.18688399E+04  d E =-.195137E-26
```

VASP's list of core levels for the supercell without the hole has it at -89.4110 eV. So the hole adds (-1868.840) − (-1501.305) + (-89.411) + 0.311 = -456.635 eV to the level's depth.

A hole in Au2's 4f shell, on a 2×2×1 mesh. The settings with the hole are below, and then the last cycles without it and with it.

```
ENCUT = 450
LREAL = Auto
NBANDS = 217
ISMEAR = 0
SIGMA = 0.03
NELECT = 416.0
METAGGA = R2SCAN
ICORELEVEL = 2
CLNT = 5
CLN = 4
CLL = 3
CLZ = 1

       N       E                     dE             d eps       ncg     rms          rms(c)
DAV:   6    -0.150130568037E+04   -0.22303E-03   -0.45799E-03  3105   0.245E-01    0.191E-01
DAV:   7    -0.150130566258E+04    0.17787E-04   -0.37899E-04  2175   0.138E-01
   1 F= -.15013057E+04 E0= -.15013057E+04  d E =-.270607E-32
the core state eigenenergies are
  55-  1s -80956.9690  2s -14323.0088  2p -12389.8253  3s  -3396.9068  3p  -2834.6088
       3d  -2235.8575  4s   -745.3542  4p   -559.9243  4d   -337.0328  4f    -89.2754

       N       E                     dE             d eps       ncg     rms          rms(c)
DAV:  17    -0.186889739383E+04    0.81914E-04   -0.31176E-04  1755   0.693E-02    0.145E-01
DAV:  18    -0.186889738522E+04    0.86072E-05   -0.27900E-04  1635   0.509E-02
   1 F= -.18688974E+04 E0= -.18688974E+04  d E =-.145227E-30
```

VASP's list of core levels for the supercell without the hole has it at -89.2754 eV. So the hole adds (-1868.897) − (-1501.306) + (-89.275) + 0.311 = -456.556 eV to the level's depth.

| Site | Depth (eV) | Hole taken from | What it adds (eV) | Sum (eV) |
| --- | --- | --- | --- | --- |
| Li1 | 49.347 | Li1 | -40.522 | 8.825 |
| Li2 | 49.283 | Li1 | -40.522 | 8.761 |
| Ag1 | 369.874 | Ag1 | -793.672 | -423.798 |
| Ag2 | 369.917 | Ag2 | -793.697 | -423.780 |
| In1 | 445.694 | In2 | -663.719 | -218.024 |
| In2 | 445.687 | In2 | -663.719 | -218.032 |
| I1 | 619.717 | I2 | -600.728 | 18.990 |
| I2 | 619.697 | I2 | -600.728 | 18.970 |
| I3 | 619.815 | I3 | -600.878 | 18.937 |
| I4 | 619.710 | I2 | -600.728 | 18.983 |
| I5 | 619.716 | I2 | -600.728 | 18.989 |
| I6 | 620.044 | I12 | -601.046 | 18.999 |
| I7 | 619.878 | I3 | -600.878 | 19.000 |
| I8 | 619.881 | I8 | -600.888 | 18.994 |
| I9 | 619.711 | I2 | -600.728 | 18.983 |
| I10 | 619.950 | I8 | -600.888 | 19.062 |
| I11 | 619.702 | I2 | -600.728 | 18.974 |
| I12 | 620.070 | I12 | -601.046 | 19.025 |
| Au1 | 91.206 | Au1 | -456.635 | -365.429 |
| Au2 | 91.063 | Au2 | -456.556 | -365.493 |

### InAgI4, a competing phase

Within 0.02 Å its space group is I-4, and its cell of 6 atoms has these vectors in Å, which fix x, y and z: a₁ = (-6.3032, 0.0000, 0.0000); a₂ = (0.0000, 6.3032, 0.0000); a₃ = (3.1516, -3.1516, -6.0948). Each atom's number in VASP's tables for this cell (a supercell has its own), its site and its fractional coordinates are:

```
  1 Ag1   0.00000 0.00000 0.00000
  2 In1   0.75000 0.25000 0.50000
  3 I1    0.14824 0.13794 0.75137
  4 I1    0.60313 0.61343 0.75137
  5 I1    0.86206 0.39687 0.24863
  6 I1    0.38657 0.85176 0.24863
```

(This table is printed above, under “NMR shieldings of LiInAgAuI6, polymorph F1”.)

The ground state in r²SCAN, on a 4×4×4 mesh, where the highest filled level is at 1.5520 and the lowest empty one at 3.7858 eV. Its core levels, by atom, are:

```
       N       E                     dE             d eps       ncg     rms          rms(c)
DAV:   9    -0.143332741868E+03   -0.65235E-06   -0.59114E-06  1180   0.198E-02
   1 F= -.14333274E+03 E0= -.14333274E+03  d E =-.126420E-11

the core state eigenenergies are
   1-  1s -25428.6706  2s  -3762.1001  2p  -3379.7696  3s   -694.8360  3p   -568.0040
       3d   -367.9428
   2-  1s -27857.4784  2s  -4190.7767  2p  -3766.9396  3s   -801.2904  3p   -661.2652
       3d   -443.9068  4s   -120.9668  4p    -78.7591
   3-  1s -33096.1492  2s  -5134.4635  2p  -4614.1152  3s  -1041.9724  3p   -872.1644
       3d   -618.0821  4s   -181.8588  4p   -128.0797  4d    -49.0165
   4-  1s -33096.1492  2s  -5134.4635  2p  -4614.1152  3s  -1041.9724  3p   -872.1644
       3d   -618.0821  4s   -181.8588  4p   -128.0797  4d    -49.0165
   5-  1s -33096.1492  2s  -5134.4635  2p  -4614.1152  3s  -1041.9724  3p   -872.1644
       3d   -618.0821  4s   -181.8588  4p   -128.0797  4d    -49.0165
   6-  1s -33096.1492  2s  -5134.4635  2p  -4614.1152  3s  -1041.9724  3p   -872.1644
       3d   -618.0821  4s   -181.8588  4p   -128.0797  4d    -49.0165
```

The ground state in LAK, on a 4×4×4 mesh, where the highest filled level is at 1.7388 and the lowest empty one at 4.1636 eV. Its core levels, by atom, are:

```
       N       E                     dE             d eps       ncg     rms          rms(c)
DAV:  16     0.188920497233E+03   -0.40673E-06   -0.11582E-06   784   0.247E-02
   1 F= 0.18892050E+03 E0= 0.18892050E+03  d E =-.408820E-15

the core state eigenenergies are
   1-  1s -25449.8383  2s  -3773.6457  2p  -3392.3697  3s   -699.3843  3p   -572.5661
       3d   -372.7592
   2-  1s -27879.0994  2s  -4202.5418  2p  -3779.7900  3s   -805.7753  3p   -665.8191
       3d   -448.8568  4s   -122.7521  4p    -80.4437
   3-  1s -33120.3587  2s  -5148.0404  2p  -4628.8721  3s  -1047.3026  3p   -877.6660
       3d   -624.2762  4s   -184.4570  4p   -130.5792  4d    -51.0270
   4-  1s -33120.3587  2s  -5148.0404  2p  -4628.8721  3s  -1047.3026  3p   -877.6660
       3d   -624.2762  4s   -184.4570  4p   -130.5792  4d    -51.0270
   5-  1s -33120.3587  2s  -5148.0404  2p  -4628.8721  3s  -1047.3026  3p   -877.6660
       3d   -624.2762  4s   -184.4570  4p   -130.5792  4d    -51.0270
   6-  1s -33120.3587  2s  -5148.0404  2p  -4628.8721  3s  -1047.3026  3p   -877.6660
       3d   -624.2762  4s   -184.4570  4p   -130.5792  4d    -51.0270
```

A level's depth is the highest filled level less its own energy:

| Site | Shell | Depth in r²SCAN (eV) | Depth in LAK (eV) |
| --- | --- | --- | --- |
| Ag1 | 3d | 369.495 | 374.498 |
| In1 | 3d | 445.459 | 450.596 |
| I1 | 3d | 619.634 | 626.015 |

Its holes are made in a supercell of 30 atoms, in which a hole's images lie at least 11.7 Å away. The electron leaves the cell, whose charge a uniform background cancels.

The charge's images are screened by the electrons' permittivity, which r²SCAN gives, for independent particles and at zero frequency, as:

```
  frequency dependent      REAL DIELECTRIC FUNCTION (independent particle, no local field effects) density-density
     E(ev)        X           Y           Z
  ------------------------------------------------
    0.000000    4.746707    4.746707    4.731289
```

Only the diagonal is shown and used.

With it, Ewald's sum for a point charge in this supercell gives 0.411 eV, which the images have taken off the hole's energy and is added back.

A hole in Ag1's 3d shell, on a 2×2×2 mesh. The settings with the hole are below, and then the last cycles without it and with it.

```
ENCUT = 450
LREAL = Auto
NBANDS = 117
ISMEAR = 0
SIGMA = 0.03
NELECT = 218.0
METAGGA = R2SCAN
ICORELEVEL = 2
CLNT = 1
CLN = 3
CLL = 2
CLZ = 1

       N       E                     dE             d eps       ncg     rms          rms(c)
DAV:   6    -0.724879469475E+03   -0.18813E-03   -0.16282E-03  1490   0.184E-01    0.143E-01
DAV:   7    -0.724879467626E+03    0.18482E-05   -0.54208E-05   680   0.390E-02
   1 F= -.72487947E+03 E0= -.72487947E+03  d E =-.987275E-23
the core state eigenenergies are
   1-  1s -25428.4604  2s  -3761.9225  2p  -3379.5870  3s   -694.7173  3p   -567.8853
       3d   -367.8195

       N       E                     dE             d eps       ncg     rms          rms(c)
DAV:  16    -0.115104818988E+04   -0.32789E-04   -0.29795E-04  1120   0.409E-02    0.909E-02
DAV:  17    -0.115104819305E+04   -0.31640E-05   -0.85977E-06   600   0.146E-02
   1 F= -.11510482E+04 E0= -.11510482E+04  d E =-.888628E-12
```

VASP's list of core levels for the supercell without the hole has it at -367.8195 eV. So the hole adds (-1151.048) − (-724.879) + (-367.820) + 0.411 = -793.577 eV to the level's depth.

A hole in In1's 3d shell, on a 2×2×2 mesh. The settings with the hole are below, and then the last cycles without it and with it.

```
ENCUT = 450
LREAL = Auto
NBANDS = 118
ISMEAR = 0
SIGMA = 0.03
NELECT = 220.0
METAGGA = R2SCAN
ICORELEVEL = 2
CLNT = 2
CLN = 3
CLL = 2
CLZ = 1

       N       E                     dE             d eps       ncg     rms          rms(c)
DAV:   7    -0.727021716844E+03   -0.38395E-04   -0.27121E-04  1160   0.517E-02    0.525E-02
DAV:   8    -0.727021691751E+03    0.25092E-04   -0.36124E-05   570   0.588E-02
   1 F= -.72702169E+03 E0= -.72702169E+03  d E =-.113094E-16
the core state eigenenergies are
   6-  1s -27857.3932  2s  -4190.6946  2p  -3766.8568  3s   -801.2181  3p   -661.1927
       3d   -443.8334  4s   -120.9088  4p    -78.7022

       N       E                     dE             d eps       ncg     rms          rms(c)
DAV:  11    -0.947370071083E+03   -0.15822E-04   -0.88296E-04  1370   0.109E-01    0.642E-02
DAV:  12    -0.947370089235E+03   -0.18152E-04   -0.13557E-04  1010   0.520E-02
   1 F= -.94737009E+03 E0= -.94737009E+03  d E =-.583711E-15
```

VASP's list of core levels for the supercell without the hole has it at -443.8334 eV. So the hole adds (-947.370) − (-727.022) + (-443.833) + 0.411 = -663.771 eV to the level's depth.

A hole in I1's 3d shell, on a 2×2×2 mesh. The settings with the hole are below, and then the last cycles without it and with it.

```
ENCUT = 450
LREAL = Auto
NBANDS = 113
ISMEAR = 0
SIGMA = 0.03
METAGGA = R2SCAN
ICORELEVEL = 2
CLNT = 3
CLN = 3
CLL = 2
CLZ = 1
NELECT = 210.0

       N       E                     dE             d eps       ncg     rms          rms(c)
DAV:   6    -0.727007219010E+03    0.10761E-03   -0.62469E-04  2160   0.627E-02    0.130E-01
DAV:   7    -0.727007246694E+03   -0.27684E-04   -0.17423E-04  1980   0.338E-02
   1 F= -.72700725E+03 E0= -.72700725E+03  d E =-.476979E-15
the core state eigenenergies are
  11-  1s -33096.1025  2s  -5134.4171  2p  -4614.0689  3s  -1041.9261  3p   -872.1180
       3d   -618.0358  4s   -181.8125  4p   -128.0335  4d    -48.9704

       N       E                     dE             d eps       ncg     rms          rms(c)
DAV:  12    -0.710281238605E+03   -0.16847E-03   -0.11053E-03  2280   0.804E-02    0.193E-01
DAV:  13    -0.710281240123E+03   -0.15186E-05   -0.70018E-05  1455   0.322E-02
   1 F= -.71028124E+03 E0= -.71028124E+03  d E =-.480800E-11
```

VASP's list of core levels for the supercell without the hole has it at -618.0358 eV. So the hole adds (-710.281) − (-727.007) + (-618.036) + 0.411 = -600.899 eV to the level's depth.

| Site | Depth (eV) | Hole taken from | What it adds (eV) | Sum (eV) |
| --- | --- | --- | --- | --- |
| Ag1 | 369.495 | Ag1 | -793.577 | -424.082 |
| In1 | 445.459 | In1 | -663.771 | -218.312 |
| I1 | 619.634 | I1 | -600.899 | 18.736 |

### LiAuI4, a competing phase

Within 0.02 Å its space group is P21/c, and its cell of 12 atoms has these vectors in Å, which fix x, y and z: a₁ = (0.0000, -4.3830, 0.0000); a₂ = (-7.0953, 0.0000, 0.0225); a₃ = (-0.6086, 0.0000, -12.8926). Each atom's number in VASP's tables for this cell (a supercell has its own), its site and its fractional coordinates are:

(This output is printed above, under “Field gradients at the nuclei of LiInAgAuI6, polymorph F1”.)

(This table is printed above, under “Field gradients at the nuclei of LiInAgAuI6, polymorph F1”.)

The ground state in r²SCAN, on a 5×4×2 mesh, where the highest filled level is at 2.2839 and the lowest empty one at 3.0458 eV. Its core levels, by atom, are:

```
       N       E                     dE             d eps       ncg     rms          rms(c)
DAV:  17    -0.307187218812E+03   -0.46274E-06   -0.46899E-06  1624   0.130E-02
   1 F= -.30718722E+03 E0= -.30718722E+03  d E =-.133616E-31

the core state eigenenergies are
   1-  1s    -47.0302
   2-  1s    -47.0302
   3-  1s -33095.4459  2s  -5133.7584  2p  -4613.4103  3s  -1041.2668  3p   -871.4588
       3d   -617.3764  4s   -181.1531  4p   -127.3740  4d    -48.3096
   4-  1s -33095.4459  2s  -5133.7584  2p  -4613.4103  3s  -1041.2668  3p   -871.4588
       3d   -617.3764  4s   -181.1531  4p   -127.3740  4d    -48.3096
   5-  1s -33095.4459  2s  -5133.7584  2p  -4613.4103  3s  -1041.2668  3p   -871.4588
       3d   -617.3764  4s   -181.1531  4p   -127.3740  4d    -48.3096
   6-  1s -33095.4459  2s  -5133.7584  2p  -4613.4103  3s  -1041.2668  3p   -871.4588
       3d   -617.3764  4s   -181.1531  4p   -127.3740  4d    -48.3096
   7-  1s -33095.5908  2s  -5133.8993  2p  -4613.5518  3s  -1041.4017  3p   -871.5937
       3d   -617.5119  4s   -181.2783  4p   -127.4983  4d    -48.4309
   8-  1s -33095.5908  2s  -5133.8993  2p  -4613.5518  3s  -1041.4017  3p   -871.5937
       3d   -617.5119  4s   -181.2783  4p   -127.4983  4d    -48.4309
   9-  1s -33095.5908  2s  -5133.8993  2p  -4613.5518  3s  -1041.4017  3p   -871.5937
       3d   -617.5119  4s   -181.2783  4p   -127.4983  4d    -48.4309
  10-  1s -33095.5908  2s  -5133.8993  2p  -4613.5518  3s  -1041.4017  3p   -871.5937
       3d   -617.5119  4s   -181.2783  4p   -127.4983  4d    -48.4309
  11-  1s -80958.0616  2s -14324.1296  2p -12390.9459  3s  -3398.0179  3p  -2835.7198
       3d  -2236.9718  4s   -746.4479  4p   -561.0170  4d   -338.1253  4f    -90.3644
  12-  1s -80958.0616  2s -14324.1296  2p -12390.9459  3s  -3398.0179  3p  -2835.7198
       3d  -2236.9718  4s   -746.4479  4p   -561.0170  4d   -338.1253  4f    -90.3644
```

The ground state in LAK, on a 5×4×2 mesh, where the highest filled level is at 2.5188 and the lowest empty one at 3.3873 eV. Its core levels, by atom, are:

```
       N       E                     dE             d eps       ncg     rms          rms(c)
DAV:  14     0.370800309360E+03   -0.16855E-07   -0.31613E-06  1400   0.257E-02
   1 F= 0.37080031E+03 E0= 0.37080031E+03  d E =-.181802E-43

the core state eigenenergies are
   1-  1s    -46.7929
   2-  1s    -46.7929
   3-  1s -33119.6371  2s  -5147.3182  2p  -4628.1499  3s  -1046.5814  3p   -876.9449
       3d   -623.5549  4s   -183.7384  4p   -129.8610  4d    -50.3075
   4-  1s -33119.6371  2s  -5147.3182  2p  -4628.1499  3s  -1046.5814  3p   -876.9449
       3d   -623.5549  4s   -183.7384  4p   -129.8610  4d    -50.3075
   5-  1s -33119.6371  2s  -5147.3182  2p  -4628.1499  3s  -1046.5814  3p   -876.9449
       3d   -623.5549  4s   -183.7384  4p   -129.8610  4d    -50.3075
   6-  1s -33119.6371  2s  -5147.3182  2p  -4628.1499  3s  -1046.5814  3p   -876.9449
       3d   -623.5549  4s   -183.7384  4p   -129.8610  4d    -50.3075
   7-  1s -33119.7434  2s  -5147.4229  2p  -4628.2549  3s  -1046.6836  3p   -877.0471
       3d   -623.6572  4s   -183.8367  4p   -129.9594  4d    -50.4054
   8-  1s -33119.7434  2s  -5147.4229  2p  -4628.2549  3s  -1046.6836  3p   -877.0471
       3d   -623.6572  4s   -183.8367  4p   -129.9594  4d    -50.4054
   9-  1s -33119.7434  2s  -5147.4229  2p  -4628.2549  3s  -1046.6836  3p   -877.0471
       3d   -623.6572  4s   -183.8367  4p   -129.9594  4d    -50.4054
  10-  1s -33119.7434  2s  -5147.4229  2p  -4628.2549  3s  -1046.6836  3p   -877.0471
       3d   -623.6572  4s   -183.8367  4p   -129.9594  4d    -50.4054
  11-  1s -80991.9746  2s -14345.5099  2p -12414.4087  3s  -3407.5019  3p  -2845.7507
       3d  -2248.3270  4s   -750.8749  4p   -565.3857  4d   -342.5378  4f    -94.1349
  12-  1s -80991.9746  2s -14345.5099  2p -12414.4087  3s  -3407.5019  3p  -2845.7507
       3d  -2248.3270  4s   -750.8749  4p   -565.3857  4d   -342.5378  4f    -94.1349
```

A level's depth is the highest filled level less its own energy:

| Site | Shell | Depth in r²SCAN (eV) | Depth in LAK (eV) |
| --- | --- | --- | --- |
| Li1 | 1s | 49.314 | 49.312 |
| I1 | 3d | 619.660 | 626.074 |
| I2 | 3d | 619.796 | 626.176 |
| Au1 | 4f | 92.648 | 96.654 |

Its holes are made in a supercell of 48 atoms, in which a hole's images lie at least 11.3 Å away. The electron leaves the cell, whose charge a uniform background cancels.

The charge's images are screened by the electrons' permittivity, which r²SCAN gives, for independent particles and at zero frequency, as:

```
  frequency dependent      REAL DIELECTRIC FUNCTION (independent particle, no local field effects) density-density
     E(ev)        X           Y           Z          XY          YZ          ZX
  --------------------------------------------------------------------------------------------------------------
    0.000000   10.138660    6.979557   10.251244    0.000000    0.000000    0.003487
```

With it, Ewald's sum for a point charge in this supercell gives 0.196 eV, which the images have taken off the hole's energy and is added back.

A hole in Li1's 1s shell, on a 2×2×2 mesh. The settings with the hole are below, and then the last cycles without it and with it.

```
ENCUT = 450
LREAL = Auto
NBANDS = 168
ISMEAR = 0
SIGMA = 0.03
METAGGA = R2SCAN
ICORELEVEL = 2
CLNT = 1
CLN = 1
CLL = 0
CLZ = 1
NELECT = 320.0

       N       E                     dE             d eps       ncg     rms          rms(c)
DAV:   6    -0.123437851296E+04   -0.57921E-04   -0.61570E-04  3300   0.524E-02    0.126E-01
DAV:   7    -0.123437854519E+04   -0.32234E-04   -0.11479E-04  1800   0.306E-02
   1 F= -.12343785E+04 E0= -.12343785E+04  d E =-.259147E-11
the core state eigenenergies are
   1-  1s    -46.8009

       N       E                     dE             d eps       ncg     rms          rms(c)
DAV:  29    -0.122838614346E+04    0.28943E-03   -0.16875E-03  2940   0.107E-01    0.173E-01
DAV:  30    -0.122838615918E+04   -0.15721E-04   -0.15343E-04  2160   0.275E-02
   1 F= -.12283862E+04 E0= -.12283862E+04  d E =-.308373E-17
```

VASP's list of core levels for the supercell without the hole has it at -46.8009 eV. So the hole adds (-1228.386) − (-1234.379) + (-46.801) + 0.196 = -40.612 eV to the level's depth.

A hole in I1's 3d shell, on a 2×2×2 mesh. The settings with the hole are below, and then the last cycles without it and with it.

```
ENCUT = 450
LREAL = Auto
NBANDS = 168
ISMEAR = 0
SIGMA = 0.03
METAGGA = R2SCAN
ICORELEVEL = 2
CLNT = 2
CLN = 3
CLL = 2
CLZ = 1
NELECT = 320.0

       N       E                     dE             d eps       ncg     rms          rms(c)
DAV:   6    -0.123438796464E+04   -0.52041E-04   -0.55792E-04  3300   0.502E-02    0.123E-01
DAV:   7    -0.123438799625E+04   -0.31610E-04   -0.11358E-04  1815   0.301E-02
   1 F= -.12343880E+04 E0= -.12343880E+04  d E =-.234736E-11
the core state eigenenergies are
   9-  1s -33095.1854  2s  -5133.4983  2p  -4613.1502  3s  -1041.0074  3p   -871.1994
       3d   -617.1170  4s   -180.8948  4p   -127.1158  4d    -48.0518

       N       E                     dE             d eps       ncg     rms          rms(c)
DAV:  13    -0.121874056554E+04   -0.14409E-03   -0.17612E-03  3180   0.765E-02    0.107E-01
DAV:  14    -0.121874055151E+04    0.14035E-04   -0.19407E-04  2820   0.288E-02
   1 F= -.12187406E+04 E0= -.12187406E+04  d E =-.440118E-22
```

VASP's list of core levels for the supercell without the hole has it at -617.1170 eV. So the hole adds (-1218.741) − (-1234.388) + (-617.117) + 0.196 = -601.273 eV to the level's depth.

A hole in I2's 3d shell, on a 2×2×2 mesh. The settings with the hole are below, and then the last cycles without it and with it.

```
ENCUT = 450
LREAL = Auto
NBANDS = 168
ISMEAR = 0
SIGMA = 0.03
METAGGA = R2SCAN
ICORELEVEL = 2
CLNT = 2
CLN = 3
CLL = 2
CLZ = 1
NELECT = 320.0

       N       E                     dE             d eps       ncg     rms          rms(c)
DAV:   6    -0.123438731138E+04   -0.52905E-04   -0.56514E-04  3285   0.505E-02    0.123E-01
DAV:   7    -0.123438734269E+04   -0.31310E-04   -0.11216E-04  1815   0.297E-02
   1 F= -.12343873E+04 E0= -.12343873E+04  d E =-.226206E-11
the core state eigenenergies are
   9-  1s -33095.3332  2s  -5133.6417  2p  -4613.2942  3s  -1041.1443  3p   -871.3363
       3d   -617.2545  4s   -181.0212  4p   -127.2412  4d    -48.1738

       N       E                     dE             d eps       ncg     rms          rms(c)
DAV:  13    -0.121879363330E+04   -0.97771E-04   -0.66569E-04  3240   0.574E-02    0.791E-02
DAV:  14    -0.121879365865E+04   -0.25352E-04   -0.35340E-05  1890   0.153E-02
   1 F= -.12187937E+04 E0= -.12187937E+04  d E =-.355752E-19
```

VASP's list of core levels for the supercell without the hole has it at -617.2545 eV. So the hole adds (-1218.794) − (-1234.387) + (-617.255) + 0.196 = -601.465 eV to the level's depth.

A hole in Au1's 4f shell, on a 2×2×2 mesh. The settings with the hole are below, and then the last cycles without it and with it.

```
ENCUT = 450
LREAL = Auto
NBANDS = 172
ISMEAR = 0
SIGMA = 0.03
NELECT = 328.0
METAGGA = R2SCAN
ICORELEVEL = 2
CLNT = 3
CLN = 4
CLL = 3
CLZ = 1

       N       E                     dE             d eps       ncg     rms          rms(c)
DAV:   6    -0.123365650597E+04   -0.24920E-03   -0.31106E-03  3555   0.135E-01    0.190E-01
DAV:   7    -0.123365652677E+04   -0.20804E-04   -0.15602E-04  2295   0.853E-02
   1 F= -.12336565E+04 E0= -.12336565E+04  d E =-.888204E-58
the core state eigenenergies are
  41-  1s -80957.8547  2s -14323.9230  2p -12390.7394  3s  -3397.8077  3p  -2835.5095
       3d  -2236.7622  4s   -746.2319  4p   -560.8003  4d   -337.9081  4f    -90.1459

       N       E                     dE             d eps       ncg     rms          rms(c)
DAV:  10    -0.160108136872E+04   -0.60040E-04   -0.30419E-03  3870   0.178E-01    0.540E-01
DAV:  11    -0.160108139814E+04   -0.29418E-04   -0.37838E-04  3300   0.464E-02
   1 F= -.16010814E+04 E0= -.16010814E+04  d E =-.153435E-04
```

VASP's list of core levels for the supercell without the hole has it at -90.1459 eV. So the hole adds (-1601.081) − (-1233.657) + (-90.146) + 0.196 = -457.375 eV to the level's depth.

| Site | Depth (eV) | Hole taken from | What it adds (eV) | Sum (eV) |
| --- | --- | --- | --- | --- |
| Li1 | 49.314 | Li1 | -40.612 | 8.702 |
| I1 | 619.660 | I1 | -601.273 | 18.387 |
| I2 | 619.796 | I2 | -601.465 | 18.331 |
| Au1 | 92.648 | Au1 | -457.375 | -364.726 |

### LiI, a competing phase

Within 0.02 Å its space group is P63mc, and its cell of 4 atoms has these vectors in Å, which fix x, y and z: a₁ = (4.5570, 0.0000, 0.0000); a₂ = (-2.2785, 3.9465, 0.0000); a₃ = (0.0000, 0.0000, 7.2366). Each atom's number in VASP's tables for this cell (a supercell has its own), its site and its fractional coordinates are:

```
  1 Li1   0.33333 0.66667 0.00413
  2 Li1   0.66667 0.33333 0.50413
  3 I1    0.33333 0.66667 0.62087
  4 I1    0.66667 0.33333 0.12087
```

| Site | Atoms in the cell | Neighbours (within 1.2 times either atom's nearest, as they are or scaled by covalent radii, with no atom but hydrogen between; a cation among anions lists only those) |
| --- | --- | --- |
| Li1 | 2 | 4 I at 2.76–2.77 Å |
| I1 | 2 | 4 Li at 2.76–2.77 Å |

The ground state in r²SCAN, on a 6×6×3 mesh, where the highest filled level is at -0.5554 and the lowest empty one at 4.4582 eV. Its core levels, by atom, are:

```
       N       E                     dE             d eps       ncg     rms          rms(c)
DAV:   7    -0.593498537077E+02   -0.26606E-07   -0.30484E-07   432   0.439E-03
   1 F= -.59349854E+02 E0= -.59349854E+02  d E =-.748157E-12

the core state eigenenergies are
   1-  1s    -49.0295
   2-  1s    -49.0294
   3-  1s -33097.1843  2s  -5135.5155  2p  -4615.1653  3s  -1043.0422  3p   -873.2340
       3d   -619.1506  4s   -182.9547  4p   -129.1780  4d    -50.1252
   4-  1s -33097.1842  2s  -5135.5155  2p  -4615.1653  3s  -1043.0421  3p   -873.2340
       3d   -619.1506  4s   -182.9547  4p   -129.1780  4d    -50.1252
```

The ground state in LAK, on a 6×6×3 mesh, where the highest filled level is at -0.4463 and the lowest empty one at 4.5953 eV. Its core levels, by atom, are:

```
       N       E                     dE             d eps       ncg     rms          rms(c)
DAV:   8     0.571355300418E+02   -0.24712E-07   -0.32205E-07   392   0.364E-03
   1 F= 0.57135530E+02 E0= 0.57135530E+02  d E =-.122192E-20

the core state eigenenergies are
   1-  1s    -48.7728
   2-  1s    -48.7727
   3-  1s -33121.5378  2s  -5149.2282  2p  -4630.0590  3s  -1048.4962  3p   -878.8598
       3d   -625.4699  4s   -185.6577  4p   -131.7793  4d    -52.2308
   4-  1s -33121.5378  2s  -5149.2282  2p  -4630.0590  3s  -1048.4962  3p   -878.8597
       3d   -625.4699  4s   -185.6577  4p   -131.7793  4d    -52.2308
```

A level's depth is the highest filled level less its own energy:

| Site | Shell | Depth in r²SCAN (eV) | Depth in LAK (eV) |
| --- | --- | --- | --- |
| Li1 | 1s | 48.474 | 48.326 |
| I1 | 3d | 618.595 | 625.024 |

Its holes are made in a supercell of 32 atoms, in which a hole's images lie at least 10.7 Å away. The electron leaves the cell, whose charge a uniform background cancels.

The charge's images are screened by the electrons' permittivity, which r²SCAN gives, for independent particles and at zero frequency, as:

```
  frequency dependent      REAL DIELECTRIC FUNCTION (independent particle, no local field effects) density-density
     E(ev)        X           Y           Z
  ------------------------------------------------
    0.000000    3.274106    3.274106    3.289130
```

Only the diagonal is shown and used.

With it, Ewald's sum for a point charge in this supercell gives 0.625 eV, which the images have taken off the hole's energy and is added back.

A hole in Li1's 1s shell, on a 2×2×2 mesh. The settings with the hole are below, and then the last cycles without it and with it.

```
ENCUT = 450
LREAL = Auto
NBANDS = 72
ISMEAR = 0
SIGMA = 0.03
METAGGA = R2SCAN
ICORELEVEL = 2
CLNT = 1
CLN = 1
CLL = 0
CLZ = 1
NELECT = 128.0

       N       E                     dE             d eps       ncg     rms          rms(c)
DAV:   4    -0.474817623827E+03    0.74898E-05   -0.43909E-04  1170   0.662E-02    0.163E-01
DAV:   5    -0.474817638935E+03   -0.15109E-04   -0.48974E-05   660   0.250E-02
   1 F= -.47481764E+03 E0= -.47481764E+03  d E =-.100182E-11
the core state eigenenergies are
   1-  1s    -48.4541

       N       E                     dE             d eps       ncg     rms          rms(c)
DAV:   9    -0.467251630585E+03   -0.15634E-02   -0.14699E-02  1080   0.313E-01    0.453E-01
DAV:  10    -0.467251619178E+03    0.11406E-04   -0.23361E-04  1080   0.552E-02
   1 F= -.46725162E+03 E0= -.46725162E+03  d E =-.199482E-11
```

VASP's list of core levels for the supercell without the hole has it at -48.4541 eV. So the hole adds (-467.252) − (-474.818) + (-48.454) + 0.625 = -40.263 eV to the level's depth.

A hole in I1's 3d shell, on a 2×2×2 mesh. The settings with the hole are below, and then the last cycles without it and with it.

```
ENCUT = 450
LREAL = Auto
NBANDS = 72
ISMEAR = 0
SIGMA = 0.03
METAGGA = R2SCAN
ICORELEVEL = 2
CLNT = 2
CLN = 3
CLL = 2
CLZ = 1
NELECT = 128.0

       N       E                     dE             d eps       ncg     rms          rms(c)
DAV:   4    -0.474823234583E+03   -0.11345E-04   -0.53560E-04   976   0.757E-02    0.165E-01
DAV:   5    -0.474823247055E+03   -0.12473E-04   -0.49850E-05   552   0.282E-02
   1 F= -.47482325E+03 E0= -.47482325E+03  d E =-.792356E-15
the core state eigenenergies are
  17-  1s -33096.5659  2s  -5134.8978  2p  -4614.5474  3s  -1042.4252  3p   -872.6171
       3d   -618.5336  4s   -182.3392  4p   -128.5627  4d    -49.5104

       N       E                     dE             d eps       ncg     rms          rms(c)
DAV:  11    -0.457122418570E+03   -0.11483E-02   -0.12929E-03   960   0.131E-01    0.139E-01
DAV:  12    -0.457122395332E+03    0.23238E-04   -0.21644E-04   912   0.336E-02
   1 F= -.45712240E+03 E0= -.45712240E+03  d E =-.217713E-13
```

VASP's list of core levels for the supercell without the hole has it at -618.5336 eV. So the hole adds (-457.122) − (-474.823) + (-618.534) + 0.625 = -600.208 eV to the level's depth.

| Site | Depth (eV) | Hole taken from | What it adds (eV) | Sum (eV) |
| --- | --- | --- | --- | --- |
| Li1 | 48.474 | Li1 | -40.263 | 8.211 |
| I1 | 618.595 | I1 | -600.208 | 18.387 |

### Au, a competing phase

Within 0.02 Å its space group is Fm-3m, and its cell of 1 atom has these vectors in Å, which fix x, y and z: a₁ = (0.0000, 2.0514, 2.0514); a₂ = (2.0514, 0.0000, 2.0514); a₃ = (2.0514, 2.0514, 0.0000). Each atom's number in VASP's tables for this cell (a supercell has its own), its site and its fractional coordinates are:

```
  1 Au1   0.50000 0.50000 0.50000
```

| Site | Atoms in the cell | Neighbours (within 1.2 times either atom's nearest, as they are or scaled by covalent radii, with no atom but hydrogen between; a cation among anions lists only those) |
| --- | --- | --- |
| Au1 | 1 | 12 Au at 2.90 Å |

The ground state in r²SCAN, on a 14×14×14 mesh, where the Fermi level is at 8.3817 eV. Its core levels, by atom, are:

```
       N       E                     dE             d eps       ncg     rms          rms(c)
DAV:   7    -0.498839658713E+02   -0.59089E-07   -0.11054E-08  2432   0.263E-03
   1 F= -.49883966E+02 E0= -.49883359E+02  d E =-.121470E-02

the core state eigenenergies are
   1-  1s -80951.9610  2s -14318.0118  2p -12384.8276  3s  -3391.9137  3p  -2829.6157
       3d  -2230.8646  4s   -740.3646  4p   -554.9352  4d   -332.0445  4f    -84.2882
```

The ground state in LAK, on a 14×14×14 mesh, where the Fermi level is at 8.8516 eV. Its core levels, by atom, are:

```
       N       E                     dE             d eps       ncg     rms          rms(c)
DAV:   7     0.565352377776E+02    0.10686E-06   -0.29416E-07  4275   0.188E-02
   1 F= 0.56535238E+02 E0= 0.56536059E+02  d E =-.164323E-02

the core state eigenenergies are
   1-  1s -80985.6348  2s -14339.1474  2p -12408.0455  3s  -3401.1644  3p  -2839.4138
       3d  -2241.9850  4s   -744.5748  4p   -559.0876  4d   -336.2407  4f    -87.8443
```

A level's depth is the Fermi level less its own energy:

| Site | Shell | Depth in r²SCAN (eV) | Depth in LAK (eV) |
| --- | --- | --- | --- |
| Au1 | 4f | 92.670 | 96.696 |

Its holes are made in a supercell of 27 atoms, in which a hole's images lie at least 8.7 Å away. It has no gap, so the electron stays in the cell, at the Fermi level.

A hole in Au1's 4f shell, on a 5×5×5 mesh. The settings with the hole are below, and then the last cycles without it and with it.

```
ENCUT = 450
LREAL = Auto
NBANDS = 165
ISMEAR = 0
SIGMA = 0.1
NELECT = 306.0
METAGGA = R2SCAN
ICORELEVEL = 2
CLNT = 1
CLN = 4
CLL = 3
CLZ = 1

       N       E                     dE             d eps       ncg     rms          rms(c)
DAV:   8    -0.136531378374E+04    0.30035E-04   -0.31191E-04  7676   0.184E-01    0.269E-02
DAV:   9    -0.136531380800E+04   -0.24262E-04   -0.22831E-04  6147   0.397E-02
   1 F= -.13653138E+04 E0= -.13652997E+04  d E =-.281264E-01
the core state eigenenergies are
   1-  1s -80951.3494  2s -14317.4011  2p -12384.2170  3s  -3391.3001  3p  -2829.0020
       3d  -2230.2515  4s   -739.7462  4p   -554.3163  4d   -331.4251  4f    -83.6677

       N       E                     dE             d eps       ncg     rms          rms(c)
DAV:   9    -0.173013749478E+04   -0.39438E-04   -0.13851E-03 10802   0.214E-01    0.527E-01
DAV:  10    -0.173013749936E+04   -0.45795E-05   -0.13648E-04  5215   0.905E-02
   1 F= -.17301375E+04 E0= -.17301057E+04  d E =-.635654E-01
```

VASP's list of core levels for the supercell without the hole has it at -83.6677 eV, and that run has its Fermi level at 9.2103 eV. So the hole adds (-1730.106) − (-1365.300) + (-83.668) − (9.210) = -457.684 eV to the level's depth.

| Site | Depth (eV) | Hole taken from | What it adds (eV) | Sum (eV) |
| --- | --- | --- | --- | --- |
| Au1 | 92.670 | Au1 | -457.684 | -365.014 |

### Shifts

The mean of Li's sums in LiAuI4, weighted by atoms, is 8.702 eV. So Li1's line lies at 8.780 − (8.702) = +0.08 eV from it. The column without the hole is the same difference of the depths alone, and the error bar is how much that changes in LAK.

| Element | Reference | Mean of its sums (eV) |
| --- | --- | --- |
| Li | LiAuI4 | 8.702 |
| Ag | InAgI4 | -424.082 |
| In | InAgI4 | -218.312 |
| I | InAgI4 | 18.736 |
| Au | LiAuI4 | -364.726 |

| Line | Phase | Site | Atoms | Reference | Shift (eV) | That shell's level, without the hole (eV) | Own hole |
| --- | --- | --- | --- | --- | --- | --- | --- |
| Li 1s | F1-1 | Li1 | 1 | LiAuI4 | +0.08 ± 0.12 | -0.01 | no |
| Li 1s | F1-1 | Li2 | 1 | LiAuI4 | +0.16 ± 0.06 | +0.07 | yes |
| Li 1s | S9 | Li1 | 1 | LiAuI4 | +0.12 ± 0.06 | +0.03 | yes |
| Li 1s | S9 | Li2 | 1 | LiAuI4 | +0.06 ± 0.12 | -0.03 | no |
| Li 1s | LiI | Li1 | 2 | LiAuI4 | -0.49 ± 0.15 | -0.84 | yes |
| Ag 3d | F1-1 | Ag1 | 1 | InAgI4 | +0.37 ± <0.01 | +0.50 | yes |
| Ag 3d | F1-1 | Ag2 | 1 | InAgI4 | +0.34 ± <0.01 | +0.45 | yes |
| Ag 3d | S9 | Ag1 | 1 | InAgI4 | +0.28 ± <0.01 | +0.38 | yes |
| Ag 3d | S9 | Ag2 | 1 | InAgI4 | +0.30 ± <0.01 | +0.42 | yes |
| In 3d | F1-1 | In1 | 1 | InAgI4 | +0.30 ± <0.01 | +0.27 | yes |
| In 3d | F1-1 | In2 | 1 | InAgI4 | +0.31 ± 0.01 | +0.27 | no |
| In 3d | S9 | In1 | 1 | InAgI4 | +0.29 ± 0.01 | +0.24 | no |
| In 3d | S9 | In2 | 1 | InAgI4 | +0.28 ± <0.01 | +0.23 | yes |
| I 3d | F1-1 | I1 | 1 | InAgI4 | +0.26 ± 0.03 | +0.11 | no |
| I 3d | F1-1 | I2 | 1 | InAgI4 | +0.35 ± 0.01 | +0.50 | yes |
| I 3d | F1-1 | I3 | 1 | InAgI4 | +0.30 ± 0.01 | +0.31 | yes |
| I 3d | F1-1 | I4 | 1 | InAgI4 | +0.26 ± 0.01 | +0.26 | no |
| I 3d | F1-1 | I5 | 1 | InAgI4 | +0.25 ± 0.03 | +0.10 | no |
| I 3d | F1-1 | I6 | 1 | InAgI4 | +0.29 ± 0.03 | +0.14 | no |
| I 3d | F1-1 | I7 | 1 | InAgI4 | +0.33 ± 0.01 | +0.33 | no |
| I 3d | F1-1 | I8 | 1 | InAgI4 | +0.28 ± 0.03 | +0.12 | no |
| I 3d | F1-1 | I9 | 1 | InAgI4 | +0.22 ± 0.01 | +0.22 | yes |
| I 3d | F1-1 | I10 | 1 | InAgI4 | +0.26 ± 0.03 | +0.11 | no |
| I 3d | F1-1 | I11 | 1 | InAgI4 | +0.33 ± 0.02 | +0.48 | no |
| I 3d | F1-1 | I12 | 1 | InAgI4 | +0.25 ± 0.03 | +0.10 | yes |
| I 3d | S9 | I1 | 1 | InAgI4 | +0.25 ± 0.03 | +0.08 | no |
| I 3d | S9 | I2 | 1 | InAgI4 | +0.23 ± 0.04 | +0.06 | yes |
| I 3d | S9 | I3 | 1 | InAgI4 | +0.20 ± 0.01 | +0.18 | yes |
| I 3d | S9 | I4 | 1 | InAgI4 | +0.25 ± 0.04 | +0.08 | no |
| I 3d | S9 | I5 | 1 | InAgI4 | +0.25 ± 0.03 | +0.08 | no |
| I 3d | S9 | I6 | 1 | InAgI4 | +0.26 ± 0.01 | +0.41 | no |
| I 3d | S9 | I7 | 1 | InAgI4 | +0.26 ± <0.01 | +0.24 | no |
| I 3d | S9 | I8 | 1 | InAgI4 | +0.26 ± 0.01 | +0.25 | yes |
| I 3d | S9 | I9 | 1 | InAgI4 | +0.25 ± 0.04 | +0.08 | no |
| I 3d | S9 | I10 | 1 | InAgI4 | +0.33 ± <0.01 | +0.32 | no |
| I 3d | S9 | I11 | 1 | InAgI4 | +0.24 ± 0.04 | +0.07 | no |
| I 3d | S9 | I12 | 1 | InAgI4 | +0.29 ± 0.02 | +0.44 | yes |
| I 3d | LiAuI4 | I1 | 4 | InAgI4 | -0.35 ± 0.03 | +0.03 | yes |
| I 3d | LiAuI4 | I2 | 4 | InAgI4 | -0.40 ± <0.01 | +0.16 | yes |
| I 3d | LiI | I1 | 2 | InAgI4 | -0.35 ± 0.05 | -1.04 | yes |
| Au 4f | F1-1 | Au1 | 1 | LiAuI4 | -0.69 ± 0.02 | -1.50 | yes |
| Au 4f | F1-1 | Au2 | 1 | LiAuI4 | -0.63 ± 0.03 | -1.36 | yes |
| Au 4f | S9 | Au1 | 1 | LiAuI4 | -0.70 ± 0.02 | -1.44 | yes |
| Au 4f | S9 | Au2 | 1 | LiAuI4 | -0.77 ± 0.02 | -1.59 | yes |
| Au 4f | Au | Au1 | 1 | LiAuI4 | -0.29 ± 0.02 | +0.02 | yes |

The spacing of two elements' lines needs no valence top, and no correction for images while both holes stay compact, so its change from a competing phase is the surer mark. Its error bar is how much the same change, taken from the depths alone, differs in LAK.

| Lines | Phase | Competing phase | Difference of the mean sums (eV) | The same in the competing phase (eV) | Change (eV) |
| --- | --- | --- | --- | --- | --- |
| I 3d − Li 1s | F1-1 | LiAuI4 | 10.196 | 9.657 | +0.54 ± 0.09 |
| I 3d − Li 1s | F1-1 | LiI | 10.196 | 10.176 | +0.02 ± 0.09 |
| I 3d − Li 1s | S9 | LiAuI4 | 10.199 | 9.657 | +0.54 ± 0.09 |
| I 3d − Li 1s | S9 | LiI | 10.199 | 10.176 | +0.02 ± 0.09 |
| Au 4f − Li 1s | F1-1 | LiAuI4 | -374.210 | -373.428 | -0.78 ± 0.07 |
| Au 4f − Li 1s | S9 | LiAuI4 | -374.254 | -373.428 | -0.83 ± 0.07 |
| In 3d − Ag 3d | F1-1 | InAgI4 | 205.722 | 205.770 | -0.05 ± <0.01 |
| In 3d − Ag 3d | S9 | InAgI4 | 205.761 | 205.770 | -0.01 ± <0.01 |
| I 3d − Ag 3d | F1-1 | InAgI4 | 442.746 | 442.818 | -0.07 ± 0.02 |
| I 3d − Ag 3d | S9 | InAgI4 | 442.781 | 442.818 | -0.04 ± 0.02 |
| I 3d − In 3d | F1-1 | InAgI4 | 237.024 | 237.047 | -0.02 ± 0.02 |
| I 3d − In 3d | S9 | InAgI4 | 237.020 | 237.047 | -0.03 ± 0.02 |
| Au 4f − I 3d | F1-1 | LiAuI4 | -384.406 | -383.085 | -1.32 ± 0.02 |
| Au 4f − I 3d | S9 | LiAuI4 | -384.453 | -383.085 | -1.37 ± 0.02 |

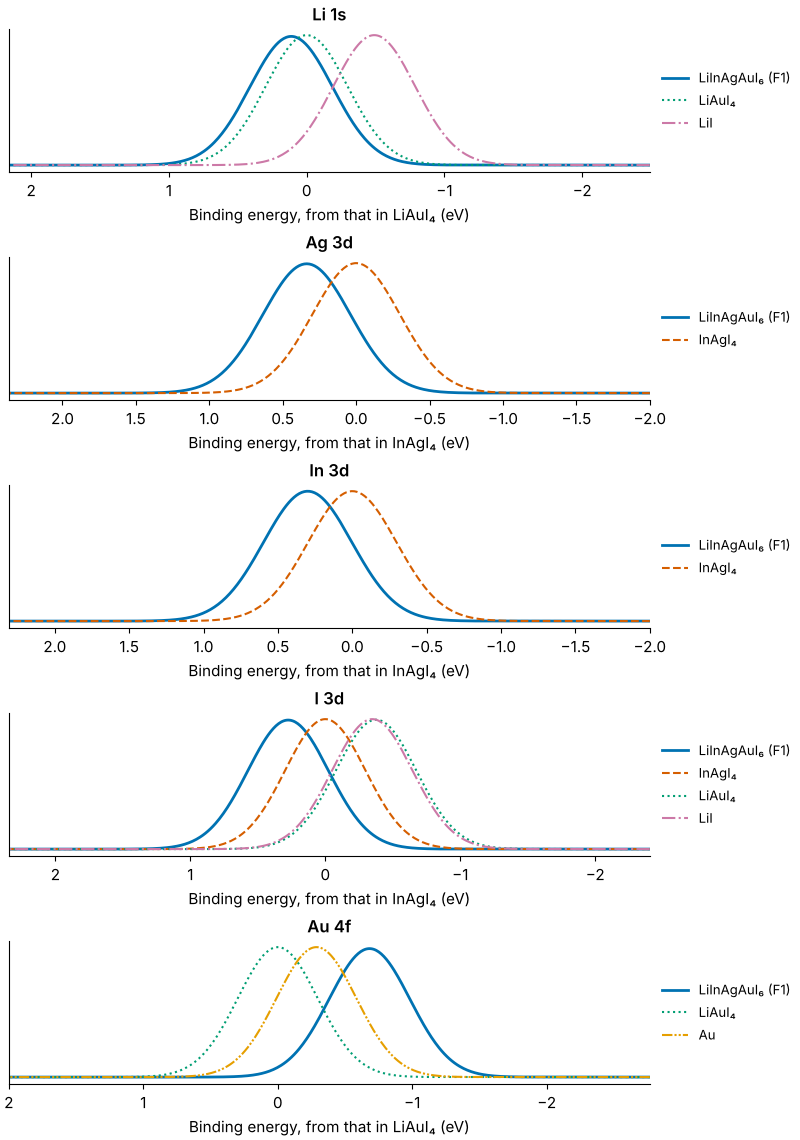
The core-level photoemission lines of LiInAgAuI6 (F1) and of its competing phases, with a core hole, in r²SCAN. Each crystal's energies are counted from its own valence top, or Fermi level if it has no gap, so unless both are metals, an offset between two crystals' lines includes the difference between those zeros. Each panel's zero is the mean line of the phase that its axis names. Lines are drawn 0.7 eV wide, without spin–orbit partners or satellites.

### Wall times

Each is the whole time from the start to the converged result. Like runs can differ several times over from one machine to another.

```
VASP, r²SCAN, core levels, LiInAgAuI6 (F1-1), 20 atoms, 500 eV, 4×3×2 k-points: 4.6 min on 60 virtual CPU cores (AMD EPYC)
VASP, LAK, core levels, LiInAgAuI6 (F1-1), 20 atoms, 500 eV, 4×3×2 k-points: 3.1 min on 60 virtual CPU cores (AMD EPYC)
VASP, r²SCAN, permittivity, LiInAgAuI6 (F1-1), 20 atoms, 450 eV, 5×4×2 k-points: 6.8 min on 60 virtual CPU cores (Intel(R) Xeon(R) Processor)
VASP, r²SCAN, ground state, a hole in Li2's 1s and its K edge, LiInAgAuI6 (F1-1), 60 atoms, 450 eV, 2×2×1 k-points, then 1500 bands on 3×3×2: 20.6 min on 60 virtual CPU cores (Intel(R) Xeon(R) Processor)
VASP, r²SCAN, ground state and a hole in Ag1's 3d, LiInAgAuI6 (F1-1), 60 atoms, 450 eV, 2×2×1 k-points: 3.4 min on 60 virtual CPU cores (AMD EPYC)
VASP, r²SCAN, ground state and a hole in Ag2's 3d, LiInAgAuI6 (F1-1), 60 atoms, 450 eV, 2×2×1 k-points: 4.3 min on 60 virtual CPU cores (Intel(R) Xeon(R) Processor)
VASP, r²SCAN, ground state and a hole in In1's 3d, LiInAgAuI6 (F1-1), 60 atoms, 450 eV, 2×2×1 k-points: 11.7 min on 60 virtual CPU cores (AMD EPYC)
VASP, r²SCAN, ground state and a hole in I2's 3d, LiInAgAuI6 (F1-1), 60 atoms, 450 eV, 2×2×1 k-points: 9.3 min on 60 virtual CPU cores (AMD EPYC)
VASP, r²SCAN, ground state and a hole in I3's 3d, LiInAgAuI6 (F1-1), 60 atoms, 450 eV, 2×2×1 k-points: 4.8 min on 60 virtual CPU cores (Intel(R) Xeon(R) Processor)
VASP, r²SCAN, ground state and a hole in I9's 3d, LiInAgAuI6 (F1-1), 60 atoms, 450 eV, 2×2×1 k-points: 6.5 min on 60 virtual CPU cores (AMD EPYC)
VASP, r²SCAN, ground state and a hole in I12's 3d, LiInAgAuI6 (F1-1), 60 atoms, 450 eV, 2×2×1 k-points: 7.5 min on 60 virtual CPU cores (Intel(R) Xeon(R) Processor)
VASP, r²SCAN, ground state and a hole in Au1's 4f, LiInAgAuI6 (F1-1), 60 atoms, 450 eV, 2×2×1 k-points: 8.3 min on 60 virtual CPU cores (Intel(R) Xeon(R) Processor)
VASP, r²SCAN, ground state and a hole in Au2's 4f, LiInAgAuI6 (F1-1), 60 atoms, 450 eV, 2×2×1 k-points: 10.7 min on 60 virtual CPU cores (AMD EPYC)
VASP, r²SCAN, core levels, LiInAgAuI6 (S9), 20 atoms, 500 eV, 4×3×2 k-points: 4.5 min on 60 virtual CPU cores (AMD EPYC)
VASP, LAK, core levels, LiInAgAuI6 (S9), 20 atoms, 500 eV, 4×3×2 k-points: 3.5 min on 60 virtual CPU cores (AMD EPYC)
VASP, r²SCAN, permittivity, LiInAgAuI6 (S9), 20 atoms, 450 eV, 5×4×2 k-points: 8.4 min on 60 virtual CPU cores (Intel(R) Xeon(R) Processor)
VASP, r²SCAN, ground state, a hole in Li1's 1s and its K edge, LiInAgAuI6 (S9), 60 atoms, 450 eV, 2×2×1 k-points, then 1500 bands on 3×3×2: 15.2 min on 60 virtual CPU cores (Intel(R) Xeon(R) Processor)
VASP, r²SCAN, ground state and a hole in Ag1's 3d, LiInAgAuI6 (S9), 60 atoms, 450 eV, 2×2×1 k-points: 8.0 min on 60 virtual CPU cores (Intel(R) Xeon(R) Processor)
VASP, r²SCAN, ground state and a hole in Ag2's 3d, LiInAgAuI6 (S9), 60 atoms, 450 eV, 2×2×1 k-points: 11.4 min on 60 virtual CPU cores (AMD EPYC)
VASP, r²SCAN, ground state and a hole in In2's 3d, LiInAgAuI6 (S9), 60 atoms, 450 eV, 2×2×1 k-points: 7.5 min on 60 virtual CPU cores (Intel(R) Xeon(R) Processor)
VASP, r²SCAN, ground state and a hole in I2's 3d, LiInAgAuI6 (S9), 60 atoms, 450 eV, 2×2×1 k-points: 8.5 min on 60 virtual CPU cores (Intel(R) Xeon(R) Processor)
VASP, r²SCAN, ground state and a hole in I3's 3d, LiInAgAuI6 (S9), 60 atoms, 450 eV, 2×2×1 k-points: 12.4 min on 60 virtual CPU cores (AMD EPYC)
VASP, r²SCAN, ground state and a hole in I8's 3d, LiInAgAuI6 (S9), 60 atoms, 450 eV, 2×2×1 k-points: 5.8 min on 60 virtual CPU cores (Intel(R) Xeon(R) Processor)
VASP, r²SCAN, ground state and a hole in I12's 3d, LiInAgAuI6 (S9), 60 atoms, 450 eV, 2×2×1 k-points: 7.1 min on 60 virtual CPU cores (AMD EPYC)
VASP, r²SCAN, ground state and a hole in Au1's 4f, LiInAgAuI6 (S9), 60 atoms, 450 eV, 2×2×1 k-points: 11.2 min on 60 virtual CPU cores (AMD EPYC)
VASP, r²SCAN, ground state and a hole in Au2's 4f, LiInAgAuI6 (S9), 60 atoms, 450 eV, 2×2×1 k-points: 3.6 min on 60 virtual CPU cores (Intel(R) Xeon(R) Processor)
VASP, r²SCAN, core levels, InAgI4, 6 atoms, 500 eV, 4×4×4 k-points: 0.67 min on 16 virtual CPU cores (AMD EPYC)
VASP, LAK, core levels, InAgI4, 6 atoms, 500 eV, 4×4×4 k-points: 1.4 min on 16 virtual CPU cores (AMD EPYC)
VASP, r²SCAN, permittivity, InAgI4, 6 atoms, 450 eV, 5×5×5 k-points: 1.2 min on 16 virtual CPU cores (AMD EPYC)
VASP, r²SCAN, ground state and a hole in Ag1's 3d, InAgI4, 30 atoms, 450 eV, 2×2×2 k-points: 1.4 min on 60 virtual CPU cores (Intel(R) Xeon(R) Processor)
VASP, r²SCAN, ground state and a hole in In1's 3d, InAgI4, 30 atoms, 450 eV, 2×2×2 k-points: 1.3 min on 60 virtual CPU cores (Intel(R) Xeon(R) Processor)
VASP, r²SCAN, ground state and a hole in I1's 3d, InAgI4, 30 atoms, 450 eV, 2×2×2 k-points: 1.8 min on 60 virtual CPU cores (Intel(R) Xeon(R) Processor)
VASP, r²SCAN, core levels, LiAuI4, 12 atoms, 500 eV, 5×4×2 k-points: 3.2 min on 16 virtual CPU cores (Intel(R) Xeon(R) Processor @ 2.80GHz)
VASP, LAK, core levels, LiAuI4, 12 atoms, 500 eV, 5×4×2 k-points: 3.2 min on 16 virtual CPU cores (AMD EPYC)
VASP, r²SCAN, permittivity, LiAuI4, 12 atoms, 450 eV, 8×5×3 k-points: 9.8 min on 16 virtual CPU cores (Intel(R) Xeon(R) Processor @ 2.80GHz)
VASP, r²SCAN, ground state, a hole in Li1's 1s and its K edge, LiAuI4, 48 atoms, 450 eV, 2×2×2 k-points, then 1080 bands on 3×3×2: 14.4 min on 60 virtual CPU cores (Intel(R) Xeon(R) Processor)
VASP, r²SCAN, ground state and a hole in I1's 3d, LiAuI4, 48 atoms, 450 eV, 2×2×2 k-points: 4.3 min on 60 virtual CPU cores (Intel(R) Xeon(R) Processor)
VASP, r²SCAN, ground state and a hole in I2's 3d, LiAuI4, 48 atoms, 450 eV, 2×2×2 k-points: 3.3 min on 60 virtual CPU cores (Intel(R) Xeon(R) Processor)
VASP, r²SCAN, ground state and a hole in Au1's 4f, LiAuI4, 48 atoms, 450 eV, 2×2×2 k-points: 11.0 min on 60 virtual CPU cores (AMD EPYC)
VASP, r²SCAN, core levels, LiI, 4 atoms, 500 eV, 6×6×3 k-points: 0.37 min on 16 virtual CPU cores (Intel(R) Xeon(R) Processor @ 2.80GHz)
VASP, LAK, core levels, LiI, 4 atoms, 500 eV, 6×6×3 k-points: 0.45 min on 16 virtual CPU cores (Intel(R) Xeon(R) Processor @ 2.80GHz)
VASP, r²SCAN, permittivity, LiI, 4 atoms, 450 eV, 5×5×3 k-points: 0.37 min on 16 virtual CPU cores (AMD EPYC)
VASP, r²SCAN, ground state, a hole in Li1's 1s and its K edge, LiI, 32 atoms, 450 eV, 2×2×2 k-points, then 660 bands on 3×3×3: 6.8 min on 60 virtual CPU cores (AMD EPYC)
VASP, r²SCAN, ground state and a hole in I1's 3d, LiI, 32 atoms, 450 eV, 2×2×2 k-points: 2.9 min on 16 virtual CPU cores (AMD EPYC)
VASP, r²SCAN, core levels, Au, 1 atoms, 500 eV, 14×14×14 k-points: 0.20 min on 16 virtual CPU cores (Intel(R) Xeon(R) Processor)
VASP, LAK, core levels, Au, 1 atoms, 500 eV, 14×14×14 k-points: 0.25 min on 16 virtual CPU cores (Intel(R) Xeon(R) Processor @ 2.80GHz)
VASP, r²SCAN, ground state and a hole in Au1's 4f, Au, 27 atoms, 450 eV, 5×5×5 k-points: 7.5 min on 16 virtual CPU cores (Intel(R) Xeon(R) Processor)
```

## Valence photoemission of LiInAgAuI6, polymorph F1

An X-ray ejects a valence electron from close to a nucleus, where its orbital is much as in the free atom. So the spectrum is the density of filled states, with each element's s, p, d and f parts weighted by that atomic shell's cross-section: I(E) = Σ (σ/s) × D(E), with s the share that is explained below. The weights fall at different rates as the photons harden, so two photon energies tell the orbitals apart.

The states are from r²SCAN, at a cutoff of 500 eV, on the structure that r²SCAN+rVV10 relaxed, and are repeated in LAK, a meta-GGA of another design, for an error bar. Their energies are Kohn–Sham levels, which put localised bands at too small a binding energy. Spin–orbit splitting, satellites, lifetimes and the angle of emission are left out. Spectra are broadened to 0.6 eV at half height.

A cross-section is for a whole electron, while D(E) counts only the part of each state that lies inside the atoms' spheres. So each cross-section is divided by the share of the free atom's orbital that lies inside the same sphere. That is rough where the share is small, as for a cation's empty outer shells.

Nothing bound by more than 34 eV is shown.

Orderings of polymorph F1: F1-1, P1, 20 atoms, standing for orderings with 69% of the polymorph's weight at 300 K; S9, P1, 20 atoms, standing for orderings with 29% of the polymorph's weight at 300 K. Taken as metals: Au.

For reference, InAgI4, LiAuI4, LiI and Au are relaxed in the same way and put through the same calculation. They made up the lowest mixture of competing phases at 0 K in the learned potential of the structure search. DFT may favour another mixture, so a sample that split could hold other phases, with other spectra.

The cross-sections are calculated for free atoms in their ground configurations, in the Hartree–Fock–Slater model, without relativity. For each electron of a shell l they are σ = (4π²αω/3)[l R(l − 1)² + (l + 1) R(l + 1)²]/(2l + 1), with R the radial dipole integral to the continuum. Each orbital is given the cross-section of the element's outermost shell of that kind. Where the filled s or p shell beneath is in the valence too, states within 6 eV of that deep band's peak are given the deep shell's cross-section instead. A d or f part with no such shell in the valence is mostly the neighbours' tails, and gets no weight.

| Shell | Level in the free atom (eV) | Barns per electron at 1.5 keV | Barns per electron at 6 keV | Radius set for the sphere (Å) | Share inside it |
| --- | --- | --- | --- | --- | --- |
| Li 2s | -5.5 | 10.7 | 0.123 | 1.28 | 0.203 |
| Li 2p | -3.5 | 0.0302 | 0.0000921 | 1.28 | 0.132 |
| Ag 5s | -6.4 | 271 | 18.3 | 1.45 | 0.375 |
| Ag 5p | -3.3 | 85 | 3.48 | 1.45 | 0.101 |
| Ag 4d | -12.7 | 2100 | 24.3 | 1.45 | 0.969 |
| In 5s | -10.2 | 504 | 34.4 | 1.42 | 0.597 |
| In 5p | -4.7 | 265 | 11.4 | 1.42 | 0.294 |
| In 4d | -26.2 | 3090 | 38.9 | 1.42 | 0.992 |
| I 5s | -19.5 | 979 | 67.7 | 1.39 | 0.841 |
| I 5p | -10.0 | 768 | 36.1 | 1.39 | 0.669 |
| Au 6s | -6.5 | 273 | 21.2 | 1.36 | 0.304 |
| Au 6p | -3.3 | 84.4 | 5.98 | 1.36 | 0.0732 |
| Au 5d | -12.6 | 2590 | 94.9 | 1.36 | 0.938 |

### LiInAgAuI6, polymorph F1, ordering F1-1

In r²SCAN, on a 5×4×2 mesh, the highest filled level is at 1.8496 eV. The settings and the last cycles are below, and then, as a sample of VASP's projections, those of the highest filled band at the first k-point. The atoms are 2 Li, 2 Ag, 2 In, 12 I, 2 Au, in that order.

```
ENCUT = 500
ISMEAR = 0
SIGMA = 0.03
METAGGA = R2SCAN
LORBIT = 1
RWIGS = 1.28 1.45 1.42 1.39 1.36

       N       E                     dE             d eps       ncg     rms          rms(c)
DAV:   7    -0.498702379524E+03   -0.10046E-03   -0.64568E-04  9315   0.184E-01    0.140E-01
DAV:   8    -0.498702396328E+03   -0.16804E-04   -0.11711E-04  7425   0.183E-01
   1 F= -.49870240E+03 E0= -.49870240E+03  d E =-.449506E-22

band    96 # energy    1.58587680 # occ.  2.00000000
ion      s     py     pz     px    dxy    dyz    dz2    dxz  x2-y2  fy3x2   fxyz   fyz2    fz3   fxz2   fzx2    fx3    tot
    1  0.000  0.000  0.000  0.000  0.000  0.000  0.000  0.000  0.000  0.000  0.000  0.000  0.000  0.000  0.000  0.000  0.000
    2  0.000  0.000  0.000  0.000  0.000  0.000  0.000  0.000  0.000  0.000  0.000  0.000  0.000  0.000  0.000  0.000  0.001
    3  0.001  0.000  0.001  0.001  0.015  0.004  0.060  0.002  0.000  0.000  0.000  0.000  0.000  0.000  0.000  0.000  0.086
    4  0.000  0.001  0.000  0.001  0.042  0.004  0.013  0.000  0.009  0.000  0.000  0.000  0.000  0.000  0.000  0.000  0.070
    5  0.000  0.000  0.000  0.000  0.000  0.000  0.000  0.000  0.000  0.000  0.000  0.000  0.000  0.000  0.000  0.000  0.001
    6  0.000  0.000  0.000  0.000  0.000  0.000  0.000  0.000  0.000  0.000  0.000  0.000  0.000  0.000  0.000  0.000  0.001
    7  0.000  0.000  0.001  0.003  0.000  0.000  0.000  0.000  0.000  0.000  0.000  0.000  0.000  0.000  0.000  0.000  0.004
    8  0.000  0.071  0.073  0.007  0.000  0.000  0.000  0.000  0.000  0.000  0.000  0.000  0.000  0.000  0.000  0.000  0.152
    9  0.000  0.005  0.077  0.032  0.000  0.000  0.000  0.000  0.000  0.000  0.000  0.000  0.000  0.000  0.000  0.000  0.114
   10  0.000  0.000  0.002  0.010  0.000  0.000  0.000  0.000  0.000  0.000  0.000  0.000  0.000  0.000  0.000  0.000  0.013
   11  0.000  0.000  0.005  0.002  0.000  0.000  0.000  0.000  0.000  0.000  0.000  0.000  0.000  0.000  0.000  0.000  0.007
   12  0.000  0.002  0.000  0.006  0.000  0.000  0.000  0.000  0.000  0.000  0.000  0.000  0.000  0.000  0.000  0.000  0.008
   13  0.000  0.002  0.004  0.006  0.000  0.000  0.000  0.000  0.000  0.000  0.000  0.000  0.000  0.000  0.000  0.000  0.013
   14  0.000  0.000  0.003  0.002  0.000  0.000  0.000  0.000  0.000  0.000  0.000  0.000  0.000  0.000  0.000  0.000  0.004
   15  0.000  0.024  0.005  0.003  0.000  0.000  0.000  0.000  0.000  0.000  0.000  0.000  0.000  0.000  0.000  0.000  0.033
   16  0.000  0.001  0.007  0.001  0.000  0.000  0.000  0.000  0.000  0.000  0.000  0.000  0.000  0.000  0.000  0.000  0.009
   17  0.000  0.034  0.008  0.057  0.000  0.000  0.000  0.000  0.000  0.000  0.000  0.000  0.000  0.000  0.000  0.000  0.099
   18  0.000  0.000  0.002  0.003  0.000  0.000  0.000  0.000  0.000  0.000  0.000  0.000  0.000  0.000  0.000  0.000  0.005
   19  0.005  0.001  0.000  0.000  0.014  0.000  0.025  0.010  0.005  0.000  0.000  0.000  0.000  0.000  0.000  0.000  0.060
   20  0.003  0.001  0.000  0.000  0.001  0.021  0.000  0.010  0.001  0.000  0.000  0.000  0.000  0.000  0.000  0.000  0.039
tot    0.011  0.141  0.190  0.137  0.073  0.030  0.098  0.024  0.015  0.000  0.000  0.001  0.000  0.000  0.000  0.001  0.721
```

In LAK, on a 5×4×2 mesh, the highest filled level is at 2.0295 eV. The settings and the last cycles are below, and then, as a sample of VASP's projections, those of the highest filled band at the first k-point. The atoms are 2 Li, 2 Ag, 2 In, 12 I, 2 Au, in that order.

```
ENCUT = 500
ISMEAR = 0
SIGMA = 0.03
METAGGA = LAK
LORBIT = 1
RWIGS = 1.28 1.45 1.42 1.39 1.36

       N       E                     dE             d eps       ncg     rms          rms(c)
DAV:  10     0.611236219267E+03   -0.17312E-03   -0.14650E-03  8430   0.181E-01    0.151E-01
DAV:  11     0.611236211095E+03   -0.81715E-05   -0.45954E-05  4815   0.618E-02
   1 F= 0.61123621E+03 E0= 0.61123621E+03  d E =-.745921E-19

band    96 # energy    1.76112605 # occ.  2.00000000
ion      s     py     pz     px    dxy    dyz    dz2    dxz  x2-y2  fy3x2   fxyz   fyz2    fz3   fxz2   fzx2    fx3    tot
    1  0.000  0.000  0.000  0.000  0.000  0.000  0.000  0.000  0.000  0.000  0.000  0.000  0.000  0.000  0.000  0.000  0.001
    2  0.000  0.000  0.000  0.000  0.000  0.000  0.000  0.000  0.000  0.000  0.000  0.000  0.000  0.000  0.000  0.000  0.001
    3  0.001  0.000  0.001  0.002  0.014  0.005  0.058  0.002  0.000  0.000  0.000  0.000  0.000  0.000  0.000  0.000  0.084
    4  0.000  0.001  0.000  0.001  0.037  0.003  0.013  0.000  0.008  0.000  0.000  0.000  0.000  0.000  0.000  0.000  0.065
    5  0.000  0.000  0.000  0.000  0.000  0.000  0.000  0.000  0.000  0.000  0.000  0.000  0.000  0.000  0.000  0.000  0.002
    6  0.000  0.000  0.000  0.000  0.000  0.000  0.000  0.000  0.000  0.000  0.000  0.000  0.000  0.000  0.000  0.000  0.001
    7  0.000  0.000  0.001  0.004  0.000  0.000  0.000  0.000  0.000  0.000  0.000  0.000  0.000  0.000  0.000  0.000  0.005
    8  0.000  0.069  0.068  0.009  0.000  0.000  0.000  0.000  0.000  0.000  0.000  0.000  0.000  0.000  0.000  0.000  0.147
    9  0.000  0.005  0.077  0.035  0.000  0.000  0.000  0.000  0.000  0.000  0.000  0.000  0.000  0.000  0.000  0.000  0.117
   10  0.000  0.000  0.002  0.012  0.000  0.000  0.000  0.000  0.000  0.000  0.000  0.000  0.000  0.000  0.000  0.000  0.015
   11  0.000  0.000  0.005  0.002  0.000  0.000  0.000  0.000  0.000  0.000  0.000  0.000  0.000  0.000  0.000  0.000  0.007
   12  0.000  0.002  0.000  0.007  0.000  0.000  0.000  0.000  0.000  0.000  0.000  0.000  0.000  0.000  0.000  0.000  0.009
   13  0.001  0.002  0.004  0.008  0.000  0.000  0.000  0.000  0.000  0.000  0.000  0.000  0.000  0.000  0.000  0.000  0.014
   14  0.000  0.000  0.002  0.002  0.000  0.000  0.000  0.000  0.000  0.000  0.000  0.000  0.000  0.000  0.000  0.000  0.004
   15  0.000  0.021  0.005  0.004  0.000  0.000  0.000  0.000  0.000  0.000  0.000  0.000  0.000  0.000  0.000  0.000  0.030
   16  0.000  0.001  0.007  0.001  0.000  0.000  0.000  0.000  0.000  0.000  0.000  0.000  0.000  0.000  0.000  0.000  0.009
   17  0.000  0.032  0.007  0.059  0.000  0.000  0.000  0.000  0.000  0.000  0.000  0.000  0.000  0.000  0.000  0.000  0.098
   18  0.000  0.000  0.002  0.004  0.000  0.000  0.000  0.000  0.000  0.000  0.000  0.000  0.000  0.000  0.000  0.000  0.006
   19  0.006  0.001  0.000  0.000  0.014  0.000  0.026  0.010  0.004  0.000  0.000  0.000  0.000  0.000  0.000  0.000  0.062
   20  0.003  0.001  0.000  0.000  0.001  0.022  0.000  0.010  0.001  0.000  0.000  0.000  0.000  0.000  0.000  0.000  0.038
tot    0.012  0.134  0.182  0.151  0.067  0.030  0.099  0.022  0.014  0.000  0.000  0.001  0.000  0.000  0.000  0.001  0.715
```

The filled states of r²SCAN, per eV and atom, summed from VASP's projections with a Gaussian of standard deviation 0.15 eV, and the two spectra in barns per eV and atom, are below. Rows with next to no filled states are left out.

| Binding energy (eV) | Li s | Li p | Ag s | Ag p | Ag d | In s | In p | In d | I s | I p | I d | Au s | Au p | Au d | At 1.5 keV | At 6 keV |
| --- | --- | --- | --- | --- | --- | --- | --- | --- | --- | --- | --- | --- | --- | --- | --- | --- |
| -0.4 | 0.000 | 0.000 | 0.000 | 0.000 | 0.000 | 0.000 | 0.000 | 0.000 | 0.000 | 0.001 | 0.000 | 0.000 | 0.000 | 0.000 | 30.9 | 1.08 |
| -0.2 | 0.000 | 0.000 | 0.000 | 0.000 | 0.005 | 0.000 | 0.000 | 0.000 | 0.000 | 0.015 | 0.000 | 0.001 | 0.000 | 0.005 | 126 | 4.43 |
| 0.0 | 0.000 | 0.000 | 0.000 | 0.001 | 0.033 | 0.000 | 0.000 | 0.000 | 0.000 | 0.097 | 0.000 | 0.004 | 0.000 | 0.032 | 323 | 11.5 |
| 0.2 | 0.000 | 0.000 | 0.001 | 0.002 | 0.069 | 0.000 | 0.000 | 0.001 | 0.001 | 0.220 | 0.001 | 0.012 | 0.001 | 0.079 | 569 | 20.6 |
| 0.4 | 0.000 | 0.001 | 0.001 | 0.003 | 0.075 | 0.000 | 0.001 | 0.001 | 0.001 | 0.301 | 0.001 | 0.014 | 0.002 | 0.094 | 779 | 29 |
| 0.6 | 0.000 | 0.002 | 0.001 | 0.005 | 0.074 | 0.000 | 0.001 | 0.003 | 0.001 | 0.460 | 0.001 | 0.008 | 0.002 | 0.081 | 951 | 36.6 |
| 0.8 | 0.001 | 0.003 | 0.001 | 0.007 | 0.074 | 0.000 | 0.002 | 0.004 | 0.002 | 0.631 | 0.001 | 0.006 | 0.002 | 0.084 | 1100 | 43.4 |
| 1.0 | 0.001 | 0.005 | 0.001 | 0.008 | 0.075 | 0.001 | 0.003 | 0.004 | 0.002 | 0.693 | 0.001 | 0.006 | 0.003 | 0.094 | 1190 | 47.3 |
| 1.2 | 0.001 | 0.008 | 0.001 | 0.008 | 0.071 | 0.001 | 0.004 | 0.004 | 0.003 | 0.655 | 0.001 | 0.006 | 0.004 | 0.092 | 1200 | 47.9 |
| 1.4 | 0.001 | 0.011 | 0.002 | 0.007 | 0.071 | 0.001 | 0.006 | 0.004 | 0.004 | 0.609 | 0.001 | 0.005 | 0.005 | 0.092 | 1220 | 48.1 |
| 1.6 | 0.002 | 0.013 | 0.002 | 0.005 | 0.085 | 0.001 | 0.009 | 0.006 | 0.004 | 0.620 | 0.002 | 0.005 | 0.006 | 0.115 | 1320 | 50.9 |
| 1.8 | 0.004 | 0.010 | 0.003 | 0.005 | 0.108 | 0.001 | 0.013 | 0.007 | 0.005 | 0.605 | 0.002 | 0.005 | 0.007 | 0.181 | 1510 | 56.5 |
| 2.0 | 0.006 | 0.006 | 0.003 | 0.005 | 0.132 | 0.001 | 0.013 | 0.006 | 0.005 | 0.515 | 0.002 | 0.006 | 0.007 | 0.297 | 1740 | 62.8 |
| 2.2 | 0.007 | 0.004 | 0.005 | 0.005 | 0.166 | 0.001 | 0.017 | 0.004 | 0.005 | 0.416 | 0.002 | 0.008 | 0.007 | 0.399 | 1940 | 67.4 |
| 2.4 | 0.006 | 0.003 | 0.007 | 0.005 | 0.232 | 0.001 | 0.028 | 0.004 | 0.007 | 0.399 | 0.002 | 0.009 | 0.006 | 0.405 | 2040 | 67.7 |
| 2.6 | 0.004 | 0.003 | 0.007 | 0.005 | 0.294 | 0.001 | 0.036 | 0.003 | 0.007 | 0.394 | 0.003 | 0.007 | 0.006 | 0.319 | 2000 | 62.6 |
| 2.8 | 0.002 | 0.003 | 0.005 | 0.004 | 0.331 | 0.001 | 0.038 | 0.003 | 0.006 | 0.364 | 0.003 | 0.005 | 0.004 | 0.208 | 1920 | 55.7 |
| 3.0 | 0.002 | 0.003 | 0.006 | 0.004 | 0.478 | 0.001 | 0.033 | 0.002 | 0.005 | 0.335 | 0.003 | 0.006 | 0.004 | 0.159 | 1950 | 51.3 |
| 3.2 | 0.003 | 0.003 | 0.008 | 0.004 | 0.588 | 0.001 | 0.023 | 0.002 | 0.005 | 0.297 | 0.003 | 0.008 | 0.005 | 0.185 | 1950 | 48.6 |
| 3.4 | 0.002 | 0.001 | 0.007 | 0.004 | 0.458 | 0.001 | 0.012 | 0.001 | 0.004 | 0.212 | 0.002 | 0.008 | 0.005 | 0.179 | 1800 | 44.7 |
| 3.6 | 0.001 | 0.001 | 0.006 | 0.004 | 0.343 | 0.001 | 0.006 | 0.000 | 0.003 | 0.163 | 0.003 | 0.009 | 0.004 | 0.196 | 1600 | 41.2 |
| 3.8 | 0.001 | 0.001 | 0.009 | 0.004 | 0.329 | 0.001 | 0.003 | 0.000 | 0.003 | 0.149 | 0.003 | 0.008 | 0.003 | 0.234 | 1440 | 38.3 |
| 4.0 | 0.001 | 0.000 | 0.015 | 0.003 | 0.257 | 0.000 | 0.001 | 0.000 | 0.003 | 0.124 | 0.003 | 0.004 | 0.002 | 0.197 | 1180 | 32.5 |
| 4.2 | 0.000 | 0.000 | 0.016 | 0.002 | 0.130 | 0.000 | 0.000 | 0.000 | 0.002 | 0.085 | 0.002 | 0.001 | 0.001 | 0.138 | 825 | 23.8 |
| 4.4 | 0.000 | 0.000 | 0.012 | 0.002 | 0.054 | 0.000 | 0.000 | 0.000 | 0.001 | 0.051 | 0.002 | 0.001 | 0.000 | 0.088 | 502 | 15.6 |
| 4.6 | 0.000 | 0.000 | 0.003 | 0.000 | 0.012 | 0.000 | 0.000 | 0.000 | 0.002 | 0.026 | 0.001 | 0.004 | 0.000 | 0.034 | 343 | 12.2 |
| 4.8 | 0.000 | 0.000 | 0.001 | 0.001 | 0.013 | 0.002 | 0.000 | 0.000 | 0.010 | 0.080 | 0.003 | 0.020 | 0.000 | 0.078 | 374 | 15 |
| 5.0 | 0.000 | 0.000 | 0.003 | 0.001 | 0.023 | 0.016 | 0.000 | 0.000 | 0.018 | 0.127 | 0.004 | 0.031 | 0.000 | 0.106 | 447 | 19.2 |
| 5.2 | 0.000 | 0.000 | 0.002 | 0.001 | 0.016 | 0.096 | 0.000 | 0.000 | 0.025 | 0.138 | 0.004 | 0.016 | 0.000 | 0.052 | 421 | 19.6 |
| 5.4 | 0.000 | 0.001 | 0.001 | 0.000 | 0.005 | 0.138 | 0.000 | 0.000 | 0.026 | 0.127 | 0.004 | 0.003 | 0.000 | 0.008 | 296 | 15 |
| 5.6 | 0.000 | 0.000 | 0.000 | 0.000 | 0.001 | 0.041 | 0.000 | 0.000 | 0.007 | 0.036 | 0.001 | 0.000 | 0.000 | 0.001 | 146 | 7.81 |
| 5.8 | 0.000 | 0.000 | 0.000 | 0.000 | 0.000 | 0.002 | 0.000 | 0.000 | 0.000 | 0.002 | 0.000 | 0.000 | 0.000 | 0.000 | 45.8 | 2.52 |
| 11.4 | 0.000 | 0.000 | 0.000 | 0.000 | 0.000 | 0.000 | 0.000 | 0.000 | 0.001 | 0.000 | 0.000 | 0.000 | 0.000 | 0.000 | 60.7 | 3.74 |
| 11.6 | 0.000 | 0.000 | 0.000 | 0.000 | 0.000 | 0.000 | 0.000 | 0.003 | 0.046 | 0.000 | 0.000 | 0.000 | 0.000 | 0.000 | 267 | 16.5 |
| 11.8 | 0.000 | 0.001 | 0.000 | 0.000 | 0.000 | 0.000 | 0.005 | 0.026 | 0.468 | 0.000 | 0.000 | 0.000 | 0.000 | 0.000 | 675 | 41.8 |
| 12.0 | 0.001 | 0.002 | 0.001 | 0.001 | 0.001 | 0.001 | 0.011 | 0.057 | 1.070 | 0.001 | 0.000 | 0.000 | 0.001 | 0.000 | 1030 | 64.3 |
| 12.2 | 0.001 | 0.001 | 0.001 | 0.001 | 0.002 | 0.004 | 0.006 | 0.030 | 0.806 | 0.002 | 0.000 | 0.000 | 0.003 | 0.001 | 1070 | 68.6 |
| 12.4 | 0.001 | 0.001 | 0.002 | 0.002 | 0.003 | 0.014 | 0.001 | 0.005 | 0.751 | 0.004 | 0.000 | 0.003 | 0.004 | 0.005 | 943 | 62.1 |
| 12.6 | 0.001 | 0.001 | 0.002 | 0.002 | 0.003 | 0.014 | 0.000 | 0.002 | 0.701 | 0.004 | 0.000 | 0.006 | 0.002 | 0.009 | 747 | 50 |
| 12.8 | 0.000 | 0.000 | 0.002 | 0.001 | 0.001 | 0.004 | 0.000 | 0.001 | 0.337 | 0.002 | 0.000 | 0.005 | 0.000 | 0.007 | 467 | 31.3 |
| 13.0 | 0.000 | 0.000 | 0.001 | 0.000 | 0.000 | 0.001 | 0.000 | 0.000 | 0.083 | 0.001 | 0.000 | 0.002 | 0.000 | 0.002 | 205 | 13.7 |
| 13.2 | 0.000 | 0.000 | 0.000 | 0.000 | 0.000 | 0.000 | 0.000 | 0.000 | 0.007 | 0.000 | 0.000 | 0.000 | 0.000 | 0.000 | 59.8 | 3.99 |
| 14.4 | 0.000 | 0.000 | 0.000 | 0.000 | 0.000 | 0.000 | 0.000 | 0.007 | 0.000 | 0.000 | 0.000 | 0.000 | 0.000 | 0.000 | 429 | 5.48 |
| 14.6 | 0.000 | 0.000 | 0.000 | 0.000 | 0.000 | 0.000 | 0.000 | 0.204 | 0.000 | 0.000 | 0.000 | 0.000 | 0.000 | 0.000 | 1600 | 20.6 |
| 14.8 | 0.000 | 0.000 | 0.000 | 0.000 | 0.000 | 0.000 | 0.000 | 1.249 | 0.010 | 0.002 | 0.000 | 0.000 | 0.000 | 0.000 | 3460 | 44.7 |
| 15.0 | 0.000 | 0.000 | 0.000 | 0.000 | 0.000 | 0.000 | 0.001 | 2.104 | 0.040 | 0.006 | 0.001 | 0.000 | 0.000 | 0.000 | 4360 | 56.7 |
| 15.2 | 0.000 | 0.000 | 0.000 | 0.000 | 0.000 | 0.000 | 0.001 | 1.043 | 0.028 | 0.004 | 0.001 | 0.000 | 0.000 | 0.000 | 3190 | 41.8 |
| 15.4 | 0.000 | 0.000 | 0.000 | 0.000 | 0.000 | 0.000 | 0.000 | 0.114 | 0.003 | 0.000 | 0.000 | 0.000 | 0.000 | 0.000 | 1340 | 17.7 |
| 15.6 | 0.000 | 0.000 | 0.000 | 0.000 | 0.000 | 0.000 | 0.000 | 0.002 | 0.000 | 0.000 | 0.000 | 0.000 | 0.000 | 0.000 | 320 | 4.23 |

The peaks at 1.5 keV are below. A peak's place in LAK is the energy that has the same share of the electrons above it.

| Phase | Binding energy (eV) | In LAK (eV) | Height (b/eV per atom) | Made of |
| --- | --- | --- | --- | --- |
| F1-1 | 2.4 ± <0.1 | 2.4 | 2040 | Au d 49%, Ag d 25%, I p 23% |
| F1-1 | 12.1 ± <0.1 | 12.1 | 1090 | I s 88% |
| F1-1 | 15.0 ± 0.2 | 15.2 | 4360 | In d 99% |

### LiInAgAuI6, polymorph F1, ordering S9

In r²SCAN, on a 5×4×2 mesh, the highest filled level is at 1.7229 eV. The settings and the last cycles are below, and then, as a sample of VASP's projections, those of the highest filled band at the first k-point. The atoms are 2 Li, 2 Ag, 2 In, 12 I, 2 Au, in that order.

```
ENCUT = 500
ISMEAR = 0
SIGMA = 0.03
METAGGA = R2SCAN
LORBIT = 1
RWIGS = 1.28 1.45 1.42 1.39 1.36

       N       E                     dE             d eps       ncg     rms          rms(c)
DAV:   9    -0.498711688607E+03    0.10074E-04   -0.24305E-04  8475   0.131E-01    0.315E-02
DAV:  10    -0.498711691991E+03   -0.33838E-05   -0.32643E-05  4215   0.312E-02
   1 F= -.49871169E+03 E0= -.49871169E+03  d E =-.741388E-19

band    96 # energy    1.54465325 # occ.  2.00000000
ion      s     py     pz     px    dxy    dyz    dz2    dxz  x2-y2  fy3x2   fxyz   fyz2    fz3   fxz2   fzx2    fx3    tot
    1  0.000  0.000  0.000  0.000  0.000  0.000  0.000  0.000  0.000  0.000  0.000  0.000  0.000  0.000  0.000  0.000  0.001
    2  0.000  0.000  0.000  0.000  0.000  0.000  0.000  0.000  0.000  0.000  0.000  0.000  0.000  0.000  0.000  0.000  0.000
    3  0.000  0.001  0.000  0.001  0.013  0.003  0.018  0.001  0.000  0.000  0.000  0.000  0.000  0.000  0.000  0.000  0.036
    4  0.002  0.000  0.000  0.004  0.006  0.012  0.034  0.000  0.074  0.000  0.000  0.000  0.000  0.000  0.000  0.000  0.134
    5  0.000  0.000  0.000  0.000  0.000  0.000  0.000  0.000  0.000  0.000  0.000  0.000  0.000  0.000  0.000  0.000  0.001
    6  0.000  0.000  0.000  0.000  0.000  0.000  0.000  0.000  0.000  0.000  0.000  0.000  0.000  0.000  0.000  0.000  0.001
    7  0.000  0.002  0.002  0.007  0.000  0.000  0.000  0.000  0.000  0.000  0.000  0.000  0.000  0.000  0.000  0.000  0.012
    8  0.000  0.000  0.000  0.003  0.000  0.000  0.000  0.000  0.000  0.000  0.000  0.000  0.000  0.000  0.000  0.000  0.003
    9  0.000  0.007  0.002  0.011  0.000  0.000  0.000  0.000  0.000  0.000  0.000  0.000  0.000  0.000  0.000  0.000  0.020
   10  0.000  0.001  0.001  0.002  0.000  0.000  0.000  0.000  0.000  0.000  0.000  0.000  0.000  0.000  0.000  0.000  0.004
   11  0.000  0.000  0.000  0.001  0.000  0.000  0.000  0.000  0.000  0.000  0.000  0.000  0.000  0.000  0.000  0.000  0.001
   12  0.000  0.013  0.001  0.030  0.000  0.000  0.000  0.000  0.000  0.000  0.000  0.000  0.000  0.000  0.000  0.000  0.045
   13  0.000  0.000  0.000  0.011  0.000  0.000  0.000  0.000  0.000  0.000  0.000  0.000  0.000  0.000  0.000  0.000  0.012
   14  0.000  0.001  0.048  0.027  0.000  0.000  0.000  0.000  0.000  0.000  0.000  0.000  0.000  0.000  0.000  0.000  0.078
   15  0.000  0.000  0.000  0.001  0.000  0.000  0.000  0.000  0.000  0.000  0.000  0.000  0.000  0.000  0.000  0.000  0.001
   16  0.001  0.007  0.025  0.078  0.000  0.000  0.000  0.000  0.000  0.000  0.000  0.000  0.000  0.000  0.000  0.000  0.111
   17  0.000  0.000  0.000  0.003  0.000  0.000  0.000  0.000  0.000  0.000  0.000  0.000  0.000  0.000  0.000  0.000  0.003
   18  0.000  0.045  0.026  0.094  0.000  0.000  0.000  0.000  0.000  0.000  0.000  0.000  0.000  0.000  0.000  0.000  0.165
   19  0.000  0.003  0.000  0.001  0.001  0.002  0.001  0.003  0.010  0.000  0.000  0.000  0.000  0.000  0.000  0.000  0.022
   20  0.006  0.004  0.000  0.000  0.018  0.002  0.020  0.015  0.009  0.000  0.000  0.000  0.000  0.000  0.000  0.000  0.075
tot    0.010  0.083  0.107  0.274  0.039  0.019  0.074  0.019  0.094  0.000  0.000  0.000  0.000  0.000  0.001  0.001  0.723
```

In LAK, on a 5×4×2 mesh, the highest filled level is at 1.9025 eV. The settings and the last cycles are below, and then, as a sample of VASP's projections, those of the highest filled band at the first k-point. The atoms are 2 Li, 2 Ag, 2 In, 12 I, 2 Au, in that order.

```
ENCUT = 500
ISMEAR = 0
SIGMA = 0.03
METAGGA = LAK
LORBIT = 1
RWIGS = 1.28 1.45 1.42 1.39 1.36

       N       E                     dE             d eps       ncg     rms          rms(c)
DAV:  10     0.611222444633E+03   -0.12566E-03   -0.11914E-03  7530   0.132E-01    0.956E-02
DAV:  11     0.611222437083E+03   -0.75496E-05   -0.53624E-05  4845   0.639E-02
   1 F= 0.61122244E+03 E0= 0.61122244E+03  d E =-.216864E-17

band    96 # energy    1.72446386 # occ.  2.00000000
ion      s     py     pz     px    dxy    dyz    dz2    dxz  x2-y2  fy3x2   fxyz   fyz2    fz3   fxz2   fzx2    fx3    tot
    1  0.000  0.000  0.000  0.000  0.000  0.000  0.000  0.000  0.000  0.000  0.000  0.000  0.000  0.000  0.000  0.000  0.001
    2  0.000  0.000  0.000  0.000  0.000  0.000  0.000  0.000  0.000  0.000  0.000  0.000  0.000  0.000  0.000  0.000  0.000
    3  0.000  0.001  0.000  0.001  0.012  0.003  0.018  0.001  0.000  0.000  0.000  0.000  0.000  0.000  0.000  0.000  0.036
    4  0.002  0.000  0.000  0.004  0.006  0.012  0.034  0.000  0.070  0.000  0.000  0.000  0.000  0.000  0.000  0.000  0.129
    5  0.000  0.000  0.000  0.000  0.000  0.000  0.000  0.000  0.000  0.000  0.000  0.000  0.000  0.000  0.000  0.000  0.001
    6  0.000  0.000  0.000  0.000  0.000  0.000  0.000  0.000  0.000  0.000  0.000  0.000  0.000  0.000  0.000  0.000  0.001
    7  0.000  0.002  0.002  0.008  0.000  0.000  0.000  0.000  0.000  0.000  0.000  0.000  0.000  0.000  0.000  0.000  0.012
    8  0.000  0.000  0.000  0.003  0.000  0.000  0.000  0.000  0.000  0.000  0.000  0.000  0.000  0.000  0.000  0.000  0.003
    9  0.000  0.006  0.001  0.011  0.000  0.000  0.000  0.000  0.000  0.000  0.000  0.000  0.000  0.000  0.000  0.000  0.019
   10  0.000  0.001  0.001  0.002  0.000  0.000  0.000  0.000  0.000  0.000  0.000  0.000  0.000  0.000  0.000  0.000  0.004
   11  0.000  0.000  0.000  0.001  0.000  0.000  0.000  0.000  0.000  0.000  0.000  0.000  0.000  0.000  0.000  0.000  0.002
   12  0.000  0.013  0.001  0.032  0.000  0.000  0.000  0.000  0.000  0.000  0.000  0.000  0.000  0.000  0.000  0.000  0.046
   13  0.000  0.000  0.000  0.012  0.000  0.000  0.000  0.000  0.000  0.000  0.000  0.000  0.000  0.000  0.000  0.000  0.013
   14  0.000  0.002  0.046  0.028  0.000  0.000  0.000  0.000  0.000  0.000  0.000  0.000  0.000  0.000  0.000  0.000  0.076
   15  0.000  0.000  0.000  0.001  0.000  0.000  0.000  0.000  0.000  0.000  0.000  0.000  0.000  0.000  0.000  0.000  0.001
   16  0.001  0.006  0.025  0.080  0.000  0.000  0.000  0.000  0.000  0.000  0.000  0.000  0.000  0.000  0.000  0.000  0.112
   17  0.000  0.000  0.000  0.004  0.000  0.000  0.000  0.000  0.000  0.000  0.000  0.000  0.000  0.000  0.000  0.000  0.004
   18  0.000  0.045  0.024  0.095  0.000  0.000  0.000  0.000  0.000  0.000  0.000  0.000  0.000  0.000  0.000  0.000  0.165
   19  0.000  0.003  0.000  0.001  0.001  0.002  0.001  0.003  0.009  0.000  0.000  0.000  0.000  0.000  0.000  0.000  0.021
   20  0.007  0.004  0.000  0.000  0.018  0.002  0.020  0.014  0.009  0.000  0.000  0.000  0.000  0.000  0.000  0.000  0.074
tot    0.010  0.082  0.102  0.282  0.036  0.019  0.074  0.018  0.090  0.000  0.000  0.000  0.000  0.000  0.001  0.001  0.717
```

The filled states of r²SCAN, per eV and atom, summed from VASP's projections with a Gaussian of standard deviation 0.15 eV, and the two spectra in barns per eV and atom, are below. Rows with next to no filled states are left out.

| Binding energy (eV) | Li s | Li p | Ag s | Ag p | Ag d | In s | In p | In d | I s | I p | I d | Au s | Au p | Au d | At 1.5 keV | At 6 keV |
| --- | --- | --- | --- | --- | --- | --- | --- | --- | --- | --- | --- | --- | --- | --- | --- | --- |
| -0.4 | 0.000 | 0.000 | 0.000 | 0.000 | 0.000 | 0.000 | 0.000 | 0.000 | 0.000 | 0.001 | 0.000 | 0.000 | 0.000 | 0.000 | 38 | 1.34 |
| -0.2 | 0.000 | 0.000 | 0.000 | 0.000 | 0.007 | 0.000 | 0.000 | 0.000 | 0.000 | 0.020 | 0.000 | 0.001 | 0.000 | 0.006 | 148 | 5.24 |
| 0.0 | 0.000 | 0.000 | 0.000 | 0.001 | 0.038 | 0.000 | 0.000 | 0.000 | 0.001 | 0.114 | 0.000 | 0.005 | 0.001 | 0.039 | 364 | 13.1 |
| 0.2 | 0.000 | 0.001 | 0.001 | 0.003 | 0.071 | 0.000 | 0.000 | 0.001 | 0.001 | 0.238 | 0.001 | 0.014 | 0.002 | 0.091 | 618 | 22.5 |
| 0.4 | 0.000 | 0.001 | 0.001 | 0.004 | 0.076 | 0.000 | 0.001 | 0.001 | 0.001 | 0.313 | 0.001 | 0.014 | 0.002 | 0.101 | 824 | 30.7 |
| 0.6 | 0.000 | 0.002 | 0.001 | 0.006 | 0.082 | 0.000 | 0.001 | 0.003 | 0.001 | 0.475 | 0.001 | 0.007 | 0.002 | 0.084 | 994 | 38 |
| 0.8 | 0.001 | 0.003 | 0.001 | 0.008 | 0.087 | 0.000 | 0.002 | 0.004 | 0.002 | 0.644 | 0.001 | 0.006 | 0.002 | 0.090 | 1130 | 44.3 |
| 1.0 | 0.001 | 0.005 | 0.002 | 0.008 | 0.077 | 0.001 | 0.003 | 0.004 | 0.002 | 0.677 | 0.001 | 0.006 | 0.003 | 0.095 | 1190 | 47.3 |
| 1.2 | 0.001 | 0.008 | 0.001 | 0.007 | 0.068 | 0.001 | 0.003 | 0.004 | 0.003 | 0.643 | 0.001 | 0.006 | 0.004 | 0.084 | 1210 | 48 |
| 1.4 | 0.001 | 0.012 | 0.002 | 0.006 | 0.079 | 0.001 | 0.006 | 0.004 | 0.004 | 0.636 | 0.001 | 0.005 | 0.005 | 0.095 | 1270 | 49.8 |
| 1.6 | 0.003 | 0.013 | 0.002 | 0.005 | 0.102 | 0.001 | 0.010 | 0.007 | 0.004 | 0.656 | 0.002 | 0.005 | 0.007 | 0.135 | 1420 | 54.4 |
| 1.8 | 0.005 | 0.010 | 0.003 | 0.005 | 0.124 | 0.001 | 0.013 | 0.008 | 0.004 | 0.620 | 0.002 | 0.006 | 0.007 | 0.213 | 1630 | 60.1 |
| 2.0 | 0.006 | 0.006 | 0.004 | 0.005 | 0.147 | 0.001 | 0.013 | 0.006 | 0.004 | 0.480 | 0.002 | 0.006 | 0.006 | 0.343 | 1810 | 64.7 |
| 2.2 | 0.007 | 0.003 | 0.005 | 0.005 | 0.172 | 0.001 | 0.018 | 0.004 | 0.005 | 0.374 | 0.002 | 0.008 | 0.005 | 0.412 | 1920 | 66 |
| 2.4 | 0.005 | 0.003 | 0.006 | 0.004 | 0.216 | 0.001 | 0.031 | 0.003 | 0.007 | 0.380 | 0.002 | 0.008 | 0.005 | 0.348 | 1930 | 63.6 |
| 2.6 | 0.003 | 0.003 | 0.006 | 0.004 | 0.275 | 0.001 | 0.040 | 0.003 | 0.007 | 0.389 | 0.003 | 0.005 | 0.005 | 0.271 | 1910 | 59.5 |
| 2.8 | 0.002 | 0.003 | 0.005 | 0.004 | 0.375 | 0.001 | 0.040 | 0.003 | 0.006 | 0.382 | 0.003 | 0.005 | 0.005 | 0.211 | 1940 | 55.8 |
| 3.0 | 0.003 | 0.003 | 0.007 | 0.004 | 0.490 | 0.001 | 0.031 | 0.002 | 0.006 | 0.347 | 0.003 | 0.007 | 0.006 | 0.197 | 1980 | 52.7 |
| 3.2 | 0.003 | 0.002 | 0.008 | 0.004 | 0.523 | 0.001 | 0.019 | 0.001 | 0.005 | 0.282 | 0.003 | 0.008 | 0.006 | 0.176 | 1940 | 48.7 |
| 3.4 | 0.002 | 0.001 | 0.007 | 0.004 | 0.481 | 0.001 | 0.009 | 0.001 | 0.004 | 0.201 | 0.003 | 0.009 | 0.004 | 0.177 | 1810 | 44.8 |
| 3.6 | 0.001 | 0.001 | 0.008 | 0.004 | 0.400 | 0.001 | 0.006 | 0.000 | 0.003 | 0.168 | 0.003 | 0.010 | 0.003 | 0.210 | 1650 | 41.9 |
| 3.8 | 0.001 | 0.001 | 0.013 | 0.004 | 0.325 | 0.000 | 0.003 | 0.000 | 0.003 | 0.157 | 0.003 | 0.006 | 0.003 | 0.229 | 1420 | 37.7 |
| 4.0 | 0.001 | 0.000 | 0.015 | 0.002 | 0.192 | 0.000 | 0.001 | 0.000 | 0.002 | 0.112 | 0.003 | 0.003 | 0.002 | 0.180 | 1070 | 29.9 |
| 4.2 | 0.000 | 0.000 | 0.015 | 0.002 | 0.092 | 0.000 | 0.000 | 0.000 | 0.002 | 0.072 | 0.002 | 0.001 | 0.001 | 0.121 | 686 | 20.4 |
| 4.4 | 0.000 | 0.000 | 0.009 | 0.001 | 0.038 | 0.000 | 0.000 | 0.000 | 0.001 | 0.037 | 0.001 | 0.001 | 0.000 | 0.059 | 402 | 12.9 |
| 4.6 | 0.000 | 0.000 | 0.002 | 0.000 | 0.008 | 0.000 | 0.000 | 0.000 | 0.003 | 0.029 | 0.001 | 0.006 | 0.000 | 0.031 | 303 | 11.2 |
| 4.8 | 0.000 | 0.000 | 0.001 | 0.001 | 0.015 | 0.002 | 0.000 | 0.000 | 0.011 | 0.089 | 0.003 | 0.022 | 0.000 | 0.084 | 369 | 15.1 |
| 5.0 | 0.000 | 0.000 | 0.003 | 0.001 | 0.023 | 0.023 | 0.000 | 0.000 | 0.017 | 0.125 | 0.004 | 0.028 | 0.000 | 0.096 | 443 | 19.3 |
| 5.2 | 0.000 | 0.000 | 0.002 | 0.001 | 0.015 | 0.115 | 0.000 | 0.000 | 0.027 | 0.148 | 0.004 | 0.014 | 0.000 | 0.044 | 409 | 19.3 |
| 5.4 | 0.000 | 0.001 | 0.001 | 0.000 | 0.005 | 0.126 | 0.000 | 0.000 | 0.023 | 0.116 | 0.003 | 0.002 | 0.000 | 0.007 | 278 | 14.1 |
| 5.6 | 0.000 | 0.000 | 0.000 | 0.000 | 0.001 | 0.028 | 0.000 | 0.000 | 0.005 | 0.025 | 0.001 | 0.000 | 0.000 | 0.001 | 128 | 6.8 |
| 5.8 | 0.000 | 0.000 | 0.000 | 0.000 | 0.000 | 0.001 | 0.000 | 0.000 | 0.000 | 0.001 | 0.000 | 0.000 | 0.000 | 0.000 | 36.3 | 1.99 |
| 11.4 | 0.000 | 0.000 | 0.000 | 0.000 | 0.000 | 0.000 | 0.000 | 0.000 | 0.002 | 0.000 | 0.000 | 0.000 | 0.000 | 0.000 | 78.7 | 4.85 |
| 11.6 | 0.000 | 0.000 | 0.000 | 0.000 | 0.000 | 0.000 | 0.001 | 0.004 | 0.071 | 0.000 | 0.000 | 0.000 | 0.000 | 0.000 | 319 | 19.7 |
| 11.8 | 0.001 | 0.001 | 0.000 | 0.000 | 0.000 | 0.000 | 0.006 | 0.032 | 0.583 | 0.001 | 0.000 | 0.000 | 0.000 | 0.000 | 743 | 46.1 |
| 12.0 | 0.001 | 0.002 | 0.001 | 0.001 | 0.001 | 0.001 | 0.010 | 0.056 | 1.079 | 0.001 | 0.000 | 0.000 | 0.001 | 0.000 | 1060 | 66.5 |
| 12.2 | 0.001 | 0.001 | 0.001 | 0.002 | 0.002 | 0.005 | 0.004 | 0.024 | 0.773 | 0.002 | 0.000 | 0.001 | 0.003 | 0.001 | 1070 | 68.4 |
| 12.4 | 0.001 | 0.001 | 0.002 | 0.002 | 0.003 | 0.015 | 0.001 | 0.004 | 0.772 | 0.004 | 0.000 | 0.003 | 0.004 | 0.006 | 919 | 60.7 |
| 12.6 | 0.001 | 0.001 | 0.002 | 0.002 | 0.003 | 0.013 | 0.000 | 0.001 | 0.637 | 0.004 | 0.000 | 0.006 | 0.002 | 0.009 | 702 | 47 |
| 12.8 | 0.000 | 0.000 | 0.002 | 0.001 | 0.001 | 0.003 | 0.000 | 0.000 | 0.280 | 0.002 | 0.000 | 0.005 | 0.000 | 0.006 | 416 | 27.9 |
| 13.0 | 0.000 | 0.000 | 0.001 | 0.000 | 0.000 | 0.000 | 0.000 | 0.000 | 0.067 | 0.000 | 0.000 | 0.001 | 0.000 | 0.002 | 175 | 11.7 |
| 13.2 | 0.000 | 0.000 | 0.000 | 0.000 | 0.000 | 0.000 | 0.000 | 0.000 | 0.006 | 0.000 | 0.000 | 0.000 | 0.000 | 0.000 | 49.4 | 3.3 |
| 14.4 | 0.000 | 0.000 | 0.000 | 0.000 | 0.000 | 0.000 | 0.000 | 0.012 | 0.000 | 0.000 | 0.000 | 0.000 | 0.000 | 0.000 | 528 | 6.74 |
| 14.6 | 0.000 | 0.000 | 0.000 | 0.000 | 0.000 | 0.000 | 0.000 | 0.282 | 0.001 | 0.000 | 0.000 | 0.000 | 0.000 | 0.000 | 1830 | 23.5 |
| 14.8 | 0.000 | 0.000 | 0.000 | 0.000 | 0.000 | 0.000 | 0.000 | 1.435 | 0.014 | 0.002 | 0.001 | 0.000 | 0.000 | 0.000 | 3680 | 47.6 |
| 15.0 | 0.000 | 0.000 | 0.000 | 0.000 | 0.000 | 0.000 | 0.001 | 2.070 | 0.042 | 0.006 | 0.002 | 0.000 | 0.000 | 0.000 | 4320 | 56.2 |
| 15.2 | 0.000 | 0.000 | 0.000 | 0.000 | 0.000 | 0.000 | 0.000 | 0.850 | 0.023 | 0.003 | 0.001 | 0.000 | 0.000 | 0.000 | 2940 | 38.5 |
| 15.4 | 0.000 | 0.000 | 0.000 | 0.000 | 0.000 | 0.000 | 0.000 | 0.074 | 0.002 | 0.000 | 0.000 | 0.000 | 0.000 | 0.000 | 1150 | 15.1 |
| 15.6 | 0.000 | 0.000 | 0.000 | 0.000 | 0.000 | 0.000 | 0.000 | 0.001 | 0.000 | 0.000 | 0.000 | 0.000 | 0.000 | 0.000 | 252 | 3.33 |

The peaks at 1.5 keV are below. A peak's place in LAK is the energy that has the same share of the electrons above it.

| Phase | Binding energy (eV) | In LAK (eV) | Height (b/eV per atom) | Made of |
| --- | --- | --- | --- | --- |
| S9 | 3.0 ± <0.1 | 3.0 | 1980 | Ag d 50%, Au d 28%, I p 19% |
| S9 | 5.0 ± 0.1 | 4.9 | 443 | Au d 44%, I p 30% |
| S9 | 12.1 ± <0.1 | 12.1 | 1100 | I s 89% |
| S9 | 15.0 ± 0.2 | 15.2 | 4320 | In d 99% |

### InAgI4, a competing phase

In r²SCAN, on a 5×5×5 mesh, the highest filled level is at 1.5556 eV. The settings and the last cycles are below, and then, as a sample of VASP's projections, those of the highest filled band at the first k-point. The atoms are 1 Ag, 1 In, 4 I, in that order.

```
ENCUT = 500
ISMEAR = 0
SIGMA = 0.03
METAGGA = R2SCAN
LORBIT = 1
RWIGS = 1.45 1.42 1.39

       N       E                     dE             d eps       ncg     rms          rms(c)
DAV:   8    -0.143314842281E+03    0.28110E-04   -0.81927E-05  2555   0.268E-01    0.918E-02
DAV:   9    -0.143314841157E+03    0.11238E-05   -0.33644E-05  1817   0.734E-02
   1 F= -.14331484E+03 E0= -.14331484E+03  d E =-.214547E-40

band    30 # energy    1.55556164 # occ.  2.00000000
ion      s     py     pz     px    dxy    dyz    dz2    dxz  x2-y2  fy3x2   fxyz   fyz2    fz3   fxz2   fzx2    fx3    tot
    1 -0.000  0.000  0.003  0.000  0.137  0.000  0.000  0.000  0.002  0.000  0.000  0.000  0.001  0.000  0.000  0.000  0.143
    2  0.000  0.000  0.000  0.000  0.010  0.000  0.000  0.000  0.000  0.000  0.000  0.000  0.001  0.000  0.000  0.000  0.012
    3  0.000  0.001  0.135  0.001  0.000  0.000  0.000  0.000  0.000  0.000  0.000  0.000  0.000  0.000  0.000  0.000  0.137
    4  0.000  0.001  0.135  0.001  0.000  0.000  0.000  0.000  0.000  0.000  0.000  0.000  0.000  0.000  0.000  0.000  0.137
    5  0.000  0.001  0.135  0.001  0.000  0.000  0.000  0.000  0.000  0.000  0.000  0.000  0.000  0.000  0.000  0.000  0.137
    6  0.000  0.001  0.135  0.001  0.000  0.000  0.000  0.000  0.000  0.000  0.000  0.000  0.000  0.000  0.000  0.000  0.137
tot    0.001  0.004  0.542  0.004  0.148  0.000  0.001  0.000  0.002  0.000  0.000  0.000  0.002  0.000  0.000  0.000  0.704
```

In LAK, on a 5×5×5 mesh, the highest filled level is at 1.7427 eV. The settings and the last cycles are below, and then, as a sample of VASP's projections, those of the highest filled band at the first k-point. The atoms are 1 Ag, 1 In, 4 I, in that order.

```
ENCUT = 500
ISMEAR = 0
SIGMA = 0.03
METAGGA = LAK
LORBIT = 1
RWIGS = 1.45 1.42 1.39

       N       E                     dE             d eps       ncg     rms          rms(c)
DAV:  10     0.189056058012E+03   -0.39896E-04   -0.44252E-04  2878   0.298E-01    0.588E-02
DAV:  11     0.189056056646E+03   -0.13662E-05   -0.65568E-06  1190   0.396E-02
   1 F= 0.18905606E+03 E0= 0.18905606E+03  d E =-.289888E-23

band    30 # energy    1.74265146 # occ.  2.00000000
ion      s     py     pz     px    dxy    dyz    dz2    dxz  x2-y2  fy3x2   fxyz   fyz2    fz3   fxz2   fzx2    fx3    tot
    1  0.000  0.000  0.003  0.000  0.134  0.000  0.000  0.000  0.001  0.000  0.000  0.000  0.001  0.000  0.000  0.000  0.139
    2  0.000  0.000  0.001  0.000  0.011  0.000  0.000  0.000  0.000  0.000  0.000  0.000  0.001  0.000  0.000  0.000  0.012
    3  0.000  0.001  0.134  0.001  0.000  0.000  0.000  0.000  0.000  0.000  0.000  0.000  0.000  0.000  0.000  0.000  0.137
    4  0.000  0.001  0.135  0.001  0.000  0.000  0.000  0.000  0.000  0.000  0.000  0.000  0.000  0.000  0.000  0.000  0.137
    5  0.000  0.001  0.134  0.001  0.000  0.000  0.000  0.000  0.000  0.000  0.000  0.000  0.000  0.000  0.000  0.000  0.137
    6  0.000  0.001  0.134  0.001  0.000  0.000  0.000  0.000  0.000  0.000  0.000  0.000  0.000  0.000  0.000  0.000  0.137
tot    0.001  0.004  0.541  0.004  0.145  0.000  0.001  0.000  0.002  0.000  0.000  0.000  0.002  0.000  0.000  0.000  0.700
```

The filled states of r²SCAN, per eV and atom, summed from VASP's projections with a Gaussian of standard deviation 0.15 eV, and the two spectra in barns per eV and atom, are below. Rows with next to no filled states are left out.

| Binding energy (eV) | Ag s | Ag p | Ag d | In s | In p | In d | I s | I p | I d | At 1.5 keV | At 6 keV |
| --- | --- | --- | --- | --- | --- | --- | --- | --- | --- | --- | --- |
| -0.4 | 0.000 | 0.000 | 0.000 | 0.000 | 0.000 | 0.000 | 0.000 | 0.001 | 0.000 | 41.5 | 1.39 |
| -0.2 | 0.000 | 0.000 | 0.007 | 0.000 | 0.000 | 0.000 | 0.000 | 0.023 | 0.000 | 196 | 6.55 |
| 0.0 | 0.000 | 0.004 | 0.066 | 0.000 | 0.001 | 0.002 | 0.000 | 0.213 | 0.001 | 570 | 18.9 |
| 0.2 | 0.000 | 0.016 | 0.221 | 0.001 | 0.003 | 0.006 | 0.001 | 0.649 | 0.002 | 1050 | 34.6 |
| 0.4 | 0.001 | 0.021 | 0.288 | 0.002 | 0.004 | 0.006 | 0.002 | 0.787 | 0.003 | 1340 | 44 |
| 0.6 | 0.002 | 0.016 | 0.234 | 0.002 | 0.004 | 0.006 | 0.003 | 0.680 | 0.003 | 1350 | 44.9 |
| 0.8 | 0.002 | 0.015 | 0.196 | 0.002 | 0.006 | 0.006 | 0.003 | 0.673 | 0.003 | 1270 | 43.5 |
| 1.0 | 0.002 | 0.016 | 0.156 | 0.002 | 0.010 | 0.007 | 0.005 | 0.690 | 0.003 | 1220 | 42.8 |
| 1.2 | 0.003 | 0.015 | 0.180 | 0.002 | 0.015 | 0.008 | 0.006 | 0.679 | 0.003 | 1190 | 41.4 |
| 1.4 | 0.003 | 0.012 | 0.203 | 0.003 | 0.016 | 0.008 | 0.007 | 0.607 | 0.003 | 1100 | 37.1 |
| 1.6 | 0.002 | 0.008 | 0.158 | 0.002 | 0.015 | 0.006 | 0.005 | 0.408 | 0.002 | 972 | 31.4 |
| 1.8 | 0.005 | 0.004 | 0.170 | 0.001 | 0.029 | 0.005 | 0.006 | 0.334 | 0.002 | 963 | 29.6 |
| 2.0 | 0.010 | 0.004 | 0.258 | 0.002 | 0.053 | 0.007 | 0.009 | 0.455 | 0.003 | 1100 | 32.4 |
| 2.2 | 0.013 | 0.006 | 0.280 | 0.002 | 0.055 | 0.007 | 0.009 | 0.486 | 0.004 | 1270 | 34.7 |
| 2.4 | 0.014 | 0.006 | 0.375 | 0.002 | 0.037 | 0.005 | 0.006 | 0.369 | 0.003 | 1520 | 36 |
| 2.6 | 0.020 | 0.004 | 0.692 | 0.004 | 0.024 | 0.004 | 0.007 | 0.308 | 0.004 | 1980 | 40.6 |
| 2.8 | 0.033 | 0.004 | 0.956 | 0.006 | 0.025 | 0.004 | 0.011 | 0.405 | 0.005 | 2520 | 49 |
| 3.0 | 0.035 | 0.007 | 1.143 | 0.005 | 0.028 | 0.005 | 0.013 | 0.517 | 0.006 | 2860 | 55.7 |
| 3.2 | 0.027 | 0.009 | 1.108 | 0.003 | 0.035 | 0.005 | 0.008 | 0.548 | 0.006 | 2700 | 53.9 |
| 3.4 | 0.027 | 0.007 | 0.709 | 0.001 | 0.039 | 0.003 | 0.003 | 0.465 | 0.005 | 1960 | 40.8 |
| 3.6 | 0.015 | 0.002 | 0.212 | 0.000 | 0.017 | 0.001 | 0.001 | 0.184 | 0.002 | 1010 | 22.1 |
| 3.8 | 0.002 | 0.000 | 0.018 | 0.000 | 0.002 | 0.000 | 0.000 | 0.021 | 0.000 | 340 | 7.86 |
| 4.0 | 0.000 | 0.000 | 0.000 | 0.000 | 0.000 | 0.000 | 0.000 | 0.001 | 0.000 | 70.7 | 1.71 |
| 4.8 | 0.000 | 0.000 | 0.001 | 0.010 | 0.000 | 0.000 | 0.002 | 0.009 | 0.000 | 104 | 5.62 |
| 5.0 | 0.001 | 0.001 | 0.010 | 0.115 | 0.000 | 0.000 | 0.019 | 0.099 | 0.003 | 250 | 13.5 |
| 5.2 | 0.003 | 0.002 | 0.021 | 0.247 | 0.000 | 0.000 | 0.041 | 0.213 | 0.006 | 330 | 17.9 |
| 5.4 | 0.001 | 0.001 | 0.008 | 0.100 | 0.000 | 0.000 | 0.016 | 0.087 | 0.003 | 238 | 12.9 |
| 5.6 | 0.000 | 0.000 | 0.001 | 0.008 | 0.000 | 0.000 | 0.001 | 0.007 | 0.000 | 94.2 | 5.1 |
| 11.4 | 0.000 | 0.000 | 0.000 | 0.000 | 0.000 | 0.001 | 0.022 | 0.000 | 0.000 | 280 | 17 |
| 11.6 | 0.001 | 0.002 | 0.002 | 0.000 | 0.004 | 0.024 | 0.402 | 0.001 | 0.000 | 847 | 51.5 |
| 11.8 | 0.004 | 0.006 | 0.009 | 0.001 | 0.015 | 0.091 | 1.537 | 0.002 | 0.000 | 1450 | 88.7 |
| 12.0 | 0.005 | 0.005 | 0.007 | 0.003 | 0.013 | 0.079 | 1.357 | 0.002 | 0.000 | 1490 | 91.6 |
| 12.2 | 0.002 | 0.002 | 0.003 | 0.016 | 0.003 | 0.017 | 0.577 | 0.002 | 0.000 | 1050 | 66.1 |
| 12.4 | 0.002 | 0.002 | 0.002 | 0.027 | 0.000 | 0.003 | 0.539 | 0.003 | 0.000 | 633 | 41.6 |
| 12.6 | 0.001 | 0.001 | 0.001 | 0.011 | 0.000 | 0.001 | 0.231 | 0.001 | 0.000 | 337 | 22.7 |
| 12.8 | 0.000 | 0.000 | 0.000 | 0.002 | 0.000 | 0.000 | 0.031 | 0.000 | 0.000 | 128 | 8.7 |
| 13.0 | 0.000 | 0.000 | 0.000 | 0.000 | 0.000 | 0.000 | 0.001 | 0.000 | 0.000 | 30.4 | 2.07 |
| 14.2 | 0.000 | 0.000 | 0.000 | 0.000 | 0.000 | 0.025 | 0.000 | 0.000 | 0.000 | 954 | 12.2 |
| 14.4 | 0.000 | 0.000 | 0.000 | 0.000 | 0.000 | 0.540 | 0.001 | 0.000 | 0.000 | 3200 | 41.1 |
| 14.6 | 0.000 | 0.000 | 0.000 | 0.000 | 0.000 | 2.483 | 0.025 | 0.004 | 0.001 | 6230 | 80.8 |
| 14.8 | 0.000 | 0.000 | 0.000 | 0.000 | 0.001 | 3.384 | 0.076 | 0.011 | 0.003 | 7120 | 93 |
| 15.0 | 0.000 | 0.000 | 0.000 | 0.000 | 0.001 | 1.321 | 0.039 | 0.005 | 0.001 | 4740 | 62.2 |
| 15.2 | 0.000 | 0.000 | 0.000 | 0.000 | 0.000 | 0.107 | 0.003 | 0.000 | 0.000 | 1810 | 23.9 |
| 15.4 | 0.000 | 0.000 | 0.000 | 0.000 | 0.000 | 0.002 | 0.000 | 0.000 | 0.000 | 389 | 5.15 |

The peaks at 1.5 keV are below. A peak's place in LAK is the energy that has the same share of the electrons above it.

| Phase | Binding energy (eV) | In LAK (eV) | Height (b/eV per atom) | Made of |
| --- | --- | --- | --- | --- |
| InAgI4 | 0.5 ± <0.1 | 0.5 | 1370 | I p 59%, Ag d 38% |
| InAgI4 | 3.0 ± <0.1 | 3.0 | 2860 | Ag d 78%, I p 19% |
| InAgI4 | 5.2 ± 0.1 | 5.1 | 330 | I p 45%, In s 38% |
| InAgI4 | 11.9 ± <0.1 | 11.9 | 1560 | I s 85%, In d 13% |
| InAgI4 | 14.7 ± 0.2 | 14.9 | 7120 | In d 99% |

### LiAuI4, a competing phase

In r²SCAN, on a 6×4×2 mesh, the highest filled level is at 2.4651 eV. The settings and the last cycles are below, and then, as a sample of VASP's projections, those of the highest filled band at the first k-point. The atoms are 2 Li, 8 I, 2 Au, in that order.

```
ENCUT = 500
ISMEAR = 0
SIGMA = 0.03
METAGGA = R2SCAN
LORBIT = 1
RWIGS = 1.28 1.39 1.36

       N       E                     dE             d eps       ncg     rms          rms(c)
DAV:  10    -0.310768627192E+03   -0.87548E-05   -0.38243E-04  4306   0.999E-02    0.808E-02
DAV:  11    -0.310768623084E+03    0.41080E-05   -0.60130E-06  1992   0.311E-02
   1 F= -.31076862E+03 E0= -.31076862E+03  d E =-.284838E-63

band    50 # energy    2.46514854 # occ.  2.00000000
ion      s     py     pz     px    dxy    dyz    dz2    dxz  x2-y2  fy3x2   fxyz   fyz2    fz3   fxz2   fzx2    fx3    tot
    1  0.000  0.000  0.002  0.000  0.000  0.000  0.000  0.000  0.000  0.000  0.000  0.000  0.000  0.000  0.000  0.000  0.003
    2  0.000  0.000  0.002  0.000  0.000  0.000  0.000  0.000  0.000  0.000  0.000  0.000  0.000  0.000  0.000  0.000  0.003
    3  0.001  0.003  0.096  0.002  0.000  0.000  0.000  0.000  0.000  0.000  0.000  0.000  0.000  0.000  0.000  0.000  0.102
    4  0.001  0.003  0.096  0.002  0.000  0.000  0.000  0.000  0.000  0.000  0.000  0.000  0.000  0.000  0.000  0.000  0.102
    5  0.001  0.003  0.096  0.002  0.000  0.000  0.000  0.000  0.000  0.000  0.000  0.000  0.000  0.000  0.000  0.000  0.102
    6  0.001  0.003  0.096  0.002  0.000  0.000  0.000  0.000  0.000  0.000  0.000  0.000  0.000  0.000  0.000  0.000  0.102
    7  0.000  0.001  0.061  0.000  0.000  0.000  0.000  0.000  0.000  0.000  0.000  0.000  0.000  0.000  0.000  0.000  0.063
    8  0.000  0.001  0.061  0.000  0.000  0.000  0.000  0.000  0.000  0.000  0.000  0.000  0.000  0.000  0.000  0.000  0.063
    9  0.000  0.001  0.061  0.000  0.000  0.000  0.000  0.000  0.000  0.000  0.000  0.000  0.000  0.000  0.000  0.000  0.063
   10  0.000  0.001  0.061  0.000  0.000  0.000  0.000  0.000  0.000  0.000  0.000  0.000  0.000  0.000  0.000  0.000  0.063
   11  0.000  0.002  0.004  0.000  0.000  0.000  0.000  0.000  0.000  0.000  0.000  0.000  0.001  0.000  0.000  0.001  0.009
   12  0.000  0.002  0.004  0.000  0.000  0.000  0.000  0.000  0.000  0.000  0.000  0.000  0.001  0.000  0.000  0.001  0.009
tot    0.003  0.024  0.642  0.010  0.000  0.000  0.000  0.001  0.000  0.000  0.001  0.000  0.002  0.001  0.000  0.002  0.686
```

In LAK, on a 6×4×2 mesh, the highest filled level is at 2.7025 eV. The settings and the last cycles are below, and then, as a sample of VASP's projections, those of the highest filled band at the first k-point. The atoms are 2 Li, 8 I, 2 Au, in that order.

```
ENCUT = 500
ISMEAR = 0
SIGMA = 0.03
METAGGA = LAK
LORBIT = 1
RWIGS = 1.28 1.39 1.36

       N       E                     dE             d eps       ncg     rms          rms(c)
DAV:  10     0.367430008961E+03   -0.84365E-05   -0.16007E-04  4136   0.641E-02    0.142E-01
DAV:  11     0.367430005332E+03   -0.36289E-05   -0.51608E-06  1920   0.294E-02
   1 F= 0.36743001E+03 E0= 0.36743001E+03  d E =-.339820E-62

band    50 # energy    2.70253815 # occ.  2.00000000
ion      s     py     pz     px    dxy    dyz    dz2    dxz  x2-y2  fy3x2   fxyz   fyz2    fz3   fxz2   fzx2    fx3    tot
    1  0.000  0.000  0.002  0.000  0.000  0.000  0.000  0.000  0.000  0.000  0.000  0.000  0.000  0.000  0.000  0.000  0.003
    2  0.000  0.000  0.002  0.000  0.000  0.000  0.000  0.000  0.000  0.000  0.000  0.000  0.000  0.000  0.000  0.000  0.003
    3  0.001  0.003  0.093  0.000  0.000  0.000  0.000  0.000  0.000  0.000  0.000  0.000  0.000  0.000  0.000  0.000  0.098
    4  0.001  0.003  0.093  0.000  0.000  0.000  0.000  0.000  0.000  0.000  0.000  0.000  0.000  0.000  0.000  0.000  0.098
    5  0.001  0.003  0.093  0.000  0.000  0.000  0.000  0.000  0.000  0.000  0.000  0.000  0.000  0.000  0.000  0.000  0.098
    6  0.001  0.003  0.093  0.000  0.000  0.000  0.000  0.000  0.000  0.000  0.000  0.000  0.000  0.000  0.000  0.000  0.098
    7  0.000  0.002  0.064  0.000  0.000  0.000  0.000  0.000  0.000  0.000  0.000  0.000  0.000  0.000  0.000  0.000  0.067
    8  0.000  0.002  0.064  0.000  0.000  0.000  0.000  0.000  0.000  0.000  0.000  0.000  0.000  0.000  0.000  0.000  0.067
    9  0.000  0.002  0.064  0.000  0.000  0.000  0.000  0.000  0.000  0.000  0.000  0.000  0.000  0.000  0.000  0.000  0.067
   10  0.000  0.002  0.064  0.000  0.000  0.000  0.000  0.000  0.000  0.000  0.000  0.000  0.000  0.000  0.000  0.000  0.067
   11  0.000  0.002  0.005  0.001  0.000  0.000  0.000  0.000  0.000  0.000  0.000  0.000  0.001  0.000  0.000  0.001  0.011
   12  0.000  0.002  0.005  0.001  0.000  0.000  0.000  0.000  0.000  0.000  0.000  0.000  0.001  0.000  0.000  0.001  0.011
tot    0.003  0.027  0.642  0.005  0.000  0.000  0.000  0.001  0.000  0.000  0.001  0.000  0.002  0.001  0.000  0.002  0.685
```

The filled states of r²SCAN, per eV and atom, summed from VASP's projections with a Gaussian of standard deviation 0.15 eV, and the two spectra in barns per eV and atom, are below. Rows with next to no filled states are left out.

| Binding energy (eV) | Li s | Li p | I s | I p | I d | Au s | Au p | Au d | At 1.5 keV | At 6 keV |
| --- | --- | --- | --- | --- | --- | --- | --- | --- | --- | --- |
| -0.4 | 0.000 | 0.000 | 0.000 | 0.002 | 0.000 | 0.000 | 0.000 | 0.000 | 41 | 1.88 |
| -0.2 | 0.000 | 0.000 | 0.000 | 0.040 | 0.000 | 0.000 | 0.000 | 0.003 | 174 | 7.94 |
| 0.0 | 0.000 | 0.001 | 0.001 | 0.274 | 0.000 | 0.001 | 0.002 | 0.019 | 466 | 21.3 |
| 0.2 | 0.000 | 0.004 | 0.002 | 0.699 | 0.002 | 0.002 | 0.005 | 0.050 | 842 | 38.5 |
| 0.4 | 0.001 | 0.007 | 0.003 | 0.902 | 0.003 | 0.004 | 0.007 | 0.069 | 1120 | 51.1 |
| 0.6 | 0.001 | 0.009 | 0.004 | 0.897 | 0.004 | 0.007 | 0.008 | 0.085 | 1210 | 55.1 |
| 0.8 | 0.001 | 0.010 | 0.005 | 0.817 | 0.004 | 0.007 | 0.008 | 0.091 | 1160 | 52.5 |
| 1.0 | 0.002 | 0.010 | 0.005 | 0.685 | 0.004 | 0.005 | 0.007 | 0.080 | 1020 | 45.9 |
| 1.2 | 0.002 | 0.010 | 0.005 | 0.536 | 0.003 | 0.003 | 0.007 | 0.065 | 861 | 38.8 |
| 1.4 | 0.002 | 0.010 | 0.005 | 0.465 | 0.003 | 0.002 | 0.007 | 0.066 | 755 | 33.8 |
| 1.6 | 0.004 | 0.008 | 0.006 | 0.394 | 0.002 | 0.002 | 0.006 | 0.072 | 710 | 31.5 |
| 1.8 | 0.008 | 0.006 | 0.008 | 0.380 | 0.002 | 0.002 | 0.006 | 0.096 | 705 | 31 |
| 2.0 | 0.011 | 0.004 | 0.008 | 0.362 | 0.002 | 0.002 | 0.009 | 0.107 | 698 | 30.6 |
| 2.2 | 0.008 | 0.003 | 0.005 | 0.316 | 0.002 | 0.003 | 0.013 | 0.082 | 692 | 30.7 |
| 2.4 | 0.006 | 0.003 | 0.008 | 0.432 | 0.002 | 0.005 | 0.026 | 0.074 | 733 | 32.9 |
| 2.6 | 0.004 | 0.003 | 0.008 | 0.447 | 0.003 | 0.008 | 0.031 | 0.079 | 818 | 36.4 |
| 2.8 | 0.002 | 0.003 | 0.007 | 0.351 | 0.002 | 0.017 | 0.025 | 0.159 | 954 | 41.1 |
| 3.0 | 0.001 | 0.003 | 0.007 | 0.292 | 0.002 | 0.034 | 0.019 | 0.296 | 1080 | 44.9 |
| 3.2 | 0.000 | 0.002 | 0.006 | 0.228 | 0.001 | 0.044 | 0.012 | 0.345 | 989 | 40.5 |
| 3.4 | 0.000 | 0.001 | 0.002 | 0.095 | 0.000 | 0.017 | 0.005 | 0.135 | 752 | 30.1 |
| 3.6 | 0.000 | 0.000 | 0.000 | 0.022 | 0.000 | 0.002 | 0.001 | 0.071 | 905 | 34.4 |
| 3.8 | 0.000 | 0.000 | 0.001 | 0.056 | 0.003 | 0.001 | 0.000 | 0.577 | 1670 | 62 |
| 4.0 | 0.001 | 0.001 | 0.002 | 0.122 | 0.006 | 0.002 | 0.001 | 1.209 | 2150 | 79.9 |
| 4.2 | 0.000 | 0.000 | 0.001 | 0.055 | 0.003 | 0.001 | 0.001 | 0.519 | 1680 | 62.6 |
| 4.4 | 0.000 | 0.000 | 0.001 | 0.016 | 0.001 | 0.001 | 0.000 | 0.105 | 1140 | 42.7 |
| 4.6 | 0.001 | 0.001 | 0.007 | 0.086 | 0.005 | 0.011 | 0.000 | 0.417 | 1290 | 49.8 |
| 4.8 | 0.001 | 0.001 | 0.024 | 0.205 | 0.010 | 0.046 | 0.000 | 0.641 | 1680 | 66 |
| 5.0 | 0.001 | 0.001 | 0.039 | 0.266 | 0.010 | 0.072 | 0.000 | 0.487 | 1770 | 70.6 |
| 5.2 | 0.001 | 0.001 | 0.033 | 0.247 | 0.010 | 0.042 | 0.000 | 0.551 | 1520 | 60.6 |
| 5.4 | 0.000 | 0.000 | 0.013 | 0.114 | 0.005 | 0.012 | 0.000 | 0.290 | 974 | 38.5 |
| 5.6 | 0.000 | 0.000 | 0.002 | 0.015 | 0.001 | 0.001 | 0.000 | 0.039 | 404 | 15.8 |
| 5.8 | 0.000 | 0.000 | 0.000 | 0.001 | 0.000 | 0.000 | 0.000 | 0.001 | 100 | 3.91 |
| 11.4 | 0.000 | 0.000 | 0.005 | 0.000 | 0.000 | 0.000 | 0.000 | 0.000 | 129 | 8.73 |
| 11.6 | 0.000 | 0.000 | 0.154 | 0.000 | 0.000 | 0.000 | 0.001 | 0.004 | 479 | 32.3 |
| 11.8 | 0.000 | 0.001 | 0.966 | 0.003 | 0.000 | 0.000 | 0.007 | 0.022 | 1020 | 69.2 |
| 12.0 | 0.001 | 0.002 | 1.504 | 0.004 | 0.000 | 0.001 | 0.012 | 0.028 | 1310 | 89 |
| 12.2 | 0.001 | 0.001 | 0.876 | 0.003 | 0.000 | 0.003 | 0.007 | 0.012 | 1110 | 75.8 |
| 12.4 | 0.000 | 0.001 | 0.497 | 0.003 | 0.000 | 0.011 | 0.002 | 0.007 | 772 | 52.6 |
| 12.6 | 0.001 | 0.001 | 0.468 | 0.004 | 0.000 | 0.017 | 0.000 | 0.007 | 536 | 36.5 |
| 12.8 | 0.001 | 0.000 | 0.275 | 0.002 | 0.000 | 0.010 | 0.000 | 0.004 | 340 | 23.2 |
| 13.0 | 0.000 | 0.000 | 0.077 | 0.001 | 0.000 | 0.003 | 0.000 | 0.001 | 160 | 10.9 |
| 13.2 | 0.000 | 0.000 | 0.007 | 0.000 | 0.000 | 0.000 | 0.000 | 0.000 | 50.1 | 3.42 |

The peaks at 1.5 keV are below. A peak's place in LAK is the energy that has the same share of the electrons above it.

| Phase | Binding energy (eV) | In LAK (eV) | Height (b/eV per atom) | Made of |
| --- | --- | --- | --- | --- |
| LiAuI4 | 0.6 ± <0.1 | 0.6 | 1210 | I p 80%, Au d 18% |
| LiAuI4 | 3.0 ± <0.1 | 3.0 | 1080 | Au d 64%, I p 31% |
| LiAuI4 | 4.0 ± <0.1 | 4.0 | 2150 | Au d 96% |
| LiAuI4 | 5.0 ± <0.1 | 5.0 | 1770 | Au d 81%, I p 15% |
| LiAuI4 | 12.0 ± <0.1 | 12.0 | 1310 | I s 95% |

### LiI, a competing phase

In r²SCAN, on a 7×7×4 mesh, the highest filled level is at -0.0069 eV. The settings and the last cycles are below, and then, as a sample of VASP's projections, those of the highest filled band at the first k-point. The atoms are 2 Li, 2 I, in that order.

```
ENCUT = 500
ISMEAR = 0
SIGMA = 0.03
METAGGA = R2SCAN
LORBIT = 1
RWIGS = 1.28 1.39

       N       E                     dE             d eps       ncg     rms          rms(c)
DAV:   8    -0.629572693529E+02   -0.85480E-05   -0.34087E-07   568   0.510E-03    0.193E-03
DAV:   9    -0.629572677916E+02    0.15613E-05   -0.45131E-08   552   0.141E-03
   1 F= -.62957268E+02 E0= -.62957268E+02  d E =-.960912E-28

band    10 # energy   -0.00687876 # occ.  2.00000000
ion      s     py     pz     px    dxy    dyz    dz2    dxz  x2-y2    tot
    1  0.000  0.000  0.006  0.000  0.000  0.000  0.006  0.000  0.000  0.013
    2  0.000  0.000  0.006  0.000  0.000  0.000  0.006  0.000  0.000  0.013
    3  0.000  0.000  0.310  0.000  0.000  0.000  0.000  0.000  0.000  0.310
    4  0.000  0.000  0.310  0.000  0.000  0.000  0.000  0.000  0.000  0.310
tot    0.000  0.000  0.632  0.000  0.000  0.000  0.013  0.000  0.000  0.645
```

In LAK, on a 7×7×4 mesh, the highest filled level is at 0.1056 eV. The settings and the last cycles are below, and then, as a sample of VASP's projections, those of the highest filled band at the first k-point. The atoms are 2 Li, 2 I, in that order.

```
ENCUT = 500
ISMEAR = 0
SIGMA = 0.03
METAGGA = LAK
LORBIT = 1
RWIGS = 1.28 1.39

       N       E                     dE             d eps       ncg     rms          rms(c)
DAV:  10     0.535801291036E+02    0.14141E-04   -0.92161E-07   620   0.979E-03    0.392E-04
DAV:  11     0.535801297118E+02    0.60827E-06   -0.68861E-08   512   0.260E-03
   1 F= 0.53580130E+02 E0= 0.53580130E+02  d E =-.137057E-28

band    10 # energy    0.10557111 # occ.  2.00000000
ion      s     py     pz     px    dxy    dyz    dz2    dxz  x2-y2    tot
    1  0.000  0.000  0.007  0.000  0.000  0.000  0.006  0.000  0.000  0.013
    2  0.000  0.000  0.007  0.000  0.000  0.000  0.006  0.000  0.000  0.013
    3  0.000  0.000  0.307  0.000  0.000  0.000  0.000  0.000  0.000  0.307
    4  0.000  0.000  0.307  0.000  0.000  0.000  0.000  0.000  0.000  0.307
tot    0.000  0.000  0.628  0.000  0.000  0.000  0.013  0.000  0.000  0.641
```

The filled states of r²SCAN, per eV and atom, summed from VASP's projections with a Gaussian of standard deviation 0.15 eV, and the two spectra in barns per eV and atom, are below. Rows with next to no filled states are left out.

| Binding energy (eV) | Li s | Li p | Li d | I s | I p | At 1.5 keV | At 6 keV |
| --- | --- | --- | --- | --- | --- | --- | --- |
| -0.2 | 0.000 | 0.000 | 0.000 | 0.000 | 0.010 | 68.7 | 3.23 |
| 0.0 | 0.000 | 0.003 | 0.002 | 0.000 | 0.102 | 242 | 11.4 |
| 0.2 | 0.001 | 0.018 | 0.007 | 0.000 | 0.432 | 582 | 27.4 |
| 0.4 | 0.003 | 0.048 | 0.014 | 0.001 | 0.973 | 981 | 46.1 |
| 0.6 | 0.008 | 0.070 | 0.016 | 0.001 | 1.255 | 1190 | 56.1 |
| 0.8 | 0.011 | 0.060 | 0.012 | 0.002 | 0.998 | 1130 | 53.2 |
| 1.0 | 0.016 | 0.051 | 0.007 | 0.001 | 0.792 | 958 | 45 |
| 1.2 | 0.023 | 0.041 | 0.006 | 0.003 | 0.701 | 801 | 37.6 |
| 1.4 | 0.028 | 0.027 | 0.004 | 0.004 | 0.543 | 691 | 32.5 |
| 1.6 | 0.035 | 0.021 | 0.003 | 0.004 | 0.514 | 656 | 30.8 |
| 1.8 | 0.048 | 0.028 | 0.003 | 0.004 | 0.651 | 645 | 30.3 |
| 2.0 | 0.042 | 0.026 | 0.002 | 0.002 | 0.551 | 524 | 24.6 |
| 2.2 | 0.016 | 0.009 | 0.001 | 0.001 | 0.197 | 297 | 13.9 |
| 2.4 | 0.002 | 0.001 | 0.000 | 0.000 | 0.025 | 108 | 5.07 |
| 2.6 | 0.000 | 0.000 | 0.000 | 0.000 | 0.001 | 24.4 | 1.15 |
| 10.6 | 0.000 | 0.000 | 0.000 | 0.006 | 0.000 | 146 | 10.1 |
| 10.8 | 0.000 | 0.002 | 0.001 | 0.187 | 0.000 | 530 | 36.7 |
| 11.0 | 0.004 | 0.012 | 0.004 | 1.176 | 0.000 | 1080 | 74.7 |
| 11.2 | 0.009 | 0.014 | 0.005 | 1.614 | 0.000 | 1250 | 86.6 |
| 11.4 | 0.006 | 0.004 | 0.001 | 0.623 | 0.000 | 841 | 58.2 |
| 11.6 | 0.001 | 0.000 | 0.000 | 0.088 | 0.000 | 334 | 23.1 |
| 11.8 | 0.000 | 0.000 | 0.000 | 0.004 | 0.000 | 79.8 | 5.52 |

The peaks at 1.5 keV are below. A peak's place in LAK is the energy that has the same share of the electrons above it.

| Phase | Binding energy (eV) | In LAK (eV) | Height (b/eV per atom) | Made of |
| --- | --- | --- | --- | --- |
| LiI | 0.6 ± <0.1 | 0.6 | 1190 | I p 100% |
| LiI | 11.2 ± <0.1 | 11.2 | 1250 | I s 100% |

### Au, a competing phase

In r²SCAN, on a 16×16×16 mesh, the Fermi level is at 8.4047 eV. The settings and the last cycles are below, and then, as a sample of VASP's projections, those of the highest filled band at the first k-point. The atoms are 1 Au, in that order.

```
ENCUT = 500
ISMEAR = 0
SIGMA = 0.1
METAGGA = R2SCAN
LORBIT = 1
RWIGS = 1.36

       N       E                     dE             d eps       ncg     rms          rms(c)
DAV:   6    -0.498871970980E+02   -0.29542E-05   -0.63013E-07  5930   0.192E-02    0.152E-03
DAV:   7    -0.498871971951E+02   -0.97067E-07   -0.12618E-07  3438   0.574E-03
   1 F= -.49887197E+02 E0= -.49886600E+02  d E =-.119536E-02

band    10 # energy    5.03746413 # occ.  2.00000000
ion      s     py     pz     px    dxy    dyz    dz2    dxz  x2-y2  fy3x2   fxyz   fyz2    fz3   fxz2   fzx2    fx3    tot
    1  0.000  0.000  0.000  0.000  0.000  0.000  0.922  0.000  0.011  0.000  0.000  0.000  0.000  0.000  0.000  0.000  0.933
```

In LAK, on a 16×16×16 mesh, the Fermi level is at 8.8358 eV. The settings and the last cycles are below, and then, as a sample of VASP's projections, those of the highest filled band at the first k-point. The atoms are 1 Au, in that order.

```
ENCUT = 500
ISMEAR = 0
SIGMA = 0.1
METAGGA = LAK
LORBIT = 1
RWIGS = 1.36

       N       E                     dE             d eps       ncg     rms          rms(c)
DAV:   6     0.565319766975E+02   -0.15720E-04   -0.30006E-05  7826   0.779E-02    0.438E-03
DAV:   7     0.565319768091E+02    0.11156E-06   -0.20762E-07  3802   0.164E-02
   1 F= 0.56531977E+02 E0= 0.56532601E+02  d E =-.124794E-02

band    10 # energy    5.32888820 # occ.  2.00000000
ion      s     py     pz     px    dxy    dyz    dz2    dxz  x2-y2  fy3x2   fxyz   fyz2    fz3   fxz2   fzx2    fx3    tot
    1  0.000  0.000  0.000  0.000  0.000  0.000  0.934  0.000  0.000  0.000  0.000  0.000  0.000  0.000  0.000  0.000  0.934
```

The filled states of r²SCAN, per eV and atom, summed from VASP's projections with a Gaussian of standard deviation 0.15 eV, and the two spectra in barns per eV and atom, are below. Rows with next to no filled states are left out.

| Binding energy (eV) | Au s | Au p | Au d | Au f | At 1.5 keV | At 6 keV |
| --- | --- | --- | --- | --- | --- | --- |
| -0.4 | 0.000 | 0.000 | 0.001 | 0.000 | 30.7 | 1.31 |
| -0.2 | 0.004 | 0.003 | 0.014 | 0.000 | 118 | 5.04 |
| 0.0 | 0.022 | 0.018 | 0.077 | 0.000 | 286 | 12.2 |
| 0.2 | 0.049 | 0.044 | 0.183 | 0.001 | 437 | 18.7 |
| 0.4 | 0.044 | 0.042 | 0.156 | 0.001 | 435 | 18.6 |
| 0.6 | 0.021 | 0.024 | 0.072 | 0.001 | 339 | 14.5 |
| 0.8 | 0.014 | 0.013 | 0.058 | 0.000 | 346 | 14.4 |
| 1.0 | 0.032 | 0.022 | 0.167 | 0.001 | 511 | 20.7 |
| 1.2 | 0.046 | 0.028 | 0.290 | 0.001 | 647 | 25.9 |
| 1.4 | 0.027 | 0.021 | 0.193 | 0.000 | 672 | 26.4 |
| 1.6 | 0.009 | 0.010 | 0.121 | 0.000 | 1010 | 38.3 |
| 1.8 | 0.011 | 0.009 | 0.552 | 0.001 | 2240 | 83.3 |
| 2.0 | 0.028 | 0.019 | 1.650 | 0.003 | 4070 | 151 |
| 2.2 | 0.022 | 0.017 | 2.299 | 0.004 | 5300 | 195 |
| 2.4 | 0.009 | 0.013 | 1.968 | 0.005 | 5320 | 196 |
| 2.6 | 0.008 | 0.017 | 1.671 | 0.005 | 4750 | 175 |
| 2.8 | 0.011 | 0.020 | 1.398 | 0.005 | 4360 | 161 |
| 3.0 | 0.017 | 0.028 | 1.611 | 0.007 | 4360 | 161 |
| 3.2 | 0.017 | 0.032 | 1.552 | 0.006 | 4540 | 168 |
| 3.4 | 0.021 | 0.039 | 1.767 | 0.008 | 4740 | 176 |
| 3.6 | 0.019 | 0.038 | 1.814 | 0.008 | 4700 | 174 |
| 3.8 | 0.014 | 0.038 | 1.477 | 0.006 | 4400 | 164 |
| 4.0 | 0.023 | 0.050 | 1.419 | 0.006 | 4310 | 161 |
| 4.2 | 0.036 | 0.058 | 1.544 | 0.006 | 4730 | 177 |
| 4.4 | 0.033 | 0.064 | 2.048 | 0.007 | 5460 | 203 |
| 4.6 | 0.031 | 0.062 | 2.290 | 0.007 | 5820 | 217 |
| 4.8 | 0.038 | 0.060 | 1.992 | 0.006 | 5520 | 206 |
| 5.0 | 0.033 | 0.050 | 1.682 | 0.006 | 4950 | 184 |
| 5.2 | 0.022 | 0.045 | 1.590 | 0.006 | 4490 | 167 |
| 5.4 | 0.016 | 0.048 | 1.501 | 0.005 | 4070 | 152 |
| 5.6 | 0.015 | 0.046 | 1.261 | 0.004 | 3600 | 134 |
| 5.8 | 0.022 | 0.039 | 1.060 | 0.003 | 3230 | 121 |
| 6.0 | 0.039 | 0.034 | 1.058 | 0.003 | 3160 | 119 |
| 6.2 | 0.070 | 0.033 | 1.172 | 0.003 | 3310 | 125 |
| 6.4 | 0.112 | 0.035 | 1.261 | 0.003 | 3420 | 131 |
| 6.6 | 0.145 | 0.033 | 1.204 | 0.003 | 3220 | 124 |
| 6.8 | 0.166 | 0.031 | 0.939 | 0.002 | 2640 | 103 |
| 7.0 | 0.162 | 0.025 | 0.560 | 0.001 | 1860 | 74.8 |
| 7.2 | 0.150 | 0.020 | 0.331 | 0.001 | 1170 | 48.9 |
| 7.4 | 0.112 | 0.013 | 0.168 | 0.000 | 677 | 29.7 |
| 7.6 | 0.096 | 0.012 | 0.063 | 0.000 | 363 | 17.3 |
| 7.8 | 0.080 | 0.010 | 0.026 | 0.000 | 193 | 10.3 |
| 8.0 | 0.052 | 0.006 | 0.010 | 0.000 | 114 | 6.82 |
| 8.2 | 0.060 | 0.006 | 0.008 | 0.000 | 83.1 | 5.41 |
| 8.4 | 0.058 | 0.005 | 0.005 | 0.000 | 67.5 | 4.6 |
| 8.6 | 0.040 | 0.003 | 0.002 | 0.000 | 53.8 | 3.8 |
| 8.8 | 0.042 | 0.003 | 0.001 | 0.000 | 44.6 | 3.25 |
| 9.0 | 0.040 | 0.002 | 0.001 | 0.000 | 37.7 | 2.8 |
| 9.2 | 0.028 | 0.001 | 0.000 | 0.000 | 30.3 | 2.29 |
| 9.4 | 0.027 | 0.001 | 0.000 | 0.000 | 23.4 | 1.78 |
| 9.6 | 0.017 | 0.000 | 0.000 | 0.000 | 16.1 | 1.24 |

The peaks at 1.5 keV are below. A peak's place in LAK is the energy that has the same share of the electrons above it.

| Phase | Binding energy (eV) | In LAK (eV) | Height (b/eV per atom) | Made of |
| --- | --- | --- | --- | --- |
| Au | 2.3 ± 0.1 | 2.4 | 5440 | Au d 99% |
| Au | 3.5 ± 0.1 | 3.6 | 4770 | Au d 99% |
| Au | 4.6 ± 0.1 | 4.7 | 5820 | Au d 98% |

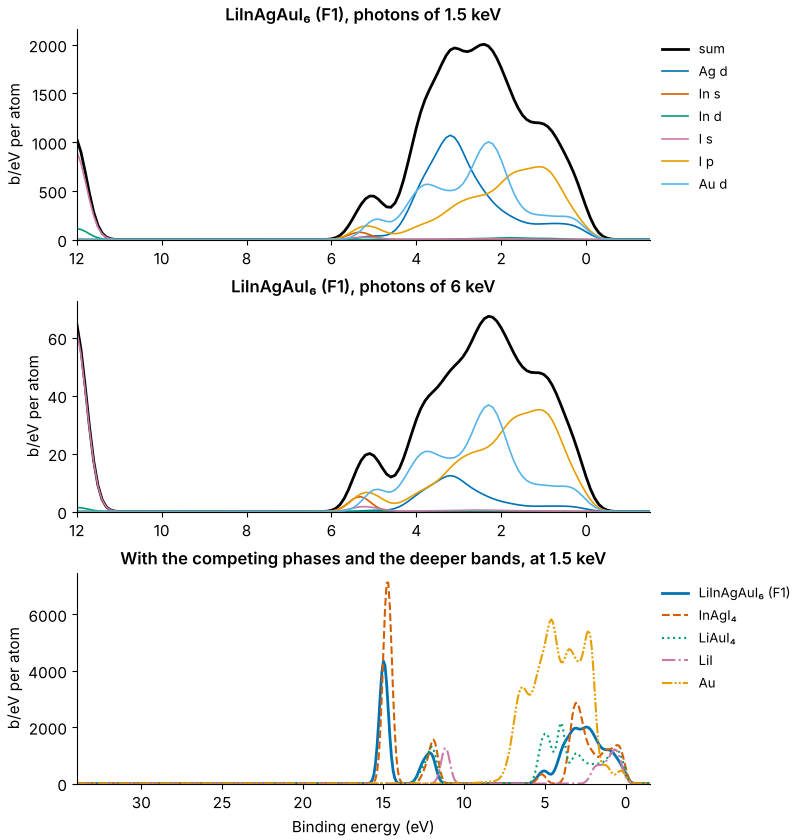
The valence photoemission of LiInAgAuI6 (F1) in r²SCAN without spin–orbit coupling, by orbital at two photon energies, and beside its competing phases. Each crystal's energies are counted from its own valence top, or Fermi level if it has no gap, and lines are drawn 0.6 eV wide. The first two panels are scaled to the upper band, so a deeper peak may run off them.

### Wall times

Each is the whole time from the start to the converged result. Like runs can differ several times over from one machine to another.

```
VASP, r²SCAN, valence states, LiInAgAuI6 (F1-1), 20 atoms, 500 eV, 5×4×2 k-points: 7.1 min on 60 virtual CPU cores (Intel(R) Xeon(R) Processor)
VASP, LAK, valence states, LiInAgAuI6 (F1-1), 20 atoms, 500 eV, 5×4×2 k-points: 3.6 min on 60 virtual CPU cores (Intel(R) Xeon(R) Processor)
VASP, r²SCAN, valence states, LiInAgAuI6 (S9), 20 atoms, 500 eV, 5×4×2 k-points: 3.3 min on 60 virtual CPU cores (Intel(R) Xeon(R) Processor)
VASP, LAK, valence states, LiInAgAuI6 (S9), 20 atoms, 500 eV, 5×4×2 k-points: 4.8 min on 60 virtual CPU cores (AMD EPYC)
VASP, r²SCAN, valence states, InAgI4, 6 atoms, 500 eV, 5×5×5 k-points: 0.75 min on 16 virtual CPU cores (Intel(R) Xeon(R) Processor)
VASP, LAK, valence states, InAgI4, 6 atoms, 500 eV, 5×5×5 k-points: 1.2 min on 16 virtual CPU cores (Intel(R) Xeon(R) Processor @ 2.80GHz)
VASP, r²SCAN, valence states, LiAuI4, 12 atoms, 500 eV, 6×4×2 k-points: 2.1 min on 16 virtual CPU cores (AMD EPYC)
VASP, LAK, valence states, LiAuI4, 12 atoms, 500 eV, 6×4×2 k-points: 3.3 min on 16 virtual CPU cores (Intel(R) Xeon(R) Processor @ 2.80GHz)
VASP, r²SCAN, valence states, LiI, 4 atoms, 500 eV, 7×7×4 k-points: 0.32 min on 16 virtual CPU cores (AMD EPYC)
VASP, LAK, valence states, LiI, 4 atoms, 500 eV, 7×7×4 k-points: 1.0 min on 16 virtual CPU cores (AMD EPYC)
VASP, r²SCAN, valence states, Au, 1 atoms, 500 eV, 16×16×16 k-points: 0.32 min on 16 virtual CPU cores (Intel(R) Xeon(R) Processor @ 2.80GHz)
VASP, LAK, valence states, Au, 1 atoms, 500 eV, 16×16×16 k-points: 0.23 min on 16 virtual CPU cores (AMD EPYC)
```

## X-ray absorption at the K edges of LiInAgAuI6, polymorph F1

At a K edge an X-ray lifts a 1s electron into the empty states that have p character at the same atom. The edge's place follows the atom's charge, and its shape the neighbours' arrangement, so it is a fingerprint of the site that needs no long-range order. An electron-loss spectrum at small angles has the same shape.

The hole pulls those states down, so it is put in. For each absorbing site a supercell is converged in r²SCAN at a cutoff of 450 eV, with the atoms held and one electron taken from that atom's 1s shell. With that density held, many more bands are found on a mesh at least as fine, and VASP sums the dipole transitions into the imaginary permittivity ε₂. It prints that multiplied by the factor CH_AMPLIFICATION, and the cross-section is σ = ωε₂V/c, with V the supercell's volume.

A transition's energy is the cost of making the hole, plus the empty level's own energy, which in a metal is counted from the Fermi level. That holds a constant of the absorber's PAW file, so only differences between crystals have meaning. The absorbing atom can have a fuller PAW file than the others, with its hole or without, so one supercell's energy and count of electrons can differ from one absorbing element to the next. The holes are made on sites that are picked to differ in the ground state's core levels and in neighbours, and each stands for the sites that are most like it in both. Quadrupole transitions, spin–orbit coupling, vibrations, multiplets and the hole's lifetime are left out.

Orderings of polymorph F1: F1-1, P1, 20 atoms, standing for orderings with 69% of the polymorph's weight at 300 K; S9, P1, 20 atoms, standing for orderings with 29% of the polymorph's weight at 300 K. Taken as metals: Au.

For reference, InAgI4, LiAuI4, LiI and Au are relaxed in the same way and put through the same calculation. They made up the lowest mixture of competing phases at 0 K in the learned potential of the structure search. DFT may favour another mixture, so a sample that split could hold other phases, with other spectra.

### LiInAgAuI6, polymorph F1, ordering F1-1

Within 0.02 Å its space group is P1, and its cell of 20 atoms has these vectors in Å, which fix x, y and z: a₁ = (6.0156, -0.0099, 0.0031); a₂ = (2.9361, 7.1170, -0.0247); a₃ = (2.9899, 1.0397, 17.2808). Each atom's number in VASP's tables for this cell (a supercell has its own), its site and its fractional coordinates are:

(This output is printed above, under “Field gradients at the nuclei of LiInAgAuI6, polymorph F1”.)

(This table is printed above, under “NMR shieldings of LiInAgAuI6, polymorph F1”.)

Its holes are made in a supercell of 60 atoms, in which a hole's images lie at least 11.4 Å away. The electron leaves the cell, whose charge a uniform background cancels.

With this electronic permittivity, from r²SCAN for independent particles, the images' energy is 0.307 eV.

```
  frequency dependent      REAL DIELECTRIC FUNCTION (independent particle, no local field effects) density-density
     E(ev)        X           Y           Z
  ------------------------------------------------
    0.000000    4.767066    4.809600    4.772596
```

Only the diagonal is shown and used.

A hole in Li2's 1s shell, on a 2×2×1 mesh. The settings with the hole are below, and then the last cycles without it and with it.

(This output is printed above, under “Core-level photoemission of LiInAgAuI6, polymorph F1”.)

The transitions use 1500 bands on a 3×3×2 mesh, and are amplified 90 times. These are VASP's rows round the strongest, with the energy in eV on its own scale and ε₂ along xx, yy and zz, cut of the off-diagonal columns, which aren't used:

```
     58.089692631498      0.321110051640      0.125375895546      0.144661240563
     58.105706888723      0.195181722326      0.079275032691      0.305153141112
     58.121721145947      0.116907797794      0.074372512535      0.611612440239
     58.137735403171      0.082807945061      0.098657797782      1.049172169443
     58.153749660396      0.078071675779      0.138286156595      1.518418322131
     58.169763917620      0.084157659194      0.179941338729      1.869942523331
     58.185778174844      0.086617484513      0.212282880077      1.992615868763
     58.201792432069      0.079451656253      0.225961019657      1.872152526448
     58.217806689293      0.064183014620      0.214353912451      1.571523470969
     58.233820946517      0.045800174424      0.177669630937      1.179355291539
     58.249835203742      0.029248665043      0.126115693395      0.781665181527
     58.265849460966      0.017949140607      0.075519348140      0.449338311296
     58.281863718191      0.013572190879      0.037934864222      0.220657362202
```

In the strongest row the mean of xx, yy and zz is 0.764, so before any further broadening σ = 58.2 eV × (0.764/90) × 2221 Å³/(ħc = 1973.3 eV Å) = 55.6 Mb, as 1 Å² is 100 Mb. The table's scale differs from the bands' by a constant, and on theirs that row is at 5.97 eV.

With the PAW file's arbitrary constant, the hole changes the energy by (-1495.363) − (-1501.992) = 6.629 eV, and the lowest empty level is at 3.985 eV. So on the scale with that constant, which isn't the photon's energy, the transitions begin at 10.614 eV. This site stands for Li1, Li2.

A hole in Ag1's 1s shell, on a 2×2×1 mesh. The settings with the hole are below, and then the last cycles without it and with it.

```
ENCUT = 450
LREAL = Auto
NBANDS = 217
ISMEAR = 0
SIGMA = 0.03
NELECT = 416.0
METAGGA = R2SCAN
ICORELEVEL = 2
CLNT = 2
CLN = 1
CLL = 0
CLZ = 1

       N       E                     dE             d eps       ncg     rms          rms(c)
DAV:   6    -0.149987189725E+04   -0.17645E-04   -0.18566E-03  2610   0.286E-01    0.166E-01
DAV:   7    -0.149987193715E+04   -0.39896E-04   -0.37878E-04  1740   0.556E-02
   1 F= -.14998719E+04 E0= -.14998719E+04  d E =-.104281E-10
the core state eigenenergies are
   7-  1s -25428.6363  2s  -3762.0917  2p  -3379.7568  3s   -694.8807  3p   -568.0487
       3d   -367.9832

       N       E                     dE             d eps       ncg     rms          rms(c)
DAV:  16    -0.148813715855E+04   -0.94777E-04   -0.97086E-04  1920   0.576E-02    0.298E-01
DAV:  17    -0.148813715157E+04    0.69840E-05   -0.24178E-05  1080   0.154E-02
   1 F= -.14881372E+04 E0= -.14881372E+04  d E =-.761969E-18
```

The transitions use 1500 bands on a 3×3×2 mesh, and are amplified 2e+07 times. These are VASP's rows round the strongest, with the energy in eV on its own scale and ε₂ along xx, yy and zz, cut of the off-diagonal columns, which aren't used:

```
  25329.247916599426      0.040597023570      0.028144351563      0.041702137512
  25329.273486961069      0.042754514821      0.036404144669      0.068793686771
  25329.299057322707      0.039451046916      0.039829442643      0.123288086654
  25329.324627684349      0.030013209405      0.041209877870      0.218712518597
  25329.350198045988      0.021740345918      0.045758586336      0.355929760025
  25329.375768407630      0.018622122071      0.054096115646      0.518588454479
  25329.401338769268      0.019259747023      0.066644461936      0.640900319291
  25329.426909130911      0.017911559045      0.085756093526      0.605455187223
  25329.452479492553      0.012823171037      0.123553836980      0.408244709162
  25329.478049854191      0.008271995515      0.179111072324      0.196246293287
  25329.503620215834      0.007099375386      0.223377189288      0.072997201416
  25329.529190577472      0.010356647270      0.244339207863      0.028598358070
  25329.554760939114      0.021159867578      0.256847831939      0.026298776480
```

In the strongest row the mean of xx, yy and zz is 0.242, so before any further broadening σ = 25329.4 eV × (0.242/2e+07) × 2221 Å³/(ħc = 1973.3 eV Å) = 0.0345 Mb, as 1 Å² is 100 Mb. The table's scale differs from the bands' by a constant, and on theirs that row is at 7.68 eV.

With the PAW file's arbitrary constant, the hole changes the energy by (-1488.137) − (-1499.872) = 11.735 eV, and the lowest empty level is at 3.849 eV. So on the scale with that constant, which isn't the photon's energy, the transitions begin at 15.584 eV. This site stands for Ag1.

A hole in Ag2's 1s shell, on a 2×2×1 mesh. The settings with the hole are below, and then the last cycles without it and with it.

```
ENCUT = 450
LREAL = Auto
NBANDS = 217
ISMEAR = 0
SIGMA = 0.03
NELECT = 416.0
METAGGA = R2SCAN
ICORELEVEL = 2
CLNT = 2
CLN = 1
CLL = 0
CLZ = 1

       N       E                     dE             d eps       ncg     rms          rms(c)
DAV:   6    -0.149987204017E+04   -0.10702E-03   -0.20557E-03  2565   0.183E-01    0.158E-01
DAV:   7    -0.149987207100E+04   -0.30834E-04   -0.26159E-04  1740   0.105E-01
   1 F= -.14998721E+04 E0= -.14998721E+04  d E =-.183994E-11
the core state eigenenergies are
   7-  1s -25428.5902  2s  -3762.0476  2p  -3379.7126  3s   -694.8366  3p   -568.0046
       3d   -367.9392

       N       E                     dE             d eps       ncg     rms          rms(c)
DAV:  30    -0.148816241578E+04   -0.74511E-04   -0.41131E-04  2025   0.527E-02    0.116E-01
DAV:  31    -0.148816238485E+04    0.30924E-04   -0.37314E-05  1020   0.246E-02
   1 F= -.14881624E+04 E0= -.14881624E+04  d E =-.531396E-27
```

The transitions use 1500 bands on a 3×3×2 mesh, and are amplified 2e+07 times. These are VASP's rows round the strongest, with the energy in eV on its own scale and ε₂ along xx, yy and zz, cut of the off-diagonal columns, which aren't used:

```
  25329.948247710825      0.083824768451      0.175932178752      0.134077281113
  25329.973817400311      0.079533389697      0.179539332813      0.139358983087
  25329.999387089800      0.088603580541      0.204659945910      0.162387096550
  25330.024956779289      0.105405107607      0.230989263723      0.169765607556
  25330.050526468774      0.119708500790      0.255545189651      0.166111040635
  25330.076096158264      0.125365051272      0.277794744264      0.172636494419
  25330.101665847749      0.119359198036      0.294277249912      0.180232976252
  25330.127235537238      0.102423236681      0.305219001823      0.177011924512
  25330.152805226728      0.084466715200      0.291014241707      0.173957344721
  25330.178374916213      0.078668678534      0.232521496974      0.179005783680
  25330.203944605702      0.086327319295      0.153315026107      0.182209876195
  25330.229514295188      0.097849406710      0.092777966345      0.173586872728
  25330.255083984677      0.103650819401      0.063921096927      0.154558236331
```

In the strongest row the mean of xx, yy and zz is 0.198, so before any further broadening σ = 25330.1 eV × (0.198/2e+07) × 2221 Å³/(ħc = 1973.3 eV Å) = 0.0282 Mb, as 1 Å² is 100 Mb. The table's scale differs from the bands' by a constant, and on theirs that row is at 8.38 eV.

With the PAW file's arbitrary constant, the hole changes the energy by (-1488.162) − (-1499.872) = 11.710 eV, and the lowest empty level is at 3.859 eV. So on the scale with that constant, which isn't the photon's energy, the transitions begin at 15.569 eV. This site stands for Ag2.

A hole in In1's 1s shell, on a 2×2×1 mesh. The settings with the hole are below, and then the last cycles without it and with it.

```
ENCUT = 450
LREAL = Auto
NBANDS = 218
ISMEAR = 0
SIGMA = 0.03
NELECT = 418.0
METAGGA = R2SCAN
ICORELEVEL = 2
CLNT = 3
CLN = 1
CLL = 0
CLZ = 1

       N       E                     dE             d eps       ncg     rms          rms(c)
DAV:   7    -0.150201448001E+04   -0.32060E-04   -0.67954E-04  2550   0.638E-02    0.517E-02
DAV:   8    -0.150201444738E+04    0.32633E-04   -0.13335E-04  1290   0.455E-02
   1 F= -.15020144E+04 E0= -.15020144E+04  d E =-.620800E-16
the core state eigenenergies are
  13-  1s -27857.3130  2s  -4190.6135  2p  -3766.7757  3s   -801.1368  3p   -661.1114
       3d   -443.7521  4s   -120.8273  4p    -78.6206

       N       E                     dE             d eps       ncg     rms          rms(c)
DAV:  15    -0.122492098437E+04   -0.71514E-03   -0.67917E-03  2025   0.148E-01    0.237E-01
DAV:  16    -0.122492096605E+04    0.18322E-04   -0.26306E-04  1650   0.669E-02
   1 F= -.12249210E+04 E0= -.12249210E+04  d E =-.518294E-21
```

The transitions use 1500 bands on a 3×3×2 mesh, and are amplified 3e+07 times. These are VASP's rows round the strongest, with the energy in eV on its own scale and ε₂ along xx, yy and zz, cut of the off-diagonal columns, which aren't used:

```
  27752.925434241206      4.444107125657      0.424033585374      0.186550612625
  27752.950129459037      5.231549193084      0.571259666026      0.250328237659
  27752.974824676872      4.432964129594      0.640902844783      0.364193579642
  27752.999519894704      3.018715529187      0.816705971197      0.796070168733
  27753.024215112539      2.353931165819      1.276896075868      1.788174917747
  27753.048910330370      2.610335503085      1.780500672992      2.954392902811
  27753.073605548205      2.958944927297      1.930979182433      3.446128531362
  27753.098300766036      2.802864801590      1.855785430155      3.121419284811
  27753.122995983867      2.226331493158      2.001831986530      2.665114202460
  27753.147691201702      1.570342851899      2.428596935834      2.479355544930
  27753.172386419534      1.032986867382      2.843820906201      2.452230824382
  27753.197081637369      0.638346034802      3.072092254084      2.417845494489
  27753.221776855200      0.361290403426      3.137033250232      2.295525778884
```

In the strongest row the mean of xx, yy and zz is 2.78, so before any further broadening σ = 27753.1 eV × (2.78/3e+07) × 2221 Å³/(ħc = 1973.3 eV Å) = 0.289 Mb, as 1 Å² is 100 Mb. The table's scale differs from the bands' by a constant, and on theirs that row is at 5.07 eV.

With the PAW file's arbitrary constant, the hole changes the energy by (-1224.921) − (-1502.014) = 277.093 eV, and the lowest empty level is at 2.475 eV. So on the scale with that constant, which isn't the photon's energy, the transitions begin at 279.569 eV. This site stands for In1, In2.

A hole in I2's 1s shell, on a 2×2×1 mesh. The settings with the hole are below, and then the last cycles without it and with it.

```
ENCUT = 450
LREAL = Auto
NBANDS = 213
ISMEAR = 0
SIGMA = 0.03
METAGGA = R2SCAN
ICORELEVEL = 2
CLNT = 4
CLN = 1
CLL = 0
CLZ = 1
NELECT = 408.0

       N       E                     dE             d eps       ncg     rms          rms(c)
DAV:   7    -0.150200321466E+04   -0.21919E-04   -0.74352E-04  1950   0.548E-02    0.588E-02
DAV:   8    -0.150200318658E+04    0.28088E-04   -0.19860E-04  1485   0.317E-02
   1 F= -.15020032E+04 E0= -.15020032E+04  d E =-.305758E-13
the core state eigenenergies are
  19-  1s -33096.2722  2s  -5134.5754  2p  -4614.2282  3s  -1042.0771  3p   -872.2690
       3d   -618.1871  4s   -181.9520  4p   -128.1715  4d    -49.1019

       N       E                     dE             d eps       ncg     rms          rms(c)
DAV:  14    -0.914896161917E+03    0.14467E-03   -0.95213E-04  2055   0.651E-02    0.492E-01
DAV:  15    -0.914896157077E+03    0.48406E-05   -0.93962E-05  1260   0.230E-02
   1 F= -.91489616E+03 E0= -.91489616E+03  d E =-.173305E-12
```

The transitions use 1500 bands on a 3×3×2 mesh, and are amplified 4e+07 times. These are VASP's rows round the strongest, with the energy in eV on its own scale and ε₂ along xx, yy and zz, cut of the off-diagonal columns, which aren't used:

```
  32980.205917781663      0.001358700034      0.005782694558      0.002502006368
  32980.230588730316      0.007109041849      0.029658705097      0.012616417899
  32980.255259678968      0.027526892388      0.110192904523      0.045187662942
  32980.279930627614      0.088884015590      0.336079799418      0.130469575006
  32980.304601576267      0.242200253803      0.874048980668      0.323040319979
  32980.329272524919      0.504473305208      1.775517404760      0.637617669930
  32980.353943473565      0.733632553327      2.555342634315      0.905179191365
  32980.378614422218      0.710966210635      2.470185986086      0.870184183740
  32980.403285370870      0.448776705837      1.562632465457      0.550160446312
  32980.427956319523      0.181930552035      0.636825974778      0.224866363116
  32980.452627268169      0.046877428929      0.165293314194      0.058684205288
  32980.477298216822      0.007616550310      0.027088178007      0.009686013058
  32980.501969165474      0.000775731856      0.002784696314      0.001003914598
```

In the strongest row the mean of xx, yy and zz is 1.4, so before any further broadening σ = 32980.4 eV × (1.4/4e+07) × 2221 Å³/(ħc = 1973.3 eV Å) = 0.13 Mb, as 1 Å² is 100 Mb. The table's scale differs from the bands' by a constant, and on theirs that row is at 3.87 eV.

With the PAW file's arbitrary constant, the hole changes the energy by (-914.896) − (-1502.003) = 587.107 eV, and the lowest empty level is at 3.808 eV. So on the scale with that constant, which isn't the photon's energy, the transitions begin at 590.915 eV. This site stands for I2, I11.

A hole in I3's 1s shell, on a 2×2×1 mesh. The settings with the hole are below, and then the last cycles without it and with it.

```
ENCUT = 450
LREAL = Auto
NBANDS = 213
ISMEAR = 0
SIGMA = 0.03
METAGGA = R2SCAN
ICORELEVEL = 2
CLNT = 4
CLN = 1
CLL = 0
CLZ = 1
NELECT = 408.0

       N       E                     dE             d eps       ncg     rms          rms(c)
DAV:   7    -0.150200180095E+04   -0.22003E-04   -0.76500E-04  1950   0.555E-02    0.559E-02
DAV:   8    -0.150200177185E+04    0.29101E-04   -0.20519E-04  1560   0.329E-02
   1 F= -.15020018E+04 E0= -.15020018E+04  d E =-.306605E-13
the core state eigenenergies are
  19-  1s -33096.0736  2s  -5134.3830  2p  -4614.0351  3s  -1041.8915  3p   -872.0834
       3d   -618.0010  4s   -181.7773  4p   -127.9979  4d    -48.9325

       N       E                     dE             d eps       ncg     rms          rms(c)
DAV:  14    -0.914941751694E+03    0.29299E-03   -0.11983E-03  2100   0.963E-02    0.467E-01
DAV:  15    -0.914941704940E+03    0.46754E-04   -0.51377E-04  2160   0.572E-02
   1 F= -.91494170E+03 E0= -.91494170E+03  d E =-.146198E-14
```

The transitions use 1500 bands on a 3×3×2 mesh, and are amplified 4e+07 times. These are VASP's rows round the strongest, with the energy in eV on its own scale and ε₂ along xx, yy and zz, cut of the off-diagonal columns, which aren't used:

```
  32980.161175853806      0.011461223917      0.021924363994      0.032037024854
  32980.185848127468      0.039354389802      0.074317936412      0.107479593301
  32980.210520401139      0.101508832061      0.186459927688      0.263091431023
  32980.235192674809      0.220425923119      0.388813999279      0.527799190171
  32980.259864948472      0.414360512532      0.702718415868      0.917701538352
  32980.284537222142      0.635249887162      1.043056249446      1.320049737954
  32980.309209495812      0.751924491277      1.199751905376      1.476298137539
  32980.333881769482      0.661868879535      1.030046207385      1.235305454897
  32980.358554043145      0.414063228725      0.632439568377      0.743343190291
  32980.383226316815      0.175345948340      0.264569546274      0.306894416784
  32980.407898590485      0.048405816641      0.072495829630      0.083460079320
  32980.432570864148      0.008510147591      0.012688122953      0.014548707413
  32980.457243137818      0.000940486100      0.001398245170      0.001600053492
```

In the strongest row the mean of xx, yy and zz is 1.14, so before any further broadening σ = 32980.3 eV × (1.14/4e+07) × 2221 Å³/(ħc = 1973.3 eV Å) = 0.106 Mb, as 1 Å² is 100 Mb. The table's scale differs from the bands' by a constant, and on theirs that row is at 3.82 eV.

With the PAW file's arbitrary constant, the hole changes the energy by (-914.942) − (-1502.002) = 587.060 eV, and the lowest empty level is at 3.738 eV. So on the scale with that constant, which isn't the photon's energy, the transitions begin at 590.798 eV. This site stands for I3, I7.

A hole in I9's 1s shell, on a 2×2×1 mesh. The settings with the hole are below, and then the last cycles without it and with it.

```
ENCUT = 450
LREAL = Auto
NBANDS = 213
ISMEAR = 0
SIGMA = 0.03
METAGGA = R2SCAN
ICORELEVEL = 2
CLNT = 4
CLN = 1
CLL = 0
CLZ = 1
NELECT = 408.0

       N       E                     dE             d eps       ncg     rms          rms(c)
DAV:   7    -0.150199891846E+04   -0.20174E-04   -0.75764E-04  1950   0.547E-02    0.586E-02
DAV:   8    -0.150199889073E+04    0.27721E-04   -0.20373E-04  1545   0.316E-02
   1 F= -.15019989E+04 E0= -.15019989E+04  d E =-.313690E-13
the core state eigenenergies are
  19-  1s -33095.9639  2s  -5134.2794  2p  -4613.9312  3s  -1041.7882  3p   -871.9801
       3d   -617.8980  4s   -181.6742  4p   -127.8952  4d    -48.8324

       N       E                     dE             d eps       ncg     rms          rms(c)
DAV:  23    -0.915050346072E+03    0.81499E-04   -0.37771E-04  1860   0.546E-02    0.154E-01
DAV:  24    -0.915050349500E+03   -0.34282E-05   -0.59260E-04  1980   0.534E-02
   1 F= -.91505035E+03 E0= -.91505035E+03  d E =-.200477E-17
```

The transitions use 1500 bands on a 3×3×2 mesh, and are amplified 4e+07 times. These are VASP's rows round the strongest, with the energy in eV on its own scale and ε₂ along xx, yy and zz, cut of the off-diagonal columns, which aren't used:

```
  32979.487577638545      0.000557761130      0.000281791030      0.001634949880
  32979.512249303290      0.005128105312      0.002544082257      0.014787938307
  32979.536920968036      0.031699942177      0.015349229060      0.089529368714
  32979.561592632781      0.132963794893      0.062550713161      0.366747006085
  32979.586264297526      0.377939376774      0.172446682285      1.017634651166
  32979.610935962271      0.720698953462      0.319352927180      1.897481755405
  32979.635607627017      0.908968491312      0.392448452641      2.346670496673
  32979.660279291755      0.747412531981      0.315743596974      1.898107124501
  32979.684950956500      0.395652949767      0.164242997778      0.991424457992
  32979.709622621245      0.133441627197      0.054645538631      0.330835651045
  32979.734294285990      0.028434692661      0.011525009363      0.069914541780
  32979.758965950736      0.003802708759      0.001529600828      0.009290896527
  32979.783637615481      0.000317513304      0.000127011876      0.000772064914
```

In the strongest row the mean of xx, yy and zz is 1.22, so before any further broadening σ = 32979.6 eV × (1.22/4e+07) × 2221 Å³/(ħc = 1973.3 eV Å) = 0.113 Mb, as 1 Å² is 100 Mb. The table's scale differs from the bands' by a constant, and on theirs that row is at 3.15 eV.

With the PAW file's arbitrary constant, the hole changes the energy by (-915.050) − (-1501.999) = 586.949 eV, and the lowest empty level is at 3.113 eV. So on the scale with that constant, which isn't the photon's energy, the transitions begin at 590.061 eV. This site stands for I4, I9.

A hole in I12's 1s shell, on a 2×2×1 mesh. The settings with the hole are below, and then the last cycles without it and with it.

```
ENCUT = 450
LREAL = Auto
NBANDS = 213
ISMEAR = 0
SIGMA = 0.03
METAGGA = R2SCAN
ICORELEVEL = 2
CLNT = 4
CLN = 1
CLL = 0
CLZ = 1
NELECT = 408.0

       N       E                     dE             d eps       ncg     rms          rms(c)
DAV:   7    -0.150199823747E+04   -0.22158E-04   -0.75161E-04  1950   0.544E-02    0.581E-02
DAV:   8    -0.150199820897E+04    0.28501E-04   -0.20416E-04  1560   0.317E-02
   1 F= -.15019982E+04 E0= -.15019982E+04  d E =-.316713E-13
the core state eigenenergies are
  19-  1s -33095.8335  2s  -5134.1550  2p  -4613.8061  3s  -1041.6706  3p   -871.8625
       3d   -617.7798  4s   -181.5676  4p   -127.7897  4d    -48.7313

       N       E                     dE             d eps       ncg     rms          rms(c)
DAV:  23    -0.915026896990E+03    0.41851E-03   -0.14378E-03  1920   0.769E-02    0.154E-01
DAV:  24    -0.915026907341E+03   -0.10351E-04   -0.36071E-04  1965   0.351E-02
   1 F= -.91502691E+03 E0= -.91502691E+03  d E =-.118766E-11
```

The transitions use 1500 bands on a 3×3×2 mesh, and are amplified 4e+07 times. These are VASP's rows round the strongest, with the energy in eV on its own scale and ε₂ along xx, yy and zz, cut of the off-diagonal columns, which aren't used:

```
  32979.465334825232      0.000142011300      0.000354441151      0.000026989422
  32979.490009090237      0.001787143824      0.004459810109      0.000340898963
  32979.514683355243      0.014672128624      0.036599076592      0.002812756485
  32979.539357620255      0.078865461384      0.196592453458      0.015210550438
  32979.564031885260      0.277143700919      0.690235871198      0.053800397824
  32979.588706150273      0.632926382235      1.574753434733      0.123649939763
  32979.613380415278      0.931288128487      2.314782096784      0.182987445584
  32979.638054680290      0.874772327289      2.172306110845      0.172727609139
  32979.662728945295      0.520177682785      1.290710449743      0.103124402985
  32979.687403210308      0.194473140923      0.482219103617      0.038677386307
  32979.712077475313      0.045466149613      0.112676869084      0.009065066203
  32979.736751740325      0.006620297746      0.016399623796      0.001322511422
  32979.761426005331      0.000598570669      0.001482252346      0.000119751559
```

In the strongest row the mean of xx, yy and zz is 1.14, so before any further broadening σ = 32979.6 eV × (1.14/4e+07) × 2221 Å³/(ħc = 1973.3 eV Å) = 0.106 Mb, as 1 Å² is 100 Mb. The table's scale differs from the bands' by a constant, and on theirs that row is at 3.13 eV.

With the PAW file's arbitrary constant, the hole changes the energy by (-915.027) − (-1501.998) = 586.971 eV, and the lowest empty level is at 3.107 eV. So on the scale with that constant, which isn't the photon's energy, the transitions begin at 590.079 eV. This site stands for I1, I5, I6, I8, I10, I12.

### LiInAgAuI6, polymorph F1, ordering S9

Within 0.02 Å its space group is P1, and its cell of 20 atoms has these vectors in Å, which fix x, y and z: a₁ = (6.0876, -0.0152, -0.0061); a₂ = (2.9342, 7.2327, -0.0285); a₃ = (2.9178, 1.2612, 16.9906). Each atom's number in VASP's tables for this cell (a supercell has its own), its site and its fractional coordinates are:

(This output is printed above, under “NMR shieldings of LiInAgAuI6, polymorph F1”.)

(This table is printed above, under “NMR shieldings of LiInAgAuI6, polymorph F1”.)

Its holes are made in a supercell of 60 atoms, in which a hole's images lie at least 11.6 Å away. The electron leaves the cell, whose charge a uniform background cancels.

With this electronic permittivity, from r²SCAN for independent particles, the images' energy is 0.311 eV.

```
  frequency dependent      REAL DIELECTRIC FUNCTION (independent particle, no local field effects) density-density
     E(ev)        X           Y           Z
  ------------------------------------------------
    0.000000    4.707347    4.850564    4.596070
```

Only the diagonal is shown and used.

A hole in Li1's 1s shell, on a 2×2×1 mesh. The settings with the hole are below, and then the last cycles without it and with it.

(This output is printed above, under “Core-level photoemission of LiInAgAuI6, polymorph F1”.)

The transitions use 1500 bands on a 3×3×2 mesh, and are amplified 90 times. These are VASP's rows round the strongest, with the energy in eV on its own scale and ε₂ along xx, yy and zz, cut of the off-diagonal columns, which aren't used:

```
     57.870850630351      0.211970747252      0.629440108906      0.439330304812
     57.886802299347      0.256847033032      0.640549369405      0.358092282065
     57.902753968343      0.312629037865      0.662471718398      0.342002882283
     57.918705637339      0.370942732865      0.663017660195      0.389221438335
     57.934657306335      0.421987997636      0.624797825478      0.486597508502
     57.950608975331      0.460782105253      0.556433683908      0.609252696912
     57.966560644328      0.485640671537      0.481377093479      0.717603470541
     57.982512313324      0.491028708685      0.418791653603      0.768861368802
     57.998463982320      0.468562453250      0.374476699724      0.744277118339
     58.014415651316      0.418523457735      0.345813360727      0.668000189191
     58.030367320312      0.355415031281      0.329576192584      0.594248737878
     58.046318989308      0.298062370203      0.324530407672      0.570826627648
     58.062270658304      0.257112227550      0.331059998820      0.608695596196
```

In the strongest row the mean of xx, yy and zz is 0.562, so before any further broadening σ = 58.0 eV × (0.562/90) × 2248 Å³/(ħc = 1973.3 eV Å) = 41.2 Mb, as 1 Å² is 100 Mb. The table's scale differs from the bands' by a constant, and on theirs that row is at 5.75 eV.

With the PAW file's arbitrary constant, the hole changes the energy by (-1495.295) − (-1502.017) = 6.723 eV, and the lowest empty level is at 3.875 eV. So on the scale with that constant, which isn't the photon's energy, the transitions begin at 10.597 eV. This site stands for Li1, Li2.

A hole in Ag1's 1s shell, on a 2×2×1 mesh. The settings with the hole are below, and then the last cycles without it and with it.

```
ENCUT = 450
LREAL = Auto
NBANDS = 217
ISMEAR = 0
SIGMA = 0.03
NELECT = 416.0
METAGGA = R2SCAN
ICORELEVEL = 2
CLNT = 2
CLN = 1
CLL = 0
CLZ = 1

       N       E                     dE             d eps       ncg     rms          rms(c)
DAV:   6    -0.149989609807E+04   -0.17576E-04   -0.16135E-03  2610   0.300E-01    0.166E-01
DAV:   7    -0.149989614893E+04   -0.50854E-04   -0.39587E-04  1920   0.557E-02
   1 F= -.14998961E+04 E0= -.14998961E+04  d E =-.171696E-75
the core state eigenenergies are
   7-  1s -25428.6505  2s  -3762.1089  2p  -3379.7738  3s   -694.8994  3p   -568.0673
       3d   -368.0018

       N       E                     dE             d eps       ncg     rms          rms(c)
DAV:  26    -0.148811605018E+04    0.11916E-03   -0.88377E-04  1920   0.744E-02    0.163E-01
DAV:  27    -0.148811599788E+04    0.52299E-04   -0.56550E-04  2340   0.557E-02
   1 F= -.14881160E+04 E0= -.14881160E+04  d E =-.198165E-26
```

The transitions use 1500 bands on a 3×3×2 mesh, and are amplified 2e+07 times. These are VASP's rows round the strongest, with the energy in eV on its own scale and ε₂ along xx, yy and zz, cut of the off-diagonal columns, which aren't used:

```
  25329.470414682317      0.116614660206      0.066505293507      0.076025040285
  25329.495982135730      0.104500476124      0.071115624982      0.059823486185
  25329.521549589146      0.092990498052      0.072035195240      0.050275669901
  25329.547117042559      0.092291350984      0.083750319877      0.070088219412
  25329.572684495972      0.114790294322      0.131395904073      0.117692713563
  25329.598251949385      0.145899626478      0.204044555228      0.153142052395
  25329.623819402797      0.166635391209      0.256312094160      0.147356662556
  25329.649386856210      0.169499098369      0.258183043490      0.127580200510
  25329.674954309623      0.148858320482      0.226575508208      0.136036494611
  25329.700521763036      0.118894539146      0.205738504529      0.174007896435
  25329.726089216449      0.110276005316      0.202800300771      0.204912659218
  25329.751656669861      0.122818004246      0.189519269360      0.202388485512
  25329.777224123274      0.125516969225      0.162764598265      0.174894164107
```

In the strongest row the mean of xx, yy and zz is 0.19, so before any further broadening σ = 25329.6 eV × (0.19/2e+07) × 2248 Å³/(ħc = 1973.3 eV Å) = 0.0274 Mb, as 1 Å² is 100 Mb. The table's scale differs from the bands' by a constant, and on theirs that row is at 7.90 eV.

With the PAW file's arbitrary constant, the hole changes the energy by (-1488.116) − (-1499.896) = 11.780 eV, and the lowest empty level is at 3.764 eV. So on the scale with that constant, which isn't the photon's energy, the transitions begin at 15.544 eV. This site stands for Ag1.

A hole in Ag2's 1s shell, on a 2×2×1 mesh. The settings with the hole are below, and then the last cycles without it and with it.

```
ENCUT = 450
LREAL = Auto
NBANDS = 217
ISMEAR = 0
SIGMA = 0.03
NELECT = 416.0
METAGGA = R2SCAN
ICORELEVEL = 2
CLNT = 2
CLN = 1
CLL = 0
CLZ = 1

       N       E                     dE             d eps       ncg     rms          rms(c)
DAV:   6    -0.149989660064E+04    0.29417E-04   -0.18326E-03  2625   0.343E-01    0.159E-01
DAV:   7    -0.149989664457E+04   -0.43933E-04   -0.44887E-04  1890   0.631E-02
   1 F= -.14998966E+04 E0= -.14998966E+04  d E =-.103061E-75
the core state eigenenergies are
   7-  1s -25428.6935  2s  -3762.1501  2p  -3379.8151  3s   -694.9409  3p   -568.1089
       3d   -368.0433

       N       E                     dE             d eps       ncg     rms          rms(c)
DAV:  16    -0.148809656666E+04   -0.37492E-05   -0.10538E-03  1905   0.729E-02    0.241E-01
DAV:  17    -0.148809653553E+04    0.31131E-04   -0.67938E-05  1110   0.242E-02
   1 F= -.14880965E+04 E0= -.14880965E+04  d E =-.171385E-28
```

The transitions use 1500 bands on a 3×3×2 mesh, and are amplified 2e+07 times. These are VASP's rows round the strongest, with the energy in eV on its own scale and ε₂ along xx, yy and zz, cut of the off-diagonal columns, which aren't used:

```
  25329.150739490568      0.040844143299      0.050205622023      0.021652296352
  25329.176306557059      0.035476028643      0.074959301973      0.030450039901
  25329.201873623551      0.027463299988      0.119080017173      0.050742939855
  25329.227440690043      0.022076202325      0.177469817374      0.096177611243
  25329.253007756535      0.019314211496      0.240370276816      0.176863022341
  25329.278574823027      0.018627665363      0.293143366464      0.267497835219
  25329.304141889523      0.018640903616      0.313618078425      0.314968860563
  25329.329708956015      0.018402305062      0.307710095230      0.305253587973
  25329.355276022507      0.018846579293      0.304003840315      0.264876140522
  25329.380843088999      0.020129378492      0.289602417659      0.206377379396
  25329.406410155490      0.020367677846      0.236147823840      0.139006610029
  25329.431977221982      0.021438775286      0.182103826017      0.087920915543
  25329.457544288474      0.031369103833      0.202361715827      0.077055631647
```

In the strongest row the mean of xx, yy and zz is 0.216, so before any further broadening σ = 25329.3 eV × (0.216/2e+07) × 2248 Å³/(ħc = 1973.3 eV Å) = 0.0311 Mb, as 1 Å² is 100 Mb. The table's scale differs from the bands' by a constant, and on theirs that row is at 7.58 eV.

With the PAW file's arbitrary constant, the hole changes the energy by (-1488.097) − (-1499.897) = 11.800 eV, and the lowest empty level is at 3.876 eV. So on the scale with that constant, which isn't the photon's energy, the transitions begin at 15.676 eV. This site stands for Ag2.

A hole in In2's 1s shell, on a 2×2×1 mesh. The settings with the hole are below, and then the last cycles without it and with it.

```
ENCUT = 450
LREAL = Auto
NBANDS = 218
ISMEAR = 0
SIGMA = 0.03
NELECT = 418.0
METAGGA = R2SCAN
ICORELEVEL = 2
CLNT = 3
CLN = 1
CLL = 0
CLZ = 1

       N       E                     dE             d eps       ncg     rms          rms(c)
DAV:   7    -0.150203946501E+04   -0.33026E-04   -0.73799E-04  2550   0.645E-02    0.526E-02
DAV:   8    -0.150203943051E+04    0.34498E-04   -0.15381E-04  1350   0.465E-02
   1 F= -.15020394E+04 E0= -.15020394E+04  d E =-.397166E-11
the core state eigenenergies are
  13-  1s -27857.4157  2s  -4190.7159  2p  -3766.8781  3s   -801.2392  3p   -661.2139
       3d   -443.8545  4s   -120.9299  4p    -78.7232

       N       E                     dE             d eps       ncg     rms          rms(c)
DAV:  22    -0.122483355611E+04    0.19248E-03   -0.55839E-04  2625   0.685E-02    0.531E-01
DAV:  23    -0.122483350784E+04    0.48270E-04   -0.30694E-05  1125   0.198E-02
   1 F= -.12248335E+04 E0= -.12248335E+04  d E =-.129550E-14
```

The transitions use 1500 bands on a 3×3×2 mesh, and are amplified 3e+07 times. These are VASP's rows round the strongest, with the energy in eV on its own scale and ε₂ along xx, yy and zz, cut of the off-diagonal columns, which aren't used:

```
  27752.828693181400      2.299941041695      0.464148334511      0.496713649981
  27752.853386881638      2.832585177525      0.655150712960      0.592059489746
  27752.878080581875      3.527586199763      0.787829826147      0.928233987494
  27752.902774282109      4.428341085868      0.843925273025      1.693922825784
  27752.927467982347      5.164959175998      0.939418756826      2.725510944989
  27752.952161682584      5.126469193349      1.240446266331      3.586726707391
  27752.976855382822      4.277828770555      1.820756909884      4.064093166079
  27753.001549083056      3.082763806066      2.412404645503      4.119181114453
  27753.026242783293      1.930901791746      2.503838057492      3.551838901112
  27753.050936483531      1.067429187169      1.975444080753      2.423759257222
  27753.075630183765      0.576917221320      1.297483050166      1.343809859456
  27753.100323884002      0.348101347901      0.929551406632      0.793954484690
  27753.125017584240      0.227902624903      0.965553425204      0.728118037834
```

In the strongest row the mean of xx, yy and zz is 3.39, so before any further broadening σ = 27753.0 eV × (3.39/3e+07) × 2248 Å³/(ħc = 1973.3 eV Å) = 0.357 Mb, as 1 Å² is 100 Mb. The table's scale differs from the bands' by a constant, and on theirs that row is at 4.97 eV.

With the PAW file's arbitrary constant, the hole changes the energy by (-1224.834) − (-1502.039) = 277.206 eV, and the lowest empty level is at 2.367 eV. So on the scale with that constant, which isn't the photon's energy, the transitions begin at 279.573 eV. This site stands for In1, In2.

A hole in I2's 1s shell, on a 2×2×1 mesh. The settings with the hole are below, and then the last cycles without it and with it.

```
ENCUT = 450
LREAL = Auto
NBANDS = 213
ISMEAR = 0
SIGMA = 0.03
METAGGA = R2SCAN
ICORELEVEL = 2
CLNT = 4
CLN = 1
CLL = 0
CLZ = 1
NELECT = 408.0

       N       E                     dE             d eps       ncg     rms          rms(c)
DAV:   7    -0.150202343642E+04   -0.21486E-04   -0.81284E-04  1935   0.563E-02    0.598E-02
DAV:   8    -0.150202340610E+04    0.30326E-04   -0.22799E-04  1665   0.335E-02
   1 F= -.15020234E+04 E0= -.15020234E+04  d E =-.197027E-11
the core state eigenenergies are
  19-  1s -33095.9357  2s  -5134.2571  2p  -4613.9082  3s  -1041.7724  3p   -871.9643
       3d   -617.8817  4s   -181.6686  4p   -127.8906  4d    -48.8320

       N       E                     dE             d eps       ncg     rms          rms(c)
DAV:  23    -0.914939826861E+03    0.26824E-03   -0.10786E-03  1920   0.599E-02    0.115E-01
DAV:  24    -0.914939884655E+03   -0.57794E-04   -0.27117E-04  1695   0.278E-02
   1 F= -.91493988E+03 E0= -.91493988E+03  d E =-.935501E-15
```

The transitions use 1500 bands on a 3×3×2 mesh, and are amplified 4e+07 times. These are VASP's rows round the strongest, with the energy in eV on its own scale and ε₂ along xx, yy and zz, cut of the off-diagonal columns, which aren't used:

```
  32979.382716778229      0.000701779505      0.001765864184      0.000091637032
  32979.407388765670      0.006703768658      0.016861360787      0.000873017609
  32979.432060753112      0.042156716266      0.105985420511      0.005475801724
  32979.456732740546      0.174175711798      0.437700749708      0.022573622245
  32979.481404727987      0.469720933319      1.179931163996      0.060771916899
  32979.506076715428      0.819620086758      2.058160213643      0.105911946700
  32979.530748702862      0.917139878459      2.302373461528      0.118419500998
  32979.555420690303      0.652956069154      1.638776749648      0.084268639813
  32979.580092677745      0.293847465886      0.737348418162      0.037913474573
  32979.604764665186      0.083149124153      0.208612379054      0.010727035733
  32979.629436652620      0.014731341412      0.036954768480      0.001900426471
  32979.654108640061      0.001628454304      0.004084714114      0.000210083113
  32979.678780627502      0.000112004135      0.000280923670      0.000014449947
```

In the strongest row the mean of xx, yy and zz is 1.11, so before any further broadening σ = 32979.5 eV × (1.11/4e+07) × 2248 Å³/(ħc = 1973.3 eV Å) = 0.104 Mb, as 1 Å² is 100 Mb. The table's scale differs from the bands' by a constant, and on theirs that row is at 3.04 eV.

With the PAW file's arbitrary constant, the hole changes the energy by (-914.940) − (-1502.023) = 587.084 eV, and the lowest empty level is at 3.008 eV. So on the scale with that constant, which isn't the photon's energy, the transitions begin at 590.092 eV. This site stands for I1, I2, I4, I5, I9, I11.

A hole in I3's 1s shell, on a 2×2×1 mesh. The settings with the hole are below, and then the last cycles without it and with it.

```
ENCUT = 450
LREAL = Auto
NBANDS = 213
ISMEAR = 0
SIGMA = 0.03
METAGGA = R2SCAN
ICORELEVEL = 2
CLNT = 4
CLN = 1
CLL = 0
CLZ = 1
NELECT = 408.0

       N       E                     dE             d eps       ncg     rms          rms(c)
DAV:   7    -0.150202440436E+04   -0.21198E-04   -0.80725E-04  1935   0.560E-02    0.600E-02
DAV:   8    -0.150202437452E+04    0.29836E-04   -0.22588E-04  1650   0.331E-02
   1 F= -.15020244E+04 E0= -.15020244E+04  d E =-.200697E-11
the core state eigenenergies are
  19-  1s -33096.0663  2s  -5134.3816  2p  -4614.0334  3s  -1041.8903  3p   -872.0822
       3d   -618.0001  4s   -181.7761  4p   -127.9970  4d    -48.9341

       N       E                     dE             d eps       ncg     rms          rms(c)
DAV:  19    -0.914962922556E+03    0.22520E-03   -0.68539E-04  1980   0.606E-02    0.165E-01
DAV:  20    -0.914962888213E+03    0.34343E-04   -0.11977E-04  1335   0.233E-02
   1 F= -.91496289E+03 E0= -.91496289E+03  d E =-.545359E-19
```

The transitions use 1500 bands on a 3×3×2 mesh, and are amplified 4e+07 times. These are VASP's rows round the strongest, with the energy in eV on its own scale and ε₂ along xx, yy and zz, cut of the off-diagonal columns, which aren't used:

```
  32979.412957171284      0.000528095786      0.000252305618      0.001350543363
  32979.437627171843      0.005183880699      0.002430222989      0.013063549375
  32979.462297172395      0.033798648661      0.015473209695      0.083721796007
  32979.486967172947      0.146584675251      0.065335502294      0.356527301491
  32979.511637173498      0.420590166849      0.182414441013      1.004910140324
  32979.536307174050      0.790485601157      0.334162362524      1.858308123342
  32979.560977174602      0.962216161069      0.397680114244      2.230395643163
  32979.585647175161      0.750621441120      0.304406290308      1.719422265497
  32979.610317175713      0.371971087436      0.148547427927      0.843756040567
  32979.634987176265      0.116275298602      0.045872941505      0.261649671688
  32979.659657176817      0.022802016245      0.008911074722      0.050978729146
  32979.684327177369      0.002793269425      0.001083710261      0.006212376175
  32979.708997177921      0.000213040271      0.000082198463      0.000471828270
```

In the strongest row the mean of xx, yy and zz is 1.2, so before any further broadening σ = 32979.6 eV × (1.2/4e+07) × 2248 Å³/(ħc = 1973.3 eV Å) = 0.112 Mb, as 1 Å² is 100 Mb. The table's scale differs from the bands' by a constant, and on theirs that row is at 3.07 eV.

With the PAW file's arbitrary constant, the hole changes the energy by (-914.963) − (-1502.024) = 587.061 eV, and the lowest empty level is at 3.040 eV. So on the scale with that constant, which isn't the photon's energy, the transitions begin at 590.102 eV. This site stands for I3, I7.

A hole in I8's 1s shell, on a 2×2×1 mesh. The settings with the hole are below, and then the last cycles without it and with it.

```
ENCUT = 450
LREAL = Auto
NBANDS = 213
ISMEAR = 0
SIGMA = 0.03
METAGGA = R2SCAN
ICORELEVEL = 2
CLNT = 4
CLN = 1
CLL = 0
CLZ = 1
NELECT = 408.0

       N       E                     dE             d eps       ncg     rms          rms(c)
DAV:   7    -0.150202644456E+04   -0.21102E-04   -0.78578E-04  1935   0.570E-02    0.563E-02
DAV:   8    -0.150202641608E+04    0.28472E-04   -0.20935E-04  1560   0.342E-02
   1 F= -.15020264E+04 E0= -.15020264E+04  d E =-.210043E-11
the core state eigenenergies are
  19-  1s -33096.1521  2s  -5134.4611  2p  -4614.1132  3s  -1041.9683  3p   -872.1602
       3d   -618.0780  4s   -181.8517  4p   -128.0719  4d    -49.0059

       N       E                     dE             d eps       ncg     rms          rms(c)
DAV:  17    -0.914877935051E+03    0.60412E-04   -0.37713E-04  1905   0.500E-02    0.104E-01
DAV:  18    -0.914877941719E+03   -0.66679E-05   -0.10708E-04  1290   0.197E-02
   1 F= -.91487794E+03 E0= -.91487794E+03  d E =-.814708E-19
```

The transitions use 1500 bands on a 3×3×2 mesh, and are amplified 4e+07 times. These are VASP's rows round the strongest, with the energy in eV on its own scale and ε₂ along xx, yy and zz, cut of the off-diagonal columns, which aren't used:

```
  32980.251591747976      0.008334326522      0.005907250380      0.003869400366
  32980.276262484855      0.030326684460      0.021270851894      0.013720720818
  32980.300933221733      0.085839076803      0.058515696993      0.036223641748
  32980.325603958612      0.235705126866      0.154071126757      0.089789117918
  32980.350274695498      0.614307346563      0.390131956119      0.219022964621
  32980.374945432377      1.230744233800      0.770882869877      0.427784710678
  32980.399616169256      1.674408631013      1.040226129293      0.575536097735
  32980.424286906135      1.483905760148      0.916008910482      0.506049084861
  32980.448957643013      0.843493462849      0.517904194568      0.285694058406
  32980.473628379899      0.304622296092      0.186219289955      0.102580232628
  32980.498299116778      0.069439584797      0.042310559872      0.023302569493
  32980.522969853657      0.010667995272      0.006555647275      0.003809444730
  32980.547640590536      0.005176184615      0.003537699389      0.003092008126
```

In the strongest row the mean of xx, yy and zz is 1.1, so before any further broadening σ = 32980.4 eV × (1.1/4e+07) × 2248 Å³/(ħc = 1973.3 eV Å) = 0.103 Mb, as 1 Å² is 100 Mb. The table's scale differs from the bands' by a constant, and on theirs that row is at 3.91 eV.

With the PAW file's arbitrary constant, the hole changes the energy by (-914.878) − (-1502.026) = 587.148 eV, and the lowest empty level is at 3.837 eV. So on the scale with that constant, which isn't the photon's energy, the transitions begin at 590.986 eV. This site stands for I8, I10.

A hole in I12's 1s shell, on a 2×2×1 mesh. The settings with the hole are below, and then the last cycles without it and with it.

```
ENCUT = 450
LREAL = Auto
NBANDS = 213
ISMEAR = 0
SIGMA = 0.03
METAGGA = R2SCAN
ICORELEVEL = 2
CLNT = 4
CLN = 1
CLL = 0
CLZ = 1
NELECT = 408.0

       N       E                     dE             d eps       ncg     rms          rms(c)
DAV:   7    -0.150202796603E+04   -0.22980E-04   -0.77723E-04  1935   0.560E-02    0.599E-02
DAV:   8    -0.150202793679E+04    0.29241E-04   -0.21355E-04  1605   0.328E-02
   1 F= -.15020279E+04 E0= -.15020279E+04  d E =-.196522E-11
the core state eigenenergies are
  19-  1s -33096.3436  2s  -5134.6481  2p  -4614.3007  3s  -1042.1526  3p   -872.3446
       3d   -618.2623  4s   -182.0328  4p   -128.2528  4d    -49.1847

       N       E                     dE             d eps       ncg     rms          rms(c)
DAV:  14    -0.914847442589E+03    0.13553E-03   -0.96552E-04  2040   0.658E-02    0.465E-01
DAV:  15    -0.914847437466E+03    0.51233E-05   -0.89285E-05  1200   0.204E-02
   1 F= -.91484744E+03 E0= -.91484744E+03  d E =-.142557E-16
```

The transitions use 1500 bands on a 3×3×2 mesh, and are amplified 4e+07 times. These are VASP's rows round the strongest, with the energy in eV on its own scale and ε₂ along xx, yy and zz, cut of the off-diagonal columns, which aren't used:

```
  32979.944585060330      0.000195024259      0.002460467369      0.000355124482
  32979.969254240408      0.001770430705      0.021848509527      0.003030294186
  32979.993923420487      0.011106833010      0.134363143839      0.017878986828
  32980.018592600558      0.047955364810      0.572698765165      0.073735580794
  32980.043261780636      0.139592737136      1.659878555075      0.209776868641
  32980.067930960715      0.267407678494      3.188990011215      0.401118844711
  32980.092600140786      0.330948408406      3.979083465217      0.503315335515
  32980.117269320865      0.261821417803      3.186031968090      0.408167509472
  32980.141938500943      0.131821341616      1.628623610139      0.212363274278
  32980.166607681014      0.042215268462      0.530969101063      0.070706397242
  32980.191276861093      0.008610773859      0.110493931317      0.015055549441
  32980.215946041171      0.001120482642      0.014687491249      0.002048581813
  32980.240615221242      0.000093076981      0.001246443129      0.000177767385
```

In the strongest row the mean of xx, yy and zz is 1.6, so before any further broadening σ = 32980.1 eV × (1.6/4e+07) × 2248 Å³/(ħc = 1973.3 eV Å) = 0.151 Mb, as 1 Å² is 100 Mb. The table's scale differs from the bands' by a constant, and on theirs that row is at 3.61 eV.

With the PAW file's arbitrary constant, the hole changes the energy by (-914.847) − (-1502.028) = 587.180 eV, and the lowest empty level is at 3.567 eV. So on the scale with that constant, which isn't the photon's energy, the transitions begin at 590.748 eV. This site stands for I6, I12.

### InAgI4, a competing phase

Within 0.02 Å its space group is I-4, and its cell of 6 atoms has these vectors in Å, which fix x, y and z: a₁ = (-6.3032, 0.0000, 0.0000); a₂ = (0.0000, 6.3032, 0.0000); a₃ = (3.1516, -3.1516, -6.0948). Each atom's number in VASP's tables for this cell (a supercell has its own), its site and its fractional coordinates are:

```
  1 Ag1   0.00000 0.00000 0.00000
  2 In1   0.75000 0.25000 0.50000
  3 I1    0.14824 0.13794 0.75137
  4 I1    0.60313 0.61343 0.75137
  5 I1    0.86206 0.39687 0.24863
  6 I1    0.38657 0.85176 0.24863
```

(This table is printed above, under “NMR shieldings of LiInAgAuI6, polymorph F1”.)

Its holes are made in a supercell of 30 atoms, in which a hole's images lie at least 11.7 Å away. The electron leaves the cell, whose charge a uniform background cancels.

With this electronic permittivity, from r²SCAN for independent particles, the images' energy is 0.411 eV.

```
  frequency dependent      REAL DIELECTRIC FUNCTION (independent particle, no local field effects) density-density
     E(ev)        X           Y           Z
  ------------------------------------------------
    0.000000    4.746707    4.746707    4.731289
```

Only the diagonal is shown and used.

A hole in Ag1's 1s shell, on a 2×2×2 mesh. The settings with the hole are below, and then the last cycles without it and with it.

```
ENCUT = 450
LREAL = Auto
NBANDS = 117
ISMEAR = 0
SIGMA = 0.03
NELECT = 218.0
METAGGA = R2SCAN
ICORELEVEL = 2
CLNT = 1
CLN = 1
CLL = 0
CLZ = 1

       N       E                     dE             d eps       ncg     rms          rms(c)
DAV:   6    -0.724879469475E+03   -0.18813E-03   -0.16282E-03  1490   0.184E-01    0.143E-01
DAV:   7    -0.724879467627E+03    0.18483E-05   -0.54208E-05   680   0.390E-02
   1 F= -.72487947E+03 E0= -.72487947E+03  d E =-.987275E-23
the core state eigenenergies are
   1-  1s -25428.4604  2s  -3761.9225  2p  -3379.5870  3s   -694.7173  3p   -567.8853
       3d   -367.8195

       N       E                     dE             d eps       ncg     rms          rms(c)
DAV:  15    -0.713290558956E+03    0.70232E-04   -0.51223E-04  1370   0.143E-01    0.593E-02
DAV:  16    -0.713290555024E+03    0.39316E-05   -0.12379E-04   920   0.496E-02
   1 F= -.71329056E+03 E0= -.71329056E+03  d E =-.543619E-63
```

The transitions use 840 bands on a 3×3×3 mesh, and are amplified 2e+07 times. These are VASP's rows round the strongest, with the energy in eV on its own scale and ε₂ along xx, yy and zz, cut of the off-diagonal columns, which aren't used:

```
  25329.602063972750      0.420447217618      0.420447217618      0.072264102072
  25329.627640990231      0.493802660967      0.493802660967      0.141202559663
  25329.653218007716      0.659028373731      0.659028373731      0.199661907391
  25329.678795025196      0.906218542335      0.906218542335      0.195168546755
  25329.704372042681      1.145798007263      1.145798007263      0.163280171428
  25329.729949060165      1.373021074348      1.373021074348      0.187498696453
  25329.755526077646      1.523372829983      1.523372829983      0.241503794146
  25329.781103095131      1.412979892633      1.412979892633      0.233183418553
  25329.806680112615      1.106708108897      1.106708108897      0.169483379540
  25329.832257130096      0.816006448472      0.816006448472      0.108820575862
  25329.857834147580      0.550947243071      0.550947243071      0.061468171829
  25329.883411165061      0.294570521522      0.294570521522      0.028334615997
  25329.908988182546      0.123624724684      0.123624724684      0.018166966439
```

In the strongest row the mean of xx, yy and zz is 1.1, so before any further broadening σ = 25329.8 eV × (1.1/2e+07) × 1211 Å³/(ħc = 1973.3 eV Å) = 0.0852 Mb, as 1 Å² is 100 Mb. The table's scale differs from the bands' by a constant, and on theirs that row is at 8.04 eV.

With the PAW file's arbitrary constant, the hole changes the energy by (-713.291) − (-724.879) = 11.589 eV, and the lowest empty level is at 3.797 eV. So on the scale with that constant, which isn't the photon's energy, the transitions begin at 15.386 eV. This site stands for Ag1.

A hole in In1's 1s shell, on a 2×2×2 mesh. The settings with the hole are below, and then the last cycles without it and with it.

```
ENCUT = 450
LREAL = Auto
NBANDS = 118
ISMEAR = 0
SIGMA = 0.03
NELECT = 220.0
METAGGA = R2SCAN
ICORELEVEL = 2
CLNT = 2
CLN = 1
CLL = 0
CLZ = 1

       N       E                     dE             d eps       ncg     rms          rms(c)
DAV:   7    -0.727021716844E+03   -0.38396E-04   -0.27121E-04  1160   0.517E-02    0.525E-02
DAV:   8    -0.727021691752E+03    0.25093E-04   -0.36124E-05   570   0.588E-02
   1 F= -.72702169E+03 E0= -.72702169E+03  d E =-.113100E-16
the core state eigenenergies are
   6-  1s -27857.3932  2s  -4190.6946  2p  -3766.8568  3s   -801.2181  3p   -661.1927
       3d   -443.8334  4s   -120.9088  4p    -78.7022

       N       E                     dE             d eps       ncg     rms          rms(c)
DAV:  11    -0.449987930532E+03   -0.11434E-03   -0.20876E-03  1430   0.154E-01    0.179E-01
DAV:  12    -0.449987917627E+03    0.12905E-04   -0.67395E-05   730   0.387E-02
   1 F= -.44998792E+03 E0= -.44998792E+03  d E =-.103556E-16
```

The transitions use 840 bands on a 3×3×3 mesh, and are amplified 3e+07 times. These are VASP's rows round the strongest, with the energy in eV on its own scale and ε₂ along xx, yy and zz, cut of the off-diagonal columns, which aren't used:

```
  27753.138986026876      0.021547706481      0.021547706481      1.097540225335
  27753.163687969900      0.148804769596      0.148804769596      2.781594403490
  27753.188389912928      0.728035316861      0.728035316861      6.724824953865
  27753.213091855952      2.547628880637      2.547628880637     12.497583196893
  27753.237793798980      6.395063892224      6.395063892224     16.421772182020
  27753.262495742008     11.518767866207     11.518767866207     15.003208158386
  27753.287197685033     14.949015795018     14.949015795018      9.438700135525
  27753.311899628061     14.115313313214     14.115313313214      4.053791234858
  27753.336601571085      9.784721421187      9.784721421187      1.199749460317
  27753.361303514113      4.979872000882      4.979872000882      0.256115604565
  27753.386005457141      1.841829296864      1.841829296864      0.042397132570
  27753.410707400166      0.486795629188      0.486795629188      0.005623874003
  27753.435409343194      0.089985985551      0.089985985551      0.000567174962
```

In the strongest row the mean of xx, yy and zz is 13.1, so before any further broadening σ = 27753.3 eV × (13.1/3e+07) × 1211 Å³/(ħc = 1973.3 eV Å) = 0.744 Mb, as 1 Å² is 100 Mb. The table's scale differs from the bands' by a constant, and on theirs that row is at 5.28 eV.

With the PAW file's arbitrary constant, the hole changes the energy by (-449.988) − (-727.022) = 277.034 eV, and the lowest empty level is at 2.618 eV. So on the scale with that constant, which isn't the photon's energy, the transitions begin at 279.651 eV. This site stands for In1.

A hole in I1's 1s shell, on a 2×2×2 mesh. The settings with the hole are below, and then the last cycles without it and with it.

```
ENCUT = 450
LREAL = Auto
NBANDS = 113
ISMEAR = 0
SIGMA = 0.03
METAGGA = R2SCAN
ICORELEVEL = 2
CLNT = 3
CLN = 1
CLL = 0
CLZ = 1
NELECT = 210.0

       N       E                     dE             d eps       ncg     rms          rms(c)
DAV:   6    -0.727007219010E+03    0.10761E-03   -0.62469E-04  2160   0.627E-02    0.130E-01
DAV:   7    -0.727007246694E+03   -0.27684E-04   -0.17423E-04  1980   0.338E-02
   1 F= -.72700725E+03 E0= -.72700725E+03  d E =-.476979E-15
the core state eigenenergies are
  11-  1s -33096.1025  2s  -5134.4171  2p  -4614.0689  3s  -1041.9261  3p   -872.1180
       3d   -618.0358  4s   -181.8125  4p   -128.0335  4d    -48.9704

       N       E                     dE             d eps       ncg     rms          rms(c)
DAV:  14    -0.140024150686E+03   -0.11911E-03   -0.63871E-04  2340   0.644E-02    0.903E-02
DAV:  15    -0.140024173185E+03   -0.22499E-04   -0.14036E-04  1890   0.259E-02
   1 F= -.14002417E+03 E0= -.14002417E+03  d E =-.210864E-14
```

The transitions use 840 bands on a 3×3×3 mesh, and are amplified 4e+07 times. These are VASP's rows round the strongest, with the energy in eV on its own scale and ε₂ along xx, yy and zz, cut of the off-diagonal columns, which aren't used:

```
  32979.646980486163      0.003379990360      0.002041039982      0.002137244307
  32979.671658138381      0.019370343426      0.011781290938      0.012339464809
  32979.696335790592      0.083566490434      0.051492491680      0.053957404499
  32979.721013442810      0.300868817701      0.188093841137      0.197195916369
  32979.745691095020      0.880901077286      0.555805781714      0.582794633592
  32979.770368747239      1.873774915396      1.186938986212      1.244277583812
  32979.795046399457      2.666755357692      1.691861957583      1.772680322297
  32979.819724051667      2.450080954962      1.555664111522      1.628865434570
  32979.844401703886      1.434163376967      0.911231324513      0.953375145526
  32979.869079356096      0.531865159014      0.338166418537      0.353526191214
  32979.893757008314      0.124498559681      0.079213233932      0.082747942175
  32979.918434660533      0.018330794328      0.011671108256      0.012183372729
  32979.943112312743      0.001691887063      0.001077906963      0.001124523031
```

In the strongest row the mean of xx, yy and zz is 2.04, so before any further broadening σ = 32979.8 eV × (2.04/4e+07) × 1211 Å³/(ħc = 1973.3 eV Å) = 0.103 Mb, as 1 Å² is 100 Mb. The table's scale differs from the bands' by a constant, and on theirs that row is at 3.31 eV.

With the PAW file's arbitrary constant, the hole changes the energy by (-140.024) − (-727.007) = 586.983 eV, and the lowest empty level is at 3.253 eV. So on the scale with that constant, which isn't the photon's energy, the transitions begin at 590.236 eV. This site stands for I1.

### LiAuI4, a competing phase

Within 0.02 Å its space group is P21/c, and its cell of 12 atoms has these vectors in Å, which fix x, y and z: a₁ = (0.0000, -4.3830, 0.0000); a₂ = (-7.0953, 0.0000, 0.0225); a₃ = (-0.6086, 0.0000, -12.8926). Each atom's number in VASP's tables for this cell (a supercell has its own), its site and its fractional coordinates are:

(This output is printed above, under “Field gradients at the nuclei of LiInAgAuI6, polymorph F1”.)

(This table is printed above, under “Field gradients at the nuclei of LiInAgAuI6, polymorph F1”.)

Its holes are made in a supercell of 48 atoms, in which a hole's images lie at least 11.3 Å away. The electron leaves the cell, whose charge a uniform background cancels.

With this electronic permittivity, from r²SCAN for independent particles, the images' energy is 0.196 eV.

(This output is printed above, under “Core-level photoemission of LiInAgAuI6, polymorph F1”.)

A hole in Li1's 1s shell, on a 2×2×2 mesh. The settings with the hole are below, and then the last cycles without it and with it.

(This output is printed above, under “Core-level photoemission of LiInAgAuI6, polymorph F1”.)

The transitions use 1080 bands on a 3×3×2 mesh, and are amplified 80 times. These are VASP's rows round the strongest, with the energy in eV on its own scale and ε₂ along xx, yy and zz, cut of the off-diagonal columns, which aren't used:

```
     59.190304721979      0.376374039926      0.418952433662      1.054335817053
     59.206065048009      0.463202318707      0.712253062560      1.514467930603
     59.221825374038      0.615130087781      1.163625049744      2.172840709031
     59.237585700068      0.854435945732      1.747278291569      2.988651912621
     59.253346026098      1.149535439642      2.338560774395      3.764610751033
     59.269106352127      1.411757187089      2.741057259280      4.223257576199
     59.284866678157      1.540450507152      2.796314765631      4.190513971316
     59.300627004187      1.487721532650      2.496350982533      3.719618041484
     59.316387330216      1.285751830014      1.988420738858      3.031536537224
     59.332147656246      1.015501251394      1.467874484384      2.345368761587
     59.347907982276      0.753790613681      1.065525707712      1.770173067734
     59.363668308305      0.542772527613      0.812284363971      1.320111225892
     59.379428634335      0.389811397122      0.669918263293      0.976423501966
```

In the strongest row the mean of xx, yy and zz is 2.84, so before any further broadening σ = 59.3 eV × (2.84/80) × 1604 Å³/(ħc = 1973.3 eV Å) = 171 Mb, as 1 Å² is 100 Mb. The table's scale differs from the bands' by a constant, and on theirs that row is at 7.07 eV.

With the PAW file's arbitrary constant, the hole changes the energy by (-1228.386) − (-1234.379) = 5.992 eV, and the lowest empty level is at 3.316 eV. So on the scale with that constant, which isn't the photon's energy, the transitions begin at 9.308 eV. This site stands for Li1.

A hole in I1's 1s shell, on a 2×2×2 mesh. The settings with the hole are below, and then the last cycles without it and with it.

```
ENCUT = 450
LREAL = Auto
NBANDS = 168
ISMEAR = 0
SIGMA = 0.03
METAGGA = R2SCAN
ICORELEVEL = 2
CLNT = 2
CLN = 1
CLL = 0
CLZ = 1
NELECT = 320.0

       N       E                     dE             d eps       ncg     rms          rms(c)
DAV:   6    -0.123438796464E+04   -0.52041E-04   -0.55792E-04  3300   0.502E-02    0.123E-01
DAV:   7    -0.123438799625E+04   -0.31611E-04   -0.11358E-04  1815   0.301E-02
   1 F= -.12343880E+04 E0= -.12343880E+04  d E =-.234736E-11
the core state eigenenergies are
   9-  1s -33095.1854  2s  -5133.4983  2p  -4613.1502  3s  -1041.0074  3p   -871.1994
       3d   -617.1170  4s   -180.8948  4p   -127.1158  4d    -48.0518

       N       E                     dE             d eps       ncg     rms          rms(c)
DAV:  13    -0.648486138631E+03   -0.22527E-03   -0.14255E-03  3315   0.699E-02    0.936E-02
DAV:  14    -0.648486162927E+03   -0.24296E-04   -0.12824E-04  2490   0.231E-02
   1 F= -.64848616E+03 E0= -.64848616E+03  d E =-.162024E-14
```

The transitions use 1080 bands on a 3×3×2 mesh, and are amplified 4e+07 times. These are VASP's rows round the strongest, with the energy in eV on its own scale and ε₂ along xx, yy and zz, cut of the off-diagonal columns, which aren't used:

```
  32979.368331857993      0.000206145936      0.000000045011      0.000107945483
  32979.392993230133      0.002998928993      0.000000682675      0.001565879714
  32979.417654602272      0.027827066103      0.000006649019      0.014475463479
  32979.442315974404      0.165105075272      0.000041542080      0.085496979486
  32979.466977346543      0.626639092389      0.000165873109      0.322820741017
  32979.491638718682      1.519020142386      0.000421027208      0.778170503507
  32979.516300090821      2.344997464188      0.000675521986      1.194276707040
  32979.540961462961      2.297532998771      0.000681663531      1.163060411328
  32979.565622835093      1.423922221262      0.000430885680      0.716387001470
  32979.590284207232      0.556683743329      0.000170124083      0.278314254599
  32979.614945579371      0.136992600190      0.000041876118      0.068050988136
  32979.639606951510      0.021186409528      0.000006419375      0.010455862830
  32979.664268323650      0.002056598884      0.000000612522      0.001008316263
```

In the strongest row the mean of xx, yy and zz is 1.18, so before any further broadening σ = 32979.5 eV × (1.18/4e+07) × 1604 Å³/(ħc = 1973.3 eV Å) = 0.0791 Mb, as 1 Å² is 100 Mb. The table's scale differs from the bands' by a constant, and on theirs that row is at 3.03 eV.

With the PAW file's arbitrary constant, the hole changes the energy by (-648.486) − (-1234.388) = 585.902 eV, and the lowest empty level is at 3.021 eV. So on the scale with that constant, which isn't the photon's energy, the transitions begin at 588.923 eV. This site stands for I1.

A hole in I2's 1s shell, on a 2×2×2 mesh. The settings with the hole are below, and then the last cycles without it and with it.

```
ENCUT = 450
LREAL = Auto
NBANDS = 168
ISMEAR = 0
SIGMA = 0.03
METAGGA = R2SCAN
ICORELEVEL = 2
CLNT = 2
CLN = 1
CLL = 0
CLZ = 1
NELECT = 320.0

       N       E                     dE             d eps       ncg     rms          rms(c)
DAV:   6    -0.123438731138E+04   -0.52905E-04   -0.56514E-04  3285   0.505E-02    0.123E-01
DAV:   7    -0.123438734269E+04   -0.31310E-04   -0.11216E-04  1815   0.297E-02
   1 F= -.12343873E+04 E0= -.12343873E+04  d E =-.226206E-11
the core state eigenenergies are
   9-  1s -33095.3332  2s  -5133.6417  2p  -4613.2942  3s  -1041.1443  3p   -871.3363
       3d   -617.2545  4s   -181.0212  4p   -127.2412  4d    -48.1738

       N       E                     dE             d eps       ncg     rms          rms(c)
DAV:  13    -0.648538997647E+03   -0.54368E-04   -0.28364E-04  3105   0.413E-02    0.146E-01
DAV:  14    -0.648539041987E+03   -0.44339E-04   -0.84275E-05  2175   0.259E-02
   1 F= -.64853904E+03 E0= -.64853904E+03  d E =-.732362E-13
```

The transitions use 1080 bands on a 3×3×2 mesh, and are amplified 4e+07 times. These are VASP's rows round the strongest, with the energy in eV on its own scale and ε₂ along xx, yy and zz, cut of the off-diagonal columns, which aren't used:

```
  32979.386645461840      0.000234103212      0.000428937190      0.000513577804
  32979.411304944020      0.002394134217      0.004330313938      0.005289560963
  32979.435964426200      0.016254252444      0.028845219832      0.036274314795
  32979.460623908381      0.074834098372      0.129542760402      0.169047694794
  32979.485283390561      0.236119801554      0.397339371673      0.539913307381
  32979.509942872734      0.508140119313      0.831125125984      1.173532163609
  32979.534602354914      0.734219973937      1.169643343780      1.706856352101
  32979.559261837094      0.699627167127      1.088226487818      1.631754234737
  32979.583921319274      0.433356647677      0.659407582238      1.011318503937
  32979.608580801454      0.172809981263      0.257547739310      0.402741949990
  32979.633240283634      0.044095623695      0.064419607271      0.102497752140
  32979.657899765814      0.007170277435      0.010276282852      0.016610856014
  32979.682559247995      0.000740502101      0.001042202266      0.001709146351
```

In the strongest row the mean of xx, yy and zz is 1.2, so before any further broadening σ = 32979.5 eV × (1.2/4e+07) × 1604 Å³/(ħc = 1973.3 eV Å) = 0.0807 Mb, as 1 Å² is 100 Mb. The table's scale differs from the bands' by a constant, and on theirs that row is at 3.05 eV.

With the PAW file's arbitrary constant, the hole changes the energy by (-648.539) − (-1234.387) = 585.848 eV, and the lowest empty level is at 3.022 eV. So on the scale with that constant, which isn't the photon's energy, the transitions begin at 588.871 eV. This site stands for I2.

### LiI, a competing phase

Within 0.02 Å its space group is P63mc, and its cell of 4 atoms has these vectors in Å, which fix x, y and z: a₁ = (4.5570, 0.0000, 0.0000); a₂ = (-2.2785, 3.9465, 0.0000); a₃ = (0.0000, 0.0000, 7.2366). Each atom's number in VASP's tables for this cell (a supercell has its own), its site and its fractional coordinates are:

```
  1 Li1   0.33333 0.66667 0.00413
  2 Li1   0.66667 0.33333 0.50413
  3 I1    0.33333 0.66667 0.62087
  4 I1    0.66667 0.33333 0.12087
```

| Site | Atoms in the cell | Neighbours (within 1.2 times either atom's nearest, as they are or scaled by covalent radii, with no atom but hydrogen between; a cation among anions lists only those) |
| --- | --- | --- |
| Li1 | 2 | 4 I at 2.76–2.77 Å |
| I1 | 2 | 4 Li at 2.76–2.77 Å |

Its holes are made in a supercell of 32 atoms, in which a hole's images lie at least 10.7 Å away. The electron leaves the cell, whose charge a uniform background cancels.

With this electronic permittivity, from r²SCAN for independent particles, the images' energy is 0.625 eV.

```
  frequency dependent      REAL DIELECTRIC FUNCTION (independent particle, no local field effects) density-density
     E(ev)        X           Y           Z
  ------------------------------------------------
    0.000000    3.274106    3.274106    3.289130
```

Only the diagonal is shown and used.

A hole in Li1's 1s shell, on a 2×2×2 mesh. The settings with the hole are below, and then the last cycles without it and with it.

(This output is printed above, under “Core-level photoemission of LiInAgAuI6, polymorph F1”.)

The transitions use 660 bands on a 3×3×3 mesh, and are amplified 90 times. These are VASP's rows round the strongest, with the energy in eV on its own scale and ε₂ along xx, yy and zz, cut of the off-diagonal columns, which aren't used:

```
     57.021532610476      1.707092373818      1.926045782086      3.391309694844
     57.037402420975      2.550470183981      2.772818889509      4.452843386260
     57.053272231474      3.576191869968      3.665678151485      5.380091824848
     57.069142041973      4.703274048120      4.574929439438      6.057961488272
     57.085011852472      5.795567044320      5.507470449312      6.439732941304
     57.100881662971      6.672131615479      6.406111620538      6.509232230267
     57.116751473470      7.130785258577      7.053431724832      6.239062721629
     57.132621283969      6.994287707656      7.123349819471      5.599659729458
     57.148491094469      6.197439072209      6.404497775239      4.613872690305
     57.164360904968      4.877530702099      5.012376765606      3.410104855764
     57.180230715467      3.360241055359      3.363749979251      2.210506715313
     57.196100525966      2.004526543607      1.917221483771      1.233270627474
     57.211970336465      1.027550829135      0.922518212423      0.583963443783
```

In the strongest row the mean of xx, yy and zz is 6.81, so before any further broadening σ = 57.1 eV × (6.81/90) × 1041 Å³/(ħc = 1973.3 eV Å) = 228 Mb, as 1 Å² is 100 Mb. The table's scale differs from the bands' by a constant, and on theirs that row is at 4.90 eV.

With the PAW file's arbitrary constant, the hole changes the energy by (-467.252) − (-474.818) = 7.566 eV, and the lowest empty level is at 4.018 eV. So on the scale with that constant, which isn't the photon's energy, the transitions begin at 11.584 eV. This site stands for Li1.

A hole in I1's 1s shell, on a 2×2×2 mesh. The settings with the hole are below, and then the last cycles without it and with it.

```
ENCUT = 450
LREAL = Auto
NBANDS = 72
ISMEAR = 0
SIGMA = 0.03
METAGGA = R2SCAN
ICORELEVEL = 2
CLNT = 2
CLN = 1
CLL = 0
CLZ = 1
NELECT = 128.0

       N       E                     dE             d eps       ncg     rms          rms(c)
DAV:   4    -0.474823240513E+03    0.11346E-04   -0.49518E-04  1095   0.710E-02    0.164E-01
DAV:   5    -0.474823248292E+03   -0.77789E-05   -0.61174E-05   675   0.279E-02
   1 F= -.47482325E+03 E0= -.47482325E+03  d E =-.829393E-12
the core state eigenenergies are
  17-  1s -33096.5642  2s  -5134.8962  2p  -4614.5459  3s  -1042.4239  3p   -872.6158
       3d   -618.5323  4s   -182.3383  4p   -128.5618  4d    -49.5095

       N       E                     dE             d eps       ncg     rms          rms(c)
DAV:  12     0.113111268079E+03    0.21564E-03   -0.30779E-04  1080   0.583E-02    0.306E-01
DAV:  13     0.113111269438E+03    0.13593E-05   -0.81548E-05   915   0.238E-02
   1 F= 0.11311127E+03 E0= 0.11311127E+03  d E =-.117615E-14
```

The transitions use 660 bands on a 3×3×3 mesh, and are amplified 4e+07 times. These are VASP's rows round the strongest, with the energy in eV on its own scale and ε₂ along xx, yy and zz, cut of the off-diagonal columns, which aren't used:

```
  32983.356292714278      0.585955596770      0.564835297146      0.293117236444
  32983.380969686594      0.596633590733      0.490054637941      0.368916911224
  32983.405646658910      0.545806655510      0.414574986426      0.458183067304
  32983.430323631219      0.528923516617      0.408489166151      0.492599271147
  32983.455000603535      0.586367682343      0.430384103113      0.426572098637
  32983.479677575851      0.689764733496      0.436200164384      0.327263597605
  32983.504354548160      0.753335314442      0.454998128828      0.263799841978
  32983.529031520477      0.689115833766      0.526533600738      0.227943000127
  32983.553708492793      0.513795088666      0.663231442591      0.220621799994
  32983.578385465109      0.327228775719      0.777359736586      0.258929374146
  32983.603062437418      0.203651582288      0.726596941044      0.299092969791
  32983.627739409734      0.187345719749      0.526552279606      0.288171702252
  32983.652416382050      0.282289739201      0.327720820217      0.259820482162
```

In the strongest row the mean of xx, yy and zz is 0.491, so before any further broadening σ = 32983.5 eV × (0.491/4e+07) × 1041 Å³/(ħc = 1973.3 eV Å) = 0.0213 Mb, as 1 Å² is 100 Mb. The table's scale differs from the bands' by a constant, and on theirs that row is at 7.02 eV.

With the PAW file's arbitrary constant, the hole changes the energy by (113.111) − (-474.823) = 587.935 eV, and the lowest empty level is at 4.800 eV. So on the scale with that constant, which isn't the photon's energy, the transitions begin at 592.734 eV. This site stands for I1.

### Au, a competing phase

Within 0.02 Å its space group is Fm-3m, and its cell of 1 atom has these vectors in Å, which fix x, y and z: a₁ = (0.0000, 2.0514, 2.0514); a₂ = (2.0514, 0.0000, 2.0514); a₃ = (2.0514, 2.0514, 0.0000). Each atom's number in VASP's tables for this cell (a supercell has its own), its site and its fractional coordinates are:

```
  1 Au1   0.50000 0.50000 0.50000
```

| Site | Atoms in the cell | Neighbours (within 1.2 times either atom's nearest, as they are or scaled by covalent radii, with no atom but hydrogen between; a cation among anions lists only those) |
| --- | --- | --- |
| Au1 | 1 | 12 Au at 2.90 Å |

Its holes are made in a supercell of 27 atoms, in which a hole's images lie at least 8.7 Å away. It has no gap, so the electron stays in the cell, at the Fermi level.

The K edge of Au1 gave nothing, since it stopped with an error.

### The spectra

Each is the mean over directions and sites, broadened by a Gaussian of 0.7 eV and a Lorentzian of 0.4 eV. Energies are counted from where the reference's curve first reaches half its greatest height. Two crystals' maxima need not be the same features. So the reference's whole curve is moved, in steps of 0.01 eV up to 4 either way, and scaled, until it fits the other best by least squares, leaving out the last 4 eV. The misfit is the root mean square of what is left, as a share of the curve's own, and the shift is given only where that is under 15%. Transitions are kept up to 20 eV above the lowest empty level, or until bands run out, so an edge with weak low states ends soon after its main peak. A charged cell's images would raise a tightly bound final state by their energy and lower a free one by as much, so they aren't corrected for. The error bar is the largest of the difference between two crystals' image energies, the fit's own uncertainty, taken as half the range of shifts whose misfit is within a tenth of the best, and the spectra's step of 0.05 eV. Au's edge in LiInAgAuI6 wasn't calculated. In F1-1 these sites' edges stand in for their element's other sites: Li2 (of 2 sites); In1 (of 2 sites); I2, I3, I9 and I12 (of 12 sites). In S9 these sites' edges stand in for their element's other sites: Li1 (of 2 sites); In2 (of 2 sites); I2, I3, I8 and I12 (of 12 sites).

#### Li

The curves' zero, the half height of LiAuI4's, lies at 12.57 eV on the scale with the file's constant. The cross-sections are in Mb per atom.

| Energy (eV) | LiInAgAuI6 (F1) | LiAuI4 | LiI |
| --- | --- | --- | --- |
| -6.25 | 0 | 0 | 0 |
| -6.00 | 0.034 | 0 | 0.0425 |
| -5.75 | 0.0489 | 0 | 0.0605 |
| -5.50 | 0.0608 | 0 | 0.0715 |
| -5.25 | 0.0734 | 0.0543 | 0.0798 |
| -5.00 | 0.0861 | 0.0712 | 0.0888 |
| -4.75 | 0.1 | 0.093 | 0.0999 |
| -4.50 | 0.117 | 0.108 | 0.114 |
| -4.25 | 0.139 | 0.125 | 0.132 |
| -4.00 | 0.162 | 0.146 | 0.154 |
| -3.75 | 0.188 | 0.175 | 0.179 |
| -3.50 | 0.22 | 0.222 | 0.208 |
| -3.25 | 0.261 | 0.285 | 0.243 |
| -3.00 | 0.316 | 0.344 | 0.288 |
| -2.75 | 0.397 | 0.378 | 0.346 |
| -2.50 | 0.528 | 0.393 | 0.424 |
| -2.25 | 0.749 | 0.418 | 0.531 |
| -2.00 | 1.09 | 0.478 | 0.688 |
| -1.75 | 1.58 | 0.586 | 0.93 |
| -1.50 | 2.35 | 0.76 | 1.35 |
| -1.25 | 3.7 | 1.06 | 2.16 |
| -1.00 | 6.07 | 1.63 | 4.05 |
| -0.75 | 9.77 | 2.82 | 8.57 |
| -0.50 | 14.3 | 5.03 | 17 |
| -0.25 | 17.7 | 8.69 | 25.8 |
| +0.00 | 18 | 14.4 | 26.6 |
| +0.25 | 15.6 | 21.7 | 18.8 |
| +0.50 | 12.8 | 26.4 | 10.3 |
| +0.75 | 10.9 | 25 | 6.02 |
| +1.00 | 9.88 | 19.4 | 5.05 |
| +1.25 | 9.47 | 13.1 | 5.56 |
| +1.50 | 9.14 | 8.28 | 6.33 |
| +1.75 | 8.11 | 5.53 | 6.62 |
| +2.00 | 6.31 | 4.27 | 6.11 |
| +2.25 | 4.61 | 3.72 | 5.09 |
| +2.50 | 3.62 | 3.43 | 4.19 |
| +2.75 | 3.22 | 3.19 | 3.72 |
| +3.00 | 3.09 | 2.94 | 3.53 |
| +3.25 | 3.05 | 2.71 | 3.51 |
| +3.50 | 3.05 | 2.52 | 3.6 |
| +3.75 | 3.11 | 2.39 | 3.74 |
| +4.00 | 3.23 | 2.33 | 3.85 |
| +4.25 | 3.37 | 2.33 | 3.93 |
| +4.50 | 3.49 | 2.35 | 3.99 |
| +4.75 | 3.61 | 2.38 | 4.06 |
| +5.00 | 3.74 | 2.42 | 4.17 |
| +5.25 | 3.9 | 2.52 | 4.3 |
| +5.50 | 4.05 | 2.76 | 4.36 |
| +5.75 | 4.09 | 3.07 | 4.3 |
| +6.00 | 3.99 | 3.37 | 4.2 |
| +6.25 | 3.81 | 3.61 | 4.24 |
| +6.50 | 3.65 | 3.78 | 4.3 |
| +6.75 | 3.52 | 3.87 | 4.22 |
| +7.00 | 3.4 | 3.9 | 4.04 |
| +7.25 | 3.3 | 3.92 | 3.92 |
| +7.50 | 3.28 | 3.99 | 3.96 |
| +7.75 | 3.33 | 4.1 | 4.07 |
| +8.00 | 3.37 | 4.15 | 4.09 |
| +8.25 | 3.35 | 4.05 | 3.96 |
| +8.50 | 3.28 | 3.84 | 3.68 |
| +8.75 | 3.2 | 3.65 | 3.38 |
| +9.00 | 3.14 | 3.54 | 3.16 |
| +9.25 | 3.11 | 3.45 | 2.99 |
| +9.50 | 3.1 | 3.34 | 2.83 |
| +9.75 | 3.1 | 3.24 | 2.74 |
| +10.00 | 3.11 | 3.19 | 2.76 |
| +10.25 | 3.12 | 3.22 | 2.88 |
| +10.50 | 3.14 | 3.31 | 3.05 |
| +10.75 | 3.19 | 3.39 | 3.24 |
| +11.00 | 3.27 | 3.42 | 3.4 |
| +11.25 | 3.35 | 3.4 | 3.49 |
| +11.50 | 3.4 | 3.38 | 3.53 |
| +11.75 | 3.43 | 3.38 | 3.5 |
| +12.00 | 3.48 | 3.35 | 3.42 |
| +12.25 | 3.56 | 3.29 | 3.3 |
| +12.50 | 3.63 | 3.2 | 3.13 |
| +12.75 | 3.65 | 3.11 | 2.98 |
| +13.00 | 3.63 | 3.07 | 2.86 |
| +13.25 | 3.6 | 3.05 | 2.71 |
| +13.50 | 3.58 | 3.01 | 2.57 |
| +13.75 | 3.54 | 2.98 | 2.57 |
| +14.00 | 3.45 | 3.02 | 2.72 |
| +14.25 | 3.34 | 3.13 | 2.93 |
| +14.50 | 3.23 | 3.18 | 3.1 |
| +14.75 | 3.13 | 3.11 | 3.21 |
| +15.00 | 3.06 | 3.03 | 3.31 |
| +15.25 | 3.01 | 3.08 | 3.43 |
| +15.50 | 3.01 | 3.2 | 3.46 |
| +15.75 | 3.05 |  | 3.4 |
| +16.00 | 3.11 |  | 3.37 |
| +16.25 | 3.14 |  | 3.41 |
| +16.50 | 3.12 |  | 3.44 |
| +16.75 | 3.07 |  | 3.39 |
| +17.00 |  |  | 3.32 |
| +17.25 |  |  | 3.28 |
| +17.50 |  |  | 3.23 |
| +17.75 |  |  | 3.11 |

#### Ag

The curves' zero, the half height of InAgI4's, lies at 17.76 eV on the scale with the file's constant. The cross-sections are in Mb per atom.

| Energy (eV) | LiInAgAuI6 (F1) | InAgI4 |
| --- | --- | --- |
| -5.40 | 0.0000451 | 0.0000317 |
| -5.15 | 0.0000558 | 0.0000401 |
| -4.90 | 0.0000674 | 0.0000489 |
| -4.65 | 0.0000803 | 0.0000635 |
| -4.40 | 0.0000961 | 0.0000816 |
| -4.15 | 0.000118 | 0.000104 |
| -3.90 | 0.000146 | 0.000138 |
| -3.65 | 0.00018 | 0.000165 |
| -3.40 | 0.000225 | 0.000196 |
| -3.15 | 0.000287 | 0.000236 |
| -2.90 | 0.000385 | 0.000297 |
| -2.65 | 0.000563 | 0.000405 |
| -2.40 | 0.000884 | 0.000583 |
| -2.15 | 0.00137 | 0.000797 |
| -1.90 | 0.002 | 0.000944 |
| -1.65 | 0.00277 | 0.000993 |
| -1.40 | 0.00367 | 0.00107 |
| -1.15 | 0.00465 | 0.00138 |
| -0.90 | 0.0057 | 0.00224 |
| -0.65 | 0.00678 | 0.00412 |
| -0.40 | 0.00771 | 0.00718 |
| -0.15 | 0.00852 | 0.0103 |
| +0.10 | 0.00933 | 0.0121 |
| +0.35 | 0.01 | 0.0123 |
| +0.60 | 0.0103 | 0.0126 |
| +0.85 | 0.0103 | 0.0139 |
| +1.10 | 0.0106 | 0.0165 |
| +1.35 | 0.0118 | 0.0197 |
| +1.60 | 0.0136 | 0.0223 |
| +1.85 | 0.0153 | 0.0223 |
| +2.10 | 0.0163 | 0.0189 |
| +2.35 | 0.0165 | 0.0143 |
| +2.60 | 0.016 | 0.0109 |
| +2.85 | 0.0149 | 0.00905 |
| +3.10 | 0.0139 | 0.00822 |
| +3.35 | 0.0132 | 0.008 |
| +3.60 | 0.0126 | 0.00817 |
| +3.85 | 0.012 | 0.00867 |
| +4.10 | 0.0113 | 0.00936 |
| +4.35 | 0.0106 | 0.00991 |
| +4.60 | 0.00994 | 0.00998 |
| +4.85 | 0.00942 | 0.00962 |
| +5.10 | 0.00906 | 0.00918 |
| +5.35 | 0.00902 | 0.00894 |
| +5.60 | 0.00931 | 0.00909 |
| +5.85 | 0.00973 | 0.00954 |
| +6.10 | 0.0101 | 0.00996 |
| +6.35 | 0.0102 | 0.0103 |
| +6.60 | 0.0101 | 0.0107 |
| +6.85 | 0.00979 | 0.0109 |
| +7.10 | 0.00941 | 0.0106 |
| +7.35 | 0.00908 | 0.00992 |
| +7.60 | 0.00891 | 0.00918 |
| +7.85 | 0.00887 | 0.00886 |
| +8.10 | 0.0088 | 0.00903 |
| +8.35 | 0.0086 | 0.00924 |
| +8.60 | 0.00833 | 0.00917 |
| +8.85 | 0.00813 | 0.00892 |
| +9.10 | 0.00808 | 0.00875 |
| +9.35 | 0.00815 | 0.00864 |
| +9.60 | 0.00824 | 0.00844 |
| +9.85 | 0.00825 | 0.00814 |
| +10.10 | 0.00818 | 0.00782 |
| +10.35 | 0.00814 | 0.00762 |
| +10.60 | 0.0082 | 0.00757 |
| +10.85 | 0.00837 | 0.00761 |
| +11.10 | 0.00857 | 0.00769 |
| +11.35 | 0.00871 | 0.00781 |
| +11.60 | 0.00877 | 0.00796 |
| +11.85 | 0.00872 | 0.00808 |
| +12.10 | 0.00858 | 0.00815 |
| +12.35 | 0.00844 | 0.00829 |
| +12.60 | 0.00839 | 0.00854 |
| +12.85 | 0.00839 | 0.00869 |
| +13.10 | 0.00841 | 0.00856 |
| +13.35 | 0.00841 | 0.00832 |
| +13.60 | 0.00836 | 0.00826 |
| +13.85 | 0.00832 | 0.00845 |
| +14.10 | 0.00829 | 0.00874 |
| +14.35 | 0.00826 | 0.00896 |
| +14.60 | 0.00822 | 0.00901 |
| +14.85 | 0.00816 | 0.00884 |
| +15.10 | 0.00803 | 0.00845 |
| +15.35 | 0.00783 | 0.00792 |
| +15.60 | 0.00761 | 0.00745 |
| +15.85 | 0.00747 | 0.00722 |
| +16.10 | 0.00742 | 0.00722 |
| +16.35 | 0.00737 | 0.00726 |
| +16.60 | 0.00727 |  |

#### In

The curves' zero, the half height of InAgI4's, lies at 281.87 eV on the scale with the file's constant. The cross-sections are in Mb per atom.

| Energy (eV) | LiInAgAuI6 (F1) | InAgI4 |
| --- | --- | --- |
| -5.30 | 0.000177 | 0.000167 |
| -5.05 | 0.000218 | 0.000207 |
| -4.80 | 0.000248 | 0.000235 |
| -4.55 | 0.000278 | 0.000263 |
| -4.30 | 0.000313 | 0.000298 |
| -4.05 | 0.000354 | 0.000336 |
| -3.80 | 0.000403 | 0.000382 |
| -3.55 | 0.00046 | 0.000435 |
| -3.30 | 0.00053 | 0.000499 |
| -3.05 | 0.000616 | 0.000575 |
| -2.80 | 0.000724 | 0.00067 |
| -2.55 | 0.000862 | 0.000795 |
| -2.30 | 0.00104 | 0.000958 |
| -2.05 | 0.00129 | 0.00118 |
| -1.80 | 0.00162 | 0.00147 |
| -1.55 | 0.00212 | 0.00191 |
| -1.30 | 0.00292 | 0.00261 |
| -1.05 | 0.00436 | 0.00382 |
| -0.80 | 0.00731 | 0.00603 |
| -0.55 | 0.014 | 0.0103 |
| -0.30 | 0.0284 | 0.0199 |
| -0.05 | 0.0522 | 0.0403 |
| +0.20 | 0.0743 | 0.0687 |
| +0.45 | 0.0763 | 0.0829 |
| +0.70 | 0.0575 | 0.0677 |
| +0.95 | 0.0349 | 0.0404 |
| +1.20 | 0.0202 | 0.0224 |
| +1.45 | 0.0137 | 0.0152 |
| +1.70 | 0.0111 | 0.0123 |
| +1.95 | 0.00943 | 0.0103 |
| +2.20 | 0.00796 | 0.00865 |
| +2.45 | 0.00691 | 0.00761 |
| +2.70 | 0.00677 | 0.00738 |
| +2.95 | 0.00813 | 0.0084 |
| +3.20 | 0.0109 | 0.0106 |
| +3.45 | 0.0138 | 0.0127 |
| +3.70 | 0.015 | 0.0136 |
| +3.95 | 0.014 | 0.0129 |
| +4.20 | 0.0118 | 0.0113 |
| +4.45 | 0.00957 | 0.00971 |
| +4.70 | 0.00803 | 0.00852 |
| +4.95 | 0.00728 | 0.00788 |
| +5.20 | 0.00712 | 0.00766 |
| +5.45 | 0.00733 | 0.0076 |
| +5.70 | 0.00772 | 0.00766 |
| +5.95 | 0.00807 | 0.00792 |
| +6.20 | 0.00833 | 0.0084 |
| +6.45 | 0.00862 | 0.00896 |
| +6.70 | 0.00913 | 0.00967 |
| +6.95 | 0.00976 | 0.0104 |
| +7.20 | 0.0103 | 0.0108 |
| +7.45 | 0.0107 | 0.0107 |
| +7.70 | 0.0109 | 0.0105 |
| +7.95 | 0.0109 | 0.0106 |
| +8.20 | 0.0107 | 0.0108 |
| +8.45 | 0.0105 | 0.0108 |
| +8.70 | 0.0102 | 0.0106 |
| +8.95 | 0.01 | 0.0102 |
| +9.20 | 0.00984 | 0.00979 |
| +9.45 | 0.00969 | 0.0095 |
| +9.70 | 0.00956 | 0.00912 |
| +9.95 | 0.00951 | 0.0087 |
| +10.20 | 0.00954 | 0.0086 |
| +10.45 | 0.00953 | 0.00899 |
| +10.70 | 0.0094 | 0.00949 |
| +10.95 | 0.00921 | 0.00969 |
| +11.20 | 0.00902 | 0.00956 |
| +11.45 | 0.0089 | 0.00929 |
| +11.70 | 0.00884 | 0.00906 |
| +11.95 | 0.00886 | 0.00888 |
| +12.20 | 0.00901 | 0.00877 |
| +12.45 | 0.00922 | 0.00894 |
| +12.70 | 0.00939 | 0.00941 |
| +12.95 | 0.00948 | 0.00984 |
| +13.20 | 0.0095 | 0.01 |
| +13.45 | 0.00952 | 0.00996 |
| +13.70 | 0.00963 | 0.00989 |
| +13.95 | 0.00977 | 0.00985 |
| +14.20 | 0.0098 | 0.00973 |
| +14.45 | 0.00971 | 0.00956 |
| +14.70 | 0.00955 | 0.00958 |
| +14.95 | 0.00942 | 0.00969 |
| +15.20 | 0.00936 | 0.00958 |
| +15.45 | 0.00931 | 0.00932 |
| +15.70 | 0.00922 | 0.00922 |
| +15.95 | 0.00903 | 0.00931 |
| +16.20 | 0.00869 | 0.00928 |
| +16.45 | 0.0082 | 0.00892 |

#### I

The curves' zero, the half height of InAgI4's, lies at 589.87 eV on the scale with the file's constant. The cross-sections are in Mb per atom.

| Energy (eV) | LiInAgAuI6 (F1) | InAgI4 | LiAuI4 | LiI |
| --- | --- | --- | --- | --- |
| -4.00 | 0.0000379 | 0.0000353 | 0.0000627 | 0 |
| -3.75 | 0.0000441 | 0.0000397 | 0.0000797 | 0 |
| -3.50 | 0.0000513 | 0.0000449 | 0.0000973 | 0 |
| -3.25 | 0.0000599 | 0.0000558 | 0.00012 | 0 |
| -3.00 | 0.0000717 | 0.0000669 | 0.000152 | 0 |
| -2.75 | 0.0000877 | 0.0000839 | 0.000198 | 0 |
| -2.50 | 0.000105 | 0.000102 | 0.000271 | 0 |
| -2.25 | 0.000128 | 0.000125 | 0.000403 | 0 |
| -2.00 | 0.000157 | 0.000152 | 0.00068 | 0 |
| -1.75 | 0.000195 | 0.000188 | 0.00134 | 0 |
| -1.50 | 0.00025 | 0.000238 | 0.00283 | 0 |
| -1.25 | 0.000335 | 0.000311 | 0.00517 | 0.0000212 |
| -1.00 | 0.000483 | 0.00043 | 0.00688 | 0.0000323 |
| -0.75 | 0.00079 | 0.000657 | 0.00631 | 0.0000446 |
| -0.50 | 0.00152 | 0.00117 | 0.00426 | 0.0000564 |
| -0.25 | 0.00309 | 0.00242 | 0.00251 | 0.0000686 |
| +0.00 | 0.00529 | 0.00493 | 0.00151 | 0.0000826 |
| +0.25 | 0.00667 | 0.00785 | 0.000952 | 0.000098 |
| +0.50 | 0.00637 | 0.00863 | 0.000671 | 0.000116 |
| +0.75 | 0.00567 | 0.00653 | 0.00059 | 0.000136 |
| +1.00 | 0.00533 | 0.00391 | 0.000686 | 0.000161 |
| +1.25 | 0.00474 | 0.00248 | 0.00107 | 0.000189 |
| +1.50 | 0.00388 | 0.00194 | 0.00198 | 0.000224 |
| +1.75 | 0.00335 | 0.00176 | 0.00338 | 0.000267 |
| +2.00 | 0.00334 | 0.00205 | 0.00436 | 0.000323 |
| +2.25 | 0.0037 | 0.00318 | 0.0041 | 0.0004 |
| +2.50 | 0.00441 | 0.00515 | 0.00313 | 0.000513 |
| +2.75 | 0.00541 | 0.00714 | 0.0023 | 0.000696 |
| +3.00 | 0.00621 | 0.00825 | 0.00187 | 0.00102 |
| +3.25 | 0.00632 | 0.00824 | 0.00198 | 0.00162 |
| +3.50 | 0.00593 | 0.0074 | 0.0027 | 0.00275 |
| +3.75 | 0.00545 | 0.00628 | 0.00373 | 0.00467 |
| +4.00 | 0.00499 | 0.00524 | 0.0046 | 0.00734 |
| +4.25 | 0.00461 | 0.00435 | 0.00516 | 0.0103 |
| +4.50 | 0.00437 | 0.0037 | 0.00548 | 0.0128 |
| +4.75 | 0.00437 | 0.0036 | 0.00566 | 0.0145 |
| +5.00 | 0.00462 | 0.00419 | 0.00586 | 0.0149 |
| +5.25 | 0.00504 | 0.00519 | 0.00621 | 0.0143 |
| +5.50 | 0.00557 | 0.00621 | 0.00673 | 0.0133 |
| +5.75 | 0.00616 | 0.00714 | 0.00736 | 0.0125 |
| +6.00 | 0.00673 | 0.00792 | 0.00811 | 0.0119 |
| +6.25 | 0.00729 | 0.0085 | 0.0088 | 0.0114 |
| +6.50 | 0.00785 | 0.00877 | 0.00925 | 0.011 |
| +6.75 | 0.00829 | 0.00871 | 0.00943 | 0.0106 |
| +7.00 | 0.00856 | 0.00845 | 0.00939 | 0.01 |
| +7.25 | 0.00873 | 0.0082 | 0.00914 | 0.00928 |
| +7.50 | 0.00884 | 0.00801 | 0.00872 | 0.00845 |
| +7.75 | 0.00877 | 0.00779 | 0.00838 | 0.00772 |
| +8.00 | 0.00843 | 0.00746 | 0.00832 | 0.00713 |
| +8.25 | 0.00793 | 0.00707 | 0.00847 | 0.00668 |
| +8.50 | 0.00747 | 0.00668 | 0.00858 | 0.00637 |
| +8.75 | 0.00716 | 0.00634 | 0.00849 | 0.00621 |
| +9.00 | 0.007 | 0.00613 | 0.00825 | 0.00611 |
| +9.25 | 0.00694 | 0.00599 | 0.00802 | 0.00595 |
| +9.50 | 0.00689 | 0.00582 | 0.00778 | 0.00574 |
| +9.75 | 0.00681 | 0.00573 | 0.00744 | 0.00558 |
| +10.00 | 0.00664 | 0.00581 | 0.00701 | 0.00543 |
| +10.25 | 0.00639 | 0.00593 | 0.00662 | 0.00524 |
| +10.50 | 0.00615 | 0.00587 | 0.00638 | 0.00518 |
| +10.75 | 0.00599 | 0.00563 | 0.00627 | 0.00546 |
| +11.00 | 0.00593 | 0.00546 | 0.0062 | 0.00611 |
| +11.25 | 0.00595 | 0.00552 | 0.00608 | 0.00703 |
| +11.50 | 0.00604 | 0.00568 | 0.00598 | 0.00788 |
| +11.75 | 0.00619 | 0.0057 | 0.006 | 0.00836 |
| +12.00 | 0.00639 | 0.00568 | 0.00612 | 0.0085 |
| +12.25 | 0.00659 | 0.00591 | 0.00623 | 0.00855 |
| +12.50 | 0.00676 | 0.0064 | 0.00632 | 0.00844 |
| +12.75 | 0.00692 | 0.00685 | 0.00645 | 0.00808 |
| +13.00 | 0.00705 | 0.0071 | 0.0066 | 0.0076 |
| +13.25 | 0.00711 | 0.00721 | 0.00669 | 0.00727 |
| +13.50 | 0.0071 | 0.00718 | 0.00674 | 0.00721 |
| +13.75 | 0.00705 | 0.00705 | 0.00674 | 0.00734 |
| +14.00 | 0.00702 | 0.00692 | 0.00674 | 0.00749 |
| +14.25 | 0.00702 | 0.00683 | 0.00677 | 0.00758 |
| +14.50 | 0.00702 | 0.0068 | 0.00678 | 0.00764 |
| +14.75 | 0.00702 | 0.00689 | 0.00675 | 0.00772 |
| +15.00 | 0.00705 | 0.00708 | 0.00677 | 0.0077 |
| +15.25 | 0.00716 | 0.00733 | 0.00679 | 0.00752 |
| +15.50 | 0.0073 | 0.00762 | 0.00677 | 0.00733 |
| +15.75 | 0.00741 | 0.00792 | 0.00671 | 0.00726 |
| +16.00 | 0.00743 | 0.00809 | 0.00663 | 0.00726 |
| +16.25 | 0.00736 | 0.00797 | 0.00657 | 0.00721 |
| +16.50 | 0.00724 | 0.00766 | 0.00656 | 0.00712 |
| +16.75 | 0.00712 | 0.00739 | 0.00668 | 0.00707 |
| +17.00 | 0.00703 | 0.00726 | 0.00687 | 0.00708 |
| +17.25 | 0.00698 | 0.00727 | 0.00688 | 0.00719 |
| +17.50 | 0.00694 | 0.00734 | 0.00664 | 0.0074 |
| +17.75 | 0.00691 | 0.00751 | 0.00631 | 0.00765 |
| +18.00 | 0.00692 | 0.00773 |  | 0.00778 |
| +18.25 | 0.00694 | 0.0078 |  | 0.00778 |
| +18.50 | 0.00698 | 0.0076 |  | 0.00779 |
| +18.75 | 0.00702 | 0.00727 |  | 0.00784 |
| +19.00 | 0.0071 | 0.00706 |  | 0.00792 |
| +19.25 |  | 0.00703 |  | 0.00803 |
| +19.50 |  |  |  | 0.00823 |
| +19.75 |  |  |  | 0.00862 |
| +20.00 |  |  |  | 0.00901 |
| +20.25 |  |  |  | 0.00915 |
| +20.50 |  |  |  | 0.00898 |
| +20.75 |  |  |  | 0.00869 |
| +21.00 |  |  |  | 0.00847 |
| +21.25 |  |  |  | 0.00842 |
| +21.50 |  |  |  | 0.00839 |

| Element | Phase | Fitted shift (eV) | The fit's uncertainty (eV) | Difference of image energies (eV) |
| --- | --- | --- | --- | --- |
| In | LiInAgAuI6 (F1) | -0.09 | 0.01 | 0.10 |
| I | LiInAgAuI6 (F1) | +0.07 | 0.17 | 0.10 |

| Element | Phase | Reference | Up to five most prominent maxima, in eV (height in Mb) | Misfit to the reference (%) | Shift that aligns them (eV) |
| --- | --- | --- | --- | --- | --- |
| Li | LiInAgAuI6 (F1) | LiAuI4 | -0.1 (18.3), +5.7 (4.09), +12.7 (3.65) | 28.5 | shapes differ |
| Li | LiAuI4 | LiAuI4 | +0.5 (26.6), +7.9 (4.15) | the reference |  |
| Li | LiI | LiAuI4 | -0.1 (27.6), +1.7 (6.62), +5.5 (4.36) | 20.2 | shapes differ |
| Ag | LiInAgAuI6 (F1) | InAgI4 | +2.3 (0.0166), +6.3 (0.0102), +11.6 (0.00877) | 23.8 | shapes differ |
| Ag | InAgI4 | InAgI4 | +1.7 (0.0227), +4.5 (0.01), +6.8 (0.0109), +14.5 (0.00902) | the reference |  |
| In | LiInAgAuI6 (F1) | InAgI4 | +0.4 (0.0786), +3.7 (0.015), +7.8 (0.0109) | 4.7 | -0.09 ± 0.10 |
| In | InAgI4 | InAgI4 | +0.5 (0.0829), +3.7 (0.0136) | the reference |  |
| I | LiInAgAuI6 (F1) | InAgI4 | +0.3 (0.00673), +3.1 (0.00636), +7.5 (0.00885), +15.9 (0.00743) | 14.6 | +0.07 ± 0.17 |
| I | InAgI4 | InAgI4 | +0.4 (0.00874), +3.1 (0.00838), +6.6 (0.00878), +16.0 (0.00809), +18.2 (0.00781) | the reference |  |
| I | LiAuI4 | InAgI4 | -1.0 (0.00697), +2.0 (0.00441), +6.8 (0.00944), +17.1 (0.00691) | 30.4 | shapes differ |
| I | LiI | InAgI4 | +4.9 (0.0149), +12.2 (0.00855), +14.8 (0.00773), +20.2 (0.00915) | 47.5 | shapes differ |

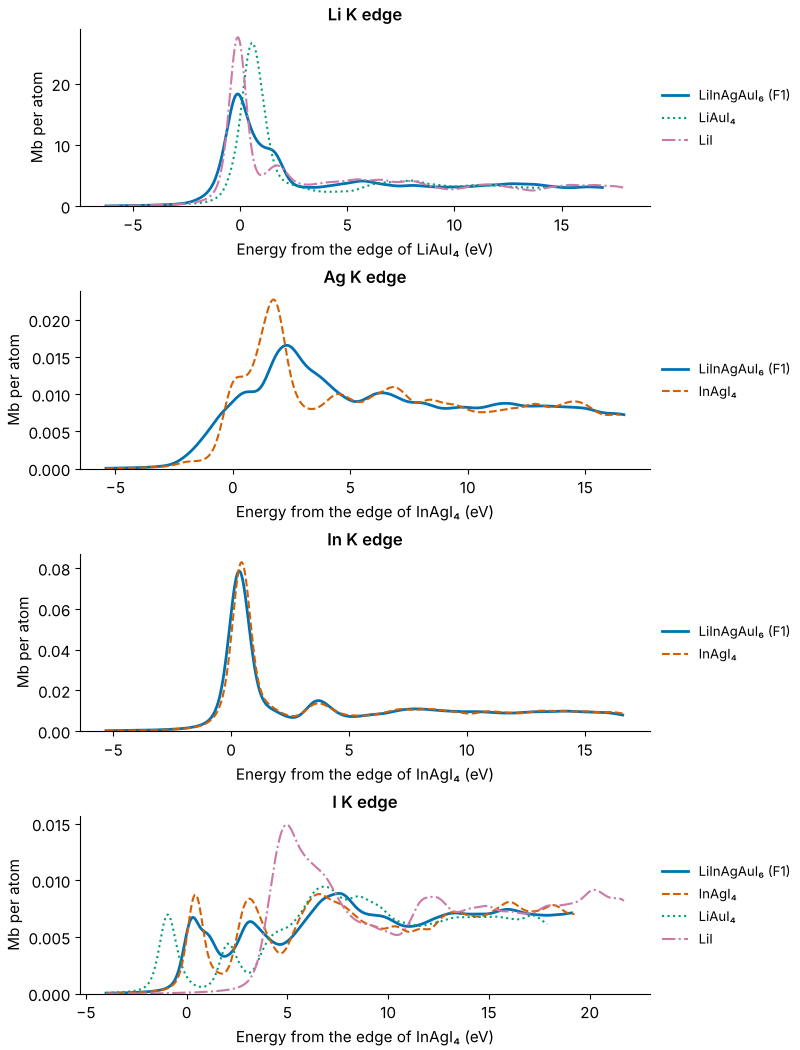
The K edges of a powder of LiInAgAuI6 (F1) and of its competing phases, with a whole core hole, in r²SCAN. Lines are broadened by a Gaussian of 0.7 eV and a Lorentzian of 0.4 eV. The hole's lifetime isn't included, and would blur a heavy element's edge much more.

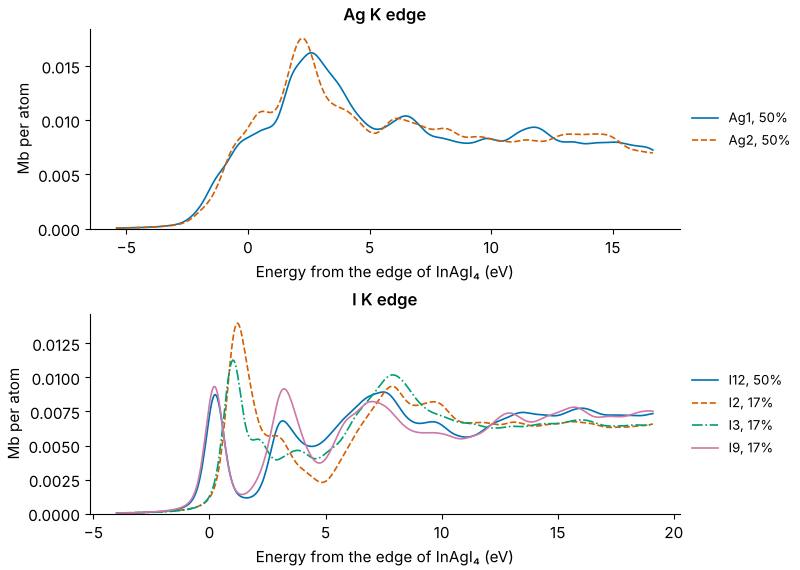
The K edges of single sites of LiInAgAuI6 (F1-1), each with the share of the element's atoms that it stands for.

### Wall times

Each is the whole time from the start to the converged result. Like runs can differ several times over from one machine to another.

```
VASP, r²SCAN, ground state, a hole in Li2's 1s and its K edge, LiInAgAuI6 (F1-1), 60 atoms, 450 eV, 2×2×1 k-points, then 1500 bands on 3×3×2: 20.6 min on 60 virtual CPU cores (Intel(R) Xeon(R) Processor)
VASP, r²SCAN, ground state, a hole in Ag1's 1s and its K edge, LiInAgAuI6 (F1-1), 60 atoms, 450 eV, 2×2×1 k-points, then 1500 bands on 3×3×2: 24.2 min on 60 virtual CPU cores (Intel(R) Xeon(R) Processor)
VASP, r²SCAN, ground state, a hole in Ag2's 1s and its K edge, LiInAgAuI6 (F1-1), 60 atoms, 450 eV, 2×2×1 k-points, then 1500 bands on 3×3×2: 30.6 min on 60 virtual CPU cores (Intel(R) Xeon(R) Processor)
VASP, r²SCAN, ground state, a hole in In1's 1s and its K edge, LiInAgAuI6 (F1-1), 60 atoms, 450 eV, 2×2×1 k-points, then 1500 bands on 3×3×2: 29.3 min on 60 virtual CPU cores (Intel(R) Xeon(R) Processor)
VASP, r²SCAN, ground state, a hole in I2's 1s and its K edge, LiInAgAuI6 (F1-1), 60 atoms, 450 eV, 2×2×1 k-points, then 1500 bands on 3×3×2: 42.1 min on 60 virtual CPU cores (AMD EPYC)
VASP, r²SCAN, ground state, a hole in I3's 1s and its K edge, LiInAgAuI6 (F1-1), 60 atoms, 450 eV, 2×2×1 k-points, then 1500 bands on 3×3×2: 23.4 min on 60 virtual CPU cores (Intel(R) Xeon(R) Processor)
VASP, r²SCAN, ground state, a hole in I9's 1s and its K edge, LiInAgAuI6 (F1-1), 60 atoms, 450 eV, 2×2×1 k-points, then 1500 bands on 3×3×2: 25.9 min on 60 virtual CPU cores (Intel(R) Xeon(R) Processor)
VASP, r²SCAN, ground state, a hole in I12's 1s and its K edge, LiInAgAuI6 (F1-1), 60 atoms, 450 eV, 2×2×1 k-points, then 1500 bands on 3×3×2: 21.2 min on 60 virtual CPU cores (Intel(R) Xeon(R) Processor)
VASP, r²SCAN, ground state, a hole in Li1's 1s and its K edge, LiInAgAuI6 (S9), 60 atoms, 450 eV, 2×2×1 k-points, then 1500 bands on 3×3×2: 15.2 min on 60 virtual CPU cores (Intel(R) Xeon(R) Processor)
VASP, r²SCAN, ground state, a hole in Ag1's 1s and its K edge, LiInAgAuI6 (S9), 60 atoms, 450 eV, 2×2×1 k-points, then 1500 bands on 3×3×2: 27.2 min on 60 virtual CPU cores (Intel(R) Xeon(R) Processor)
VASP, r²SCAN, ground state, a hole in Ag2's 1s and its K edge, LiInAgAuI6 (S9), 60 atoms, 450 eV, 2×2×1 k-points, then 1500 bands on 3×3×2: 23.6 min on 60 virtual CPU cores (Intel(R) Xeon(R) Processor)
VASP, r²SCAN, ground state, a hole in In2's 1s and its K edge, LiInAgAuI6 (S9), 60 atoms, 450 eV, 2×2×1 k-points, then 1500 bands on 3×3×2: 52.8 min on 60 virtual CPU cores (AMD EPYC)
VASP, r²SCAN, ground state, a hole in I2's 1s and its K edge, LiInAgAuI6 (S9), 60 atoms, 450 eV, 2×2×1 k-points, then 1500 bands on 3×3×2: 49.4 min on 60 virtual CPU cores (AMD EPYC)
VASP, r²SCAN, ground state, a hole in I3's 1s and its K edge, LiInAgAuI6 (S9), 60 atoms, 450 eV, 2×2×1 k-points, then 1500 bands on 3×3×2: 27.3 min on 60 virtual CPU cores (AMD EPYC)
VASP, r²SCAN, ground state, a hole in I8's 1s and its K edge, LiInAgAuI6 (S9), 60 atoms, 450 eV, 2×2×1 k-points, then 1500 bands on 3×3×2: 19.5 min on 60 virtual CPU cores (Intel(R) Xeon(R) Processor)
VASP, r²SCAN, ground state, a hole in I12's 1s and its K edge, LiInAgAuI6 (S9), 60 atoms, 450 eV, 2×2×1 k-points, then 1500 bands on 3×3×2: 22.5 min on 60 virtual CPU cores (Intel(R) Xeon(R) Processor)
VASP, r²SCAN, ground state, a hole in Ag1's 1s and its K edge, InAgI4, 30 atoms, 450 eV, 2×2×2 k-points, then 840 bands on 3×3×3: 5.4 min on 60 virtual CPU cores (Intel(R) Xeon(R) Processor)
VASP, r²SCAN, ground state, a hole in In1's 1s and its K edge, InAgI4, 30 atoms, 450 eV, 2×2×2 k-points, then 840 bands on 3×3×3: 4.8 min on 60 virtual CPU cores (Intel(R) Xeon(R) Processor)
VASP, r²SCAN, ground state, a hole in I1's 1s and its K edge, InAgI4, 30 atoms, 450 eV, 2×2×2 k-points, then 840 bands on 3×3×3: 10.4 min on 60 virtual CPU cores (Intel(R) Xeon(R) Processor)
VASP, r²SCAN, ground state, a hole in Li1's 1s and its K edge, LiAuI4, 48 atoms, 450 eV, 2×2×2 k-points, then 1080 bands on 3×3×2: 14.4 min on 60 virtual CPU cores (Intel(R) Xeon(R) Processor)
VASP, r²SCAN, ground state, a hole in I1's 1s and its K edge, LiAuI4, 48 atoms, 450 eV, 2×2×2 k-points, then 1080 bands on 3×3×2: 11.9 min on 60 virtual CPU cores (Intel(R) Xeon(R) Processor)
VASP, r²SCAN, ground state, a hole in I2's 1s and its K edge, LiAuI4, 48 atoms, 450 eV, 2×2×2 k-points, then 1080 bands on 3×3×2: 21.1 min on 60 virtual CPU cores (AMD EPYC)
VASP, r²SCAN, ground state, a hole in Li1's 1s and its K edge, LiI, 32 atoms, 450 eV, 2×2×2 k-points, then 660 bands on 3×3×3: 6.8 min on 60 virtual CPU cores (AMD EPYC)
VASP, r²SCAN, ground state, a hole in I1's 1s and its K edge, LiI, 32 atoms, 450 eV, 2×2×2 k-points, then 660 bands on 3×3×3: 3.5 min on 60 virtual CPU cores (Intel(R) Xeon(R) Processor)
VASP, r²SCAN, ground state, a hole in Au1's 1s and its K edge (the edge failed), Au, 27 atoms, 450 eV, 5×5×5 k-points: 182.2 min on 16 virtual CPU cores (AMD EPYC)
```

## Surface energies, cleavage and equilibrium shape of LiInAgAuI₆, polymorph F1

### Set-up

The slabs are cut from F1-1, the ordering of polymorph F1 that stands for the most weight at 300 K, 69%. Miller indices refer to the conventional P1 cell with a = 6.016, b = 7.699 and c = 17.568 Å, α = 83.3°, β = 80.2° and γ = 67.7°.

A face's energy γ is what it costs to make a unit of its area, found from a slab with two faces: γ = (E_slab − N e_crystal)/2A, where the slab has N atoms and A is the area of one side. It sets which faces a crystal shows, where it cleaves, and how much small particles or thin films pay for their surface.

The many faces and cuts are ranked first in PET-MAD, an open machine-learned potential trained on r²SCAN, with the D3 dispersion correction added. The faces tried are the lattice's densest planes and those whose planes of atoms lie furthest apart. Each is cut between every two planes of atoms, through a plane whose atoms can be shared between the two sides, and along the path that breaks the weakest bonds, which needn't be flat. Every slab has the crystal's own composition. The lowest cuts are relaxed with their middle held, first in their own symmetry and then after a random shake of 0.1 Å.

### The ranking in PET-MAD

| Face | Spacing of lattice planes (Å) | Widest empty space between planes of atoms (Å) | Faces of its kind, with their opposites |
| --- | --- | --- | --- |
| (001) | 17.28 | 1.63 | 2 |
| (010) | 7.11 | 0.97 | 2 |
| (011) | 6.71 | 1.87 | 2 |
| (0 1 −1) | 6.45 | 2.38 | 2 |
| (012) | 5.65 | 0.80 | 2 |
| (100) | 5.51 | 1.06 | 2 |
| (101) | 5.47 | 1.35 | 2 |
| (111) | 5.47 | 1.03 | 2 |
| (110) | 5.43 | 1.37 | 2 |
| (0 1 −2) | 5.34 | 0.46 | 2 |
| (2 −1 3) | 2.21 | 1.51 | 2 |
| (2 3 −1) | 2.19 | 1.42 | 2 |

For the cuts that were relaxed the program returned the following, with energies in J/m². Each relaxation has at most 90 steps, and a shake is kept only if it gains over 0.02 J/m² and 4%. A result is rejected if an atom moves over 3 Å, atoms come too close, the slab swells by 2.4 Å or its surface energy falls below −0.03 J/m², which may also drop a real reconstruction. Broken bonds are counted for one surface cell, whose area is given. A bond's cutoff is put in the widest gap among that pair's distances in the crystal, between 1.15 and 1.4 times the shortest, which gives 3.61 Å for Ag–I, 3.30 Å for Au–I, 3.50 Å for Li–I and 3.49 Å for In–I.

| Face | Atoms | Area (Å²) | Like sides | Broken bonds | Largest move (Å) | As cut | Relaxed | Shaken |
| --- | --- | --- | --- | --- | --- | --- | --- | --- |
| (0 1 −1) | 60 | 114.8 | no | none | 0.09 | 0.111 | 0.109 | 0.110 |
| (001) | 40 | 85.7 | no | 4 Li–I | 2.79 | 0.288 | 0.166 | 0.166 |
| (0 1 −2) | 60 | 138.6 | no | 2 Li–I | 2.81 | 0.210 | 0.169 | 0.169 |
| (010) | 40 | 104.1 | no | 2 Li–I | 2.75 | 0.241 | 0.185 | 0.185 |
| (0 1 −2) | 60 | 138.6 | no | 2 Li–I | 2.03 | 0.221 | 0.193 | 0.193 |
| (0 1 −2) | 60 | 138.6 | no | 2 Ag–I | 0.75 | 0.228 | 0.199 | 0.199 |
| (010) | 40 | 104.1 | no | 2 Ag–I | 2.54 | 0.256 | 0.199 | 0.199 |
| (110) | 120 | 272.8 | no | 8 Li–I, 8 Ag–I | 2.50 | 0.329 | 0.204 | 0.204 |
| (110) | 60 | 136.4 | no | 4 Li–I, 4 Ag–I | 2.50 | 0.329 | 0.204 | 0.204 |
| (001) | 40 | 85.7 | no | 4 Li–I | 2.97 | 0.322 | 0.205 | 0.205 |
| (0 1 −1) | 120 | 229.7 | no | 1 Au–I, 2 Ag–I | 1.28 | 0.236 | 0.206 | 0.206 |
| (0 1 −1) | 120 | 229.7 | no | 2 Ag–I, 1 Au–I | 1.28 | 0.240 | 0.206 | 0.206 |
| (0 1 −1) | 120 | 229.7 | no | 1 Au–I, 2 Ag–I | 1.39 | 0.239 | 0.208 | 0.208 |
| (101) | 120 | 270.5 | no | 8 Li–I, 8 Ag–I | 2.52 | 0.330 | 0.208 | 0.208 |
| (101) | 60 | 135.3 | no | 4 Li–I, 4 Ag–I | 2.52 | 0.330 | 0.208 | 0.208 |
| (101) | 120 | 270.5 | no | 8 Li–I, 8 Ag–I | 2.78 | 0.349 | 0.220 | 0.220 |
| (110) | 120 | 272.8 | no | 8 Li–I, 8 Ag–I | 2.75 | 0.344 | 0.222 | 0.222 |
| (001) | 40 | 85.7 | no | 4 Li–I | 2.95 | 0.334 | 0.225 | 0.225 |
| (101) | 120 | 270.5 | no | 8 Li–I, 8 Ag–I | 2.66 | 0.359 | 0.225 | 0.225 |
| (111) | 120 | 270.9 | no | 1 In–I, 5 Li–I, 2 Ag–I, 4 Au–I | 2.69 | 0.487 | 0.240 | 0.240 |
| (101) | 60 | 135.3 | no | 4 Li–I, 4 Ag–I | 2.55 | 0.385 | 0.243 (cut to 40 steps, as more were rejected) | rejected |
| (110) | 60 | 136.4 | no | 4 Li–I, 4 Ag–I | 2.59 | 0.376 | 0.244 | 0.244 |
| (2 −1 3) | 100 | 334.9 | no | 8 Li–I, 8 Ag–I | 2.86 | 0.343 | 0.245 | 0.245 |
| (111) | 120 | 270.9 | no | 1 In–I, 6 Li–I, 1 Ag–I, 4 Au–I | 2.73 | 0.511 | 0.249 | rejected |
| (010) | 40 | 104.1 | no | 1 In–I, 1 Ag–I | 1.94 | 0.301 | 0.253 | 0.253 |
| (2 3 −1) | 100 | 338.5 | no | 8 Ag–I, 8 Li–I | 2.69 | 0.332 | 0.254 | 0.253 |
| (100) | 60 | 134.3 | no | 4 Li–I, 4 Ag–I | 2.88 | 0.389 | 0.259 | 0.259 |
| (100) | 60 | 134.3 | no | 2 Au–I, 3 Li–I, 1 In–I | 2.50 | 0.532 | 0.263 | 0.263 |
| (100) | 120 | 268.7 | no | 2 Ag–I, 3 Au–I, 6 Li–I, 2 In–I | 2.72 | 0.512 | 0.267 | 0.266 |
| (100) | 60 | 134.3 | no | 2 Ag–I, 1 Au–I, 3 Li–I, 1 In–I | 2.72 | 0.499 | 0.281 | 0.281 |
| (010) | 40 | 104.1 | no | 1 Li–I, 2 In–I, 1 Ag–I | 2.57 | 0.489 | 0.297 | 0.297 |
| (2 −1 3) | 100 | 334.9 | no | 4 Li–I, 2 Au–I, 4 Ag–I, 4 In–I | 2.29 | 0.481 | 0.302 | 0.302 |
| (100) | 60 | 134.3 | no | 4 Li–I, 4 Ag–I | 1.95 | 0.396 | 0.311 | 0.311 |
| (101) | 60 | 135.3 | no | 2 Li–I, 1 Au–I, 3 Ag–I, 1 In–I | 2.71 | 0.491 | 0.311 | 0.308 |
| (011) | 80 | 220.7 | no | 2 Au–I, 4 Li–I, 2 In–I, 2 Ag–I | 2.23 | 0.503 | 0.312 | 0.312 |
| (111) | 60 | 135.4 | no | 4 Li–I, 4 Ag–I | 2.66 | 0.424 | 0.314 | 0.314 |
| (2 −1 3) | 100 | 334.9 | no | 4 Li–I, 2 Au–I, 6 Ag–I, 2 In–I | 2.54 | 0.417 | 0.314 | 0.314 |
| (111) | 60 | 135.4 | no | 1 In–I, 1 Ag–I, 2 Li–I, 2 Au–I | 2.06 | 0.548 | 0.318 | 0.318 |
| (2 3 −1) | 100 | 338.5 | no | 4 Ag–I, 2 Au–I, 4 In–I, 4 Li–I | 2.04 | 0.479 | 0.320 | 0.320 |
| (111) | 60 | 135.4 | no | 3 Li–I, 1 In–I, 4 Ag–I | 2.70 | 0.476 | 0.332 | 0.332 |
| (110) | 60 | 136.4 | no | 3 Li–I, 1 In–I, 4 Ag–I | 2.44 | 0.481 | 0.339 | 0.339 |
| (011) | 40 | 110.3 | no | 1 Au–I, 2 Li–I, 1 In–I, 1 Ag–I | 2.03 | 0.492 | 0.344 | 0.344 |
| (011) | 40 | 110.3 | no | 2 In–I, 1 Li–I, 1 Ag–I | 1.16 | 0.452 | 0.346 | 0.346 |
| (100) | 60 | 134.3 | no | 1 In–I, 2 Li–I, 3 Ag–I, 1 Au–I | 2.39 | 0.525 | 0.361 | 0.361 |
| (001) | 20 | 42.8 | no | 2 Ag–I | 0.82 | 0.478 | 0.381 | 0.381 |
| (012) | 60 | 131.1 | no | 2 In–I, 2 Li–I, 2 Ag–I | 2.01 | 0.526 | 0.400 | 0.400 |
| (010) | 40 | 104.1 | no | 2 Li–I |  | 0.247 | rejected | rejected |
| (001) | 40 | 85.7 | no | 4 Li–I |  | 0.302 | rejected | rejected |
| (011) | 40 | 110.3 | no | 4 Li–I |  | 0.310 | rejected | rejected |
| (012) | 120 | 262.1 | no | 4 Ag–I, 8 Li–I |  | 0.319 | rejected | rejected |
| (2 −1 3) | 100 | 334.9 | no | 7 Li–I, 1 Au–I, 7 Ag–I |  | 0.349 | rejected | rejected |
| (012) | 120 | 262.1 | no | 4 Ag–I, 8 Li–I |  | 0.353 | rejected | rejected |
| (111) | 60 | 135.4 | no | 4 Li–I, 2 Ag–I, 1 Au–I |  | 0.416 | rejected | rejected |
| (010) | 80 | 208.3 | no | 4 In–I, 4 Li–I |  | 0.488 | rejected | rejected |
| (2 3 −1) | 200 | 676.9 | no | 5 Au–I, 10 Ag–I, 8 In–I, 8 Li–I |  | 0.523 | rejected | rejected |
| (2 −1 3) | 200 | 669.8 | no | 9 Li–I, 5 Au–I, 9 Ag–I, 8 In–I |  | 0.524 | rejected | rejected |
| (2 3 −1) | 100 | 338.5 | no | 6 Ag–I, 3 Au–I, 4 In–I, 4 Li–I |  | 0.548 | rejected | rejected |
| (2 −1 3) | 200 | 669.8 | no | 11 Ag–I, 6 Au–I, 9 Li–I, 8 In–I |  | 0.556 | rejected | rejected |
| (2 3 −1) | 200 | 676.9 | no | 12 Ag–I, 6 Au–I, 8 In–I, 8 Li–I |  | 0.557 | rejected | rejected |
| (0 1 −2) | 60 | 138.6 | no | 1 Li–I, 1 Au–I, 3 Ag–I, 2 In–I |  | 0.613 | rejected | rejected |
| (0 1 −2) | 60 | 138.6 | no | 2 Li–I, 1 In–I, 2 Au–I, 3 Ag–I |  | 0.674 | rejected | rejected |

A face's best cut is its lowest, though a tie within 5% goes to one with like sides, and then to the one with fewest atoms. The whole ranking took 16 minutes on a machine with 16 CPU cores.

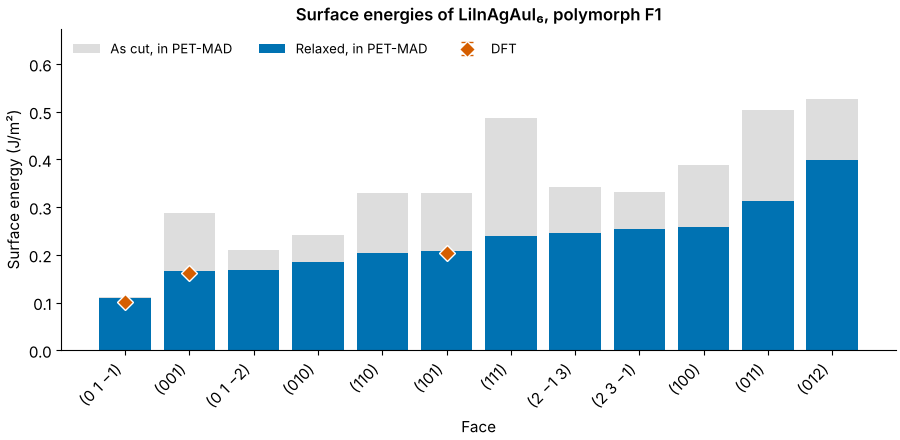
The energy of each face's best cut, before and after relaxing in PET-MAD, and in DFT for the faces that were run there, with their numerical errors where those are larger than the markers.

### The equilibrium shape

By Wulff's construction, the shape of least surface energy for its volume has each face at a distance from the centre in proportion to its γ. A face whose plane lies outside the others' doesn't appear. Where a slab's sides differ, both get their mean energy.

| Face | γ (J/m²) | Share of the area |
| --- | --- | --- |
| (0 1 −1) | 0.109 | 40% |
| (001) | 0.166 | 30% |
| (0 1 −2) | 0.169 | none |
| (010) | 0.185 | 1% |
| (110) | 0.204 | 12% |
| (101) | 0.208 | 13% |
| (111) | 0.240 | 3% |
| (2 −1 3) | 0.245 | none |
| (2 3 −1) | 0.254 | none |
| (100) | 0.259 | under 1% |
| (011) | 0.312 | none |
| (012) | 0.400 | none |

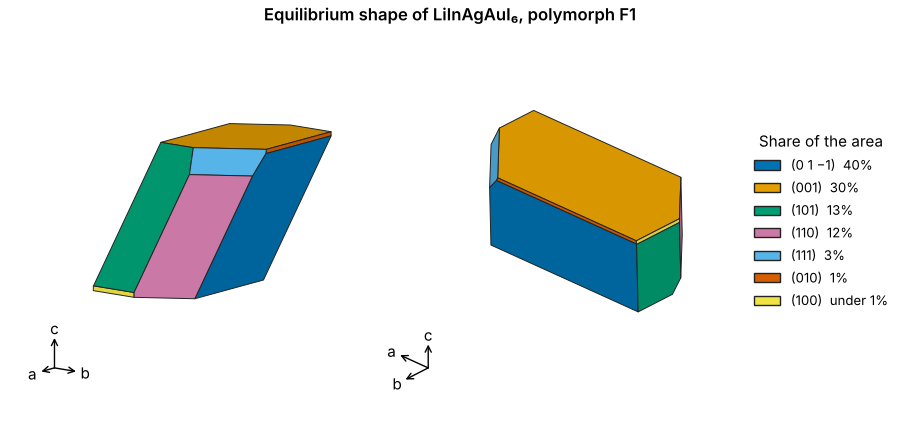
The equilibrium shape by Wulff's construction from PET-MAD's surface energies, seen from two directions. Faces that symmetry makes equal share a colour with their opposites, and the arrows are the cell's edges.

The mean over the area is Σ share × γ = 0.156 J/m², and the faces' spread about it is 27% of that. With the distances in units of γ, the shape has an area of 0.6208 and a volume of 0.03228, so its shape factor A/V^(2/3) is 6.12, against (36π)^(1/3) = 4.84 for a sphere. The crystal has 37.02 Å³ an atom, so a particle whose volume is that of a cube of side L has a surface energy per atom of 9.74 meV/Å² × 6.12 × 37.02 Å³/L, which is 44 meV for 5 nm, 11 meV for 20 nm and 2 meV for 100 nm.

### Slabs in DFT

The faces (0 1 −1), (001) and (101) are calculated in r²SCAN+rVV10, in VASP with a 600 eV cutoff. Each run starts from PET-MAD's slab. After each DFT point, the next geometry is the least of PET-MAD's energy with its slope corrected to DFT's forces, within 0.2 Å.

#### The (0 1 −1) face

The slab has 60 atoms in 3 repeats of the crystal, and as cut is 17.0 Å thick between its outermost atoms, with 14.4 Å of vacuum. Its surface cell is 6.016 by 19.088 Å at 89.7°, with an area of 114.83 Å², and its k-mesh is 3×1×1. The cut breaks no bond of the crystal's first shells. For speed the projectors are applied in real space, here and in the crystal's run. Its two sides differ, so a dipole correction is applied, and the energy is the mean of the two. The 20 atoms nearest the middle are held.

The crystal itself is calculated first, in a cell with the same surface vectors and a 3×1×3 mesh, so that errors of the mesh cancel. VASP printed:

```
  FREE ENERGIE OF THE ION-ELECTRON SYSTEM (eV)
  ---------------------------------------------------
  free  energy   TOTEN  =      -492.61877648 eV

  energy  without entropy=     -492.61877648  energy(sigma->0) =     -492.61877648

 POSITION                                       TOTAL-FORCE (eV/Angst)
 -----------------------------------------------------------------------------------
      5.85614     14.57155      3.16468        -0.016026     -0.004184      0.004540
      5.83446      8.29974      3.23855        -0.003434      0.006289     -0.022951
      6.35848      4.82251      3.24376         0.018166      0.003933     -0.004596
      5.57878      1.91536      3.08539         0.005220     -0.002846     -0.005568
      2.75299     -1.41216      3.12575         0.003978     -0.000793     -0.002755
      2.83876     11.45812      3.21030         0.006188      0.001724     -0.004654
      1.36353     16.09001      1.44615        -0.010922      0.037775     -0.010491
      4.59753      3.51169      5.25620        -0.008414     -0.017109     -0.008012
      7.20972      6.83441      5.16032         0.000888      0.001494     -0.008846
      4.31788      0.03005      1.38548         0.010385      0.004098      0.001670
      4.35148     16.14313      4.84239         0.004597     -0.011726      0.053642
      1.37617      9.84181      1.53692        -0.011792      0.001974      0.005645
      4.71273      6.49295      1.41675         0.007901      0.011490      0.014223
      7.33110     13.00668      4.88786         0.002144     -0.022711     -0.014337
      7.33427      0.23138      4.78573        -0.009331     -0.018997     -0.009529
      4.36134     12.97343      1.50024        -0.014633     -0.016972      0.020648
      1.40988      3.10258      1.19214         0.007097      0.015440     -0.016927
      4.32215      9.90989      4.91673         0.004040      0.004332      0.014992
      2.87084      6.44770      3.23181         0.003085     -0.003209     -0.005005
      2.99616      3.43268      3.22092         0.000863      0.009996     -0.001689
 -----------------------------------------------------------------------------------
    total drift:                               -0.094538     -0.027789      0.057253
```

Its 20 atoms have −492.6188 eV, or −24.63094 eV each, and its largest force is 0.055 eV/Å. Those leftover forces are taken off the slab's, and the work that they do is added back to its energy, so that only the face moves the atoms.

The slab's point 1, which is its lowest:

```
       N       E                     dE             d eps       ncg     rms          rms(c)
DAV:   1    -0.147628798238E+04   -0.14763E+04   -0.13147E+01  1920   0.125E+01    0.930E+00
DAV:   2    -0.147641159451E+04   -0.12361E+00   -0.16346E+00  2820   0.730E+00    0.899E+00
DAV:   3    -0.147640582295E+04    0.57716E-02   -0.15091E-01  2880   0.260E+00    0.762E+00
DAV:   4    -0.147641194704E+04   -0.61241E-02   -0.34281E-01  2685   0.517E+00    0.122E+00
DAV:   5    -0.147642227195E+04   -0.10325E-01   -0.15681E-01  2850   0.121E+00    0.159E+00
DAV:   6    -0.147641464244E+04    0.76295E-02   -0.69914E-03  2865   0.690E-01    0.142E+00
DAV:   7    -0.147640317857E+04    0.11464E-01   -0.24380E-02  2640   0.144E+00    0.102E+00
DAV:   8    -0.147640469408E+04   -0.15155E-02   -0.36400E-02  2775   0.890E-01    0.297E-01
DAV:   9    -0.147640507387E+04   -0.37979E-03   -0.21825E-03  2850   0.281E-01    0.259E-01
DAV:  10    -0.147640533962E+04   -0.26575E-03   -0.36317E-04  2160   0.275E-01    0.555E-02
DAV:  11    -0.147640548689E+04   -0.14727E-03   -0.11145E-03  2490   0.153E-01    0.592E-02
DAV:  12    -0.147640554056E+04   -0.53670E-04   -0.45708E-05  1230   0.706E-02    0.456E-02
DAV:  13    -0.147640566433E+04   -0.12376E-03   -0.32582E-05  1170   0.514E-02    0.321E-02
DAV:  14    -0.147640577724E+04   -0.11291E-03   -0.24935E-05  1170   0.655E-02    0.176E-02
DAV:  15    -0.147640590434E+04   -0.12710E-03   -0.12497E-04  1560   0.566E-02    0.144E-02
DAV:  16    -0.147640598157E+04   -0.77232E-04   -0.64418E-05  1305   0.566E-02    0.173E-02
DAV:  17    -0.147640601844E+04   -0.36871E-04   -0.17266E-05  1170   0.445E-02    0.127E-02
DAV:  18    -0.147640608489E+04   -0.66455E-04   -0.17467E-05  1155   0.469E-02    0.769E-03
DAV:  19    -0.147640618207E+04   -0.97172E-04   -0.12871E-04  1605   0.463E-02    0.136E-02
DAV:  20    -0.147640620187E+04   -0.19807E-04   -0.13421E-05  1170   0.457E-02    0.137E-02
DAV:  21    -0.147640622003E+04   -0.18153E-04   -0.11095E-05  1110   0.339E-02    0.101E-02
DAV:  22    -0.147640623663E+04   -0.16607E-04   -0.10009E-05  1170   0.359E-02
   1 F= -.14764062E+04 E0= -.14764062E+04  d E =-.799022E-12

  FREE ENERGIE OF THE ION-ELECTRON SYSTEM (eV)
  ---------------------------------------------------
  free  energy   TOTEN  =     -1476.40623663 eV

  energy  without entropy=    -1476.40623663  energy(sigma->0) =    -1476.40623663

 dipolmoment           0.000000      0.000000      0.030492 electrons x Angstroem

 POSITION                                       TOTAL-FORCE (eV/Angst)
 -----------------------------------------------------------------------------------
      5.83854     14.54578      9.22324         0.001593      0.006027     -0.026170
      5.87101      8.30166      9.28751        -0.018067     -0.008702     -0.009021
      2.76489     11.54834     15.62088        -0.005380     -0.009368      0.010525
      2.74322      5.27653     15.69475         0.002328     -0.023019     -0.002205
      5.68326      8.54600     22.02129         0.002645      0.012635      0.006256
      5.67065      2.24534     22.10740         0.002272      0.000159      0.016119
      5.61737      1.95495      9.12795         0.004185     -0.008483     -0.000423
      0.32493      4.85537      9.24825         0.018664      0.008555      0.000122
      2.58178     17.98031     15.54159         0.004937     -0.011450      0.000439
      3.26724      1.79930     15.69996         0.014230      0.000894     -0.002365
      5.51055     14.95000     21.92644        -0.007772     -0.001576     -0.007423
      0.23352     17.82208     22.16858         0.022923      0.007755      0.003642
      2.84009     17.67111      9.16723        -0.007102     -0.006324      0.010477
      2.85277     11.43570      9.22210         0.017164      0.000692      0.006170
      5.77156     14.65280     15.58195         0.006587     -0.008383      0.008324
      5.76309      8.43491     15.66650         0.002875      0.002498      0.004162
      2.69930     11.64200     22.00014         0.013426      0.003056     -0.008490
      2.66878      5.42173     22.09641         0.003879     -0.004533     -0.007527
      1.39562      3.13189      7.16686        -0.006265      0.029033     -0.031628
      4.32730      0.04505      7.46341         0.002102     -0.012208     -0.039612
      4.70489      6.54134      7.43601         0.025142      0.011836      0.007356
      1.35588     16.06369      7.50800         0.045220      0.028037      0.015644
      4.39122     12.94469      7.51808        -0.014901     -0.013726     -0.007798
      1.41411      9.79874      7.56113        -0.002216      0.010925      0.005733
      1.31449      0.23199     10.82613         0.009565      0.000199     -0.001603
      4.33500     16.13357     10.88568         0.022770     -0.008253      0.067239
      1.33320     12.98086     10.91000         0.015711     -0.000763      0.003443
      4.33503      9.90529     10.94907        -0.032258     -0.029584     -0.037162
      1.21132      6.80989     11.20567        -0.015041     -0.040124     -0.010478
      4.56114      3.52993     11.25546         0.032660     -0.024677     -0.022661
      4.33420      0.07937     13.64835         0.021628      0.008198     -0.015484
      1.32088     16.09500     13.84168         0.033352      0.001242      0.032085
      1.62148      3.46974     13.87296        -0.005702     -0.049238      0.041716
      4.28785     13.06680     13.90235        -0.004428      0.018860     -0.015075
      1.27009      9.95022     13.95644        -0.035109      0.010323      0.035126
      4.30050      6.81860     13.99312        -0.026301      0.034398      0.021649
      4.33727     16.29634     17.24193         0.019701     -0.041400      0.003758
      1.26024     13.11992     17.29859        -0.024694      0.019376     -0.012893
      4.23985      9.98347     17.34406         0.038485     -0.011805     -0.021536
      1.23090      6.88668     17.37293        -0.032985      0.005043     -0.015027
      4.11847      3.81119     17.61652        -0.024827      0.004333     -0.028446
      1.50629      0.48848     17.71240        -0.038669      0.026399     -0.022215
      1.36061     16.18780     20.07891        -0.023513      0.048937      0.017499
      4.24837     13.07160     20.23036        -0.006730     -0.006438      0.012218
      4.50422      0.42137     20.34314        -0.011159      0.001991     -0.009294
      1.22473     10.04591     20.31914         0.011647      0.024242     -0.002036
      4.19415      6.92423     20.37657        -0.017052     -0.011098      0.018925
      1.21533      3.79503     20.42076         0.015085     -0.000235      0.000725
      1.26296     13.30761     23.62175        -0.021207     -0.003235     -0.011219
      4.23304     10.14797     23.72364        -0.036229      0.029483      0.031680
      1.15855      7.00035     23.75357        -0.006818     -0.004085     -0.023249
      4.16430      3.85748     23.77600         0.040915      0.002820      0.025027
      0.97946      0.78442     24.08415        -0.010498     -0.028597     -0.016698
      4.51359     16.46457     24.18297        -0.015493      0.026680      0.008785
      2.95355      3.43972      9.22600        -0.007450      0.011604     -0.017447
      2.88203      6.46889      9.26929         0.009457     -0.021125     -0.010454
      5.92049      0.40947     15.67712         0.000857      0.003901      0.000534
      5.79517      3.42449     15.68802        -0.000577     -0.008589     -0.003606
      2.95020     16.45818     22.11247         0.003874      0.014233      0.013334
      2.65086      0.38292     22.14878        -0.007433     -0.017343      0.010536
 -----------------------------------------------------------------------------------
    total drift:                               -0.125584      0.167628      0.079920
```

The slab's point 2:

```
       N       E                     dE             d eps       ncg     rms          rms(c)
DAV:   1    -0.145584884346E+04   -0.14558E+04   -0.73918E+02  2715   0.142E+02    0.154E+01
DAV:   2    -0.147473004385E+04   -0.18881E+02   -0.18971E+02  2865   0.550E+01    0.325E+00
DAV:   3    -0.147622776702E+04   -0.14977E+01   -0.13928E+01  2880   0.220E+01    0.323E+00
DAV:   4    -0.147642738291E+04   -0.19962E+00   -0.21966E+00  2880   0.871E+00    0.263E+00
DAV:   5    -0.147645104810E+04   -0.23665E-01   -0.44772E-01  2880   0.409E+00    0.274E+00
DAV:   6    -0.147642851366E+04    0.22534E-01   -0.72298E-02  2820   0.211E+00    0.231E+00
DAV:   7    -0.147638339861E+04    0.45115E-01   -0.18050E-01  2565   0.300E+00    0.768E-01
DAV:   8    -0.147639607799E+04   -0.12679E-01   -0.11254E-01  2715   0.128E+00    0.588E-01
DAV:   9    -0.147639384138E+04    0.22366E-02   -0.16859E-02  2820   0.850E-01    0.516E-01
DAV:  10    -0.147639407184E+04   -0.23046E-03   -0.40770E-03  2670   0.445E-01    0.235E-01
DAV:  11    -0.147639430566E+04   -0.23382E-03   -0.48733E-03  2790   0.315E-01    0.983E-02
DAV:  12    -0.147639446042E+04   -0.15475E-03   -0.96732E-04  2565   0.201E-01    0.950E-02
DAV:  13    -0.147639433232E+04    0.12810E-03   -0.73905E-04  2475   0.208E-01    0.561E-02
DAV:  14    -0.147639435224E+04   -0.19920E-04   -0.33519E-04  2235   0.165E-01    0.480E-02
DAV:  15    -0.147639434849E+04    0.37528E-05   -0.98095E-05  1740   0.657E-02
   1 F= -.14763943E+04 E0= -.14763943E+04  d E =-.108835E-11

  FREE ENERGIE OF THE ION-ELECTRON SYSTEM (eV)
  ---------------------------------------------------
  free  energy   TOTEN  =     -1476.39434849 eV

  energy  without entropy=    -1476.39434849  energy(sigma->0) =    -1476.39434849

 dipolmoment           0.000000      0.000000      0.024687 electrons x Angstroem
```

The whole job in r²SCAN+rVV10, with the crystal's run, took 35 minutes on a machine with 60 CPU cores. For each point the relaxation's driver returned the following. Its force is the largest on a free atom, after the crystal's are taken off.

| Point | Energy (eV) | Work added back (eV) | Largest force (eV/Å) | Surface energy (J/m²) | Expected further fall (J/m²) | Electronic cycles |
| --- | --- | --- | --- | --- | --- | --- |
| 1 | −1476.4062 | 0.0000 | 0.072 | 0.1012 | 0.0016 | 22 |
| 2 | −1476.3943 | −0.0083 | 0.109 | 0.1014 | 0.0017 | 15 |

At the lowest point, γ = (E_slab + W − N e_crystal)/2A = (−1476.4062 + (0.0000) − 60 × (−24.63094))/(2 × 114.83) = 0.00631 eV/Å², or 0.101 J/m². The later steps didn't lower it. PET-MAD gave 0.109. The largest force on a held atom is 0.06 eV/Å. The relaxation ends here, since a further step is expected to gain under 0.004 J/m².

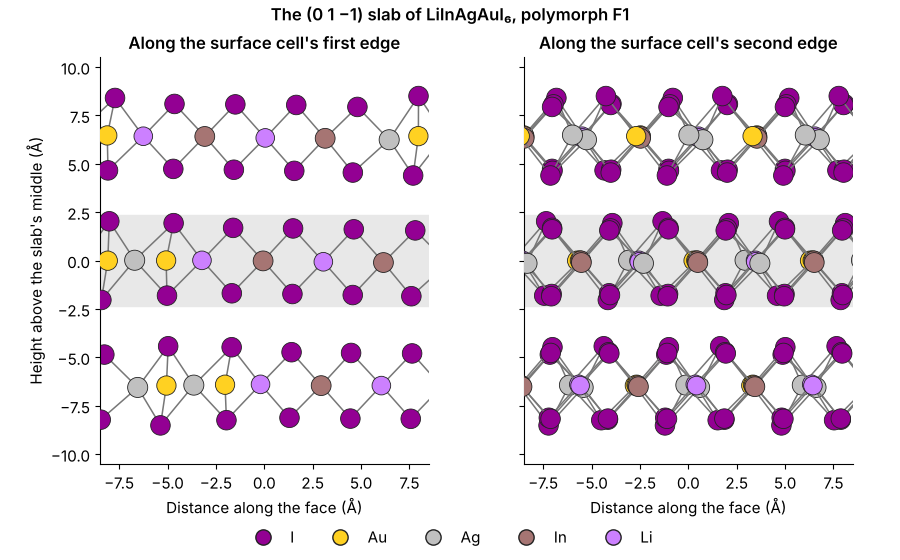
The (0 1 −1) slab as PET-MAD relaxed it, seen edge on from two directions, with vacuum above and below. The grey band spans the atoms that were held where the crystal has them.

To test the thickness, the same cut is relaxed in PET-MAD with more repeats and a deeper skin of free atoms, in the cut's own symmetry. It returned:

| Atoms | Thickness (Å) | Energy (eV) | Crystal's energy per atom (eV) | γ (J/m²) |
| --- | --- | --- | --- | --- |
| 60 | 16.96 | −173.1641 | −2.912214 | 0.1094 |
| 80 | 23.41 | −231.4092 | −2.912214 | 0.1094 |
| 100 | 29.86 | −289.6541 | −2.912214 | 0.1093 |

Once relaxed it has I outermost. The atom that moved most is I 54, by 0.09 Å. The atoms are numbered in the order of VASP's output. In the table x and y lie in the face and z is the height above the slab's middle, all in Å. The move is from the atom's place in the crystal, and a positive outward move is away from the middle. Neighbours are counted out to the bonds' cutoffs.

| Atom | x | y | z | Move | Outward | Neighbours in the crystal, as cut and relaxed |
| --- | --- | --- | --- | --- | --- | --- |
| Li 1 | 5.839 | 14.546 | −6.457 | 0.060 | −0.051 | 4, 4, 4 |
| Li 2 | 5.871 | 8.302 | −6.393 | 0.055 | −0.041 | 4, 4, 4 |
| Li 3 | 2.765 | 11.548 | −0.059 | held |  | 4, 4, 4 |
| Li 4 | 2.743 | 5.277 | 0.014 | held |  | 4, 4, 4 |
| Li 5 | 5.683 | 8.546 | 6.341 | 0.053 | −0.048 | 4, 4, 4 |
| Li 6 | 5.671 | 2.245 | 6.427 | 0.037 | −0.036 | 4, 4, 4 |
| Ag 7 | 5.617 | 1.955 | −6.552 | 0.065 | −0.035 | 4, 4, 4 |
| Ag 8 | 0.325 | 4.855 | −6.432 | 0.038 | +0.003 | 4, 4, 4 |
| Ag 9 | 2.582 | 17.980 | −0.139 | held |  | 4, 4, 4 |
| Ag 10 | 3.267 | 1.799 | 0.020 | held |  | 4, 4, 4 |
| Ag 11 | 5.511 | 14.950 | 6.246 | 0.064 | −0.064 | 4, 4, 4 |
| Ag 12 | 0.234 | 17.822 | 6.488 | 0.059 | +0.020 | 4, 4, 4 |
| In 13 | 2.840 | 17.671 | −6.513 | 0.035 | −0.034 | 4, 4, 4 |
| In 14 | 2.853 | 11.436 | −6.458 | 0.027 | −0.004 | 4, 4, 4 |
| In 15 | 5.772 | 14.653 | −0.098 | held |  | 4, 4, 4 |
| In 16 | 5.763 | 8.435 | −0.014 | held |  | 4, 4, 4 |
| In 17 | 2.699 | 11.642 | 6.320 | 0.038 | −0.030 | 4, 4, 4 |
| In 18 | 2.669 | 5.422 | 6.416 | 0.021 | −0.018 | 4, 4, 4 |
| I 19 | 1.396 | 3.132 | −8.514 | 0.046 | +0.033 | 3, 3, 3 |
| I 20 | 4.327 | 0.045 | −8.217 | 0.072 | −0.070 | 2, 2, 2 |
| I 21 | 4.705 | 6.541 | −8.244 | 0.050 | −0.011 | 3, 3, 3 |
| I 22 | 1.356 | 16.064 | −8.172 | 0.061 | −0.054 | 2, 2, 2 |
| I 23 | 4.391 | 12.945 | −8.162 | 0.043 | −0.010 | 2, 2, 2 |
| I 24 | 1.414 | 9.799 | −8.119 | 0.060 | −0.016 | 2, 2, 2 |
| I 25 | 1.314 | 0.232 | −4.854 | 0.033 | −0.033 | 2, 2, 2 |
| I 26 | 4.335 | 16.134 | −4.795 | 0.040 | −0.035 | 2, 2, 2 |
| I 27 | 1.333 | 12.981 | −4.770 | 0.034 | −0.014 | 2, 2, 2 |
| I 28 | 4.335 | 9.905 | −4.731 | 0.028 | −0.024 | 2, 2, 2 |
| I 29 | 1.211 | 6.810 | −4.475 | 0.048 | −0.037 | 3, 3, 3 |
| I 30 | 4.561 | 3.530 | −4.425 | 0.042 | +0.009 | 3, 3, 3 |
| I 31 | 4.334 | 0.079 | −2.032 | held |  | 3, 3, 3 |
| I 32 | 1.321 | 16.095 | −1.839 | held |  | 2, 2, 2 |
| I 33 | 1.621 | 3.470 | −1.807 | held |  | 3, 3, 3 |
| I 34 | 4.288 | 13.067 | −1.778 | held |  | 2, 2, 2 |
| I 35 | 1.270 | 9.950 | −1.724 | held |  | 2, 2, 2 |
| I 36 | 4.301 | 6.819 | −1.687 | held |  | 2, 2, 2 |
| I 37 | 4.337 | 16.296 | 1.562 | held |  | 2, 2, 2 |
| I 38 | 1.260 | 13.120 | 1.618 | held |  | 2, 2, 2 |
| I 39 | 4.240 | 9.983 | 1.664 | held |  | 2, 2, 2 |
| I 40 | 1.231 | 6.887 | 1.693 | held |  | 2, 2, 2 |
| I 41 | 4.118 | 3.811 | 1.936 | held |  | 3, 3, 3 |
| I 42 | 1.506 | 0.488 | 2.032 | held |  | 3, 3, 3 |
| I 43 | 1.361 | 16.188 | 4.399 | 0.052 | −0.018 | 3, 3, 3 |
| I 44 | 4.248 | 13.072 | 4.550 | 0.060 | −0.060 | 2, 2, 2 |
| I 45 | 4.504 | 0.421 | 4.663 | 0.053 | +0.022 | 3, 3, 3 |
| I 46 | 1.225 | 10.046 | 4.639 | 0.042 | −0.032 | 2, 2, 2 |
| I 47 | 4.194 | 6.924 | 4.696 | 0.028 | −0.028 | 2, 2, 2 |
| I 48 | 1.215 | 3.795 | 4.740 | 0.022 | −0.021 | 2, 2, 2 |
| I 49 | 1.263 | 13.308 | 7.941 | 0.079 | −0.069 | 2, 2, 2 |
| I 50 | 4.233 | 10.148 | 8.043 | 0.074 | −0.023 | 2, 2, 2 |
| I 51 | 1.159 | 7.000 | 8.073 | 0.057 | −0.039 | 2, 2, 2 |
| I 52 | 4.164 | 3.857 | 8.096 | 0.047 | −0.045 | 2, 2, 2 |
| I 53 | 0.979 | 0.784 | 8.404 | 0.052 | +0.019 | 3, 3, 3 |
| I 54 | 4.514 | 16.465 | 8.503 | 0.092 | +0.022 | 3, 3, 3 |
| Au 55 | 2.954 | 3.440 | −6.454 | 0.043 | +0.003 | 2, 2, 2 |
| Au 56 | 2.882 | 6.469 | −6.411 | 0.038 | −0.030 | 2, 2, 2 |
| Au 57 | 5.920 | 0.409 | −0.003 | held |  | 2, 2, 2 |
| Au 58 | 5.795 | 3.424 | 0.008 | held |  | 2, 2, 2 |
| Au 59 | 2.950 | 16.458 | 6.432 | 0.034 | −0.013 | 2, 2, 2 |
| Au 60 | 2.651 | 0.383 | 6.468 | 0.058 | +0.012 | 2, 2, 2 |

These are the cut slab's bonds that have an atom within 2 Å of the outermost ones, with the same pairs of atoms after relaxing.

| Bond | Count | Mean and range as cut (Å) | Relaxed (Å) |
| --- | --- | --- | --- |
| Ag–I | 10 | 2.914 (2.83 to 2.98) | 2.920 (2.84 to 2.99) |
| Au–I | 4 | 2.590 (2.58 to 2.60) | 2.592 (2.59 to 2.60) |
| Li–I | 8 | 2.767 (2.75 to 2.80) | 2.769 (2.75 to 2.81) |
| In–I | 8 | 2.745 (2.74 to 2.75) | 2.743 (2.73 to 2.75) |

The surface stress f is the face's pull on the crystal along it. VASP printed these stresses for the slab's lowest point and then for the crystal, where a negative one is tension. x and y are those of the coordinates above, in which the surface cell's edges are (6.016, 0.000) and (0.094, 19.088) Å.

```
  Direction    XX          YY          ZZ          XY          YZ          ZX
  in kB      -1.04011    -0.61985    -0.42634    -0.09092    -0.05175    -0.00361

  Direction    XX          YY          ZZ          XY          YZ          ZX
  in kB      -1.27828    -0.76158    -1.00475     0.03803    -0.08667    -0.06403
```

With the slab's cell of 3601.0 Å³, and the 2221.3 Å³ that its atoms fill in the crystal, f = −0.01 (σ_slab V_slab − σ_crystal V_crystal)/2A in N/m. So f_xx = −0.01 × (−1.040 × 3601.0 − (−1.278) × 2221.3)/(2 × 114.83) = 0.04 N/m, and likewise f_yy = 0.02 and f_xy = 0.02. Its principal values are 0.01 and 0.05 N/m. A positive value means that the face would shrink, and each is the mean of the slab's two sides.

At point 2, one step from the lowest, the slab's stress was:

```
  Direction    XX          YY          ZZ          XY          YZ          ZX
  in kB      -1.20847    -0.68420    -0.63517     0.03472    -0.18327     0.15179
```

That step changes a principal value by at most 0.02 N/m.

The error bar of this face's principal stresses, in N/m, is 0.022 for the last step and 0.034 for the mesh, as tested on (001), which combine as √(0.022² + 0.034²) = 0.040. It leaves out the thickness and the held atoms.

#### The (001) face

The slab has 40 atoms in 1 repeat of the crystal, and as cut is 17.3 Å thick between its outermost atoms, with 14.4 Å of vacuum. Its surface cell is 7.699 by 11.561 Å at 74.3°, with an area of 85.68 Å², and its k-mesh is 3×2×1. The cut breaks 4 Li–I bonds in each surface cell. The cell is twice the face's smallest, so that a plane of atoms can be shared between the two sides. Its two sides differ, so a dipole correction is applied, and the energy is the mean of the two. The 18 atoms nearest the middle are held.

The crystal itself is calculated first, in a cell with the same surface vectors and a 3×2×1 mesh, so that errors of the mesh cancel. VASP printed:

```
  FREE ENERGIE OF THE ION-ELECTRON SYSTEM (eV)
  ---------------------------------------------------
  free  energy   TOTEN  =      -985.22367456 eV

  energy  without entropy=     -985.22367456  energy(sigma->0) =     -985.22367456

 POSITION                                       TOTAL-FORCE (eV/Angst)
 -----------------------------------------------------------------------------------
     -3.27224      8.84488      4.17426         0.012083     -0.006136     -0.001633
     -3.29392     11.57413      9.82158         0.010083      0.010242     -0.006813
     -0.18099      1.72302      4.17426         0.012083     -0.006136     -0.001633
     -0.20267      4.45226      9.82158         0.010083      0.010242     -0.006813
     -2.76990     13.05492     12.96776         0.010735     -0.002443     -0.002646
     -3.54960     14.14561     15.66721        -0.002793      0.000361      0.009939
      0.32135      5.93305     12.96776         0.010735     -0.002443     -0.002646
     -0.45835      7.02374     15.66721        -0.002793      0.000361      0.009939
     -6.28114      7.49180      1.37992        -0.001922     -0.000043      0.003077
     -6.28961     10.20783      6.97388        -0.000782     -0.001738      0.000540
     -0.26557      7.49180      1.37992        -0.001922     -0.000043      0.003077
     -0.27405     10.20783      6.97388        -0.000782     -0.001738      0.000540
     -4.84053     13.76616      3.52892         0.001950     -0.002392     -0.002527
     -1.43960      8.31162     13.30034        -0.009505      0.000067      0.006445
     -4.84298      6.81432     10.33256         0.003370     -0.002251     -0.006237
     -4.71625      5.30390      0.81284        -0.003451      0.000194     -0.000825
     -4.77689      9.69680      2.03912        -0.001702     -0.002225     -0.000451
     -1.73664      9.37882      9.14769        -0.000112      0.001645     -0.005043
     -4.41565     10.69160     12.23085        -0.011899      0.006204     -0.002842
     -1.79728     11.06938      4.85966         0.002014      0.001341      0.005686
     -4.71843      9.27812     16.47014        -0.002851     -0.001745      0.005942
     -4.76704      8.01625      6.32779        -0.005747      0.003455      0.002935
     -1.70293     11.92743     15.39594         0.005430     -0.003683      0.000383
     -4.80623     12.41010      7.65133        -0.002123     -0.001614     -0.002602
     -1.74928      6.64430      3.52892         0.001950     -0.002392     -0.002527
      4.57597      8.31162     13.30034        -0.009505      0.000067      0.006445
      1.17258      6.81432     10.33256         0.003370     -0.002251     -0.006237
      1.29932      5.30390      0.81284        -0.003451      0.000194     -0.000825
     -1.68565      2.57493      2.03912        -0.001702     -0.002225     -0.000451
      1.35461      2.25695      9.14769        -0.000112      0.001645     -0.005043
     -1.32440      3.56973     12.23085        -0.011899      0.006204     -0.002842
      1.29397      3.94752      4.85966         0.002014      0.001341      0.005686
      1.29714      9.27812     16.47014        -0.002851     -0.001745      0.005942
      1.24853      8.01624      6.32779        -0.005747      0.003455      0.002935
      1.38831      4.80557     15.39594         0.005430     -0.003683      0.000383
     -1.71499      5.28823      7.65133        -0.002123     -0.001614     -0.002602
     -3.16629      5.23235     11.50134         0.001845     -0.003700     -0.006206
     -3.04097      6.50235     14.23585        -0.004622      0.004462      0.002879
      2.84928      5.23235     11.50134         0.001845     -0.003700     -0.006206
      2.97460      6.50235     14.23585        -0.004622      0.004462      0.002879
 -----------------------------------------------------------------------------------
    total drift:                                0.073756      0.015103     -0.018083
```

Its 40 atoms have −985.2237 eV, or −24.63059 eV each, and its largest force is 0.016 eV/Å. Those leftover forces are taken off the slab's, and the work that they do is added back to its energy, so that only the face moves the atoms.

The slab's point 1:

```
       N       E                     dE             d eps       ncg     rms          rms(c)
DAV:   1    -0.983480863092E+03   -0.98348E+03   -0.14361E-03  2895   0.570E-01    0.358E-01
DAV:   2    -0.983480883501E+03   -0.20409E-04   -0.23713E-03  3810   0.170E-01    0.266E-01
DAV:   3    -0.983481188720E+03   -0.30522E-03   -0.29909E-04  3255   0.148E-01    0.148E-01
DAV:   4    -0.983481621332E+03   -0.43261E-03   -0.52558E-04  3570   0.122E-01    0.417E-02
DAV:   5    -0.983481609844E+03    0.11488E-04   -0.20626E-04  3090   0.101E-01    0.412E-02
DAV:   6    -0.983481606054E+03    0.37906E-05   -0.15238E-05  1680   0.414E-02
   1 F= -.98348161E+03 E0= -.98348161E+03  d E =-.237745E-80

  FREE ENERGIE OF THE ION-ELECTRON SYSTEM (eV)
  ---------------------------------------------------
  free  energy   TOTEN  =      -983.48160605 eV

  energy  without entropy=     -983.48160605  energy(sigma->0) =     -983.48160605

 dipolmoment           0.000000      0.000000      0.066712 electrons x Angstroem

 POSITION                                       TOTAL-FORCE (eV/Angst)
 -----------------------------------------------------------------------------------
     -0.18284      2.82426      9.70660        -0.002869      0.010635      0.008226
     -3.29392     11.57413     12.84732         0.004296      0.052161      0.056751
     -0.20267      4.45226     12.84732         0.009105      0.003165      0.035025
     -0.25308      8.67489     21.94440         0.013922     -0.028155     -0.014122
     -5.69422      5.93305     15.99350         0.023305      0.001220     -0.016056
      0.32135      5.93305     15.99350         0.026846     -0.010761      0.005105
     -6.47392      7.02374     18.69294         0.013908      0.011658     -0.062758
     -0.45835      7.02374     18.69294         0.011721     -0.037232      0.007861
     -5.86908     10.11939      9.91445        -0.024227      0.025033     -0.002316
     -3.59617      2.97338      9.89124        -0.016200      0.019528      0.028218
     -3.64904      8.52684     21.81658        -0.028019     -0.030806     -0.015224
      0.18700      1.51128     21.79794        -0.017871     -0.036114      0.014991
     -4.95615      4.00186      7.84190        -0.010667     -0.032584     -0.014269
     -7.53103     10.81957      7.83332         0.010872     -0.024635     -0.009852
     -4.49910      7.88542      9.40325         0.008219      0.033645     -0.042525
      0.94290      7.97092      9.21417         0.009776     -0.018280     -0.051571
     -4.79301     12.47953     10.76337        -0.001178     -0.035429     -0.018827
     -1.72778      5.00034     10.57283        -0.012864      0.004746     -0.000924
     -1.76834      9.37517     12.29640        -0.007783      0.012859     -0.020731
     -7.71732      9.39395     11.97022         0.028284      0.005790      0.005668
     -4.84298      6.81432     13.35829         0.029743     -0.036395      0.039670
      1.17258      6.81432     13.35829        -0.029780     -0.012047     -0.055290
     -4.41565     10.69160     15.25659        -0.045984      0.015191      0.020503
     -1.32440      3.56973     15.25659         0.020706      0.004385     -0.033772
     -1.43960      8.31162     16.32607         0.035546      0.003206      0.069370
     -7.45517      8.31162     16.32607        -0.056432      0.000633     -0.046305
     -4.62726      4.80557     18.42167         0.070797     -0.039415      0.016565
      1.38831      4.80557     18.42167        -0.075165      0.089646      0.002328
     -4.73551      9.27365     19.41197         0.003805      0.005325      0.034924
     -1.60669      2.15236     19.68656         0.039274      0.005257      0.008370
     -1.78432      6.46635     21.17435        -0.016376     -0.010434      0.005374
     -7.71260      6.28389     21.07542         0.004432      0.019485      0.012440
     -2.01883     10.64666     22.48143        -0.003411      0.011938      0.035006
     -7.55321     10.86322     22.33193         0.005069     -0.031948      0.033527
     -4.96995      7.56821     23.93042         0.001354      0.046513     -0.024329
      1.47072      7.91177     23.88726         0.013347      0.020973     -0.014562
     -3.16629      5.23235     14.52707        -0.009042      0.011590      0.020107
     -6.25754     12.35422     14.52707        -0.001151     -0.004757      0.021877
     -3.04097      6.50235     17.26158        -0.013473     -0.021231     -0.011964
     -6.13222     13.62422     17.26158        -0.011835     -0.004360     -0.026510
 -----------------------------------------------------------------------------------
    total drift:                               -0.014013      0.013063     -0.076109
```

The slab's point 2, which is its lowest:

```
       N       E                     dE             d eps       ncg     rms          rms(c)
DAV:   1    -0.981980599045E+03   -0.98198E+03   -0.10090E+02  3195   0.285E+01    0.253E+00
DAV:   2    -0.983435143744E+03   -0.14545E+01   -0.14265E+01  3600   0.130E+01    0.732E-01
DAV:   3    -0.983488486851E+03   -0.53343E-01   -0.38784E-01  3450   0.321E+00    0.487E-01
DAV:   4    -0.983491098039E+03   -0.26112E-02   -0.26748E-02  3480   0.855E-01    0.488E-01
DAV:   5    -0.983491575714E+03   -0.47768E-03   -0.29917E-03  3480   0.361E-01    0.386E-01
DAV:   6    -0.983492644976E+03   -0.10693E-02   -0.52263E-03  3300   0.593E-01    0.163E-01
DAV:   7    -0.983492790264E+03   -0.14529E-03   -0.14457E-03  3345   0.134E-01    0.141E-01
DAV:   8    -0.983492811739E+03   -0.21475E-04   -0.86299E-05  2505   0.938E-02    0.115E-01
DAV:   9    -0.983492863518E+03   -0.51779E-04   -0.25758E-04  3120   0.151E-01    0.538E-02
DAV:  10    -0.983492906570E+03   -0.43052E-04   -0.34966E-05  2055   0.375E-02    0.394E-02
DAV:  11    -0.983492959690E+03   -0.53120E-04   -0.10122E-05  1620   0.380E-02    0.312E-02
DAV:  12    -0.983493017669E+03   -0.57979E-04   -0.11009E-05  1680   0.609E-02    0.211E-02
DAV:  13    -0.983493049741E+03   -0.32072E-04   -0.58750E-05  2040   0.325E-02    0.149E-02
DAV:  14    -0.983493045969E+03    0.37724E-05   -0.56844E-06  1425   0.322E-02
   1 F= -.98349305E+03 E0= -.98349305E+03  d E =-.101862E-74

  FREE ENERGIE OF THE ION-ELECTRON SYSTEM (eV)
  ---------------------------------------------------
  free  energy   TOTEN  =      -983.49304597 eV

  energy  without entropy=     -983.49304597  energy(sigma->0) =     -983.49304597

 dipolmoment           0.000000      0.000000      0.033191 electrons x Angstroem

 POSITION                                       TOTAL-FORCE (eV/Angst)
 -----------------------------------------------------------------------------------
     -0.18990      2.82645      9.71023         0.016583     -0.007410     -0.023481
     -3.29392     11.57413     12.84732        -0.005481      0.048901      0.033642
     -0.20267      4.45226     12.84732         0.006531      0.000824      0.018962
     -0.23756      8.63983     21.91763         0.002790     -0.004360      0.022513
     -5.69422      5.93305     15.99350         0.021843      0.001055     -0.009493
      0.32135      5.93305     15.99350         0.026313     -0.009202      0.009987
     -6.47392      7.02374     18.69294         0.011056      0.021604     -0.057712
     -0.45835      7.02374     18.69294         0.010653     -0.030179      0.011641
     -5.87600     10.12185      9.87645        -0.004792      0.000447     -0.005689
     -3.60396      2.97084      9.85921        -0.005670      0.001940     -0.013343
     -3.64679      8.52423     21.82262         0.002407     -0.001381     -0.007302
      0.20229      1.48378     21.82153        -0.002288     -0.003534     -0.007541
     -4.95476      3.96608      7.78688         0.004714     -0.004452      0.004940
     -7.55380     10.79037      7.80210         0.002329     -0.002509      0.005400
     -4.49800      7.89976      9.33251        -0.001761      0.000706     -0.002277
      0.94494      7.97659      9.15748        -0.002832      0.004077     -0.001700
     -4.77120     12.46523     10.72801        -0.000830     -0.003329     -0.003012
     -1.74387      4.99743     10.56925        -0.001209      0.000100     -0.001685
     -1.78402      9.37102     12.25999        -0.000812     -0.000415     -0.003485
     -7.69162      9.40628     11.96373        -0.002886     -0.000413     -0.005219
     -4.84298      6.81432     13.35829         0.027071     -0.032812      0.019461
      1.17258      6.81432     13.35829        -0.025521     -0.007057     -0.071980
     -4.41565     10.69160     15.25659        -0.041676      0.014500      0.017963
     -1.32440      3.56973     15.25659         0.019715      0.001927     -0.034582
     -1.43960      8.31162     16.32607         0.037116      0.003659      0.073711
     -7.45517      8.31162     16.32607        -0.049010     -0.002439     -0.038142
     -4.62726      4.80557     18.42167         0.075603     -0.046597      0.017176
      1.38831      4.80557     18.42167        -0.069081      0.083791      0.023627
     -4.74140      9.28257     19.42897        -0.001797     -0.000757      0.008111
     -1.56187      2.13090     19.68491        -0.002348     -0.000863      0.009956
     -1.79927      6.45189     21.16935        -0.005966     -0.002334     -0.000510
     -7.68475      6.26879     21.08986        -0.005469      0.000979      0.002028
     -1.99128     10.62328     22.50445         0.002057     -0.006225      0.001553
     -7.54974     10.83743     22.37857         0.002184     -0.001667      0.002686
     -4.98147      7.61519     23.94497        -0.000587      0.001096      0.001740
      1.46262      7.90169     23.89112         0.001424     -0.002705      0.000320
     -3.16629      5.23235     14.52707        -0.011752      0.009155      0.011932
     -6.25754     12.35422     14.52707         0.000193     -0.003441      0.013368
     -3.04097      6.50235     17.26158        -0.017411     -0.016911     -0.005719
     -6.13222     13.62422     17.26158        -0.011405     -0.003768     -0.017846
 -----------------------------------------------------------------------------------
    total drift:                               -0.006960      0.031698     -0.043622
```

The whole job in r²SCAN+rVV10, with the crystal's run, took 44 minutes on a machine with 60 CPU cores. For each point the relaxation's driver returned the following. Its force is the largest on a free atom, after the crystal's are taken off.

| Point | Energy (eV) | Work added back (eV) | Largest force (eV/Å) | Surface energy (J/m²) | Expected further fall (J/m²) | Electronic cycles |
| --- | --- | --- | --- | --- | --- | --- |
| 1 | −983.4816 | −0.0002 | 0.060 | 0.1629 | 0.0010 | 6 |
| 2 | −983.4930 | −0.0009 | 0.030 | 0.1617 | 0.0001 | 14 |

At the lowest point, γ = (E_slab + W − N e_crystal)/2A = (−983.4930 + (−0.0009) − 40 × (−24.63059))/(2 × 85.68) = 0.01009 eV/Å², or 0.162 J/m². PET-MAD gave 0.166. The largest force on a held atom is 0.11 eV/Å. The relaxation ends here, since the forces on free atoms are under 0.04 eV/Å.

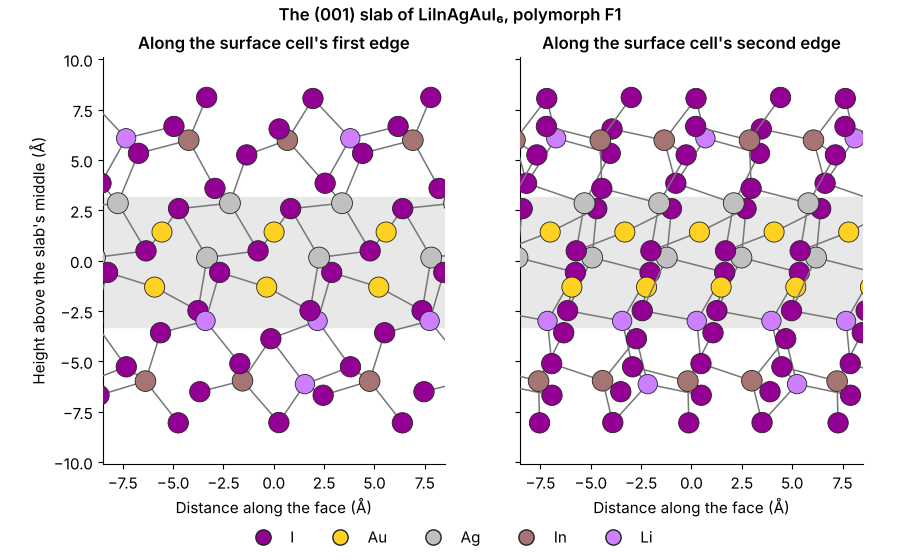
The (001) slab at its lowest point in DFT, seen edge on from two directions, with vacuum above and below. The grey band spans the atoms that were held where the crystal has them.

To test the thickness, the same cut is relaxed in PET-MAD with more repeats and a deeper skin of free atoms, in the cut's own symmetry. It returned:

| Atoms | Thickness (Å) | Energy (eV) | Crystal's energy per atom (eV) | γ (J/m²) |
| --- | --- | --- | --- | --- |
| 40 | 17.28 | −114.7309 | −2.912680 | 0.1661 |
| 80 | 34.57 | −231.2739 | −2.912680 | 0.1627 |
| 120 | 51.85 | −347.7890 | −2.912680 | 0.1620 |

To test the mesh, the first point is run again on 4×3×1, with the crystal on 4×3×2. The crystal's energy and then the slab's:

```
  FREE ENERGIE OF THE ION-ELECTRON SYSTEM (eV)
  ---------------------------------------------------
  free  energy   TOTEN  =      -985.22594646 eV

  energy  without entropy=     -985.22594646  energy(sigma->0) =     -985.22594646

  FREE ENERGIE OF THE ION-ELECTRON SYSTEM (eV)
  ---------------------------------------------------
  free  energy   TOTEN  =      -983.48415640 eV

  energy  without entropy=     -983.48415640  energy(sigma->0) =     -983.48415640
```

With 0.0005 eV of work added back, they give 0.1629 J/m² against 0.1629, a change of 0.0000.

Once relaxed it has I outermost. The atom that moved most is Li 4, by 2.83 Å. The atoms are numbered in the order of VASP's output. In the table x and y lie in the face and z is the height above the slab's middle, all in Å. The move is from the atom's place in the crystal, and a positive outward move is away from the middle. Neighbours are counted out to the bonds' cutoffs.

| Atom | x | y | z | Move | Outward | Neighbours in the crystal, as cut and relaxed |
| --- | --- | --- | --- | --- | --- | --- |
| Li 1 | −0.190 | 2.826 | −6.131 | 2.742 | −2.510 | 4, 2, 4 |
| Li 2 | −3.294 | 11.574 | −2.994 | held |  | 4, 4, 4 |
| Li 3 | −0.203 | 4.452 | −2.994 | held |  | 4, 4, 4 |
| Li 4 | −3.162 | 1.518 | 6.076 | 2.827 | −2.565 | 4, 2, 4 |
| Ag 5 | −5.694 | 5.933 | 0.152 | held |  | 4, 4, 4 |
| Ag 6 | 0.321 | 5.933 | 0.152 | held |  | 4, 4, 4 |
| Ag 7 | −6.474 | 7.024 | 2.851 | held |  | 4, 4, 4 |
| Ag 8 | −0.458 | 7.024 | 2.851 | held |  | 4, 4, 4 |
| In 9 | −5.876 | 10.122 | −5.965 | 0.440 | +0.123 | 4, 4, 4 |
| In 10 | −3.604 | 2.971 | −5.982 | 0.444 | +0.140 | 4, 4, 4 |
| In 11 | −3.647 | 8.524 | 5.981 | 0.390 | +0.134 | 4, 4, 4 |
| In 12 | 0.202 | 1.484 | 5.980 | 0.438 | +0.133 | 4, 4, 4 |
| I 13 | −4.955 | 3.966 | −8.055 | 0.254 | +0.099 | 2, 1, 1 |
| I 14 | 1.553 | 3.668 | −8.039 | 0.390 | +0.083 | 2, 2, 2 |
| I 15 | −4.498 | 7.900 | −6.509 | 0.294 | +0.021 | 2, 1, 1 |
| I 16 | 0.945 | 7.977 | −6.684 | 0.364 | +0.196 | 2, 2, 2 |
| I 17 | −4.771 | 12.465 | −5.113 | 0.083 | −0.051 | 2, 2, 2 |
| I 18 | −1.744 | 4.997 | −5.272 | 0.311 | +0.108 | 2, 2, 3 |
| I 19 | −1.784 | 9.371 | −3.582 | 0.099 | −0.087 | 2, 2, 2 |
| I 20 | −7.692 | 9.406 | −3.878 | 0.220 | +0.210 | 2, 2, 3 |
| I 21 | −4.843 | 6.814 | −2.483 | held |  | 3, 3, 3 |
| I 22 | 1.173 | 6.814 | −2.483 | held |  | 3, 3, 3 |
| I 23 | −4.416 | 10.692 | −0.585 | held |  | 3, 3, 3 |
| I 24 | −1.324 | 3.570 | −0.585 | held |  | 3, 3, 3 |
| I 25 | −1.440 | 8.312 | 0.485 | held |  | 3, 3, 3 |
| I 26 | −7.455 | 8.312 | 0.485 | held |  | 3, 3, 3 |
| I 27 | −4.627 | 4.806 | 2.580 | held |  | 3, 3, 3 |
| I 28 | 1.388 | 4.806 | 2.580 | held |  | 3, 3, 3 |
| I 29 | −4.741 | 9.283 | 3.587 | 0.071 | −0.067 | 2, 2, 2 |
| I 30 | −1.562 | 2.131 | 3.843 | 0.202 | +0.189 | 2, 2, 3 |
| I 31 | −1.799 | 6.452 | 5.328 | 0.191 | +0.048 | 2, 2, 3 |
| I 32 | −7.685 | 6.269 | 5.248 | 0.061 | −0.032 | 2, 2, 2 |
| I 33 | −1.991 | 10.623 | 6.663 | 0.269 | +0.157 | 2, 2, 2 |
| I 34 | 1.557 | 3.716 | 6.537 | 0.295 | +0.031 | 2, 1, 1 |
| I 35 | −4.981 | 7.615 | 8.103 | 0.239 | +0.107 | 2, 1, 1 |
| I 36 | 1.463 | 7.902 | 8.050 | 0.354 | +0.053 | 2, 2, 2 |
| Au 37 | −3.166 | 5.232 | −1.314 | held |  | 2, 2, 2 |
| Au 38 | −6.258 | 12.354 | −1.314 | held |  | 2, 2, 2 |
| Au 39 | −3.041 | 6.502 | 1.420 | held |  | 2, 2, 2 |
| Au 40 | −6.132 | 13.624 | 1.420 | held |  | 2, 2, 2 |

These are the cut slab's bonds that have an atom within 2 Å of the outermost ones, with the same pairs of atoms after relaxing.

| Bond | Count | Mean and range as cut (Å) | Relaxed (Å) |
| --- | --- | --- | --- |
| Li–I | 4 | 2.751 (2.75 to 2.76) | 2.714 (2.71 to 2.72) |
| In–I | 8 | 2.746 (2.74 to 2.75) | 2.711 (2.67 to 2.76) |

The surface stress f is the face's pull on the crystal along it. VASP printed these stresses for the slab's lowest point and then for the crystal, where a negative one is tension. x and y are those of the coordinates above, in which the surface cell's edges are (2.924, 7.122) and (−9.107, 7.122) Å.

```
  Direction    XX          YY          ZZ          XY          YZ          ZX
  in kB       0.39036    -0.71436    -0.41473     0.05584     0.01128     0.00280

  Direction    XX          YY          ZZ          XY          YZ          ZX
  in kB      -1.59350    -1.46509    -1.36313    -0.07781    -0.00364     0.07714
```

With the slab's cell of 2714.7 Å³, and the 1480.9 Å³ that its atoms fill in the crystal, f = −0.01 (σ_slab V_slab − σ_crystal V_crystal)/2A in N/m. So f_xx = −0.01 × (0.390 × 2714.7 − (−1.593) × 1480.9)/(2 × 85.68) = −0.20 N/m, and likewise f_yy = −0.01 and f_xy = −0.02. Its principal values are −0.20 and −0.01 N/m. A positive value means that the face would shrink, and each is the mean of the slab's two sides.

At point 1, one step from the lowest, the slab's stress was:

```
  Direction    XX          YY          ZZ          XY          YZ          ZX
  in kB       0.53532    -0.70041    -0.16903     0.04962     0.12224     0.03741
```

That step changes a principal value by at most 0.02 N/m.

At the starting geometry the slab's stress and the crystal's on the finer mesh were:

```
  Direction    XX          YY          ZZ          XY          YZ          ZX
  in kB       0.56950    -0.66290    -0.07836     0.06817     0.12185     0.02816

  Direction    XX          YY          ZZ          XY          YZ          ZX
  in kB      -1.13759    -1.07285    -0.88721    -0.06902     0.03591     0.08497
```

There f_xx, f_yy and f_xy are −0.22, −0.02 and −0.01 N/m on the usual mesh, and −0.19, 0.01 and −0.02 on the finer. The largest change of a principal value is 0.03 N/m.

The error bar of this face's principal stresses, in N/m, is 0.023 for the last step and 0.034 for the mesh, which combine as √(0.023² + 0.034²) = 0.041. It leaves out the thickness and the held atoms.

By Tersoff and Hamann's rule, an STM's current follows the density of the states between the Fermi level and the bias, at the tip. The tip is set to follow the density that those states have on average 2.5 Å above the outermost atom, or 8 times their largest near 5 Å if that is more. From VASP's partial densities the program returned:

| States | Window on the slab's zero (eV) | Levels in it | Density followed (e/Å³) | Lowest and highest tip (Å) | Corrugation (Å) |
| --- | --- | --- | --- | --- | --- |
| filled | −2.40 to −1.89 | 30 | 4.55e−05 | −0.63 and 3.35 | 3.98 |
| empty | 0.49 to 1.00 | 16 | 1.71e−04 | −1.63 and 3.41 | at least 5.04 |

The tip is kept between −2.0 and 5 Å. An image that rests on few levels depends on the k-mesh. A crystal with a gap would have to be doped, or be a thin film on a conductor, to be imaged.

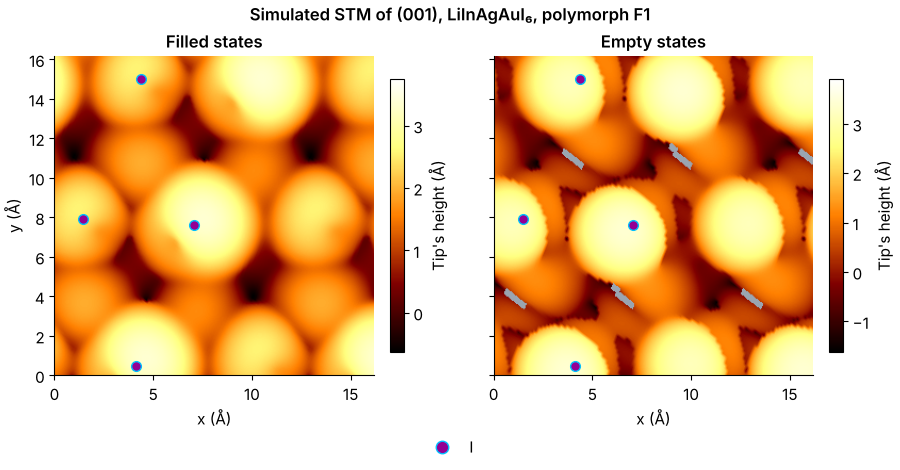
The (001) slab's upper side in a simulated constant-current STM, from its filled and empty states within 0.5 eV of the gap. Heights are from the outermost atom, and the atoms within 1.2 Å of that are marked in the left half. In the grey areas the tip came within 1.5 Å of an atom, or within 0.15 Å of its lowest allowed height, before it reached that current, and gaps of under about 1 Å between such areas are grey too.

#### The (101) face

The slab has 60 atoms in 3 repeats of the crystal, and as cut is 16.4 Å thick between its outermost atoms, with 14.4 Å of vacuum. Its surface cell is 7.699 by 17.572 Å at 90.8°, with an area of 135.27 Å², and its k-mesh is 3×1×1. The cut breaks 4 Li–I bonds and 4 Ag–I bonds in each surface cell. For speed the projectors are applied in real space, here and in the crystal's run. Its two sides differ, so a dipole correction is applied, and the energy is the mean of the two. The 22 atoms nearest the middle are held.

The crystal itself is calculated first, in a cell with the same surface vectors and a 3×1×4 mesh, so that errors of the mesh cancel. VASP printed:

```
  FREE ENERGIE OF THE ION-ELECTRON SYSTEM (eV)
  ---------------------------------------------------
  free  energy   TOTEN  =      -492.62243493 eV

  energy  without entropy=     -492.62243493  energy(sigma->0) =     -492.62243493

 POSITION                                       TOTAL-FORCE (eV/Angst)
 -----------------------------------------------------------------------------------
      4.04916     -0.14421      4.05930         0.012318      0.021607      0.000376
      6.56562      5.60109      4.03712         0.018031      0.000695     -0.025967
      8.13448      8.70980      4.52740         0.006991     -0.007573      0.012690
      8.84726     11.56964      3.89668         0.007410      0.005985      0.003356
      1.41551     15.08634      1.32364         0.005250      0.000972      0.000914
      4.16384      3.20566      1.30879         0.004660     -0.000825      0.001921
      0.06795     17.38943      0.67733         0.007091      0.001945      0.016582
      1.96703      9.49311      2.09629        -0.023485      0.030728     -0.004170
      9.27303      6.03615      4.49801         0.019156      0.031422      0.007508
      7.68486     14.11809      3.46287        -0.004319      0.006005     -0.006244
      4.02662     15.63498      1.98729        -0.031151     -0.027965     -0.009620
      2.84142      5.53089      0.67926         0.001268     -0.026114     -0.004554
      5.32316      8.09748      3.78015        -0.000740     -0.012579      0.008695
      6.66718      0.43640      4.69373        -0.016123     -0.006141     -0.021599
      3.90061     12.22117      4.79637        -0.002465      0.002461      0.031843
      2.71484      2.16648      3.39667         0.037901      0.011587     -0.001359
      5.21182     11.84570      0.88320        -0.001076     -0.012295      0.007135
      6.76450      3.77552      1.95776        -0.045055     -0.019707     -0.015167
      6.16155      7.80056      1.35157         0.003653      0.006961     -0.000169
      7.38397     10.55636      1.48367         0.000686     -0.007168     -0.002171
 -----------------------------------------------------------------------------------
    total drift:                               -0.106768      0.007472     -0.013371
```

Its 20 atoms have −492.6224 eV, or −24.63112 eV each, and its largest force is 0.051 eV/Å. Those leftover forces are taken off the slab's, and the work that they do is added back to its energy, so that only the face moves the atoms.

The slab's point 1:

```
       N       E                     dE             d eps       ncg     rms          rms(c)
DAV:   1     0.835607801127E+04    0.83561E+04   -0.23112E+05  2445   0.245E+03
DAV:   2     0.148589242617E+04   -0.68702E+04   -0.63453E+04  2505   0.117E+03
DAV:   3    -0.666735984976E+03   -0.21526E+04   -0.20381E+04  2565   0.542E+02
DAV:   4    -0.134050064699E+04   -0.67376E+03   -0.64381E+03  2805   0.455E+02
DAV:   5    -0.154542667503E+04   -0.20493E+03   -0.19190E+03  2880   0.232E+02
DAV:   6    -0.161618853620E+04   -0.70762E+02   -0.65620E+02  2880   0.152E+02    0.819E+01
DAV:   7    -0.144859357139E+04    0.16759E+03   -0.49789E+02  2790   0.108E+02    0.530E+01
DAV:   8    -0.146499421941E+04   -0.16401E+02   -0.25482E+02  2880   0.752E+01    0.344E+01
DAV:   9    -0.147089730647E+04   -0.59031E+01   -0.11092E+02  2865   0.526E+01    0.280E+01
DAV:  10    -0.147429323212E+04   -0.33959E+01   -0.48210E+01  2805   0.478E+01    0.240E+01
DAV:  11    -0.147866135900E+04   -0.43681E+01   -0.25324E+01  2880   0.298E+01    0.232E+01
DAV:  12    -0.147831277772E+04    0.34858E+00   -0.39799E+00  2850   0.138E+01    0.201E+01
DAV:  13    -0.147874007136E+04   -0.42729E+00   -0.13428E+00  2790   0.844E+00    0.150E+01
DAV:  14    -0.147404520659E+04    0.46949E+01   -0.54326E+00  2160   0.245E+01    0.988E+00
DAV:  15    -0.147457003695E+04   -0.52483E+00   -0.63529E+00  2715   0.668E+00    0.731E+00
DAV:  16    -0.147463081381E+04   -0.60777E-01   -0.34467E-01  2880   0.357E+00    0.680E+00
DAV:  17    -0.147454033709E+04    0.90477E-01   -0.81789E-02  2790   0.224E+00    0.577E+00
DAV:  18    -0.147435707706E+04    0.18326E+00   -0.26777E-01  2400   0.611E+00    0.232E+00
DAV:  19    -0.147439522457E+04   -0.38148E-01   -0.33746E-01  2760   0.218E+00    0.165E+00
DAV:  20    -0.147440119888E+04   -0.59743E-02   -0.22347E-02  2880   0.850E-01    0.167E+00
DAV:  21    -0.147440527452E+04   -0.40756E-02   -0.28033E-03  2850   0.508E-01    0.167E+00
DAV:  22    -0.147437861243E+04    0.26662E-01   -0.18974E-02  2340   0.227E+00    0.122E+00
DAV:  23    -0.147437170213E+04    0.69103E-02   -0.51486E-02  2880   0.865E-01    0.101E+00
DAV:  24    -0.147437223140E+04   -0.52927E-03   -0.56679E-03  2880   0.438E-01    0.916E-01
DAV:  25    -0.147437089235E+04    0.13391E-02   -0.87797E-04  2325   0.210E-01    0.891E-01
DAV:  26    -0.147437125594E+04   -0.36360E-03   -0.26907E-03  2640   0.571E-01    0.860E-01
DAV:  27    -0.147436957682E+04    0.16791E-02   -0.24293E-03  2820   0.288E-01    0.816E-01
DAV:  28    -0.147436898075E+04    0.59608E-03   -0.78626E-04  2430   0.131E-01    0.783E-01
DAV:  29    -0.147436765103E+04    0.13297E-02   -0.36980E-04  2280   0.188E-01    0.735E-01
DAV:  30    -0.147436483193E+04    0.28191E-02   -0.38636E-03  2415   0.488E-01    0.599E-01
DAV:  31    -0.147436477051E+04    0.61420E-04   -0.34892E-03  2790   0.199E-01    0.507E-01
DAV:  32    -0.147436471485E+04    0.55657E-04   -0.25054E-04  2100   0.107E-01    0.488E-01
DAV:  33    -0.147436467167E+04    0.43181E-04   -0.67163E-05  1350   0.657E-02    0.464E-01
DAV:  34    -0.147436475557E+04   -0.83896E-04   -0.19374E-04  1725   0.715E-02    0.417E-01
DAV:  35    -0.147436500760E+04   -0.25204E-03   -0.44191E-04  2145   0.124E-01    0.337E-01
DAV:  36    -0.147436532837E+04   -0.32077E-03   -0.39732E-04  2100   0.103E-01    0.277E-01
DAV:  37    -0.147436578545E+04   -0.45708E-03   -0.29719E-04  1830   0.114E-01    0.234E-01
DAV:  38    -0.147436636313E+04   -0.57767E-03   -0.25694E-04  1920   0.700E-02    0.199E-01
DAV:  39    -0.147436716122E+04   -0.79810E-03   -0.14228E-04  1785   0.123E-01    0.157E-01
DAV:  40    -0.147436791115E+04   -0.74993E-03   -0.49177E-04  2190   0.846E-02    0.113E-01
DAV:  41    -0.147436824481E+04   -0.33366E-03   -0.62148E-05  1350   0.693E-02    0.101E-01
DAV:  42    -0.147436874860E+04   -0.50379E-03   -0.31409E-05  1185   0.667E-02    0.821E-02
DAV:  43    -0.147436975819E+04   -0.10096E-02   -0.26994E-04  1935   0.760E-02    0.470E-02
DAV:  44    -0.147436998541E+04   -0.22722E-03   -0.38264E-05  1215   0.633E-02    0.381E-02
DAV:  45    -0.147437022525E+04   -0.23984E-03   -0.41401E-05  1275   0.457E-02    0.389E-02
DAV:  46    -0.147437047955E+04   -0.25430E-03   -0.15384E-05  1170   0.561E-02    0.372E-02
DAV:  47    -0.147437071822E+04   -0.23867E-03   -0.15380E-05  1170   0.405E-02    0.367E-02
DAV:  48    -0.147437085773E+04   -0.13950E-03   -0.16089E-05  1170   0.504E-02    0.445E-02
DAV:  49    -0.147437093174E+04   -0.74014E-04   -0.16687E-05  1125   0.412E-02    0.488E-02
DAV:  50    -0.147437096643E+04   -0.34691E-04   -0.15591E-05  1125   0.490E-02    0.519E-02
DAV:  51    -0.147437100682E+04   -0.40393E-04   -0.14882E-05  1080   0.387E-02    0.530E-02
DAV:  52    -0.147437100813E+04   -0.13044E-05   -0.13351E-05   990   0.452E-02
   1 F= -.14743710E+04 E0= -.14743710E+04  d E =-.489363E-53

  FREE ENERGIE OF THE ION-ELECTRON SYSTEM (eV)
  ---------------------------------------------------
  free  energy   TOTEN  =     -1474.37100813 eV

  energy  without entropy=    -1474.37100813  energy(sigma->0) =    -1474.37100813

 dipolmoment           0.000000      0.000000      0.068715 electrons x Angstroem

 POSITION                                       TOTAL-FORCE (eV/Angst)
 -----------------------------------------------------------------------------------
      4.57308     17.09212      9.58053         0.004872     -0.007418     -0.017341
      1.15169      4.59871     12.65151         0.027501     -0.025851      0.018814
      6.09502     16.42381     12.67370         0.008670      0.016796      0.060706
      3.43663      3.59634     18.12521        -0.088289     -0.050484     -0.060952
      0.68108     15.42144     18.14739         0.060861      0.021769      0.062523
      6.68353      3.22722     22.28248         0.048655     -0.009309      0.017927
      0.31395      8.67605      8.22845         0.002842     -0.042804      0.008940
      3.45981     10.60956     12.57165        -0.008152      0.015147     -0.027461
      2.72054      7.70743     13.14179        -0.003127     -0.002270     -0.022721
      5.71827      9.56489     17.98477        -0.017400      0.023530     -0.000769
      4.96447      6.68390     18.53194         0.012678      0.024424      0.046855
      1.12677      8.60182     21.16207        -0.004933      0.030414     -0.038304
      6.32251      2.61972      9.80305         0.030193      0.016476     -0.029734
      3.37034     13.86987      9.83680        -0.008483     -0.048446     -0.018421
      1.03485      1.20091     15.39688         0.023648      0.005052      0.106748
      5.98539     13.08159     15.41173        -0.021687     -0.065954      0.016376
      3.42945      0.12161     20.96137        -0.032022      0.038960      0.031998
      0.98585     12.17704     20.92993        -0.032600     -0.064120     -0.011989
      0.97705      6.20387      7.32722         0.016831      0.071690      0.029854
      6.23784      0.85391      7.69263         0.007064     -0.035978      0.015624
      3.77590     12.09025      7.87945        -0.013900      0.021388      0.005216
      2.06025     16.18124      9.09046        -0.004764      0.008486     -0.017177
      4.87730      4.82244      9.31885        -0.016823     -0.026149     -0.004594
      7.47023     11.05002      9.37592         0.019485     -0.120744     -0.096504
      1.26353      2.88187     10.46879        -0.046518      0.007466     -0.002279
      5.98362     14.80607     10.41598        -0.013068     -0.010366      0.022802
      4.12569      8.55684     10.69743        -0.020241      0.035605     -0.055049
      4.95666      1.18908     11.83379         0.016549      0.026237      0.048657
      2.18504     13.13576     12.18557         0.042426     -0.001670      0.008795
     -0.04454      7.04119     12.32098        -0.011909      0.005872      0.032524
      3.85910      5.03378     13.11240         0.000356      0.003755      0.066369
      1.01417     17.00442     13.30813        -0.047049      0.011044     -0.105122
      6.18555     11.21879     13.41076         0.022721      0.018674      0.010464
      4.63783     15.38468     14.76542         0.020521      0.032680     -0.058384
      7.41130      3.52614     14.76735        -0.003213     -0.015175     -0.084631
      2.08283      9.84095     14.97129        -0.043186     -0.050698      0.057013
      3.63551      1.77077     16.04585        -0.033492     -0.000119     -0.031019
      0.89763     13.63023     16.07538         0.019543      0.037209      0.034369
      6.53691      7.48836     16.18438         0.041067      0.042786     -0.014750
      7.28473      0.16173     17.48476         0.014465     -0.002211     -0.050019
      4.55586     12.11334     17.55096         0.124598     -0.026875     -0.004017
      2.19417      6.09273     17.86824        -0.108871      0.005342      0.027378
      6.11118      3.99690     18.47335         0.009663     -0.024056      0.001856
      3.32573     16.02836     18.76523         0.002466      0.016363     -0.009203
      0.85219     10.25640     18.81968         0.018022     -0.003109      0.007225
      7.07885     14.29879     20.31829         0.024243     -0.041789      0.008944
      2.07862      2.44188     20.22254        -0.005011     -0.033818      0.039659
      4.47481      8.78164     20.51126        -0.033274      0.015820      0.016470
      6.09442      0.61867     21.52130        -0.001134      0.013404      0.019121
      3.56191     12.69581     21.42445        -0.011920      0.023477      0.020917
      0.89602      5.86409     21.77703         0.041259      0.082103      0.041232
      1.83065     16.75839     23.07583         0.040920     -0.017505     -0.018824
      0.03384     10.57705     22.96772         0.036237     -0.004483     -0.028863
      4.51124      4.67420     23.29136        -0.034304     -0.022271     -0.022763
      0.49004      6.40267      9.87270         0.003545      0.061815     -0.000425
      1.99470      9.93099     10.14556        -0.000443     -0.040118      0.037324
      3.03256      5.79582     15.43966         0.020708      0.005069     -0.039313
      4.25498      8.55161     15.57176        -0.026177     -0.013367     -0.002469
      5.01896      4.57870     20.75604        -0.043615      0.068942     -0.002143
      6.41057      7.11058     21.06119        -0.027004     -0.000635     -0.047458
 -----------------------------------------------------------------------------------
    total drift:                                0.046060      0.066981     -0.045339
```

The slab's point 2, which is its lowest:

```
       N       E                     dE             d eps       ncg     rms          rms(c)
DAV:   1    -0.143051779918E+04   -0.14305E+04   -0.14649E+03  2655   0.212E+02    0.691E+01
DAV:   2    -0.147089241309E+04   -0.40375E+02   -0.42135E+02  2850   0.818E+01    0.879E+00
DAV:   3    -0.147402587306E+04   -0.31335E+01   -0.30167E+01  2880   0.332E+01    0.113E+01
DAV:   4    -0.147442641664E+04   -0.40054E+00   -0.43671E+00  2880   0.132E+01    0.105E+01
DAV:   5    -0.147446901728E+04   -0.42601E-01   -0.85730E-01  2880   0.588E+00    0.958E+00
DAV:   6    -0.147443743243E+04    0.31585E-01   -0.14738E-01  2880   0.297E+00    0.852E+00
DAV:   7    -0.147436331243E+04    0.74120E-01   -0.25904E-01  2640   0.352E+00    0.397E+00
DAV:   8    -0.147438987465E+04   -0.26562E-01   -0.21845E-01  2850   0.187E+00    0.242E+00
DAV:   9    -0.147438638915E+04    0.34855E-02   -0.23880E-02  2880   0.102E+00    0.245E+00
DAV:  10    -0.147438712540E+04   -0.73625E-03   -0.38872E-03  2805   0.473E-01    0.139E+00
DAV:  11    -0.147438251997E+04    0.46054E-02   -0.20670E-02  2700   0.932E-01    0.396E-01
DAV:  12    -0.147438345181E+04   -0.93184E-03   -0.95531E-03  2565   0.452E-01    0.376E-01
DAV:  13    -0.147438352400E+04   -0.72191E-04   -0.32757E-03  2655   0.285E-01    0.340E-01
DAV:  14    -0.147438360439E+04   -0.80391E-04   -0.74915E-04  2355   0.238E-01    0.335E-01
DAV:  15    -0.147438361940E+04   -0.15002E-04   -0.62224E-04  2700   0.167E-01    0.131E-01
DAV:  16    -0.147438352381E+04    0.95584E-04   -0.56230E-04  2565   0.172E-01    0.596E-02
DAV:  17    -0.147438356371E+04   -0.39898E-04   -0.31014E-04  2295   0.792E-02    0.474E-02
DAV:  18    -0.147438357568E+04   -0.11968E-04   -0.20350E-05  1230   0.506E-02
   1 F= -.14743836E+04 E0= -.14743836E+04  d E =-.768791E-52

  FREE ENERGIE OF THE ION-ELECTRON SYSTEM (eV)
  ---------------------------------------------------
  free  energy   TOTEN  =     -1474.38357568 eV

  energy  without entropy=    -1474.38357568  energy(sigma->0) =    -1474.38357568

 dipolmoment           0.000000      0.000000      0.107738 electrons x Angstroem

 POSITION                                       TOTAL-FORCE (eV/Angst)
 -----------------------------------------------------------------------------------
      4.57736     17.06548      9.60496        -0.000613      0.046570      0.007703
      1.15169      4.59871     12.65151         0.012575      0.004672      0.029897
      6.09502     16.42381     12.67370         0.004317      0.014753      0.063135
      3.43663      3.59634     18.12521        -0.114252     -0.065539     -0.033485
      0.68108     15.42144     18.14739         0.096183      0.037766      0.080440
      6.72153      3.31862     22.27150        -0.000142      0.021381      0.003344
      0.31799      8.61844      8.11840         0.004979      0.008558     -0.004671
      3.44683     10.57775     12.53511         0.007555      0.020914      0.009639
      2.72054      7.70743     13.14179         0.002706     -0.006010     -0.039116
      5.71827      9.56489     17.98477        -0.007201      0.044863     -0.016198
      4.96445      6.71331     18.54891         0.001996     -0.011548      0.003618
      1.18770      8.64004     21.02258         0.000375     -0.017707      0.020032
      6.35577      2.59887      9.81174         0.000638     -0.001415     -0.000008
      3.37413     13.83470      9.79525         0.001118      0.004419      0.002401
      1.03485      1.20091     15.39688         0.020054      0.006363      0.107026
      5.98539     13.08159     15.41173        -0.030892     -0.056900      0.009576
      3.43462      0.17935     21.01801        -0.001856      0.002898     -0.000278
      0.98435     12.15786     20.90103         0.006121      0.003096     -0.005816
      1.12028      6.15564      7.39085         0.003019      0.051365      0.036076
      6.30177      0.78507      7.74234        -0.006485      0.021362      0.012597
      3.76540     12.09673      7.80300         0.017440     -0.004093      0.017247
      2.07529     16.15970      9.05742         0.024857     -0.078986      0.001490
      4.90204      4.78863      9.30236         0.041435     -0.010908     -0.023685
      7.46405     10.96862      9.26253        -0.026527     -0.001022      0.032015
      1.28820      2.88614     10.49094        -0.002493     -0.051420      0.001872
      5.97891     14.77197     10.43695        -0.019256     -0.017530     -0.032691
      4.13001      8.53978     10.66968        -0.016739      0.001521      0.030856
      4.96649      1.19375     11.85633         0.052872      0.011620     -0.056237
      2.20561     13.10540     12.15541        -0.050328      0.015114     -0.017454
     -0.05700      7.06100     12.35284        -0.000162     -0.025837      0.012776
      3.85910      5.03378     13.11240        -0.000986      0.018543      0.051338
      1.01417     17.00442     13.30813        -0.043736      0.000907     -0.118024
      6.18555     11.21879     13.41076        -0.001820     -0.000742     -0.011520
      4.63783     15.38468     14.76542         0.010683      0.031491     -0.054700
      7.41130      3.52614     14.76735        -0.005085     -0.007019     -0.081439
      2.08283      9.84095     14.97129        -0.010661     -0.035111      0.002804
      3.63551      1.77077     16.04585        -0.036349      0.015151     -0.031346
      0.89763     13.63023     16.07538         0.033435      0.051992      0.011917
      6.53691      7.48836     16.18438         0.027597      0.028737      0.006182
      7.28473      0.16173     17.48476         0.011088      0.014269     -0.043201
      4.55586     12.11334     17.55096         0.115038      0.001290     -0.016930
      2.19417      6.09273     17.86824        -0.095851      0.019693      0.036918
      6.10105      3.99423     18.49146         0.013992      0.061224      0.012024
      3.33284     16.10485     18.80165         0.041981     -0.021844     -0.025380
      0.86946     10.29544     18.73533        -0.043077      0.031452      0.024868
      7.06791     14.27187     20.29623        -0.001628      0.016807      0.010887
      2.06921      2.49009     20.28232        -0.026212     -0.063521     -0.059450
      4.45512      8.83974     20.50856        -0.023466     -0.051921      0.038863
      6.09886      0.69336     21.59210        -0.015345     -0.024894     -0.040549
      3.53667     12.75671     21.43418         0.004970     -0.022768      0.014006
      0.90559      5.97211     21.82310        -0.005607     -0.010147     -0.007964
      1.83954     16.72417     23.08835         0.048892      0.005626      0.002584
      0.07457     10.53159     22.92423        -0.028039      0.004245      0.047183
      4.49037      4.73246     23.28271         0.014843     -0.013675      0.026265
      0.57390      6.47918      9.91631        -0.007346     -0.025218     -0.001254
      1.95032      9.83314     10.12314         0.009075      0.024769     -0.002454
      3.03256      5.79582     15.43966         0.014432     -0.003480     -0.040908
      4.25498      8.55161     15.57176        -0.026473     -0.000317     -0.010428
      5.00291      4.66494     20.75119         0.003422     -0.010127      0.001082
      6.41736      7.18516     21.04305         0.000937     -0.003733      0.006525
 -----------------------------------------------------------------------------------
    total drift:                                0.129866     -0.095118      0.205617
```

The whole job in r²SCAN+rVV10, with the crystal's run, took 99 minutes on a machine with 60 CPU cores. For each point the relaxation's driver returned the following. Its force is the largest on a free atom, after the crystal's are taken off.

| Point | Energy (eV) | Work added back (eV) | Largest force (eV/Å) | Surface energy (J/m²) | Expected further fall (J/m²) | Electronic cycles |
| --- | --- | --- | --- | --- | --- | --- |
| 1 | −1474.3710 | −0.0132 | 0.153 | 0.2063 | 0.0029 | 52 |
| 2 | −1474.3836 | −0.0260 | 0.081 | 0.2048 | 0.0019 | 18 |

At the lowest point, γ = (E_slab + W − N e_crystal)/2A = (−1474.3836 + (−0.0260) − 60 × (−24.63112))/(2 × 135.27) = 0.01278 eV/Å², or 0.205 J/m². PET-MAD gave 0.208. The largest force on a held atom is 0.14 eV/Å. The relaxation ends here, since a further step is expected to gain under 0.004 J/m².

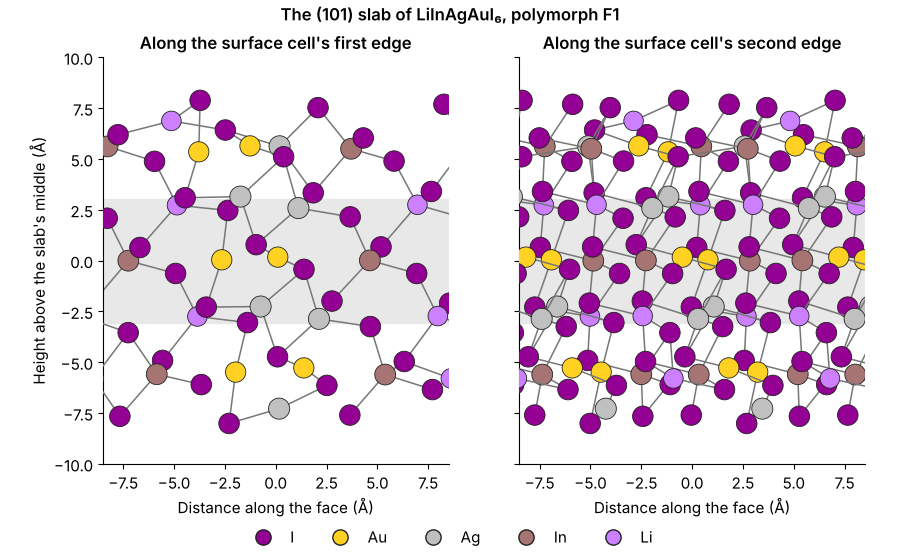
The (101) slab at its lowest point in DFT, seen edge on from two directions, with vacuum above and below. The grey band spans the atoms that were held where the crystal has them.

To test the thickness, the same cut is relaxed in PET-MAD with more repeats and a deeper skin of free atoms, in the cut's own symmetry. It returned:

| Atoms | Thickness (Å) | Energy (eV) | Crystal's energy per atom (eV) | γ (J/m²) |
| --- | --- | --- | --- | --- |
| 60 | 16.40 | −171.2153 | −2.912217 | 0.2083 |
| 80 | 21.87 | −229.4911 | −2.912217 | 0.2065 |
| 100 | 27.35 | −287.7514 | −2.912217 | 0.2055 |

Once relaxed it has I outermost. The atom that moved most is Ag 12, by 2.59 Å. The atoms are numbered in the order of VASP's output. In the table x and y lie in the face and z is the height above the slab's middle, all in Å. The move is from the atom's place in the crystal, and a positive outward move is away from the middle. Neighbours are counted out to the bonds' cutoffs.

| Atom | x | y | z | Move | Outward | Neighbours in the crystal, as cut and relaxed |
| --- | --- | --- | --- | --- | --- | --- |
| Li 1 | 4.577 | 17.065 | −5.794 | 2.550 | −2.405 | 4, 2, 4 |
| Li 2 | 1.152 | 4.599 | −2.748 | held |  | 4, 4, 4 |
| Li 3 | 6.095 | 16.424 | −2.726 | held |  | 4, 4, 4 |
| Li 4 | 3.437 | 3.596 | 2.726 | held |  | 4, 4, 4 |
| Li 5 | 0.681 | 15.421 | 2.748 | held |  | 4, 4, 4 |
| Li 6 | 6.722 | 3.319 | 6.872 | 1.813 | −1.327 | 4, 2, 3 |
| Ag 7 | 0.318 | 8.618 | −7.281 | 0.474 | −0.450 | 4, 2, 2 |
| Ag 8 | 3.447 | 10.578 | −2.864 | 0.029 | −0.024 | 4, 4, 4 |
| Ag 9 | 2.721 | 7.707 | −2.258 | held |  | 4, 4, 4 |
| Ag 10 | 5.718 | 9.565 | 2.585 | held |  | 4, 4, 4 |
| Ag 11 | 4.964 | 6.713 | 3.149 | 0.079 | −0.067 | 4, 4, 4 |
| Ag 12 | 1.188 | 8.640 | 5.623 | 2.592 | −2.436 | 4, 2, 4 |
| In 13 | 6.356 | 2.599 | −5.588 | 0.421 | +0.111 | 4, 4, 4 |
| In 14 | 3.374 | 13.835 | −5.604 | 0.435 | +0.143 | 4, 4, 4 |
| In 15 | 1.035 | 1.201 | −0.003 | held |  | 4, 4, 4 |
| In 16 | 5.985 | 13.082 | 0.012 | held |  | 4, 4, 4 |
| In 17 | 3.435 | 0.179 | 5.619 | 0.188 | +0.147 | 4, 4, 4 |
| In 18 | 0.984 | 12.158 | 5.502 | 0.421 | +0.016 | 4, 4, 4 |
| I 19 | 1.120 | 6.156 | −8.009 | 0.531 | +0.248 | 3, 2, 2 |
| I 20 | 6.302 | 0.785 | −7.657 | 0.513 | +0.092 | 2, 2, 2 |
| I 21 | 3.765 | 12.097 | −7.596 | 0.227 | +0.134 | 2, 1, 1 |
| I 22 | 2.075 | 16.160 | −6.342 | 0.429 | +0.234 | 2, 2, 2 |
| I 23 | 4.902 | 4.789 | −6.097 | 0.344 | −0.009 | 2, 1, 1 |
| I 24 | 7.464 | 10.969 | −6.137 | 0.268 | +0.235 | 3, 2, 2 |
| I 25 | 1.288 | 2.886 | −4.909 | 0.152 | +0.081 | 2, 2, 2 |
| I 26 | 5.979 | 14.772 | −4.963 | 0.397 | +0.165 | 2, 2, 3 |
| I 27 | 4.130 | 8.540 | −4.730 | 0.138 | +0.041 | 3, 3, 3 |
| I 28 | 4.966 | 1.194 | −3.543 | 0.161 | +0.155 | 2, 2, 3 |
| I 29 | 2.206 | 13.105 | −3.244 | 0.102 | −0.078 | 2, 2, 2 |
| I 30 | −0.057 | 7.061 | −3.047 | 0.064 | +0.042 | 3, 3, 3 |
| I 31 | 3.859 | 5.034 | −2.287 | held |  | 3, 3, 3 |
| I 32 | 1.014 | 17.004 | −2.091 | held |  | 2, 2, 2 |
| I 33 | 6.186 | 11.219 | −1.989 | held |  | 2, 2, 2 |
| I 34 | 4.638 | 15.385 | −0.634 | held |  | 2, 2, 2 |
| I 35 | 7.411 | 3.526 | −0.632 | held |  | 2, 2, 2 |
| I 36 | 2.083 | 9.841 | −0.428 | held |  | 3, 3, 3 |
| I 37 | 3.636 | 1.771 | 0.646 | held |  | 2, 2, 2 |
| I 38 | 0.898 | 13.630 | 0.676 | held |  | 2, 2, 2 |
| I 39 | 6.537 | 7.488 | 0.785 | held |  | 3, 3, 3 |
| I 40 | 7.285 | 0.162 | 2.085 | held |  | 2, 2, 2 |
| I 41 | 4.556 | 12.113 | 2.152 | held |  | 2, 2, 2 |
| I 42 | 2.194 | 6.093 | 2.469 | held |  | 3, 3, 3 |
| I 43 | 6.101 | 3.994 | 3.092 | 0.110 | −0.095 | 3, 3, 3 |
| I 44 | 3.333 | 16.105 | 3.402 | 0.110 | +0.020 | 2, 2, 2 |
| I 45 | 0.869 | 10.295 | 3.336 | 0.195 | −0.149 | 2, 2, 3 |
| I 46 | 7.068 | 14.272 | 4.897 | 0.191 | +0.057 | 2, 2, 2 |
| I 47 | 2.069 | 2.490 | 4.883 | 0.089 | +0.041 | 2, 2, 2 |
| I 48 | 4.455 | 8.840 | 5.109 | 0.108 | +0.064 | 3, 3, 4 |
| I 49 | 6.099 | 0.693 | 6.193 | 0.207 | +0.073 | 2, 2, 2 |
| I 50 | 3.537 | 12.757 | 6.035 | 0.394 | −0.115 | 2, 1, 1 |
| I 51 | 0.906 | 5.972 | 6.424 | 0.582 | +0.165 | 3, 2, 3 |
| I 52 | 1.840 | 16.724 | 7.689 | 0.245 | +0.130 | 2, 1, 1 |
| I 53 | 7.773 | 10.532 | 7.525 | 1.103 | −0.100 | 2, 2, 2 |
| I 54 | 4.490 | 4.732 | 7.883 | 0.363 | −0.059 | 3, 2, 2 |
| Au 55 | 0.574 | 6.479 | −5.483 | 0.367 | +0.050 | 2, 2, 2 |
| Au 56 | 1.950 | 9.833 | −5.276 | 0.281 | −0.025 | 2, 2, 2 |
| Au 57 | 3.033 | 5.796 | 0.040 | held |  | 2, 2, 2 |
| Au 58 | 4.255 | 8.552 | 0.172 | held |  | 2, 2, 2 |
| Au 59 | 5.003 | 4.665 | 5.352 | 0.377 | −0.162 | 2, 2, 2 |
| Au 60 | 6.417 | 7.185 | 5.644 | 0.384 | −0.002 | 2, 2, 2 |

These are the cut slab's bonds that have an atom within 2 Å of the outermost ones, with the same pairs of atoms after relaxing.

| Bond | Count | Mean and range as cut (Å) | Relaxed (Å) |
| --- | --- | --- | --- |
| Ag–I | 4 | 2.873 (2.83 to 2.91) | 2.766 (2.67 to 2.90) |
| Au–I | 4 | 2.590 (2.58 to 2.60) | 2.604 (2.58 to 2.62) |
| Li–I | 4 | 2.771 (2.75 to 2.80) | 2.759 (2.71 to 2.83) |
| In–I | 8 | 2.745 (2.74 to 2.75) | 2.718 (2.67 to 2.77) |

The surface stress f is the face's pull on the crystal along it. VASP printed these stresses for the slab's lowest point and then for the crystal, where a negative one is tension. x and y are those of the coordinates above, in which the surface cell's edges are (7.699, 0.000) and (−0.239, 17.570) Å.

```
  Direction    XX          YY          ZZ          XY          YZ          ZX
  in kB      -1.50181    -0.50109    -0.23499     0.28591    -0.16736    -0.04464

  Direction    XX          YY          ZZ          XY          YZ          ZX
  in kB      -1.22594    -0.76673    -1.25705     0.06531     0.07872     0.00010
```

With the slab's cell of 4166.2 Å³, and the 2221.3 Å³ that its atoms fill in the crystal, f = −0.01 (σ_slab V_slab − σ_crystal V_crystal)/2A in N/m. So f_xx = −0.01 × (−1.502 × 4166.2 − (−1.226) × 2221.3)/(2 × 135.27) = 0.13 N/m, and likewise f_yy = 0.01 and f_xy = −0.04. Its principal values are 0.00 and 0.14 N/m. A positive value means that the face would shrink, and each is the mean of the slab's two sides.

At point 1, one step from the lowest, the slab's stress was:

```
  Direction    XX          YY          ZZ          XY          YZ          ZX
  in kB      -1.37108    -0.77121    -0.30842     0.40275     0.00574    -0.04723
```

That step changes a principal value by at most 0.02 N/m.

The error bar of this face's principal stresses, in N/m, is 0.018 for the last step and 0.034 for the mesh, as tested on (001), which combine as √(0.018² + 0.034²) = 0.038. It leaves out the thickness and the held atoms.

By Tersoff and Hamann's rule, an STM's current follows the density of the states between the Fermi level and the bias, at the tip. The tip is set to follow the density that those states have on average 2.5 Å above the outermost atom, or 8 times their largest near 5 Å if that is more. From VASP's partial densities the program returned:

| States | Window on the slab's zero (eV) | Levels in it | Density followed (e/Å³) | Lowest and highest tip (Å) | Corrugation (Å) |
| --- | --- | --- | --- | --- | --- |
| filled | −2.48 to −1.97 | 28 | 7.33e−05 | −0.75 and 3.24 | 3.99 |
| empty | 0.30 to 0.81 | 12 | 5.91e−05 | −1.49 and 3.48 | 4.97 |

The tip is kept between −2.0 and 5 Å. An image that rests on few levels depends on the k-mesh. A crystal with a gap would have to be doped, or be a thin film on a conductor, to be imaged.

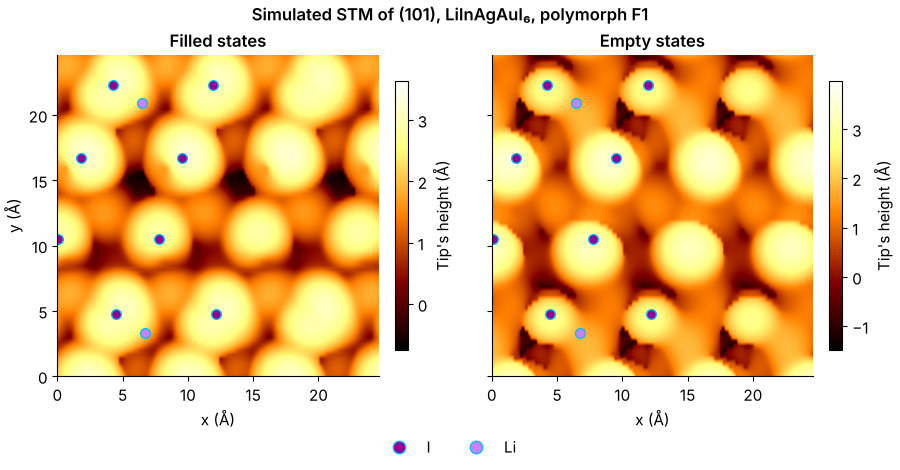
The (101) slab's upper side in a simulated constant-current STM, from its filled and empty states within 0.5 eV of the gap. Heights are from the outermost atom, and the atoms within 1.2 Å of that are marked in the left half.

### What the slabs give

| Face | DFT (J/m²) | PET-MAD (J/m²) | Ratio | 2γ in DFT (meV/Å²) |
| --- | --- | --- | --- | --- |
| (0 1 −1) | 0.101 | 0.109 | 0.92 | 12.6 |
| (001) | 0.162 | 0.166 | 0.97 | 20.2 |
| (101) | 0.205 | 0.208 | 0.98 | 25.6 |

The errors of (0 1 −1) in J/m² are 0.002 for further relaxation, 0.000 for the thickness and 0.000 for the mesh, which combine as √(0.002² + 0.000² + 0.000²) = 0.002 (rounded up to 0.01). The errors of (001) in J/m² are 0.000 for further relaxation, 0.004 for the thickness and 0.000 for the mesh, which combine as √(0.000² + 0.004² + 0.000²) = 0.004 (rounded up to 0.01). The errors of (101) in J/m² are 0.002 for further relaxation, 0.003 for the thickness and 0.000 for the mesh, which combine as √(0.002² + 0.003² + 0.000²) = 0.004 (rounded up to 0.01). The mesh's was found on (001), and is taken for every face. The error bars cover further relaxation, the thickness and the mesh. They don't cover the functional's own error.

The least work that parts the crystal along (0 1 −1) is that of making two faces, 2γ = 0.202 J/m². A real crack takes more. Since that cut breaks no bond of the first shells, it is also the energy of peeling thick flakes apart there.

### Other orderings of this polymorph

Each of these is ranked in the same way, and the faces below are calculated in DFT. Its indices refer to its own conventional cell, so they needn't name the same plane.

#### S9

It stands for 29% of the weight, and its P1 cell has a = 6.088, b = 7.805 and c = 17.285 Å, α = 82.7°, β = 80.3° and γ = 68.1°. In PET-MAD its faces have (0 1 −1) 0.104, (001) 0.161, (0 1 −2) 0.163, (010) 0.178, (011) 0.206, (012) 0.208, (110) 0.209, (111) 0.214, (100) 0.249, (2 −1 3) 0.250, (101) 0.251 and (2 3 −1) 0.272 J/m².

##### The (0 1 −1) face of S9

The slab has 60 atoms in 3 repeats of the crystal, and as cut is 17.1 Å thick between its outermost atoms, with 14.4 Å of vacuum. Its surface cell is 6.088 by 18.984 Å at 89.2°, with an area of 115.55 Å², and its k-mesh is 3×1×1. The cut breaks no bond of the crystal's first shells. For speed the projectors are applied in real space, here and in the crystal's run. Its two sides differ, so a dipole correction is applied, and the energy is the mean of the two. The 20 atoms nearest the middle are held.

The crystal itself is calculated first, in a cell with the same surface vectors and a 3×1×3 mesh, so that errors of the mesh cancel. VASP printed:

```
  FREE ENERGIE OF THE ION-ELECTRON SYSTEM (eV)
  ---------------------------------------------------
  free  energy   TOTEN  =      -492.58929759 eV

  energy  without entropy=     -492.58929759  energy(sigma->0) =     -492.58929759

 POSITION                                       TOTAL-FORCE (eV/Angst)
 -----------------------------------------------------------------------------------
      4.42122      0.11001      3.07499         0.011276      0.008469      0.010873
      4.40235      6.29725      3.07265        -0.001789      0.012912      0.008964
      4.30596     12.61257      3.05862        -0.014973      0.004582     -0.000795
      4.31243     15.61850      3.13407         0.006958      0.002730     -0.003223
      7.43494      3.21575      3.05124        -0.001490     -0.005010      0.001135
      7.45696      9.36689      3.07685        -0.001506     -0.004025      0.003984
      5.92866      1.67712      1.34602        -0.000155     -0.002234     -0.010884
      2.87167      7.81978      4.77818        -0.008772      0.023266      0.005648
      5.99416     10.94104      4.77952        -0.017811      0.016426     -0.000456
      2.87778      4.75378      1.37230         0.033810      0.007688     -0.006926
      2.78252      1.60129      4.74646         0.030581     -0.007598      0.019758
      6.04304     14.06404      1.29520        -0.003132      0.006034      0.008015
      2.89199     10.86715      1.34297        -0.016962     -0.027043      0.003972
      5.64748     -1.61484      4.88605        -0.024917     -0.001922     -0.005056
      5.88631      4.69901      4.76824         0.010615     -0.004983     -0.031136
      3.38857     17.51740      1.17564        -0.000037      0.019372      0.022936
      5.93358      7.84794      1.37033         0.012192     -0.027608      0.003080
      3.20351     14.05316      5.30777        -0.009407      0.001153     -0.021170
      1.69787     14.21266      3.20622         0.000082     -0.020609     -0.003981
      1.68422     17.21938      3.09029        -0.004563     -0.001602     -0.004741
 -----------------------------------------------------------------------------------
    total drift:                                0.035724      0.029898     -0.004857
```

Its 20 atoms have −492.5893 eV, or −24.62946 eV each, and its largest force is 0.037 eV/Å. Those leftover forces are taken off the slab's, and the work that they do is added back to its energy, so that only the face moves the atoms.

The slab's point 1:

```
       N       E                     dE             d eps       ncg     rms          rms(c)
DAV:   1     0.842702905647E+04    0.84270E+04   -0.23690E+05  2490   0.263E+03
DAV:   2     0.157880280207E+04   -0.68482E+04   -0.62814E+04  2535   0.125E+03
DAV:   3    -0.601896941406E+03   -0.21807E+04   -0.20511E+04  2505   0.545E+02
DAV:   4    -0.133931369481E+04   -0.73742E+03   -0.70358E+03  2820   0.474E+02
DAV:   5    -0.155393051305E+04   -0.21462E+03   -0.20119E+03  2880   0.255E+02
DAV:   6    -0.162165334888E+04   -0.67723E+02   -0.63528E+02  2880   0.155E+02    0.798E+01
DAV:   7    -0.145542541495E+04    0.16623E+03   -0.47168E+02  2790   0.107E+02    0.509E+01
DAV:   8    -0.146892584034E+04   -0.13500E+02   -0.22271E+02  2880   0.725E+01    0.341E+01
DAV:   9    -0.147328226899E+04   -0.43564E+01   -0.10099E+02  2880   0.501E+01    0.276E+01
DAV:  10    -0.147669780630E+04   -0.34155E+01   -0.45969E+01  2850   0.477E+01    0.244E+01
DAV:  11    -0.148046326130E+04   -0.37655E+01   -0.22334E+01  2880   0.276E+01    0.236E+01
DAV:  12    -0.148017559845E+04    0.28766E+00   -0.30560E+00  2880   0.121E+01    0.207E+01
DAV:  13    -0.148167575378E+04   -0.15002E+01   -0.18638E+00  2790   0.982E+00    0.161E+01
DAV:  14    -0.147609118689E+04    0.55846E+01   -0.57117E+00  2085   0.263E+01    0.101E+01
DAV:  15    -0.147664429475E+04   -0.55311E+00   -0.75683E+00  2790   0.717E+00    0.725E+00
DAV:  16    -0.147665498566E+04   -0.10691E-01   -0.41861E-01  2880   0.369E+00    0.682E+00
DAV:  17    -0.147652256286E+04    0.13242E+00   -0.16749E-01  2805   0.274E+00    0.573E+00
DAV:  18    -0.147637293445E+04    0.14963E+00   -0.28078E-01  2670   0.527E+00    0.210E+00
DAV:  19    -0.147638289586E+04   -0.99614E-02   -0.30548E-01  2835   0.212E+00    0.149E+00
DAV:  20    -0.147638922696E+04   -0.63311E-02   -0.21414E-02  2865   0.843E-01    0.157E+00
DAV:  21    -0.147638963418E+04   -0.40723E-03   -0.21885E-03  2880   0.368E-01    0.155E+00
DAV:  22    -0.147638680490E+04    0.28293E-02   -0.11938E-02  2505   0.160E+00    0.108E+00
DAV:  23    -0.147638076846E+04    0.60364E-02   -0.29056E-02  2625   0.121E+00    0.107E+00
DAV:  24    -0.147638024340E+04    0.52506E-03   -0.13836E-02  2865   0.474E-01    0.907E-01
DAV:  25    -0.147638072204E+04   -0.47864E-03   -0.90134E-04  2430   0.156E-01    0.893E-01
DAV:  26    -0.147638057412E+04    0.14792E-03   -0.60920E-05  1350   0.668E-02    0.890E-01
DAV:  27    -0.147638495337E+04   -0.43792E-02   -0.13351E-03  2145   0.579E-01    0.938E-01
DAV:  28    -0.147638283029E+04    0.21231E-02   -0.64375E-03  2670   0.804E-01    0.121E+00
DAV:  29    -0.147637997330E+04    0.28570E-02   -0.86523E-03  2790   0.333E-01    0.120E+00
DAV:  30    -0.147638029755E+04   -0.32425E-03   -0.93044E-04  2400   0.137E-01    0.116E+00
DAV:  31    -0.147637884224E+04    0.14553E-02   -0.12568E-04  1650   0.149E-01    0.112E+00
DAV:  32    -0.147637548506E+04    0.33572E-02   -0.13893E-03  2625   0.330E-01    0.971E-01
DAV:  33    -0.147637293243E+04    0.25526E-02   -0.34587E-03  2730   0.383E-01    0.743E-01
DAV:  34    -0.147637282220E+04    0.11023E-03   -0.66734E-04  2340   0.139E-01    0.699E-01
DAV:  35    -0.147637223059E+04    0.59161E-03   -0.45164E-05  1290   0.117E-01    0.665E-01
DAV:  36    -0.147637209240E+04    0.13819E-03   -0.50109E-04  2130   0.104E-01    0.601E-01
DAV:  37    -0.147637108933E+04    0.10031E-02   -0.10519E-03  2100   0.424E-01    0.445E-01
DAV:  38    -0.147637164132E+04   -0.55199E-03   -0.51496E-03  2700   0.278E-01    0.322E-01
DAV:  39    -0.147637197217E+04   -0.33085E-03   -0.56896E-04  2325   0.911E-02    0.306E-01
DAV:  40    -0.147637210702E+04   -0.13486E-03   -0.14119E-05  1170   0.457E-02    0.296E-01
DAV:  41    -0.147637312521E+04   -0.10182E-02   -0.14972E-05  1110   0.925E-02    0.281E-01
DAV:  42    -0.147637453548E+04   -0.14103E-02   -0.18314E-04  1695   0.813E-02    0.291E-01
DAV:  43    -0.147637470310E+04   -0.16762E-03   -0.75174E-05  1545   0.863E-02    0.266E-01
DAV:  44    -0.147637518167E+04   -0.47857E-03   -0.30326E-05  1215   0.618E-02    0.244E-01
DAV:  45    -0.147637616197E+04   -0.98030E-03   -0.45536E-04  2340   0.121E-01    0.177E-01
DAV:  46    -0.147637660150E+04   -0.43953E-03   -0.16606E-04  1680   0.824E-02    0.146E-01
DAV:  47    -0.147637684212E+04   -0.24062E-03   -0.13700E-04  1800   0.562E-02    0.129E-01
DAV:  48    -0.147637696703E+04   -0.12491E-03   -0.15301E-05  1170   0.623E-02    0.114E-01
DAV:  49    -0.147637757609E+04   -0.60906E-03   -0.42063E-05  1260   0.734E-02    0.950E-02
DAV:  50    -0.147637776277E+04   -0.18668E-03   -0.16258E-04  1770   0.598E-02    0.767E-02
DAV:  51    -0.147637780227E+04   -0.39501E-04   -0.19369E-05  1110   0.605E-02    0.702E-02
DAV:  52    -0.147637787537E+04   -0.73098E-04   -0.17130E-05  1095   0.481E-02    0.718E-02
DAV:  53    -0.147637788194E+04   -0.65660E-05   -0.13203E-05   990   0.452E-02
   1 F= -.14763779E+04 E0= -.14763779E+04  d E =-.282273E-98

  FREE ENERGIE OF THE ION-ELECTRON SYSTEM (eV)
  ---------------------------------------------------
  free  energy   TOTEN  =     -1476.37788194 eV

  energy  without entropy=    -1476.37788194  energy(sigma->0) =    -1476.37788194

 dipolmoment           0.000000      0.000000      0.043129 electrons x Angstroem

 POSITION                                       TOTAL-FORCE (eV/Angst)
 -----------------------------------------------------------------------------------
      4.39308      6.26200      9.29381         0.009172      0.013983     -0.009431
      4.35840      0.09030      9.08683        -0.006246      0.014795     -0.003775
      1.23087      3.07479     15.58041         0.001990     -0.026539      0.007999
      1.52354     15.86923     15.58275         0.016093     -0.003416      0.005290
      4.45014     18.85047     21.88082        -0.020583     -0.017003      0.005694
      4.46166     12.61328     22.00600         0.020730     -0.003802     -0.015012
      4.35665     12.64499      9.13475        -0.012802      0.015075      0.007135
      4.28056     15.67361      9.09401         0.005618      0.021650      0.003737
      1.13448      9.39011     15.56639        -0.007865      0.003834     -0.003478
      1.14096     12.39604     15.64184         0.014264      0.013332     -0.001061
      3.98941      6.17434     22.04057        -0.021051      0.018798      0.008604
      3.98214      9.13416     22.22529         0.020925      0.016118      0.001851
      1.34720      3.17771      9.19852         0.007598      0.001507      0.006722
      1.35541      9.35810      9.23494        -0.003238     -0.001112      0.010417
      4.53726     18.97497     15.55901         0.004737      0.007426      0.000980
      4.28549      6.14443     15.58461         0.006691     -0.004126      0.021755
      1.38196     15.76090     21.93351         0.002437      0.003004      0.001265
      1.13325      2.94362     21.92120         0.015775      0.014718      0.001971
      3.41104     17.57315      7.05774        -0.003852     -0.023669      0.003692
      6.03186     14.09210      7.30502        -0.012745     -0.020099     -0.008626
      2.88077     10.85177      7.50522         0.020404     -0.014550     -0.013005
      5.96760      1.65037      7.46410        -0.040835      0.010264     -0.006435
      5.90103      7.80296      7.57914         0.044310      0.025060     -0.004319
      2.90806      4.73484      7.56558        -0.042474     -0.020548     -0.045590
      2.80204      1.54526     10.85645        -0.005954      0.003693     -0.011586
      5.89649      4.64098     10.93805         0.015646     -0.012596     -0.025009
      2.84347      7.81325     10.94569         0.017982     -0.038574     -0.041657
      5.98225     10.97293     10.90103         0.014157     -0.040947     -0.019818
      5.98598     17.36008     10.82366        -0.013991      0.016267     -0.002997
      3.19618     14.12832     11.31687        -0.012333     -0.050610     -0.007891
      0.21709     14.29494     13.68340        -0.033209     -0.003080      0.045657
      2.87156     10.84158     13.80297        -0.023322      0.050454      0.043800
      5.80818      7.64469     13.85073        -0.017737      0.013431      0.018296
      3.03098     17.43634     13.85379         0.024621     -0.018096      0.043924
      2.76211      4.62548     13.87810         0.029765     -0.007689      0.039978
      5.79397      1.53132     13.88006        -0.040388      0.007966     -0.002548
      5.97250     17.36051     17.25423        -0.025753      0.029627     -0.015530
      2.71483      1.47656     17.27600         0.035370      0.005268     -0.017449
      5.78785      4.59733     17.28595        -0.031205      0.034912     -0.024630
      2.82269      7.71858     17.28729        -0.003228     -0.012064     -0.005226
      2.74981     14.14438     17.39381        -0.000846     -0.057008     -0.021008
      6.11969     10.83070     17.81553        -0.051927     -0.011957      0.026888
      3.09524     11.00620     20.18573        -0.004246      0.011809      0.008088
      5.80082      7.67286     20.36899        -0.018768      0.014588     -0.001038
      2.64449      4.48664     20.21715         0.058901      0.038514      0.006721
      5.94855     14.19255     20.26697         0.029588     -0.032153      0.030705
      5.71049      1.43356     20.20166         0.011155      0.028721     -0.014170
      2.90184     17.28253     20.23142        -0.004751      0.018432      0.006054
      2.82765     14.15405     23.62430         0.020444      0.005248      0.002465
      5.93566     17.30398     23.60723         0.020623     -0.023663     -0.011448
      2.69226      1.41851     23.58891        -0.006765     -0.019454      0.021515
      5.76471      4.49972     23.63213        -0.042887      0.000425      0.016221
      5.62703     10.89685     23.90294        -0.018792      0.017938     -0.018110
      2.90948      7.49304     24.43303         0.002005      0.019951     -0.010626
      1.74673     17.26183      9.01496         0.012502     -0.011333     -0.016571
      1.68381     14.24127      9.22176         0.014693      0.002612     -0.018104
      4.60040     13.99692     15.59806         0.002349      0.000966     -0.000505
      4.61406     10.99020     15.71398         0.011998     -0.003939     -0.003980
      1.39540     10.74727     22.10854         0.001609     -0.018532      0.004337
      1.44174      7.71786     22.30311         0.013640     -0.003827     -0.001132
 -----------------------------------------------------------------------------------
    total drift:                               -0.240435     -0.308723      0.113931
```

The slab's point 2, which is its lowest:

```
       N       E                     dE             d eps       ncg     rms          rms(c)
DAV:   1     0.845831748424E+04    0.84583E+04   -0.23620E+05  2460   0.263E+03
DAV:   2     0.158824365829E+04   -0.68701E+04   -0.63251E+04  2550   0.125E+03
DAV:   3    -0.620787661207E+03   -0.22090E+04   -0.20822E+04  2535   0.548E+02
DAV:   4    -0.134039597559E+04   -0.71961E+03   -0.68577E+03  2820   0.467E+02
DAV:   5    -0.155415401463E+04   -0.21376E+03   -0.20024E+03  2880   0.253E+02
DAV:   6    -0.162176755182E+04   -0.67614E+02   -0.63561E+02  2880   0.154E+02    0.801E+01
DAV:   7    -0.145552674181E+04    0.16624E+03   -0.48025E+02  2790   0.106E+02    0.508E+01
DAV:   8    -0.146904729826E+04   -0.13521E+02   -0.22232E+02  2880   0.721E+01    0.337E+01
DAV:   9    -0.147343263982E+04   -0.43853E+01   -0.98014E+01  2850   0.498E+01    0.277E+01
DAV:  10    -0.147643002607E+04   -0.29974E+01   -0.44157E+01  2850   0.464E+01    0.245E+01
DAV:  11    -0.148006314019E+04   -0.36331E+01   -0.22141E+01  2880   0.275E+01    0.231E+01
DAV:  12    -0.147970105817E+04    0.36208E+00   -0.31536E+00  2850   0.124E+01    0.193E+01
DAV:  13    -0.147986524813E+04   -0.16419E+00   -0.15815E+00  2760   0.870E+00    0.127E+01
DAV:  14    -0.147621161310E+04    0.36536E+01   -0.38537E+00  2160   0.212E+01    0.104E+01
DAV:  15    -0.147659433848E+04   -0.38273E+00   -0.47440E+00  2775   0.557E+00    0.763E+00
DAV:  16    -0.147658081522E+04    0.13523E-01   -0.27857E-01  2880   0.310E+00    0.723E+00
DAV:  17    -0.147641791160E+04    0.16290E+00   -0.21264E-01  2730   0.352E+00    0.546E+00
DAV:  18    -0.147636178658E+04    0.56125E-01   -0.24667E-01  2775   0.352E+00    0.221E+00
DAV:  19    -0.147636632368E+04   -0.45371E-02   -0.94020E-02  2775   0.140E+00    0.142E+00
DAV:  20    -0.147636848518E+04   -0.21615E-02   -0.95932E-03  2865   0.612E-01    0.139E+00
DAV:  21    -0.147636623391E+04    0.22513E-02   -0.14639E-03  2880   0.278E-01    0.137E+00
DAV:  22    -0.147637643917E+04   -0.10205E-01   -0.64425E-03  2445   0.992E-01    0.131E+00
DAV:  23    -0.147635366479E+04    0.22774E-01   -0.27271E-02  2460   0.221E+00    0.133E+00
DAV:  24    -0.147635382414E+04   -0.15934E-03   -0.32105E-02  2820   0.491E-01    0.113E+00
DAV:  25    -0.147635354488E+04    0.27925E-03   -0.19340E-03  2640   0.244E-01    0.106E+00
DAV:  26    -0.147635300996E+04    0.53493E-03   -0.30116E-04  2265   0.102E-01    0.104E+00
DAV:  27    -0.147635271523E+04    0.29472E-03   -0.26862E-05  1140   0.951E-02    0.998E-01
DAV:  28    -0.147635120959E+04    0.15056E-02   -0.47648E-03  2565   0.733E-01    0.857E-01
DAV:  29    -0.147635032208E+04    0.88751E-03   -0.53488E-03  2670   0.237E-01    0.842E-01
DAV:  30    -0.147635017704E+04    0.14504E-03   -0.45100E-04  2400   0.135E-01    0.842E-01
DAV:  31    -0.147634925304E+04    0.92401E-03   -0.25764E-04  1830   0.133E-01    0.800E-01
DAV:  32    -0.147634842937E+04    0.82366E-03   -0.10682E-03  2625   0.178E-01    0.751E-01
DAV:  33    -0.147634811280E+04    0.31658E-03   -0.41330E-04  2415   0.997E-02    0.707E-01
DAV:  34    -0.147634795293E+04    0.15986E-03   -0.46819E-05  1260   0.598E-02    0.683E-01
DAV:  35    -0.147634701166E+04    0.94127E-03   -0.11083E-03  2355   0.259E-01    0.585E-01
DAV:  36    -0.147634728468E+04   -0.27302E-03   -0.26236E-03  2640   0.257E-01    0.455E-01
DAV:  37    -0.147634754811E+04   -0.26342E-03   -0.53529E-04  2340   0.807E-02    0.407E-01
DAV:  38    -0.147634764334E+04   -0.95229E-04   -0.23315E-05  1170   0.795E-02    0.394E-01
DAV:  39    -0.147634795548E+04   -0.31214E-03   -0.10359E-04  1770   0.532E-02    0.367E-01
DAV:  40    -0.147634919060E+04   -0.12351E-02   -0.28273E-04  1920   0.110E-01    0.308E-01
DAV:  41    -0.147635006138E+04   -0.87079E-03   -0.15323E-04  1710   0.698E-02    0.274E-01
DAV:  42    -0.147635056952E+04   -0.50814E-03   -0.72746E-05  1410   0.729E-02    0.254E-01
DAV:  43    -0.147635085103E+04   -0.28151E-03   -0.21908E-05  1170   0.539E-02    0.242E-01
DAV:  44    -0.147635239581E+04   -0.15448E-02   -0.53279E-04  2265   0.122E-01    0.167E-01
DAV:  45    -0.147635254176E+04   -0.14595E-03   -0.76985E-05  1365   0.589E-02    0.160E-01
DAV:  46    -0.147635261607E+04   -0.74311E-04   -0.20755E-05  1170   0.428E-02    0.153E-01
DAV:  47    -0.147635268855E+04   -0.72478E-04   -0.17772E-05  1170   0.584E-02    0.152E-01
DAV:  48    -0.147635297298E+04   -0.28443E-03   -0.64458E-05  1260   0.588E-02    0.130E-01
DAV:  49    -0.147635332640E+04   -0.35342E-03   -0.33895E-05  1215   0.571E-02    0.100E-01
DAV:  50    -0.147635357580E+04   -0.24940E-03   -0.74399E-05  1380   0.876E-02    0.737E-02
DAV:  51    -0.147635358778E+04   -0.11979E-04   -0.41201E-05  1185   0.517E-02
   1 F= -.14763536E+04 E0= -.14763536E+04  d E =-.783966E-13

  FREE ENERGIE OF THE ION-ELECTRON SYSTEM (eV)
  ---------------------------------------------------
  free  energy   TOTEN  =     -1476.35358778 eV

  energy  without entropy=    -1476.35358778  energy(sigma->0) =    -1476.35358778

 dipolmoment           0.000000      0.000000      0.034893 electrons x Angstroem

 POSITION                                       TOTAL-FORCE (eV/Angst)
 -----------------------------------------------------------------------------------
      4.43030      6.22004      9.09381         0.023379      0.003262     -0.008687
      4.27231      0.04566      9.02358         0.020892     -0.005633     -0.009618
      1.23087      3.07479     15.58041         0.000217     -0.028122      0.007363
      1.52354     15.86923     15.58275         0.014149     -0.007660      0.005060
      4.47419     18.85745     21.85016         0.029019      0.035436     -0.003489
      4.45539     12.61253     21.96986        -0.007415     -0.012289      0.025704
      4.53816     12.63983      9.18880        -0.015203      0.007410      0.015823
      4.27760     15.63949      9.09955        -0.007423     -0.017555      0.003703
      1.13448      9.39011     15.56639        -0.015033      0.005015     -0.002067
      1.14096     12.39604     15.64184         0.004343     -0.001223      0.002265
      4.05535      6.23752     22.13415        -0.017157      0.018956      0.010603
      4.03485      9.19101     22.25458        -0.001189     -0.007433     -0.000060
      1.29162      3.15528      9.12630        -0.005110     -0.013355     -0.002493
      1.45056      9.33110      9.17986         0.001631     -0.009666     -0.002255
      4.53726     18.97497     15.55901         0.008273      0.001559      0.001033
      4.28549      6.14443     15.58461         0.011612     -0.002735      0.015715
      1.38963     15.77630     21.94089        -0.004820     -0.013582      0.000734
      1.18829      3.00283     21.94082         0.000634     -0.007418      0.004511
      3.38029     17.46344      7.00125         0.005795      0.005952      0.024235
      6.04577     14.07578      7.24851         0.029716      0.035943      0.019406
      2.98163     10.89560      7.52335        -0.026023     -0.026393      0.029001
      5.86995      1.62793      7.42279         0.053396      0.014362     -0.021271
      5.96799      7.86610      7.46924        -0.051457     -0.007603     -0.003543
      2.80624      4.69261      7.43444         0.055524      0.037611     -0.021291
      2.74611      1.53473     10.78987         0.049516      0.011926      0.010498
      5.85913      4.64375     10.85575         0.025888      0.029928     -0.005772
      2.90910      7.69693     10.82905         0.010389      0.061426      0.043808
      6.04839     10.85196     10.90813         0.009474      0.043233      0.008064
      5.96741     17.36772     10.78435        -0.044929      0.005663     -0.002237
      3.17971     14.04431     11.28689         0.024222      0.014362      0.002698
      0.21709     14.29494     13.68340        -0.041495     -0.008601      0.017028
      2.87156     10.84158     13.80297        -0.008792      0.013309      0.027653
      5.80818      7.64469     13.85073        -0.017340      0.005524      0.008759
      3.03098     17.43634     13.85379         0.020429     -0.029272      0.030330
      2.76211      4.62548     13.87810         0.018176     -0.022125      0.024512
      5.79397      1.53132     13.88006        -0.051323      0.003071     -0.020413
      5.97250     17.36051     17.25423        -0.034630      0.032385     -0.012647
      2.71483      1.47656     17.27600         0.034003      0.006750     -0.003878
      5.78785      4.59733     17.28595        -0.025852      0.035721     -0.017116
      2.82269      7.71858     17.28729         0.000878     -0.015786     -0.008054
      2.74981     14.14438     17.39381         0.006045     -0.061345     -0.022719
      6.11969     10.83070     17.81553        -0.046118     -0.017463      0.017345
      3.10693     10.98677     20.16493         0.027262      0.012142      0.007722
      5.84002      7.70106     20.40454         0.041218     -0.056135      0.019380
      2.71830      4.57594     20.27746        -0.068441     -0.043139     -0.024577
      5.98840     14.17095     20.28032        -0.048483      0.008628     -0.052007
      5.72783      1.54037     20.20645        -0.018622     -0.053282      0.001365
      2.86846     17.31947     20.22467         0.039547     -0.004512     -0.015922
      2.85728     14.17458     23.61030        -0.003789      0.034582     -0.027644
      5.92741     17.30221     23.61004         0.003355     -0.017670     -0.012474
      2.69645      1.38974     23.57907        -0.008512      0.048890     -0.005984
      5.78999      4.49396     23.69213         0.034710      0.029422     -0.008422
      5.66239     10.97914     23.90476        -0.030904      0.001840      0.026794
      2.94453      7.57602     24.47896         0.010839      0.001062     -0.068949
      1.72967     17.21671      8.97763        -0.014492     -0.017358     -0.009858
      1.66377     14.21396      9.19648         0.002871     -0.014581     -0.004533
      4.60040     13.99692     15.59806        -0.008817     -0.002607      0.000385
      4.61406     10.99020     15.71398         0.008333     -0.017314     -0.005165
      1.42663     10.77299     22.11088        -0.007916      0.001155     -0.008661
      1.48410      7.77221     22.33905         0.005548     -0.024671      0.000308
 -----------------------------------------------------------------------------------
    total drift:                               -0.097123      0.008196      0.127377
```

The whole job in r²SCAN+rVV10, with the crystal's run, took 100 minutes on a machine with 60 CPU cores. For each point the relaxation's driver returned the following. Its force is the largest on a free atom, after the crystal's are taken off.

| Point | Energy (eV) | Work added back (eV) | Largest force (eV/Å) | Surface energy (J/m²) | Expected further fall (J/m²) | Electronic cycles |
| --- | --- | --- | --- | --- | --- | --- |
| 1 | −1476.3779 | −0.0041 | 0.099 | 0.0961 | 0.0035 | 53 |
| 2 | −1476.3536 | −0.0389 | 0.077 | 0.0954 | 0.0025 | 51 |

At the lowest point, γ = (E_slab + W − N e_crystal)/2A = (−1476.3536 + (−0.0389) − 60 × (−24.62946))/(2 × 115.55) = 0.00595 eV/Å², or 0.095 J/m². PET-MAD gave 0.104. The largest force on a held atom is 0.07 eV/Å. The relaxation ends here, since a further step is expected to gain under 0.004 J/m².

To test the thickness, the same cut is relaxed in PET-MAD with more repeats and a deeper skin of free atoms, in the cut's own symmetry. It returned:

| Atoms | Thickness (Å) | Energy (eV) | Crystal's energy per atom (eV) | γ (J/m²) |
| --- | --- | --- | --- | --- |
| 60 | 17.10 | −173.0491 | −2.909097 | 0.1038 |
| 80 | 23.58 | −231.2321 | −2.909097 | 0.1037 |
| 100 | 30.07 | −289.4186 | −2.909097 | 0.1034 |

Once relaxed it has I outermost. The atom that moved most is Ag 7, by 0.26 Å. The atoms are numbered in the order of VASP's output. In the table x and y lie in the face and z is the height above the slab's middle, all in Å. The move is from the atom's place in the crystal, and a positive outward move is away from the middle. Neighbours are counted out to the bonds' cutoffs.

| Atom | x | y | z | Move | Outward | Neighbours in the crystal, as cut and relaxed |
| --- | --- | --- | --- | --- | --- | --- |
| Li 1 | 4.430 | 6.220 | −6.656 | 0.082 | +0.003 | 4, 4, 4 |
| Li 2 | 4.272 | 0.046 | −6.726 | 0.179 | +0.076 | 4, 4, 4 |
| Li 3 | 1.231 | 3.075 | −0.169 | held |  | 4, 4, 4 |
| Li 4 | 1.524 | 15.869 | −0.167 | held |  | 4, 4, 4 |
| Li 5 | 4.474 | 18.857 | 6.101 | 0.221 | −0.214 | 4, 4, 4 |
| Li 6 | 4.455 | 12.613 | 6.220 | 0.103 | −0.096 | 4, 4, 4 |
| Ag 7 | 4.538 | 12.640 | −6.561 | 0.257 | −0.106 | 4, 4, 4 |
| Ag 8 | 4.278 | 15.639 | −6.650 | 0.072 | +0.059 | 4, 4, 4 |
| Ag 9 | 1.134 | 9.390 | −0.183 | held |  | 4, 4, 4 |
| Ag 10 | 1.141 | 12.396 | −0.108 | held |  | 4, 4, 4 |
| Ag 11 | 4.055 | 6.238 | 6.385 | 0.110 | +0.084 | 4, 4, 4 |
| Ag 12 | 4.035 | 9.191 | 6.505 | 0.132 | +0.129 | 4, 4, 4 |
| In 13 | 1.292 | 3.155 | −6.623 | 0.097 | −0.051 | 4, 4, 4 |
| In 14 | 1.451 | 9.331 | −6.570 | 0.119 | −0.079 | 4, 4, 4 |
| In 15 | 4.537 | 18.975 | −0.190 | held |  | 4, 4, 4 |
| In 16 | 4.285 | 6.144 | −0.165 | held |  | 4, 4, 4 |
| In 17 | 1.390 | 15.776 | 6.191 | 0.107 | −0.102 | 4, 4, 4 |
| In 18 | 1.188 | 3.003 | 6.191 | 0.168 | −0.127 | 4, 4, 4 |
| I 19 | 3.380 | 17.463 | −8.748 | 0.206 | +0.199 | 3, 3, 3 |
| I 20 | 6.046 | 14.076 | −8.501 | 0.072 | +0.071 | 3, 3, 3 |
| I 21 | 2.982 | 10.896 | −8.226 | 0.182 | −0.156 | 2, 2, 2 |
| I 22 | 5.870 | 1.628 | −8.327 | 0.093 | −0.052 | 2, 2, 2 |
| I 23 | 5.968 | 7.866 | −8.280 | 0.084 | −0.075 | 2, 2, 2 |
| I 24 | 2.806 | 4.693 | −8.315 | 0.101 | −0.038 | 2, 2, 2 |
| I 25 | 2.746 | 1.535 | −4.960 | 0.078 | −0.019 | 2, 2, 2 |
| I 26 | 5.859 | 4.644 | −4.894 | 0.088 | −0.063 | 2, 2, 2 |
| I 27 | 2.909 | 7.697 | −4.920 | 0.131 | −0.027 | 2, 2, 2 |
| I 28 | 6.048 | 10.852 | −4.841 | 0.147 | −0.104 | 2, 2, 2 |
| I 29 | 5.967 | 17.368 | −4.965 | 0.134 | +0.126 | 3, 3, 3 |
| I 30 | 3.180 | 14.044 | −4.463 | 0.052 | +0.045 | 3, 3, 3 |
| I 31 | 0.217 | 14.295 | −2.066 | held |  | 3, 3, 3 |
| I 32 | 2.872 | 10.842 | −1.946 | held |  | 3, 3, 3 |
| I 33 | 5.808 | 7.645 | −1.899 | held |  | 2, 2, 2 |
| I 34 | 3.031 | 17.436 | −1.896 | held |  | 2, 2, 2 |
| I 35 | 2.762 | 4.625 | −1.871 | held |  | 2, 2, 2 |
| I 36 | 5.794 | 1.531 | −1.869 | held |  | 2, 2, 2 |
| I 37 | 5.973 | 17.361 | 1.505 | held |  | 2, 2, 2 |
| I 38 | 2.715 | 1.477 | 1.527 | held |  | 2, 2, 2 |
| I 39 | 5.788 | 4.597 | 1.536 | held |  | 2, 2, 2 |
| I 40 | 2.823 | 7.719 | 1.538 | held |  | 2, 2, 2 |
| I 41 | 2.750 | 14.144 | 1.644 | held |  | 3, 3, 3 |
| I 42 | 6.120 | 10.831 | 2.066 | held |  | 3, 3, 3 |
| I 43 | 3.107 | 10.987 | 4.415 | 0.090 | −0.002 | 3, 3, 3 |
| I 44 | 5.840 | 7.701 | 4.655 | 0.153 | +0.118 | 3, 3, 3 |
| I 45 | 2.718 | 4.576 | 4.528 | 0.183 | −0.057 | 2, 2, 2 |
| I 46 | 5.988 | 14.171 | 4.531 | 0.082 | −0.057 | 2, 2, 2 |
| I 47 | 5.728 | 1.540 | 4.457 | 0.213 | −0.155 | 2, 2, 2 |
| I 48 | 2.868 | 17.319 | 4.475 | 0.144 | −0.139 | 2, 2, 2 |
| I 49 | 2.857 | 14.175 | 7.861 | 0.144 | −0.127 | 2, 2, 2 |
| I 50 | 5.927 | 17.302 | 7.861 | 0.165 | −0.149 | 2, 2, 2 |
| I 51 | 2.696 | 1.390 | 7.830 | 0.207 | −0.190 | 2, 2, 2 |
| I 52 | 5.790 | 4.494 | 7.943 | 0.094 | −0.079 | 2, 2, 2 |
| I 53 | 5.662 | 10.979 | 8.155 | 0.064 | +0.028 | 3, 3, 3 |
| I 54 | 2.945 | 7.576 | 8.729 | 0.183 | +0.180 | 3, 3, 3 |
| Au 55 | 1.730 | 17.217 | −6.772 | 0.144 | +0.137 | 2, 2, 2 |
| Au 56 | 1.664 | 14.214 | −6.553 | 0.048 | +0.034 | 2, 2, 2 |
| Au 57 | 4.600 | 13.997 | −0.151 | held |  | 2, 2, 2 |
| Au 58 | 4.614 | 10.990 | −0.035 | held |  | 2, 2, 2 |
| Au 59 | 1.427 | 10.773 | 6.361 | 0.030 | +0.029 | 2, 2, 2 |
| Au 60 | 1.484 | 7.772 | 6.590 | 0.148 | +0.142 | 2, 2, 2 |

These are the cut slab's bonds that have an atom within 2 Å of the outermost ones, with the same pairs of atoms after relaxing.

| Bond | Count | Mean and range as cut (Å) | Relaxed (Å) |
| --- | --- | --- | --- |
| Ag–I | 8 | 2.902 (2.83 to 2.97) | 2.919 (2.85 to 3.00) |
| Au–I | 5 | 2.585 (2.58 to 2.59) | 2.591 (2.59 to 2.60) |
| Li–I | 8 | 2.771 (2.75 to 2.79) | 2.777 (2.75 to 2.81) |
| In–I | 8 | 2.746 (2.74 to 2.75) | 2.743 (2.74 to 2.75) |

Over the orderings F1-1 and S9, which stand for 98% of the weight at 300 K, the lowest face in DFT averages 0.10 J/m², with a spread of 0.00. The weighted mean is (0.695 × 0.101 + 0.288 × 0.095)/0.983 = 0.099 J/m².

### Result

Of the 3 faces calculated in r²SCAN+rVV10, the lowest is (0 1 −1) at 0.10 ± 0.01 J/m², with I outermost. Its cut breaks no bond of the crystal's first shells. Making two such faces takes 2γ = 0.20 J/m², or 13 meV/Å². Next come (001) at 0.16 ± 0.01 and (101) at 0.20 ± 0.01 J/m². PET-MAD gives 0.11, 0.17 and 0.21 for these. The error bars cover further relaxation, the thickness and the mesh. They don't cover the functional's own error. In PET-MAD the 12 faces run from 0.11 to 0.40 J/m².

By PET-MAD's energies the equilibrium crystal has the most area on (0 1 −1) (40% of its area), (001) (30%) and (101) (13%), with a mean of 0.16 J/m².

### Limits

The faces are clean, in vacuum and at 0 K, and have the crystal's own composition. A rearrangement that one shake missed, a reconstruction in a larger cell, another termination or adsorbed molecules could lower them. The two sides of (0 1 −1) differ, so its energy is their mean. The two sides of (001) differ, so its energy is their mean. The two sides of (101) differ, so its energy is their mean. In PET-MAD an atom moves over 2 Å on (0 1 −2), (010), (110), (111), (2 −1 3), (2 3 −1), (100), (011) and (012), which may be a reaction. DFT didn't check that, and the ranking depends on it. Spin–orbit coupling is left out, though it is strong in Au.

Further known sources of error: forms, sites, paths or phases that the search missed.

## Band edges against the vacuum of LiInAgAuI₆, polymorph F1

### Set-up

The slabs are cut from F1-1, the ordering of polymorph F1 that stands for the most weight at 300 K, 69%. The slabs are those of the surface energies, with the same indices.

A crystal's levels have no zero of their own, so a slab ties them to the vacuum. A thin slab's own levels are moved by its faces and by confinement, so the crystal's edges are carried into it instead, by the potential at the cores of the atoms in its middle. The ionisation energy runs from the valence top to the vacuum, and the electron affinity from the conduction bottom. Both depend on the face, through its dipole.

### The crystal

In r²SCAN+rVV10 on a 4×3×2 mesh, VASP printed the potential at each atom's core, and the levels at the k-points of the two edges:

```
 average (electrostatic) potential at core
       1 -43.5399       2 -43.6358       3 -96.3916       4 -96.3470       5 -82.1745
       6 -82.1817       7 -98.1370       8 -98.4761       9 -98.3096      10 -98.2696
      11 -98.1281      12 -98.1645      13 -98.3274      14 -98.1491      15 -98.2241
      16 -98.1367      17 -98.4579      18 -98.1274      19 -96.4525      20 -96.5872

 k-point    10 :       0.5000    0.0000    0.5000
  band No.  band energies     occupation 
     94       1.4345      2.00000
     95       1.5034      2.00000
     96       1.8698      2.00000
     97       4.1406      0.00000
     98       4.4170      0.00000
     99       4.9218      0.00000

 k-point     1 :       0.0000    0.0000    0.0000
  band No.  band energies     occupation 
     94       1.3448      2.00000
     95       1.4714      2.00000
     96       1.5740      2.00000
     97       3.9541      0.00000
     98       4.4465      0.00000
     99       4.8396      0.00000
```

The highest filled level is 1.870 eV and the lowest empty one 3.954, on the crystal's own zero. The band structure of this state, which has more k-points and is given with its DFT results, found its top 0.000 eV above the mesh's, so at 1.870 eV, and a gap of 2.085.

### The (0 1 −1) face

The slab has 60 atoms in 3 repeats of the crystal, and as cut is 17.0 Å thick. No thicker one was run in DFT.

This is VASP's electrostatic energy of an electron, averaged over planes, on the slab's own zero. Each pair is a height above the slab's middle in Å and the energy in eV.

```
−15.18 4.807; −14.68 4.807; −14.18 4.808; −13.68 4.808; −13.18 4.809; −12.68 4.809; −12.18 4.810; −11.68 4.810; −11.18 4.806; −10.68 4.786; −10.18 4.688; −9.68 4.227; −9.18 2.029; −8.68 −4.792; −8.18 −8.293; −7.68 −4.427; −7.18 −1.301; −6.68 −4.814; −6.18 −4.397; −5.68 −1.199; −5.18 −4.903; −4.68 −8.080; −4.18 −3.980; −3.68 2.161; −3.18 3.599; −2.68 1.236; −2.18 −5.829; −1.68 −8.193; −1.18 −3.529; −0.68 −1.601; −0.18 −5.104; 0.32 −3.884; 0.82 −1.334; 1.32 −5.677; 1.82 −7.876; 2.32 −2.883; 2.82 2.628; 3.32 3.538; 3.82 0.344; 4.32 −6.654; 4.82 −7.825; 5.32 −2.689; 5.82 −2.059; 6.32 −5.247; 6.82 −3.350; 7.32 −1.817; 7.82 −6.253; 8.32 −7.314; 8.82 −1.725; 9.32 3.155; 9.82 4.510; 10.32 4.787; 10.82 4.845; 11.32 4.856; 11.82 4.858; 12.32 4.858; 12.82 4.857; 13.32 4.857; 13.82 4.856; 14.32 4.856; 14.82 4.855; 15.32 4.855
```

The vacuum level, read 1.5 Å from the cell's edge, is 4.807 eV below the slab and 4.856 above it. It changes by 0.001 eV over the next 0.7 Å inward.

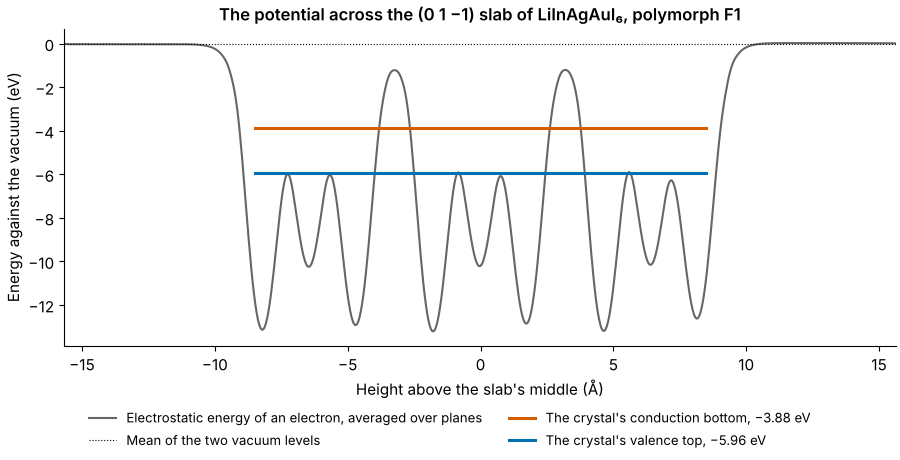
The potential across the (0 1 −1) slab in r²SCAN+rVV10, with the crystal's band edges placed on it.

VASP printed the potential at each atom's core, and the levels at the k-points of the slab's highest filled one and its lowest empty one:

```
 average (electrostatic) potential at core
       1 -46.5523       2 -46.6274       3 -46.5404       4 -46.6443       5 -46.5188
       6 -46.6267       7 -99.3840       8 -99.4072       9 -99.3534      10 -99.3964
      11 -99.3187      12 -99.3836      13 -85.2101      14 -85.1934      15 -85.1715
      16 -85.1792      17 -85.1427      18 -85.1833      19-101.4822      20-101.2659
      21-101.2902      22-101.1308      23-101.1184      24-101.1242      25-101.2482
      26-101.1433      27-101.1526      28-101.1206      29-101.3277      30-101.5191
      31-101.4627      32-101.2722      33-101.3341      34-101.1374      35-101.1350
      36-101.1686      37-101.2237      38-101.1192      39-101.1430      40-101.1251
      41-101.3109      42-101.4758      43-101.4502      44-101.2328      45-101.3305
      46-101.1059      47-101.1203      48-101.1579      49-101.1376      50-101.0620
      51-101.1047      52-101.0880      53-101.2920      54-101.4052      55 -99.6137
      56 -99.4491      57 -99.5928      58 -99.4575      59 -99.5711      60 -99.4578

 k-point     2 :       0.3333    0.0000    0.0000
  band No.  band energies     occupation 
    286      -1.3445      2.00000
    287      -1.2794      2.00000
    288      -1.2531      2.00000
    289       1.1770      0.00000
    290       1.2124      0.00000
    291       1.2433      0.00000

 k-point     1 :       0.0000    0.0000    0.0000
  band No.  band energies     occupation 
    286      -1.4499      2.00000
    287      -1.4012      2.00000
    288      -1.3339      2.00000
    289       0.9969      0.00000
    290       1.0783      0.00000
    291       1.1015      0.00000
```

The potential at each atom's core, in eV, is compared with that at the same site of the crystal. The atoms marked as inner give the shift between the two zeros, and the others show how far the face's influence reaches.

| Atom | Height (Å) | In the slab | In the crystal | Shift | Inner |
| --- | --- | --- | --- | --- | --- |
| I 19 | −8.51 | −101.482 | −98.458 | −3.024 |  |
| I 21 | −8.24 | −101.290 | −98.327 | −2.963 |  |
| I 20 | −8.22 | −101.266 | −98.270 | −2.996 |  |
| I 22 | −8.17 | −101.131 | −98.137 | −2.994 |  |
| I 23 | −8.16 | −101.118 | −98.137 | −2.982 |  |
| I 24 | −8.12 | −101.124 | −98.165 | −2.960 |  |
| Ag 7 | −6.55 | −99.384 | −96.347 | −3.037 |  |
| In 13 | −6.51 | −85.210 | −82.174 | −3.036 |  |
| In 14 | −6.46 | −85.193 | −82.182 | −3.012 |  |
| Li 1 | −6.46 | −46.552 | −43.540 | −3.012 |  |
| Au 55 | −6.45 | −99.614 | −96.587 | −3.026 |  |
| Ag 8 | −6.43 | −99.407 | −96.392 | −3.016 |  |
| Au 56 | −6.41 | −99.449 | −96.453 | −2.997 |  |
| Li 2 | −6.39 | −46.627 | −43.636 | −2.992 |  |
| I 25 | −4.85 | −101.248 | −98.224 | −3.024 |  |
| I 26 | −4.79 | −101.143 | −98.128 | −3.015 |  |
| I 27 | −4.77 | −101.153 | −98.149 | −3.004 |  |
| I 28 | −4.73 | −101.121 | −98.127 | −2.993 |  |
| I 29 | −4.47 | −101.328 | −98.310 | −3.018 |  |
| I 30 | −4.42 | −101.519 | −98.476 | −3.043 |  |
| I 31 | −2.03 | −101.463 | −98.458 | −3.005 | yes |
| I 32 | −1.84 | −101.272 | −98.270 | −3.003 | yes |
| I 33 | −1.81 | −101.334 | −98.327 | −3.007 | yes |
| I 34 | −1.78 | −101.137 | −98.137 | −3.000 | yes |
| I 35 | −1.72 | −101.135 | −98.137 | −2.998 | yes |
| I 36 | −1.69 | −101.169 | −98.165 | −3.004 | yes |
| Ag 9 | −0.14 | −99.353 | −96.347 | −3.006 | yes |
| In 15 | −0.10 | −85.171 | −82.174 | −2.997 | yes |
| Li 3 | −0.06 | −46.540 | −43.540 | −3.000 | yes |
| In 16 | −0.01 | −85.179 | −82.182 | −2.997 | yes |
| Au 57 | 0.00 | −99.593 | −96.587 | −3.006 | yes |
| Au 58 | 0.01 | −99.457 | −96.453 | −3.005 | yes |
| Li 4 | 0.01 | −46.644 | −43.636 | −3.008 | yes |
| Ag 10 | 0.02 | −99.396 | −96.392 | −3.005 | yes |
| I 37 | 1.56 | −101.224 | −98.224 | −3.000 | yes |
| I 38 | 1.62 | −101.119 | −98.128 | −2.991 | yes |
| I 39 | 1.66 | −101.143 | −98.149 | −2.994 | yes |
| I 40 | 1.69 | −101.125 | −98.127 | −2.998 | yes |
| I 41 | 1.94 | −101.311 | −98.310 | −3.001 | yes |
| I 42 | 2.03 | −101.476 | −98.476 | −3.000 | yes |
| I 43 | 4.40 | −101.450 | −98.458 | −2.992 |  |
| I 44 | 4.55 | −101.233 | −98.270 | −2.963 |  |
| I 46 | 4.64 | −101.106 | −98.137 | −2.969 |  |
| I 45 | 4.66 | −101.331 | −98.327 | −3.003 |  |
| I 47 | 4.70 | −101.120 | −98.137 | −2.984 |  |
| I 48 | 4.74 | −101.158 | −98.165 | −2.993 |  |
| Ag 11 | 6.25 | −99.319 | −96.347 | −2.972 |  |
| In 17 | 6.32 | −85.143 | −82.174 | −2.968 |  |
| Li 5 | 6.34 | −46.519 | −43.540 | −2.979 |  |
| In 18 | 6.42 | −85.183 | −82.182 | −3.002 |  |
| Li 6 | 6.43 | −46.627 | −43.636 | −2.991 |  |
| Au 59 | 6.43 | −99.571 | −96.587 | −2.984 |  |
| Au 60 | 6.47 | −99.458 | −96.453 | −3.005 |  |
| Ag 12 | 6.49 | −99.384 | −96.392 | −2.992 |  |
| I 49 | 7.94 | −101.138 | −98.224 | −2.913 |  |
| I 50 | 8.04 | −101.062 | −98.128 | −2.934 |  |
| I 51 | 8.07 | −101.105 | −98.149 | −2.956 |  |
| I 52 | 8.10 | −101.088 | −98.127 | −2.961 |  |
| I 53 | 8.40 | −101.292 | −98.310 | −2.982 |  |
| I 54 | 8.50 | −101.405 | −98.476 | −2.929 |  |

The 20 inner atoms' mean shift is −3.001 eV, with a scatter of 0.004 about a slope that, if it went on, would drop 0.01 eV from the middle to a side.

So the crystal's valence top lies at 1.870 + (−3.001) = −1.131 eV on the slab's zero. The ionisation energy is 4.832 − (−1.131) = 5.963 eV, as the mean of 5.94 below and 5.99 above. The electron affinity is that less the gap, 5.963 − 2.085 = 3.878 eV.

At each point of the relaxation the driver returned the mean vacuum level and the held cores' mean potential, in eV.

| Point | Vacuum | Cores | Difference |
| --- | --- | --- | --- |
| 1 | 4.832 | −93.812 | 98.644 |
| 2 | 4.833 | −93.811 | 98.644 |

For both energies the error in eV is 0.004 for the inner cores' scatter, 0.013 for the field inside, 0.000 for the last step of the relaxation and 0.021 for the mesh, which combine as √(0.004² + 0.013² + 0.000² + 0.021²) = 0.025, with the mesh's taken from (001). The slab's highest filled level lies 0.12 eV below the crystal's valence top. Within the atoms' spheres it is 53% I p, 22% Ag d and 21% Au d, with 24% on the 47% of the atoms that lie within 2.5 Å of the outermost. The slab's lowest empty level lies 0.04 eV above the crystal's conduction bottom. Within the atoms' spheres it is 47% In s, 38% I p and 9% I s, with 52% on the 47% of the atoms that lie within 2.5 Å of the outermost.

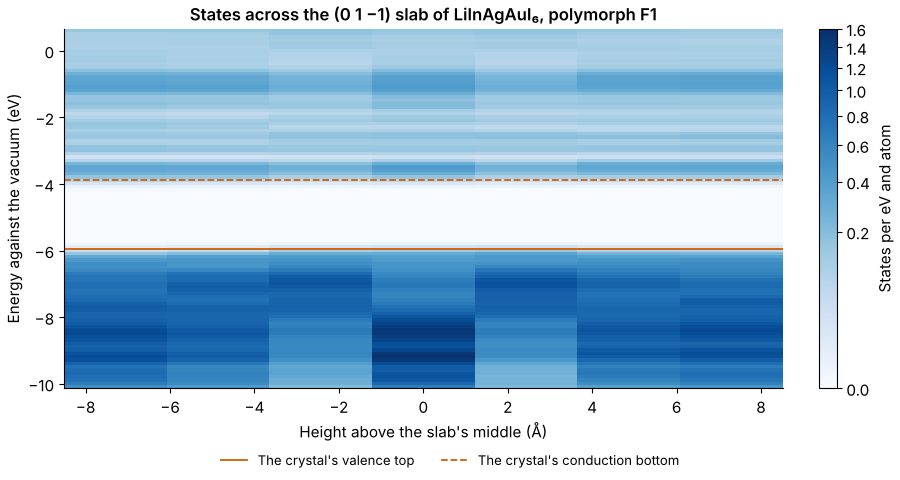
The density of states in slices across the (0 1 −1) slab in r²SCAN+rVV10, counting only what lies within the atoms' spheres, with each atom shared between its two nearest slices. It comes from a 3×1×1 mesh with each level broadened by a Gaussian of 0.1 eV, so edges are blurred and a wide band can show false dips. The colour scale is stretched at its low end, so that faint states show.

These are the states per eV and atom near the edges, by slices of height in Å. Energies are in eV from the crystal's valence top.

| Energy | −8.5 to −6.1 | −6.1 to −3.6 | −3.6 to −1.2 | −1.2 to 1.2 | 1.2 to 3.6 | 3.6 to 6.1 | 6.1 to 8.5 |
| --- | --- | --- | --- | --- | --- | --- | --- |
| −2.32 | 1.091 | 0.951 | 0.645 | 1.381 | 0.607 | 1.039 | 1.160 |
| −2.12 | 0.938 | 0.896 | 0.695 | 1.199 | 0.689 | 0.895 | 0.962 |
| −1.92 | 0.906 | 0.883 | 0.871 | 0.951 | 0.888 | 0.867 | 0.895 |
| −1.72 | 1.007 | 0.928 | 0.929 | 0.774 | 0.949 | 0.873 | 0.951 |
| −1.52 | 0.840 | 0.782 | 0.909 | 0.643 | 0.934 | 0.808 | 0.987 |
| −1.32 | 0.764 | 0.882 | 0.868 | 0.607 | 0.941 | 0.759 | 0.786 |
| −1.12 | 0.796 | 0.989 | 1.056 | 0.702 | 1.128 | 0.913 | 0.830 |
| −0.92 | 0.744 | 0.832 | 1.063 | 0.669 | 1.063 | 0.884 | 0.776 |
| −0.72 | 0.686 | 0.769 | 0.851 | 0.556 | 0.861 | 0.700 | 0.622 |
| −0.52 | 0.499 | 0.453 | 0.563 | 0.466 | 0.561 | 0.548 | 0.547 |
| −0.32 | 0.433 | 0.462 | 0.470 | 0.416 | 0.431 | 0.469 | 0.485 |
| −0.12 | 0.161 | 0.203 | 0.290 | 0.305 | 0.357 | 0.251 | 0.231 |
| 0.08 | 0.006 | 0.008 | 0.020 | 0.025 | 0.027 | 0.015 | 0.015 |
| 0.28 | 0.000 | 0.000 | 0.000 | 0.000 | 0.000 | 0.000 | 0.000 |
| 0.48 | 0.000 | 0.000 | 0.000 | 0.000 | 0.000 | 0.000 | 0.000 |
| 0.68 | 0.000 | 0.000 | 0.000 | 0.000 | 0.000 | 0.000 | 0.000 |
| 0.88 | 0.000 | 0.000 | 0.000 | 0.000 | 0.000 | 0.000 | 0.000 |
| 1.08 | 0.000 | 0.000 | 0.000 | 0.000 | 0.000 | 0.000 | 0.000 |
| 1.28 | 0.000 | 0.000 | 0.000 | 0.000 | 0.000 | 0.000 | 0.000 |
| 1.48 | 0.000 | 0.000 | 0.000 | 0.000 | 0.000 | 0.000 | 0.000 |
| 1.68 | 0.000 | 0.000 | 0.000 | 0.000 | 0.000 | 0.000 | 0.000 |
| 1.88 | 0.002 | 0.002 | 0.001 | 0.002 | 0.001 | 0.001 | 0.001 |
| 2.08 | 0.075 | 0.070 | 0.044 | 0.064 | 0.040 | 0.043 | 0.044 |
| 2.28 | 0.269 | 0.256 | 0.189 | 0.289 | 0.181 | 0.222 | 0.224 |
| 2.48 | 0.339 | 0.324 | 0.271 | 0.408 | 0.266 | 0.340 | 0.345 |
| 2.68 | 0.085 | 0.081 | 0.070 | 0.103 | 0.074 | 0.132 | 0.134 |
| 2.88 | 0.085 | 0.078 | 0.086 | 0.091 | 0.084 | 0.070 | 0.076 |
| 3.08 | 0.168 | 0.156 | 0.147 | 0.145 | 0.147 | 0.157 | 0.168 |
| 3.28 | 0.097 | 0.095 | 0.124 | 0.130 | 0.134 | 0.117 | 0.128 |
| 3.48 | 0.143 | 0.136 | 0.165 | 0.174 | 0.171 | 0.152 | 0.168 |
| 3.68 | 0.148 | 0.131 | 0.076 | 0.070 | 0.059 | 0.065 | 0.066 |
| 3.88 | 0.121 | 0.111 | 0.130 | 0.154 | 0.129 | 0.137 | 0.137 |
| 4.08 | 0.062 | 0.056 | 0.068 | 0.092 | 0.067 | 0.081 | 0.083 |
| 4.28 | 0.155 | 0.144 | 0.147 | 0.200 | 0.137 | 0.129 | 0.128 |
| 4.48 | 0.161 | 0.154 | 0.129 | 0.180 | 0.127 | 0.147 | 0.147 |

### The (001) face

The slab has 40 atoms in 1 repeat of the crystal, and as cut is 17.3 Å thick. No thicker one was run in DFT.

This is VASP's electrostatic energy of an electron, averaged over planes, on the slab's own zero. Each pair is a height above the slab's middle in Å and the energy in eV.

```
−15.34 4.385; −14.84 4.385; −14.34 4.385; −13.84 4.386; −13.34 4.386; −12.84 4.387; −12.34 4.388; −11.84 4.389; −11.34 4.390; −10.84 4.389; −10.34 4.379; −9.84 4.320; −9.34 4.028; −8.84 2.491; −8.34 −0.858; −7.84 −1.750; −7.34 −1.095; −6.84 −3.499; −6.34 −5.910; −5.84 −5.749; −5.34 −4.816; −4.84 −2.593; −4.34 −1.308; −3.84 −2.798; −3.34 −3.312; −2.84 −3.843; −2.34 −3.455; −1.84 −2.176; −1.34 −2.972; −0.84 −5.149; −0.34 −6.229; 0.16 −7.342; 0.66 −5.768; 1.16 −3.281; 1.66 −1.856; 2.16 −3.727; 2.66 −6.370; 3.16 −6.087; 3.66 −3.615; 4.16 −1.443; 4.66 −0.992; 5.16 −3.991; 5.66 −6.026; 6.16 −6.402; 6.66 −4.716; 7.16 −1.439; 7.66 −1.150; 8.16 −1.560; 8.66 1.044; 9.16 3.768; 9.66 4.297; 10.16 4.418; 10.66 4.444; 11.16 4.450; 11.66 4.452; 12.16 4.453; 12.66 4.454; 13.16 4.454; 13.66 4.455; 14.16 4.455; 14.66 4.455; 15.16 4.455
```

The vacuum level, read 1.5 Å from the cell's edge, is 4.385 eV below the slab and 4.455 above it. It changes by 0.001 eV over the next 0.7 Å inward.

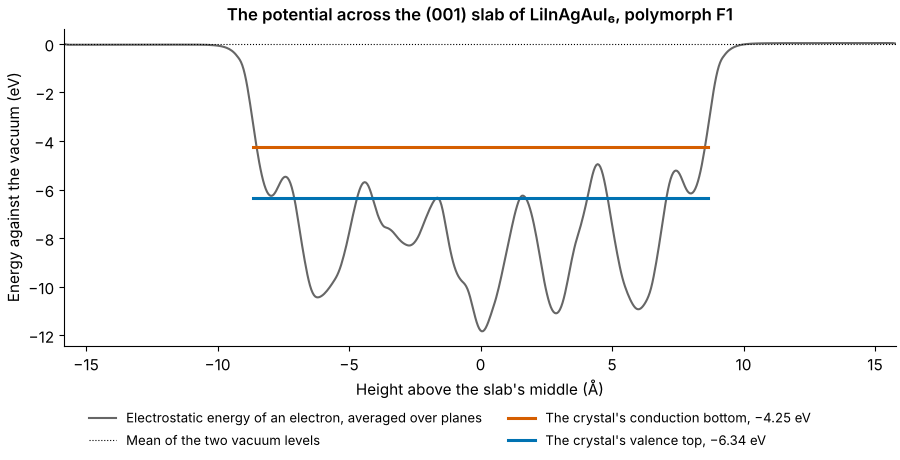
The potential across the (001) slab in r²SCAN+rVV10, with the crystal's band edges placed on it.

VASP printed the potential at each atom's core, and the levels at the k-points of the slab's highest filled one and its lowest empty one:

```
 average (electrostatic) potential at core
       1 -47.3622       2 -47.3041       3 -47.5920       4 -47.2846       5-100.1722
       6-100.1769       7-100.1070       8-100.1815       9 -85.8183      10 -85.8394
      11 -85.7979      12 -85.7863      13-101.4344      14-101.7068      15-101.4663
      16-101.7625      17-101.8576      18-101.9744      19-101.9238      20-102.0270
      21-102.0690      22-102.1073      23-102.1102      24-102.1218      25-102.2830
      26-102.2434      27-102.2202      28-102.2428      29-101.9532      30-102.0446
      31-102.1003      32-101.9783      33-101.6898      34-101.4559      35-101.4035
      36-101.6589      37-100.2372      38-100.2446      39-100.3724      40-100.3687

 k-point     1 :       0.0000    0.0000    0.0000
  band No.  band energies     occupation 
    190      -2.2539      2.00000
    191      -2.1820      2.00000
    192      -1.9042      2.00000
    193       0.4953      0.00000
    194       0.6111      0.00000
    195       0.6380      0.00000
```

The potential at each atom's core, in eV, is compared with that at the same site of the crystal. The atoms marked as inner give the shift between the two zeros, and the others show how far the face's influence reaches.

| Atom | Height (Å) | In the slab | In the crystal | Shift | Inner |
| --- | --- | --- | --- | --- | --- |
| I 13 | −8.05 | −101.434 | −98.149 | −3.285 |  |
| I 14 | −8.04 | −101.707 | −98.149 | −3.558 |  |
| I 16 | −6.68 | −101.763 | −98.137 | −3.626 |  |
| I 15 | −6.51 | −101.466 | −98.137 | −3.330 |  |
| Li 1 | −6.13 | −47.362 | −43.540 | −3.822 |  |
| In 10 | −5.98 | −85.839 | −82.182 | −3.658 |  |
| In 9 | −5.97 | −85.818 | −82.182 | −3.637 |  |
| I 18 | −5.27 | −101.974 | −98.127 | −3.847 |  |
| I 17 | −5.11 | −101.858 | −98.127 | −3.730 |  |
| I 20 | −3.88 | −102.027 | −98.165 | −3.862 |  |
| I 19 | −3.58 | −101.924 | −98.165 | −3.759 |  |
| Li 2 | −2.99 | −47.304 | −43.636 | −3.668 | yes |
| Li 3 | −2.99 | −47.592 | −43.636 | −3.956 | yes |
| I 21 | −2.48 | −102.069 | −98.310 | −3.759 | yes |
| I 22 | −2.48 | −102.107 | −98.310 | −3.798 | yes |
| Au 37 | −1.31 | −100.237 | −96.453 | −3.785 | yes |
| Au 38 | −1.31 | −100.245 | −96.453 | −3.792 | yes |
| I 23 | −0.58 | −102.110 | −98.327 | −3.783 | yes |
| I 24 | −0.58 | −102.122 | −98.327 | −3.794 | yes |
| Ag 5 | 0.15 | −100.172 | −96.392 | −3.781 | yes |
| Ag 6 | 0.15 | −100.177 | −96.392 | −3.785 | yes |
| I 25 | 0.48 | −102.283 | −98.476 | −3.807 | yes |
| I 26 | 0.48 | −102.243 | −98.476 | −3.767 | yes |
| Au 39 | 1.42 | −100.372 | −96.587 | −3.785 | yes |
| Au 40 | 1.42 | −100.369 | −96.587 | −3.782 | yes |
| I 27 | 2.58 | −102.220 | −98.458 | −3.762 | yes |
| I 28 | 2.58 | −102.243 | −98.458 | −3.785 | yes |
| Ag 7 | 2.85 | −100.107 | −96.347 | −3.760 | yes |
| Ag 8 | 2.85 | −100.181 | −96.347 | −3.835 | yes |
| I 29 | 3.59 | −101.953 | −98.224 | −3.729 |  |
| I 30 | 3.84 | −102.045 | −98.224 | −3.820 |  |
| I 32 | 5.25 | −101.978 | −98.270 | −3.709 |  |
| I 31 | 5.33 | −102.100 | −98.270 | −3.831 |  |
| In 12 | 5.98 | −85.786 | −82.174 | −3.612 |  |
| In 11 | 5.98 | −85.798 | −82.174 | −3.623 |  |
| Li 4 | 6.08 | −47.285 | −43.540 | −3.745 |  |
| I 34 | 6.54 | −101.456 | −98.128 | −3.328 |  |
| I 33 | 6.66 | −101.690 | −98.128 | −3.562 |  |
| I 36 | 8.05 | −101.659 | −98.137 | −3.522 |  |
| I 35 | 8.10 | −101.403 | −98.137 | −3.266 |  |

The 18 inner atoms' mean shift is −3.788 eV, with a scatter of 0.052 about a slope that, if it went on, would drop 0.02 eV from the middle to a side.

So the crystal's valence top lies at 1.870 + (−3.788) = −1.918 eV on the slab's zero. The ionisation energy is 4.420 − (−1.918) = 6.338 eV, as the mean of 6.30 below and 6.37 above. The electron affinity is that less the gap, 6.338 − 2.085 = 4.253 eV.

To test the mesh, the slab's starting geometry is run on 3×2×1 and on 4×3×1. The cores' potentials and the planar averages, on each in turn:

```
 average (electrostatic) potential at core
       1 -47.3574       2 -47.2797       3 -47.5592       4 -47.2668       5-100.1500
       6-100.1510       7-100.0895       8-100.1549       9 -85.8280      10 -85.8463
      11 -85.7862      12 -85.7744      13-101.4550      14-101.7122      15-101.4912
      16-101.7861      17-101.8648      18-101.9720      19-101.9212      20-102.0207
      21-102.0471      22-102.0846      23-102.0880      24-102.0964      25-102.2577
      26-102.2192      27-102.1990      28-102.2179      29-101.9375      30-102.0323
      31-102.0717      32-101.9642      33-101.6973      34-101.4612      35-101.3968
      36-101.6391      37-100.2132      38-100.2214      39-100.3487      40-100.3461

−14.34 4.339; −12.84 4.342; −11.34 4.350; −9.84 4.299; −8.34 −0.654; −6.84 −3.180; −5.34 −4.979; −3.84 −2.747; −2.34 −3.462; −0.84 −5.127; 0.66 −5.745; 2.16 −3.712; 3.66 −3.587; 5.16 −4.046; 6.66 −4.613; 8.16 −1.523; 9.66 4.316; 11.16 4.468; 12.66 4.473; 14.16 4.474

 average (electrostatic) potential at core
       1 -47.3535       2 -47.2847       3 -47.5645       4 -47.2843       5-100.1603
       6-100.1616       7-100.1021       8-100.1670       9 -85.8242      10 -85.8423
      11 -85.8029      12 -85.7908      13-101.4490      14-101.7054      15-101.4888
      16-101.7829      17-101.8651      18-101.9718      19-101.9230      20-102.0224
      21-102.0549      22-102.0926      23-102.0971      24-102.1056      25-102.2681
      26-102.2298      27-102.2104      28-102.2292      29-101.9512      30-102.0460
      31-102.0860      32-101.9786      33-101.7132      34-101.4766      35-101.4141
      36-101.6566      37-100.2223      38-100.2308      39-100.3591      40-100.3566

−14.34 4.406; −12.84 4.406; −11.34 4.405; −9.84 4.334; −8.34 −0.640; −6.84 −3.175; −5.34 −4.978; −3.84 −2.750; −2.34 −3.469; −0.84 −5.136; 0.66 −5.754; 2.16 −3.723; 3.66 −3.599; 5.16 −4.060; 6.66 −4.628; 8.16 −1.542; 9.66 4.289; 11.16 4.432; 12.66 4.432; 14.16 4.432
```

The vacuum level less the inner cores' mean is 4.407 − (−95.207) = 99.614 eV on the first, and 4.419 − (−95.216) = 99.635 on the second.

At each point of the relaxation the driver returned the mean vacuum level and the held cores' mean potential, in eV.

| Point | Vacuum | Cores | Difference |
| --- | --- | --- | --- |
| 1 | 4.407 | −95.207 | 99.614 |
| 2 | 4.420 | −95.231 | 99.651 |

For both energies the error in eV is 0.052 for the inner cores' scatter, 0.017 for the field inside, 0.037 for the last step of the relaxation and 0.021 for the mesh, which combine as √(0.052² + 0.017² + 0.037² + 0.021²) = 0.069. The slab's highest filled level lies 0.01 eV above the crystal's valence top. Within the atoms' spheres it is 55% I p, 21% Ag d and 20% Au d, with 4% on the 35% of the atoms that lie within 2.5 Å of the outermost. The slab's lowest empty level lies 0.33 eV above the crystal's conduction bottom. Within the atoms' spheres it is 41% In s, 39% I p and 9% I s, with 67% on the 35% of the atoms that lie within 2.5 Å of the outermost.

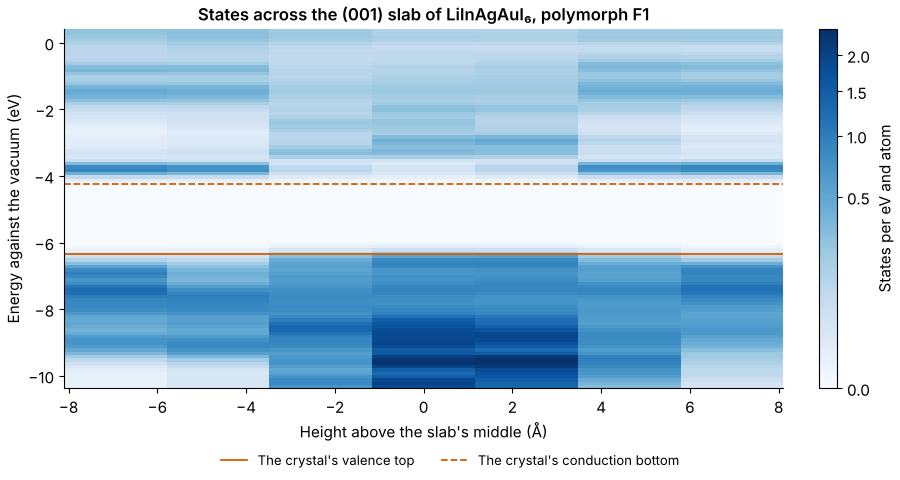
The density of states in slices across the (001) slab in r²SCAN+rVV10, counting only what lies within the atoms' spheres, with each atom shared between its two nearest slices. It comes from a 3×2×1 mesh with each level broadened by a Gaussian of 0.1 eV, so edges are blurred and a wide band can show false dips. The colour scale is stretched at its low end, so that faint states show.

These are the states per eV and atom near the edges, by slices of height in Å. Energies are in eV from the crystal's valence top.

| Energy | −8.1 to −5.8 | −5.8 to −3.5 | −3.5 to −1.2 | −1.2 to 1.2 | 1.2 to 3.5 | 3.5 to 5.8 | 5.8 to 8.1 |
| --- | --- | --- | --- | --- | --- | --- | --- |
| −2.39 | 0.453 | 0.515 | 1.170 | 1.863 | 1.894 | 0.823 | 0.657 |
| −2.19 | 0.450 | 0.554 | 1.338 | 1.707 | 1.413 | 0.637 | 0.621 |
| −1.99 | 0.465 | 0.570 | 1.003 | 1.467 | 1.219 | 0.614 | 0.568 |
| −1.79 | 0.669 | 0.744 | 0.743 | 0.976 | 0.892 | 0.645 | 0.542 |
| −1.59 | 0.862 | 0.893 | 0.812 | 0.828 | 0.780 | 0.647 | 0.640 |
| −1.39 | 0.895 | 0.942 | 0.807 | 0.763 | 0.705 | 0.667 | 0.832 |
| −1.19 | 1.191 | 0.915 | 0.795 | 0.904 | 0.819 | 0.855 | 1.077 |
| −0.99 | 1.105 | 0.604 | 0.694 | 0.877 | 0.903 | 0.867 | 1.141 |
| −0.79 | 0.687 | 0.349 | 0.611 | 0.734 | 0.800 | 0.594 | 0.851 |
| −0.59 | 0.973 | 0.410 | 0.581 | 0.697 | 0.697 | 0.553 | 0.928 |
| −0.39 | 0.546 | 0.264 | 0.552 | 0.851 | 0.884 | 0.575 | 0.735 |
| −0.19 | 0.126 | 0.095 | 0.440 | 0.821 | 0.844 | 0.316 | 0.189 |
| 0.01 | 0.015 | 0.015 | 0.111 | 0.217 | 0.219 | 0.080 | 0.029 |
| 0.21 | 0.000 | 0.000 | 0.004 | 0.008 | 0.008 | 0.003 | 0.001 |
| 0.41 | 0.000 | 0.000 | 0.000 | 0.000 | 0.000 | 0.000 | 0.000 |
| 0.61 | 0.000 | 0.000 | 0.000 | 0.000 | 0.000 | 0.000 | 0.000 |
| 0.81 | 0.000 | 0.000 | 0.000 | 0.000 | 0.000 | 0.000 | 0.000 |
| 1.01 | 0.000 | 0.000 | 0.000 | 0.000 | 0.000 | 0.000 | 0.000 |
| 1.21 | 0.000 | 0.000 | 0.000 | 0.000 | 0.000 | 0.000 | 0.000 |
| 1.41 | 0.000 | 0.000 | 0.000 | 0.000 | 0.000 | 0.000 | 0.000 |
| 1.61 | 0.000 | 0.000 | 0.000 | 0.000 | 0.000 | 0.000 | 0.000 |
| 1.81 | 0.000 | 0.000 | 0.000 | 0.000 | 0.000 | 0.000 | 0.000 |
| 2.01 | 0.000 | 0.000 | 0.000 | 0.000 | 0.000 | 0.000 | 0.000 |
| 2.21 | 0.009 | 0.007 | 0.002 | 0.001 | 0.002 | 0.008 | 0.009 |
| 2.41 | 0.434 | 0.352 | 0.054 | 0.022 | 0.054 | 0.291 | 0.343 |
| 2.61 | 0.841 | 0.705 | 0.091 | 0.033 | 0.116 | 0.773 | 0.901 |
| 2.81 | 0.055 | 0.049 | 0.041 | 0.040 | 0.042 | 0.072 | 0.079 |
| 3.01 | 0.038 | 0.051 | 0.297 | 0.327 | 0.290 | 0.061 | 0.030 |
| 3.21 | 0.013 | 0.022 | 0.168 | 0.287 | 0.300 | 0.054 | 0.017 |
| 3.41 | 0.011 | 0.019 | 0.115 | 0.411 | 0.500 | 0.132 | 0.039 |
| 3.61 | 0.005 | 0.013 | 0.108 | 0.183 | 0.169 | 0.049 | 0.016 |
| 3.81 | 0.008 | 0.022 | 0.200 | 0.219 | 0.136 | 0.035 | 0.010 |
| 4.01 | 0.024 | 0.038 | 0.207 | 0.237 | 0.122 | 0.045 | 0.021 |
| 4.21 | 0.040 | 0.046 | 0.113 | 0.211 | 0.171 | 0.107 | 0.057 |
| 4.41 | 0.095 | 0.099 | 0.130 | 0.271 | 0.239 | 0.177 | 0.108 |

### The (101) face

The slab has 60 atoms in 3 repeats of the crystal, and as cut is 16.4 Å thick. No thicker one was run in DFT.

This is VASP's electrostatic energy of an electron, averaged over planes, on the slab's own zero. Each pair is a height above the slab's middle in Å and the energy in eV.

```
−14.90 4.179; −14.40 4.179; −13.90 4.178; −13.40 4.178; −12.90 4.178; −12.40 4.178; −11.90 4.177; −11.40 4.176; −10.90 4.175; −10.40 4.169; −9.90 4.144; −9.40 4.027; −8.90 3.470; −8.40 1.279; −7.90 −1.607; −7.40 −1.988; −6.90 −1.344; −6.40 −3.518; −5.90 −6.008; −5.40 −6.731; −4.90 −5.151; −4.40 −1.861; −3.90 −0.738; −3.40 −3.109; −2.90 −4.832; −2.40 −5.193; −1.90 −3.330; −1.40 −0.921; −0.90 −2.685; −0.40 −5.737; 0.10 −6.898; 0.60 −5.403; 1.10 −2.276; 1.60 −1.062; 2.10 −3.515; 2.60 −5.670; 3.10 −5.374; 3.60 −2.685; 4.10 −0.121; 4.60 −2.633; 5.10 −6.541; 5.60 −7.964; 6.10 −5.873; 6.60 −2.525; 7.10 −1.082; 7.60 −1.605; 8.10 −0.057; 8.60 2.925; 9.10 4.043; 9.60 4.266; 10.10 4.313; 10.60 4.322; 11.10 4.324; 11.60 4.324; 12.10 4.324; 12.60 4.324; 13.10 4.324; 13.60 4.324; 14.10 4.324; 14.60 4.324; 15.10 4.324
```

The vacuum level, read 1.5 Å from the cell's edge, is 4.178 eV below the slab and 4.324 above it. It changes by 0.000 eV over the next 0.7 Å inward.

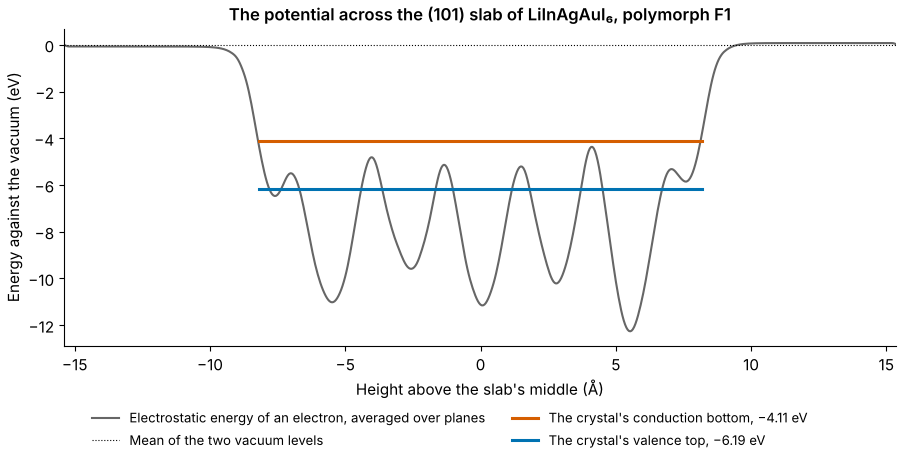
The potential across the (101) slab in r²SCAN+rVV10, with the crystal's band edges placed on it.

VASP printed the potential at each atom's core, and the levels at the k-points of the slab's highest filled one and its lowest empty one:

```
 average (electrostatic) potential at core
       1 -47.5083       2 -47.3542       3 -47.6436       4 -47.3849       5 -47.3248
       6 -48.0602       7-100.0731       8-100.1148       9-100.0928      10-100.2213
      11-100.2943      12-100.0741      13 -85.9678      14 -85.9910      15 -85.9663
      16 -85.9787      17 -85.6507      18 -85.7866      19-101.8163      20-101.8698
      21-101.6374      22-101.9330      23-101.6445      24-101.8577      25-102.0147
      26-102.1300      27-102.0863      28-102.1723      29-102.1428      30-102.0010
      31-102.0636      32-102.0068      33-102.0241      34-101.9714      35-101.9782
      36-102.2401      37-101.8805      38-101.9610      39-102.3408      40-101.8775
      41-102.0690      42-102.1944      43-102.1366      44-101.6355      45-102.2355
      46-101.8182      47-101.8106      48-102.4085      49-101.6702      50-101.3757
      51-102.0326      52-101.2240      53-101.7860      54-101.5354      55 -99.9576
      56-100.0585      57-100.2493      58-100.4087      59-100.4921      60-100.3779

 k-point     1 :       0.0000    0.0000    0.0000
  band No.  band energies     occupation 
    286      -2.1583      2.00000
    287      -2.1263      2.00000
    288      -1.9827      2.00000
    289       0.3145      0.00000
    290       0.4153      0.00000
    291       0.5164      0.00000
```

The potential at each atom's core, in eV, is compared with that at the same site of the crystal. The atoms marked as inner give the shift between the two zeros, and the others show how far the face's influence reaches.

| Atom | Height (Å) | In the slab | In the crystal | Shift | Inner |
| --- | --- | --- | --- | --- | --- |
| I 19 | −8.01 | −101.816 | −98.310 | −3.507 |  |
| I 20 | −7.66 | −101.870 | −98.149 | −3.721 |  |
| I 21 | −7.60 | −101.637 | −98.224 | −3.413 |  |
| Ag 7 | −7.28 | −100.073 | −96.392 | −3.681 |  |
| I 22 | −6.34 | −101.933 | −98.137 | −3.796 |  |
| I 24 | −6.14 | −101.858 | −98.458 | −3.400 |  |
| I 23 | −6.10 | −101.644 | −98.165 | −3.480 |  |
| Li 1 | −5.79 | −47.508 | −43.540 | −3.968 |  |
| In 14 | −5.60 | −85.991 | −82.174 | −3.817 |  |
| In 13 | −5.59 | −85.968 | −82.182 | −3.786 |  |
| Au 55 | −5.48 | −99.958 | −96.453 | −3.505 |  |
| Au 56 | −5.28 | −100.058 | −96.587 | −3.471 |  |
| I 26 | −4.96 | −102.130 | −98.128 | −4.002 |  |
| I 25 | −4.91 | −102.015 | −98.127 | −3.887 |  |
| I 27 | −4.73 | −102.086 | −98.476 | −3.610 |  |
| I 28 | −3.54 | −102.172 | −98.137 | −4.036 |  |
| I 29 | −3.24 | −102.143 | −98.270 | −3.873 |  |
| I 30 | −3.05 | −102.001 | −98.327 | −3.674 |  |
| Ag 8 | −2.86 | −100.115 | −96.347 | −3.768 |  |
| Li 2 | −2.75 | −47.354 | −43.636 | −3.718 | yes |
| Li 3 | −2.73 | −47.644 | −43.540 | −4.104 | yes |
| I 31 | −2.29 | −102.064 | −98.310 | −3.754 | yes |
| Ag 9 | −2.26 | −100.093 | −96.392 | −3.701 | yes |
| I 32 | −2.09 | −102.007 | −98.149 | −3.858 | yes |
| I 33 | −1.99 | −102.024 | −98.224 | −3.800 | yes |
| I 34 | −0.63 | −101.971 | −98.137 | −3.834 | yes |
| I 35 | −0.63 | −101.978 | −98.165 | −3.814 | yes |
| I 36 | −0.43 | −102.240 | −98.458 | −3.782 | yes |
| In 15 | 0.00 | −85.966 | −82.182 | −3.785 | yes |
| In 16 | 0.01 | −85.979 | −82.174 | −3.804 | yes |
| Au 57 | 0.04 | −100.249 | −96.453 | −3.797 | yes |
| Au 58 | 0.17 | −100.409 | −96.587 | −3.822 | yes |
| I 37 | 0.65 | −101.880 | −98.127 | −3.753 | yes |
| I 38 | 0.68 | −101.961 | −98.128 | −3.833 | yes |
| I 39 | 0.78 | −102.341 | −98.476 | −3.865 | yes |
| I 40 | 2.09 | −101.877 | −98.137 | −3.741 | yes |
| I 41 | 2.15 | −102.069 | −98.270 | −3.799 | yes |
| I 42 | 2.47 | −102.194 | −98.327 | −3.867 | yes |
| Ag 10 | 2.59 | −100.221 | −96.347 | −3.874 | yes |
| Li 4 | 2.73 | −47.385 | −43.636 | −3.749 | yes |
| Li 5 | 2.75 | −47.325 | −43.540 | −3.785 | yes |
| I 43 | 3.09 | −102.137 | −98.310 | −3.827 |  |
| Ag 11 | 3.15 | −100.294 | −96.392 | −3.903 |  |
| I 45 | 3.34 | −102.236 | −98.224 | −4.011 |  |
| I 44 | 3.40 | −101.635 | −98.149 | −3.486 |  |
| I 47 | 4.88 | −101.811 | −98.165 | −3.646 |  |
| I 46 | 4.90 | −101.818 | −98.137 | −3.681 |  |
| I 48 | 5.11 | −102.409 | −98.458 | −3.951 |  |
| Au 59 | 5.35 | −100.492 | −96.453 | −4.040 |  |
| In 18 | 5.50 | −85.787 | −82.174 | −3.612 |  |
| In 17 | 5.62 | −85.651 | −82.182 | −3.469 |  |
| Ag 12 | 5.62 | −100.074 | −96.347 | −3.727 |  |
| Au 60 | 5.64 | −100.378 | −96.587 | −3.791 |  |
| I 50 | 6.03 | −101.376 | −98.128 | −3.248 |  |
| I 49 | 6.19 | −101.670 | −98.127 | −3.543 |  |
| I 51 | 6.42 | −102.033 | −98.476 | −3.556 |  |
| Li 6 | 6.87 | −48.060 | −43.636 | −4.424 |  |
| I 53 | 7.52 | −101.786 | −98.270 | −3.516 |  |
| I 52 | 7.69 | −101.224 | −98.137 | −3.087 |  |
| I 54 | 7.88 | −101.535 | −98.327 | −3.208 |  |

The 22 inner atoms' mean shift is −3.811 eV, with a scatter of 0.079 about a slope that, if it went on, would drop 0.04 eV from the middle to a side.

So the crystal's valence top lies at 1.870 + (−3.811) = −1.941 eV on the slab's zero. The ionisation energy is 4.251 − (−1.941) = 6.192 eV, as the mean of 6.12 below and 6.26 above. The electron affinity is that less the gap, 6.192 − 2.085 = 4.107 eV.

At each point of the relaxation the driver returned the mean vacuum level and the held cores' mean potential, in eV.

| Point | Vacuum | Cores | Difference |
| --- | --- | --- | --- |
| 1 | 4.252 | −90.322 | 94.574 |
| 2 | 4.251 | −90.329 | 94.580 |

For both energies the error in eV is 0.079 for the inner cores' scatter, 0.038 for the field inside, 0.006 for the last step of the relaxation and 0.021 for the mesh, which combine as √(0.079² + 0.038² + 0.006² + 0.021²) = 0.090, with the mesh's taken from (001). The slab's highest filled level lies 0.04 eV below the crystal's valence top. Within the atoms' spheres it is 54% I p, 22% Ag d and 20% Au d, with 9% on the 35% of the atoms that lie within 2.5 Å of the outermost. The slab's lowest empty level lies 0.17 eV above the crystal's conduction bottom. Within the atoms' spheres it is 45% In s, 40% I p and 9% I s, with 32% on the 35% of the atoms that lie within 2.5 Å of the outermost.

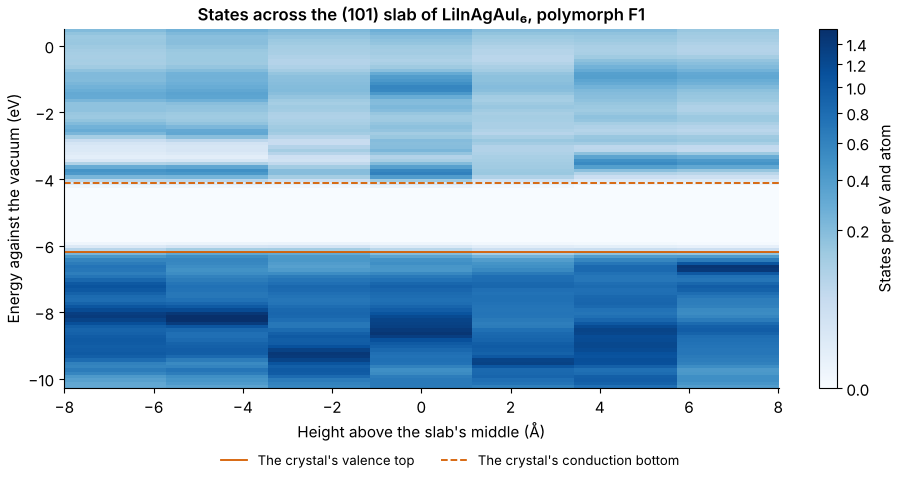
The density of states in slices across the (101) slab in r²SCAN+rVV10, counting only what lies within the atoms' spheres, with each atom shared between its two nearest slices. It comes from a 3×1×1 mesh with each level broadened by a Gaussian of 0.1 eV, so edges are blurred and a wide band can show false dips. The colour scale is stretched at its low end, so that faint states show.

These are the states per eV and atom near the edges, by slices of height in Å. Energies are in eV from the crystal's valence top.

| Energy | −8.0 to −5.7 | −5.7 to −3.4 | −3.4 to −1.1 | −1.1 to 1.1 | 1.1 to 3.4 | 3.4 to 5.7 | 5.7 to 8.0 |
| --- | --- | --- | --- | --- | --- | --- | --- |
| −2.44 | 0.926 | 0.777 | 0.937 | 1.458 | 0.838 | 1.254 | 0.899 |
| −2.24 | 0.951 | 1.048 | 0.701 | 1.334 | 0.663 | 1.181 | 0.931 |
| −2.04 | 1.295 | 1.554 | 0.784 | 1.272 | 0.674 | 0.870 | 0.670 |
| −1.84 | 1.350 | 1.427 | 0.869 | 1.074 | 0.724 | 0.713 | 0.525 |
| −1.64 | 1.054 | 1.007 | 0.795 | 0.880 | 0.728 | 0.838 | 0.611 |
| −1.44 | 0.799 | 0.749 | 0.703 | 0.768 | 0.763 | 0.869 | 0.651 |
| −1.24 | 0.908 | 0.696 | 0.776 | 0.812 | 0.742 | 0.785 | 0.795 |
| −1.04 | 1.075 | 0.756 | 0.847 | 0.921 | 0.862 | 0.814 | 0.964 |
| −0.84 | 0.858 | 0.662 | 0.714 | 0.757 | 0.794 | 0.707 | 0.715 |
| −0.64 | 0.646 | 0.515 | 0.519 | 0.555 | 0.680 | 0.757 | 1.029 |
| −0.44 | 0.725 | 0.514 | 0.376 | 0.445 | 0.492 | 0.836 | 1.483 |
| −0.24 | 0.583 | 0.575 | 0.431 | 0.470 | 0.390 | 0.571 | 0.662 |
| −0.04 | 0.231 | 0.323 | 0.298 | 0.199 | 0.118 | 0.173 | 0.165 |
| 0.16 | 0.011 | 0.019 | 0.020 | 0.012 | 0.006 | 0.004 | 0.003 |
| 0.36 | 0.000 | 0.000 | 0.000 | 0.000 | 0.000 | 0.000 | 0.000 |
| 0.56 | 0.000 | 0.000 | 0.000 | 0.000 | 0.000 | 0.000 | 0.000 |
| 0.76 | 0.000 | 0.000 | 0.000 | 0.000 | 0.000 | 0.000 | 0.000 |
| 0.96 | 0.000 | 0.000 | 0.000 | 0.000 | 0.000 | 0.000 | 0.000 |
| 1.16 | 0.000 | 0.000 | 0.000 | 0.000 | 0.000 | 0.000 | 0.000 |
| 1.36 | 0.000 | 0.000 | 0.000 | 0.000 | 0.000 | 0.000 | 0.000 |
| 1.56 | 0.000 | 0.000 | 0.000 | 0.000 | 0.000 | 0.000 | 0.000 |
| 1.76 | 0.000 | 0.000 | 0.000 | 0.000 | 0.000 | 0.000 | 0.000 |
| 1.96 | 0.001 | 0.001 | 0.000 | 0.001 | 0.000 | 0.000 | 0.000 |
| 2.16 | 0.065 | 0.068 | 0.036 | 0.128 | 0.030 | 0.012 | 0.011 |
| 2.36 | 0.419 | 0.436 | 0.191 | 0.618 | 0.143 | 0.084 | 0.070 |
| 2.56 | 0.291 | 0.317 | 0.122 | 0.366 | 0.127 | 0.382 | 0.317 |
| 2.76 | 0.015 | 0.017 | 0.027 | 0.109 | 0.112 | 0.483 | 0.422 |
| 2.96 | 0.008 | 0.012 | 0.077 | 0.159 | 0.095 | 0.179 | 0.141 |
| 3.16 | 0.013 | 0.018 | 0.081 | 0.191 | 0.085 | 0.065 | 0.055 |
| 3.36 | 0.043 | 0.064 | 0.045 | 0.193 | 0.142 | 0.160 | 0.143 |
| 3.56 | 0.226 | 0.320 | 0.118 | 0.122 | 0.077 | 0.091 | 0.083 |
| 3.76 | 0.252 | 0.224 | 0.126 | 0.173 | 0.103 | 0.092 | 0.081 |
| 3.96 | 0.164 | 0.139 | 0.099 | 0.132 | 0.111 | 0.154 | 0.136 |
| 4.16 | 0.145 | 0.135 | 0.098 | 0.152 | 0.111 | 0.146 | 0.111 |
| 4.36 | 0.171 | 0.168 | 0.128 | 0.219 | 0.148 | 0.139 | 0.093 |
| 4.56 | 0.229 | 0.263 | 0.129 | 0.204 | 0.113 | 0.170 | 0.135 |

### The hybrid's correction

A semilocal functional usually puts a crystal's filled levels too high and its gap too narrow. The effect of the hybrid HSE06 is found on a thin slab of 20 atoms cut on (0 1 −1) and relaxed in PET-MAD, and on the crystal. Each is run in both functionals at one geometry, cutoff (500 eV) and mesh, so that those errors cancel. The slab gives the move of the valence top against the vacuum, and the crystal the change of the gap.

The thin slab in r²SCAN+rVV10, with its cycles, its levels at the two edges and its planar average:

```
       N       E                     dE             d eps       ncg     rms          rms(c)
DAV:   1    -0.491185122788E+03   -0.49119E+03   -0.43005E+00   795   0.142E+01    0.661E+00
DAV:   2    -0.491166676014E+03    0.18447E-01   -0.25264E-01   870   0.396E+00    0.539E+00
DAV:   3    -0.491154317917E+03    0.12358E-01   -0.19356E-01   885   0.615E+00    0.152E+00
DAV:   4    -0.491157895435E+03   -0.35775E-02   -0.50252E-02   885   0.110E+00    0.725E-01
DAV:   5    -0.491155399355E+03    0.24961E-02   -0.53520E-03   885   0.115E+00    0.537E-01
DAV:   6    -0.491154959626E+03    0.43973E-03   -0.91425E-03   885   0.145E+00    0.264E-01
DAV:   7    -0.491155810135E+03   -0.85051E-03   -0.21711E-03   885   0.300E-01    0.102E-01
DAV:   8    -0.491156242571E+03   -0.43244E-03   -0.40741E-04   885   0.138E-01    0.888E-02
DAV:   9    -0.491156500521E+03   -0.25795E-03   -0.10427E-04   765   0.108E-01    0.676E-02
DAV:  10    -0.491157075674E+03   -0.57515E-03   -0.19444E-04   735   0.139E-01    0.247E-02
DAV:  11    -0.491157266936E+03   -0.19126E-03   -0.11578E-04   780   0.836E-02    0.192E-02
DAV:  12    -0.491157496320E+03   -0.22938E-03   -0.48206E-05   660   0.806E-02    0.140E-02
DAV:  13    -0.491157872394E+03   -0.37607E-03   -0.11531E-04   675   0.654E-02    0.211E-02
DAV:  14    -0.491157984381E+03   -0.11199E-03   -0.47164E-05   645   0.473E-02    0.141E-02
DAV:  15    -0.491158220114E+03   -0.23573E-03   -0.84792E-05   690   0.523E-02    0.119E-02
DAV:  16    -0.491158315572E+03   -0.95458E-04   -0.62461E-05   675   0.414E-02    0.122E-02
DAV:  17    -0.491158352465E+03   -0.36893E-04   -0.74695E-06   420   0.229E-02    0.946E-03
DAV:  18    -0.491158395719E+03   -0.43254E-04   -0.48861E-06   390   0.306E-02    0.783E-03
DAV:  19    -0.491158461697E+03   -0.65978E-04   -0.19505E-05   435   0.436E-02    0.147E-02
DAV:  20    -0.491158487955E+03   -0.26258E-04   -0.58090E-06   420   0.339E-02    0.109E-02
DAV:  21    -0.491158500626E+03   -0.12671E-04   -0.44701E-06   375   0.279E-02    0.809E-03
DAV:  22    -0.491158515728E+03   -0.15102E-04   -0.28778E-06   390   0.397E-02    0.567E-03
DAV:  23    -0.491158553292E+03   -0.37563E-04   -0.12909E-05   435   0.307E-02    0.833E-03
DAV:  24    -0.491158567052E+03   -0.13760E-04   -0.32737E-06   420   0.324E-02    0.298E-03
DAV:  25    -0.491158576067E+03   -0.90154E-05   -0.24291E-06   375   0.181E-02    0.442E-03
DAV:  26    -0.491158585418E+03   -0.93512E-05   -0.17893E-06   405   0.286E-02    0.165E-03
DAV:  27    -0.491158594273E+03   -0.88549E-05   -0.15885E-06   360   0.148E-02    0.143E-03
DAV:  28    -0.491158599421E+03   -0.51477E-05   -0.12854E-06   420   0.211E-02
   1 F= -.49115860E+03 E0= -.49115860E+03  d E =-.117263E-40

 k-point     2 :       0.3333    0.0000    0.0000
  band No.  band energies     occupation 
     94      -3.6601      2.00000
     95      -3.6003      2.00000
     96      -3.4750      2.00000
     97      -0.8744      0.00000
     98      -0.7162      0.00000
     99      -0.1776      0.00000

 k-point     1 :       0.0000    0.0000    0.0000
  band No.  band energies     occupation 
     94      -3.8093      2.00000
     95      -3.7170      2.00000
     96      -3.6047      2.00000
     97      -1.0292      0.00000
     98      -0.6291      0.00000
     99      -0.2062      0.00000

−8.73 2.728; −8.23 2.728; −7.73 2.728; −7.23 2.728; −6.73 2.728; −6.23 2.728; −5.73 2.728; −5.23 2.727; −4.73 2.722; −4.23 2.700; −3.73 2.592; −3.23 2.094; −2.73 −0.311; −2.23 −7.208; −1.73 −10.319; −1.23 −6.210; −0.73 −3.460; −0.23 −6.927; 0.27 −6.323; 0.77 −3.504; 1.27 −7.129; 1.77 −9.877; 2.27 −5.625; 2.77 0.196; 3.27 2.226; 3.77 2.633; 4.27 2.719; 4.77 2.737; 5.27 2.741; 5.77 2.741; 6.27 2.742; 6.77 2.742; 7.27 2.742; 7.77 2.742; 8.27 2.742; 8.77 2.742
```

The crystal in r²SCAN+rVV10:

```
       N       E                     dE             d eps       ncg     rms          rms(c)
DAV:   1    -0.492593024213E+03   -0.49259E+03   -0.56438E+00  1725   0.157E+01    0.552E+00
DAV:   2    -0.492535825335E+03    0.57199E-01   -0.68151E-01  2355   0.103E+01    0.467E+00
DAV:   3    -0.492537644390E+03   -0.18191E-02   -0.24417E-01  2250   0.430E+00    0.256E+00
DAV:   4    -0.492537895667E+03   -0.25128E-03   -0.71018E-02  2175   0.389E+00    0.457E-01
DAV:   5    -0.492537302639E+03    0.59303E-03   -0.96475E-03  2130   0.142E+00    0.256E-01
DAV:   6    -0.492537766136E+03   -0.46350E-03   -0.35160E-03  2310   0.578E-01    0.211E-01
DAV:   7    -0.492537767984E+03   -0.18482E-05   -0.47301E-04  2145   0.348E-01    0.462E-02
DAV:   8    -0.492537781133E+03   -0.13149E-04   -0.34114E-04  2265   0.130E-01    0.206E-02
DAV:   9    -0.492537784837E+03   -0.37035E-05   -0.24470E-05  1260   0.246E-02
   1 F= -.49253778E+03 E0= -.49253778E+03  d E =-.509724E-31

 k-point     2 :       0.3333    0.0000    0.0000
  band No.  band energies     occupation 
     94       1.3856      2.00000
     95       1.5247      2.00000
     96       1.7768      2.00000
     97       4.2209      0.00000
     98       4.3628      0.00000
     99       4.9664      0.00000

 k-point     1 :       0.0000    0.0000    0.0000
  band No.  band energies     occupation 
     94       1.3448      2.00000
     95       1.4715      2.00000
     96       1.5738      2.00000
     97       3.9542      0.00000
     98       4.4470      0.00000
     99       4.8395      0.00000
```

The thin slab in HSE06, with its cycles, its levels at the two edges and its planar average:

```
       N       E                     dE             d eps       ncg     rms          rms(c)
DAV:   1    -0.504362045247E+02   -0.50436E+02   -0.48318E+00   840   0.207E+01    0.113E+01
DAV:   2    -0.505458528020E+02   -0.10965E+00   -0.77026E-01   780   0.377E+00    0.995E+00
DAV:   3    -0.505105055886E+02    0.35347E-01   -0.51846E-01   720   0.969E+00    0.240E+00
DAV:   4    -0.504989859742E+02    0.11520E-01   -0.80708E-02   840   0.299E+00    0.136E+00
DAV:   5    -0.504909686928E+02    0.80173E-02   -0.80961E-02   880   0.341E+00    0.588E-01
DAV:   6    -0.504923392898E+02   -0.13706E-02   -0.12187E-02   880   0.136E+00    0.200E-01
DAV:   7    -0.504924062234E+02   -0.66934E-04   -0.78018E-04   860   0.169E-01    0.163E-01
DAV:   8    -0.504923481544E+02    0.58069E-04   -0.31076E-04   840   0.204E-01    0.955E-02
DAV:   9    -0.504924506233E+02   -0.10247E-03   -0.56766E-04   840   0.254E-01    0.406E-02
DAV:  10    -0.504924717202E+02   -0.21097E-04   -0.39648E-05   880   0.484E-02    0.444E-02
DAV:  11    -0.504924821595E+02   -0.10439E-04   -0.16865E-05   700   0.529E-02    0.268E-02
DAV:  12    -0.504925053724E+02   -0.23213E-04   -0.41034E-05   760   0.604E-02    0.139E-02
DAV:  13    -0.504925253753E+02   -0.20003E-04   -0.69577E-06   580   0.250E-02    0.977E-03
DAV:  14    -0.504925351370E+02   -0.97617E-05   -0.36562E-06   540   0.144E-02    0.684E-03
DAV:  15    -0.504925509298E+02   -0.15793E-04   -0.69852E-07   400   0.117E-02    0.512E-03
DAV:  16    -0.504925742664E+02   -0.23337E-04   -0.23132E-06   400   0.150E-02    0.404E-03
DAV:  17    -0.504925831228E+02   -0.88564E-05   -0.13158E-06   480   0.124E-02    0.346E-03
DAV:  18    -0.504925880692E+02   -0.49464E-05   -0.75563E-07   460   0.113E-02    0.270E-03
DAV:  19    -0.504925985598E+02   -0.10491E-04   -0.13162E-06   400   0.121E-02    0.342E-03
DAV:  20    -0.504926029368E+02   -0.43770E-05   -0.12483E-06   460   0.136E-02    0.212E-03
DAV:  21    -0.504926033233E+02   -0.38653E-06   -0.73799E-07   420   0.103E-02
   1 F= -.50492603E+02 E0= -.50492603E+02  d E =-.224781E-16

 k-point     2 :       0.3333    0.0000    0.0000
  band No.  band energies     occupation 
     94      -4.1243      2.00000
     95      -4.0691      2.00000
     96      -3.9311      2.00000
     97      -0.6730      0.00000
     98      -0.4997      0.00000
     99       0.0445      0.00000

 k-point     1 :       0.0000    0.0000    0.0000
  band No.  band energies     occupation 
     94      -4.2699      2.00000
     95      -4.1790      2.00000
     96      -4.0823      2.00000
     97      -0.8455      0.00000
     98      -0.4035      0.00000
     99       0.0261      0.00000

−8.73 2.724; −8.23 2.725; −7.73 2.725; −7.23 2.725; −6.73 2.725; −6.23 2.725; −5.73 2.725; −5.23 2.724; −4.73 2.719; −4.23 2.696; −3.73 2.587; −3.23 2.089; −2.73 −0.304; −2.23 −7.192; −1.73 −10.292; −1.23 −6.202; −0.73 −3.466; −0.23 −6.912; 0.27 −6.318; 0.77 −3.514; 1.27 −7.121; 1.77 −9.863; 2.27 −5.614; 2.77 0.194; 3.27 2.221; 3.77 2.628; 4.27 2.715; 4.77 2.734; 5.27 2.738; 5.77 2.738; 6.27 2.738; 6.77 2.738; 7.27 2.738; 7.77 2.738; 8.27 2.738; 8.77 2.738
```

The crystal in HSE06:

```
       N       E                     dE             d eps       ncg     rms          rms(c)
DAV:   1    -0.502880026197E+02   -0.50288E+02   -0.45971E+00  2175   0.219E+01    0.108E+01
DAV:   2    -0.504097264102E+02   -0.12172E+00   -0.87706E-01  1800   0.401E+00    0.973E+00
DAV:   3    -0.503605836897E+02    0.49143E-01   -0.27371E-01  2100   0.805E+00    0.328E+00
DAV:   4    -0.503693230362E+02   -0.87393E-02   -0.76008E-02  1785   0.155E+00    0.127E+00
DAV:   5    -0.503592771623E+02    0.10046E-01   -0.34433E-02  1695   0.298E+00    0.339E-01
DAV:   6    -0.503609470476E+02   -0.16699E-02   -0.11343E-02  2190   0.707E-01    0.218E-01
DAV:   7    -0.503610005758E+02   -0.53528E-04   -0.66887E-04  2100   0.197E-01    0.156E-01
DAV:   8    -0.503609918036E+02    0.87723E-05   -0.12971E-04  2385   0.111E-01    0.642E-02
DAV:   9    -0.503610006726E+02   -0.88690E-05   -0.10728E-04  2175   0.121E-01    0.328E-02
DAV:  10    -0.503609998665E+02    0.80607E-06   -0.15880E-05  1635   0.234E-02
   1 F= -.50361000E+02 E0= -.50361000E+02  d E =-.198533E-13

 k-point     2 :       0.3333    0.0000    0.0000
  band No.  band energies     occupation 
     94       0.9378      2.00000
     95       1.0844      2.00000
     96       1.3531      2.00000
     97       4.4461      0.00000
     98       4.6006      0.00000
     99       5.2149      0.00000

 k-point     1 :       0.0000    0.0000    0.0000
  band No.  band energies     occupation 
     94       0.9104      2.00000
     95       1.0392      2.00000
     96       1.1378      2.00000
     97       4.1504      0.00000
     98       4.6930      0.00000
     99       5.0840      0.00000
```

| eV | r²SCAN+rVV10 | HSE06 |
| --- | --- | --- |
| Slab (3×1×1): vacuum level | 2.735 | 2.732 |
| Slab: highest filled level | −3.475 | −3.931 |
| Slab: their difference | 6.210 | 6.663 |
| Crystal (3×3×1): highest filled level | 1.777 | 1.353 |
| Crystal: lowest empty level | 3.954 | 4.150 |
| Crystal: gap on that mesh | 2.177 | 2.797 |

HSE06 changes the ionisation energy by 6.663 − 6.210 = +0.453 eV, and the gap by +0.620 eV, to 2.71. The electron affinity therefore changes by −0.167 eV. These changes are applied to every face, which assumes that the thin slab's levels respond as the crystal's do. As a test, the thin slab's own gap goes from 2.446 to 3.085 eV, a change that differs from the crystal's by 0.019 eV. That is taken as the error of the shift, though it tests the gap and not the valence top alone.

### The alignment

| Face | Ionisation energy, r²SCAN+rVV10 (eV) | Electron affinity (eV) | Ionisation energy, shifted by HSE06 (eV) | Electron affinity (eV) |
| --- | --- | --- | --- | --- |
| (0 1 −1) | 5.96 | 3.88 | 6.42 | 3.71 |
| (001) | 6.34 | 4.25 | 6.79 | 4.09 |
| (101) | 6.19 | 4.11 | 6.65 | 3.94 |

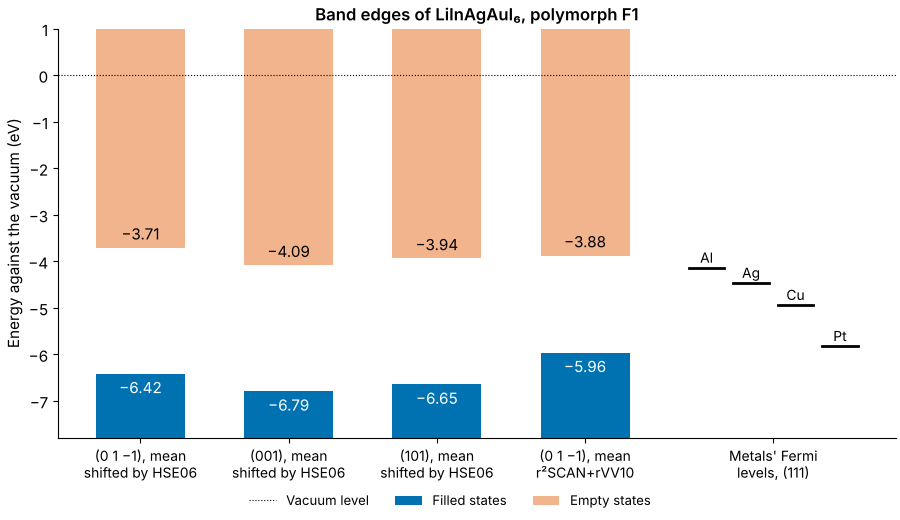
The band edges against the vacuum, face by face, beside the Fermi levels of metals as calculated in r²SCAN+rVV10. A mean is that of a slab's two unlike sides.

In r²SCAN+rVV10 the (0 1 −1) slab has no state as much as 0.15 eV inside the crystal's gap, on its k-mesh.

By the Schottky–Mott rule a metal of work function Φ has a barrier of Φ less the affinity for electrons, and of the ionisation energy less Φ for holes. A negative barrier means that carriers spill in. Real interfaces have states of their own, which draw the barriers toward a common value. The metals' work functions come from (111) slabs, calculated in r²SCAN+rVV10 by the same method. For each, the Fermi level and the planar average were:

```
Al, 9 layers, 20×20×1 mesh

 E-fermi :   4.0038     XC(G=0):  -7.6679     alpha+bet : -9.9940

−14.64 8.146; −13.14 8.146; −11.64 8.032; −10.14 3.371; −8.64 −3.695; −7.14 −11.490; −5.64 3.044; −4.14 −6.661; −2.64 −9.401; −1.14 3.188; 0.36 −9.142; 1.86 −6.858; 3.36 3.047; 4.86 −11.383; 6.36 −4.547; 7.86 2.814; 9.36 −13.411; 10.86 7.278; 12.36 8.130; 13.86 8.147; 15.36 8.145
```

So Al has 8.146 − (4.004) = 4.14 eV.

```
Ag, 9 layers, 20×20×1 mesh

 E-fermi :   3.0705     XC(G=0):  -8.9833     alpha+bet : -6.3007

−15.12 7.538; −13.62 7.537; −12.12 7.489; −10.62 5.384; −9.12 −10.134; −7.62 −4.396; −6.12 2.654; −4.62 −13.264; −3.12 0.235; −1.62 −0.237; −0.12 −13.071; 1.38 2.918; 2.88 −5.026; 4.38 −9.917; 5.88 3.656; 7.38 −9.875; 8.88 −4.741; 10.38 3.585; 11.88 7.450; 13.38 7.536; 14.88 7.538
```

So Ag has 7.538 − (3.070) = 4.47 eV.

```
Cu, 10 layers, 22×22×1 mesh

 E-fermi :   1.7365     XC(G=0):  -9.4817     alpha+bet : -7.3724

−14.81 6.679; −13.31 6.674; −11.81 6.627; −10.31 4.255; −8.81 −5.879; −7.31 −8.695; −5.81 −1.137; −4.31 0.255; −2.81 −7.567; −1.31 −7.301; 0.19 0.661; 1.69 −1.623; 3.19 −9.003; 4.69 −5.147; 6.19 1.355; 7.69 −3.765; 9.19 −9.046; 10.69 5.743; 12.19 6.656; 13.69 6.675; 15.19 6.680
```

So Cu has 6.679 − (1.736) = 4.94 eV.

```
Pt, 9 layers, 20×20×1 mesh

 E-fermi :   4.3449     XC(G=0): -10.1580     alpha+bet : -9.2344

−14.69 10.172; −13.19 10.170; −11.69 10.127; −10.19 6.765; −8.69 −10.223; −7.19 −10.721; −5.69 3.965; −4.19 −12.144; −2.69 −10.215; −1.19 3.995; 0.31 −12.902; 1.81 −9.117; 3.31 3.831; 4.81 −13.684; 6.31 −8.427; 7.81 4.113; 9.31 −14.334; 10.81 9.616; 12.31 10.164; 13.81 10.171; 15.31 10.172
```

So Pt has 10.172 − (4.345) = 5.83 eV.

The barriers are those on (0 1 −1), as the mean of its two sides, in the HSE06-shifted levels, whose ionisation energy is 6.42 eV and affinity 3.71 eV. Another face's differ as its edges do.

| Metal | Φ on (111) (eV) | Barrier for electrons (eV) | Barrier for holes (eV) |
| --- | --- | --- | --- |
| Al | 4.14 | 0.43 | 2.27 |
| Ag | 4.47 | 0.76 | 1.95 |
| Cu | 4.94 | 1.23 | 1.47 |
| Pt | 5.83 | 2.12 | 0.59 |

### Other orderings of this polymorph

#### S9

It stands for 29% of the weight at 300 K. For its crystal VASP printed:

```
 average (electrostatic) potential at core
       1 -43.7324       2 -43.6591       3 -96.4208       4 -96.4588       5 -82.2830
       6 -82.2743       7 -98.2431       8 -98.2213       9 -98.3200      10 -98.2361
      11 -98.2402      12 -98.5210      13 -98.3831      14 -98.3790      15 -98.2364
      16 -98.4555      17 -98.2258      18 -98.5608      19 -96.6570      20 -96.5179

 k-point    10 :       0.5000    0.0000    0.5000
  band No.  band energies     occupation 
     94       1.3428      2.00000
     95       1.4280      2.00000
     96       1.7303      2.00000
     97       4.0350      0.00000
     98       4.3156      0.00000
     99       4.9594      0.00000

 k-point     1 :       0.0000    0.0000    0.0000
  band No.  band energies     occupation 
     94       1.2658      2.00000
     95       1.4402      2.00000
     96       1.5321      2.00000
     97       3.8354      0.00000
     98       4.3442      0.00000
     99       4.7728      0.00000
```

With the k-points of its band structure as well, its valence top is 1.730 eV, and its gap is 2.101 eV.

##### The (0 1 −1) face of S9

The slab has 60 atoms in 3 repeats of the crystal, and as cut is 17.1 Å thick. No thicker one was run in DFT.

This is VASP's electrostatic energy of an electron, averaged over planes, on the slab's own zero. Each pair is a height above the slab's middle in Å and the energy in eV.

```
−15.25 4.763; −14.75 4.763; −14.25 4.762; −13.75 4.762; −13.25 4.761; −12.75 4.760; −12.25 4.759; −11.75 4.757; −11.25 4.750; −10.75 4.720; −10.25 4.578; −9.75 3.928; −9.25 0.903; −8.75 −5.748; −8.25 −7.798; −7.75 −3.491; −7.25 −1.914; −6.75 −5.184; −6.25 −3.695; −5.75 −1.401; −5.25 −5.998; −4.75 −7.788; −4.25 −2.504; −3.75 2.681; −3.25 3.593; −2.75 0.777; −2.25 −6.450; −1.75 −8.101; −1.25 −2.960; −0.75 −1.792; −0.25 −5.224; 0.25 −3.642; 0.75 −1.639; 1.25 −6.162; 1.75 −7.505; 2.25 −2.066; 2.75 2.685; 3.25 3.446; 3.75 −0.147; 4.25 −7.109; 4.75 −7.685; 5.25 −2.162; 5.75 −1.724; 6.25 −4.934; 6.75 −3.703; 7.25 −3.185; 7.75 −6.493; 8.25 −6.045; 8.75 −0.728; 9.25 2.737; 9.75 4.369; 10.25 4.717; 10.75 4.793; 11.25 4.809; 11.75 4.813; 12.25 4.814; 12.75 4.815; 13.25 4.816; 13.75 4.816; 14.25 4.817; 14.75 4.817; 15.25 4.818
```

The vacuum level, read 1.5 Å from the cell's edge, is 4.762 eV below the slab and 4.817 above it. It changes by 0.001 eV over the next 0.7 Å inward.

VASP printed the potential at each atom's core, and the levels at the k-points of the slab's highest filled one and its lowest empty one:

```
 average (electrostatic) potential at core
       1 -46.6649       2 -46.7095       3 -46.6306       4 -46.7073       5 -46.6248
       6 -46.6887       7 -99.3930       8 -99.4612       9 -99.3845      10 -99.4332
      11 -99.3641      12 -99.4239      13 -85.2599      14 -85.2562      15 -85.2529
      16 -85.2329      17 -85.2471      18 -85.1984      19-101.3997      20-101.5273
      21-101.2980      22-101.1580      23-101.1586      24-101.1816      25-101.2240
      26-101.2251      27-101.1972      28-101.3228      29-101.3884      30-101.5769
      31-101.4340      32-101.4963      33-101.3457      34-101.2161      35-101.1957
      36-101.2058      37-101.2111      38-101.2107      39-101.1766      40-101.2790
      41-101.3492      42-101.5288      43-101.4153      44-101.4473      45-101.3132
      46-101.2030      47-101.1514      48-101.1968      49-101.1668      50-101.1622
      51-101.1076      52-101.1903      53-101.3583      54-101.4344      55 -99.5351
      56 -99.6164      57 -99.4795      58 -99.6195      59 -99.4883      60 -99.6237

 k-point     2 :       0.3333    0.0000    0.0000
  band No.  band energies     occupation 
    286      -1.4360      2.00000
    287      -1.3689      2.00000
    288      -1.3282      2.00000
    289       1.1278      0.00000
    290       1.1572      0.00000
    291       1.1794      0.00000

 k-point     1 :       0.0000    0.0000    0.0000
  band No.  band energies     occupation 
    286      -1.5735      2.00000
    287      -1.4731      2.00000
    288      -1.4497      2.00000
    289       0.9304      0.00000
    290       1.0242      0.00000
    291       1.0489      0.00000
```

The potential at each atom's core, in eV, is compared with that at the same site of the crystal. The atoms marked as inner give the shift between the two zeros, and the others show how far the face's influence reaches.

| Atom | Height (Å) | In the slab | In the crystal | Shift | Inner |
| --- | --- | --- | --- | --- | --- |
| I 19 | −8.75 | −101.400 | −98.456 | −2.944 |  |
| I 20 | −8.50 | −101.527 | −98.521 | −3.006 |  |
| I 22 | −8.33 | −101.158 | −98.243 | −2.915 |  |
| I 24 | −8.32 | −101.182 | −98.236 | −2.946 |  |
| I 23 | −8.28 | −101.159 | −98.226 | −2.933 |  |
| I 21 | −8.23 | −101.298 | −98.383 | −2.915 |  |
| Au 55 | −6.77 | −99.535 | −96.518 | −3.017 |  |
| Li 2 | −6.73 | −46.709 | −43.732 | −2.977 |  |
| Li 1 | −6.66 | −46.665 | −43.659 | −3.006 |  |
| Ag 8 | −6.65 | −99.461 | −96.459 | −3.002 |  |
| In 13 | −6.62 | −85.260 | −82.283 | −2.977 |  |
| In 14 | −6.57 | −85.256 | −82.274 | −2.982 |  |
| Ag 7 | −6.56 | −99.393 | −96.421 | −2.972 |  |
| Au 56 | −6.55 | −99.616 | −96.657 | −2.959 |  |
| I 29 | −4.97 | −101.388 | −98.379 | −3.009 |  |
| I 25 | −4.96 | −101.224 | −98.240 | −2.984 |  |
| I 27 | −4.92 | −101.197 | −98.221 | −2.976 |  |
| I 26 | −4.89 | −101.225 | −98.236 | −2.989 |  |
| I 28 | −4.84 | −101.323 | −98.320 | −3.003 |  |
| I 30 | −4.46 | −101.577 | −98.561 | −3.016 |  |
| I 31 | −2.07 | −101.434 | −98.456 | −2.978 | yes |
| I 32 | −1.95 | −101.496 | −98.521 | −2.975 | yes |
| I 33 | −1.90 | −101.346 | −98.383 | −2.963 | yes |
| I 34 | −1.90 | −101.216 | −98.243 | −2.973 | yes |
| I 35 | −1.87 | −101.196 | −98.226 | −2.970 | yes |
| I 36 | −1.87 | −101.206 | −98.236 | −2.970 | yes |
| In 15 | −0.19 | −85.253 | −82.283 | −2.970 | yes |
| Ag 9 | −0.18 | −99.385 | −96.421 | −2.964 | yes |
| Li 3 | −0.17 | −46.631 | −43.659 | −2.971 | yes |
| Li 4 | −0.17 | −46.707 | −43.732 | −2.975 | yes |
| In 16 | −0.16 | −85.233 | −82.274 | −2.959 | yes |
| Au 57 | −0.15 | −99.480 | −96.518 | −2.962 | yes |
| Ag 10 | −0.11 | −99.433 | −96.459 | −2.974 | yes |
| Au 58 | −0.04 | −99.620 | −96.657 | −2.963 | yes |
| I 37 | 1.50 | −101.211 | −98.240 | −2.971 | yes |
| I 38 | 1.53 | −101.211 | −98.236 | −2.974 | yes |
| I 39 | 1.54 | −101.177 | −98.221 | −2.955 | yes |
| I 40 | 1.54 | −101.279 | −98.320 | −2.959 | yes |
| I 41 | 1.64 | −101.349 | −98.379 | −2.970 | yes |
| I 42 | 2.07 | −101.529 | −98.561 | −2.968 | yes |
| I 43 | 4.42 | −101.415 | −98.456 | −2.960 |  |
| I 47 | 4.46 | −101.151 | −98.226 | −2.926 |  |
| I 48 | 4.48 | −101.197 | −98.236 | −2.961 |  |
| I 45 | 4.53 | −101.313 | −98.383 | −2.930 |  |
| I 46 | 4.53 | −101.203 | −98.243 | −2.960 |  |
| I 44 | 4.66 | −101.447 | −98.521 | −2.926 |  |
| Li 5 | 6.10 | −46.625 | −43.659 | −2.966 |  |
| In 18 | 6.19 | −85.198 | −82.274 | −2.924 |  |
| In 17 | 6.19 | −85.247 | −82.283 | −2.964 |  |
| Li 6 | 6.22 | −46.689 | −43.732 | −2.956 |  |
| Au 59 | 6.36 | −99.488 | −96.518 | −2.970 |  |
| Ag 11 | 6.38 | −99.364 | −96.421 | −2.943 |  |
| Ag 12 | 6.51 | −99.424 | −96.459 | −2.965 |  |
| Au 60 | 6.59 | −99.624 | −96.657 | −2.967 |  |
| I 51 | 7.83 | −101.108 | −98.221 | −2.886 |  |
| I 50 | 7.86 | −101.162 | −98.236 | −2.926 |  |
| I 49 | 7.86 | −101.167 | −98.240 | −2.927 |  |
| I 52 | 7.94 | −101.190 | −98.320 | −2.870 |  |
| I 53 | 8.16 | −101.358 | −98.379 | −2.979 |  |
| I 54 | 8.73 | −101.434 | −98.561 | −2.874 |  |

The 20 inner atoms' mean shift is −2.968 eV, with a scatter of 0.006 about a slope that, if it went on, would drop 0.01 eV from the middle to a side.

So the crystal's valence top lies at 1.730 + (−2.968) = −1.238 eV on the slab's zero. The ionisation energy is 4.790 − (−1.238) = 6.027 eV, as the mean of 6.00 below and 6.05 above. The electron affinity is that less the gap, 6.027 − 2.101 = 3.926 eV.

At each point of the relaxation the driver returned the mean vacuum level and the held cores' mean potential, in eV.

| Point | Vacuum | Cores | Difference |
| --- | --- | --- | --- |
| 1 | 4.788 | −93.867 | 98.655 |
| 2 | 4.789 | −93.869 | 98.658 |

For both energies the error in eV is 0.006 for the inner cores' scatter, 0.013 for the field inside and 0.003 for the last step of the relaxation, which combine as √(0.006² + 0.013² + 0.003²) = 0.015. The slab's highest filled level lies 0.09 eV below the crystal's valence top. Within the atoms' spheres it is 56% I p, 21% Ag d and 19% Au d, with 13% on the 40% of the atoms that lie within 2.5 Å of the outermost. The slab's lowest empty level lies 0.07 eV above the crystal's conduction bottom. Within the atoms' spheres it is 45% In s, 37% I p and 9% I s, with 35% on the 40% of the atoms that lie within 2.5 Å of the outermost.

These are the states per eV and atom near the edges, by slices of height in Å. Energies are in eV from the crystal's valence top.

| Energy | −8.7 to −6.2 | −6.2 to −3.7 | −3.7 to −1.2 | −1.2 to 1.2 | 1.2 to 3.7 | 3.7 to 6.2 | 6.2 to 8.7 |
| --- | --- | --- | --- | --- | --- | --- | --- |
| −2.49 | 1.184 | 1.043 | 0.682 | 1.279 | 0.644 | 0.912 | 1.056 |
| −2.29 | 1.085 | 0.942 | 0.607 | 1.274 | 0.563 | 0.963 | 1.113 |
| −2.09 | 0.949 | 0.901 | 0.703 | 1.324 | 0.651 | 0.928 | 1.016 |
| −1.89 | 0.870 | 0.866 | 0.889 | 1.009 | 0.904 | 0.842 | 0.941 |
| −1.69 | 1.067 | 0.994 | 0.990 | 0.869 | 1.001 | 0.896 | 1.034 |
| −1.49 | 0.906 | 0.798 | 0.921 | 0.696 | 0.971 | 0.779 | 1.061 |
| −1.29 | 0.743 | 0.846 | 0.891 | 0.616 | 0.955 | 0.730 | 0.867 |
| −1.09 | 0.776 | 0.960 | 0.954 | 0.666 | 1.069 | 0.739 | 0.772 |
| −0.89 | 0.759 | 0.917 | 1.046 | 0.740 | 1.154 | 0.848 | 0.874 |
| −0.69 | 0.708 | 0.723 | 0.826 | 0.599 | 0.847 | 0.666 | 0.702 |
| −0.49 | 0.555 | 0.491 | 0.550 | 0.467 | 0.523 | 0.541 | 0.593 |
| −0.29 | 0.509 | 0.500 | 0.499 | 0.496 | 0.494 | 0.557 | 0.569 |
| −0.09 | 0.133 | 0.157 | 0.256 | 0.302 | 0.335 | 0.240 | 0.226 |
| 0.11 | 0.004 | 0.006 | 0.018 | 0.024 | 0.026 | 0.011 | 0.010 |
| 0.31 | 0.000 | 0.000 | 0.000 | 0.000 | 0.000 | 0.000 | 0.000 |
| 0.51 | 0.000 | 0.000 | 0.000 | 0.000 | 0.000 | 0.000 | 0.000 |
| 0.71 | 0.000 | 0.000 | 0.000 | 0.000 | 0.000 | 0.000 | 0.000 |
| 0.91 | 0.000 | 0.000 | 0.000 | 0.000 | 0.000 | 0.000 | 0.000 |
| 1.11 | 0.000 | 0.000 | 0.000 | 0.000 | 0.000 | 0.000 | 0.000 |
| 1.31 | 0.000 | 0.000 | 0.000 | 0.000 | 0.000 | 0.000 | 0.000 |
| 1.51 | 0.000 | 0.000 | 0.000 | 0.000 | 0.000 | 0.000 | 0.000 |
| 1.71 | 0.000 | 0.000 | 0.000 | 0.000 | 0.000 | 0.000 | 0.000 |
| 1.91 | 0.001 | 0.001 | 0.001 | 0.002 | 0.001 | 0.001 | 0.001 |
| 2.11 | 0.052 | 0.051 | 0.044 | 0.060 | 0.037 | 0.036 | 0.033 |
| 2.31 | 0.229 | 0.228 | 0.200 | 0.277 | 0.179 | 0.223 | 0.195 |
| 2.51 | 0.346 | 0.344 | 0.297 | 0.405 | 0.276 | 0.368 | 0.325 |
| 2.71 | 0.121 | 0.119 | 0.084 | 0.110 | 0.092 | 0.171 | 0.155 |
| 2.91 | 0.106 | 0.097 | 0.064 | 0.063 | 0.068 | 0.095 | 0.108 |
| 3.11 | 0.157 | 0.146 | 0.151 | 0.157 | 0.153 | 0.152 | 0.170 |
| 3.31 | 0.026 | 0.025 | 0.072 | 0.087 | 0.071 | 0.036 | 0.038 |
| 3.51 | 0.102 | 0.090 | 0.106 | 0.125 | 0.111 | 0.137 | 0.146 |
| 3.71 | 0.219 | 0.198 | 0.121 | 0.121 | 0.096 | 0.095 | 0.096 |
| 3.91 | 0.134 | 0.128 | 0.140 | 0.160 | 0.130 | 0.134 | 0.139 |
| 4.11 | 0.073 | 0.072 | 0.090 | 0.123 | 0.094 | 0.127 | 0.132 |
| 4.31 | 0.141 | 0.142 | 0.145 | 0.184 | 0.137 | 0.144 | 0.147 |
| 4.51 | 0.161 | 0.163 | 0.147 | 0.194 | 0.135 | 0.133 | 0.127 |

Over the lowest such faces of the orderings F1-1 and S9, which stand for 98% of the weight at 300 K, the ionisation energy averages 6.43 eV with a spread of 0.03, and the affinity 3.73 eV with a spread of 0.02, with the same correction from HSE06 for each. The weighted means are (0.695 × 6.416 + 0.288 × 6.480)/0.983 = 6.435 and (0.695 × 3.711 + 0.288 × 3.760)/0.983 = 3.725 eV.

### Wall times

VASP, r²SCAN+rVV10: the crystal of 20 atoms on a 4×3×2 mesh took 13 minutes on a machine with 16 CPU cores. VASP, HSE06 and r²SCAN+rVV10 together: the crystal of 20 atoms on a 3×3×1 mesh took 14 minutes on a machine with 60 CPU cores. VASP, HSE06 and r²SCAN+rVV10 together: the thin slab of 20 atoms on a 3×1×1 mesh took 14 minutes on a machine with 60 CPU cores.

### Result

On (0 1 −1), the lowest of the faces that give band edges in DFT, the ionisation energy is 6.42 ± 0.03 eV and the electron affinity 3.71 ± 0.03 eV in the HSE06-shifted levels, with a gap of 2.71 eV. These are the means of its two unlike sides. The error in eV is 0.004 for the inner cores' scatter, 0.013 for the field inside, 0.000 for the last step of the relaxation, 0.021 for the mesh and 0.019 for the hybrid's shift, which combine as √(0.004² + 0.013² + 0.000² + 0.021² + 0.019²) = 0.031, and leaves out the functional's own. In r²SCAN+rVV10 they are 5.96 and 3.88 eV, which shows how much the functional matters. In the HSE06-shifted levels they are 6.79 and 4.09 eV on (001) and 6.65 and 3.94 eV on (101).

By the Schottky–Mott rule, which ignores the interface's own states, the barrier for electrons from Al is 0.43 eV, and that for holes from Pt is 0.59 eV. Water's redox levels weren't simulated, so nothing is claimed about splitting it.

### Limits

The faces are clean and in vacuum. Water, adsorbates or another termination add dipoles, which would move these levels. Spin–orbit coupling is left out, and would move an edge that lies on a heavy element.

## Adsorption of small molecules on LiInAgAuI₆, polymorph F1

### Set-up

The slabs are cut from F1-1, the ordering of polymorph F1 that stands for the most weight at 300 K, 69%. Its indices are those of the surface energies.

The adsorption energy is E = E_both − E_slab − E_molecule, which is negative where the molecule binds. It bears on how the crystal takes to air, and on its use as a sensor or a catalyst.

The face is (001), on its best cut. It is the upper side of the (001) slab, whose other side differs and isn't searched. It is in a slab of 40 atoms whose surface cell is 7.70 by 11.56 Å at 74.3°, with one molecule in it. The sites are searched in PET-MAD, an open machine-learned potential trained on r²SCAN, with the D3 dispersion correction added. In each try the molecule is turned at random, lowered at a random place until it touches, and relaxed together with 9 of the slab's atoms. Those over 4 Å under the top are held. Water is also started split, as OH and H. A molecule counts as split if its own bonds have changed. After each try the molecule is taken away and the face relaxed again. If that lies over 0.05 eV under the clean face, the molecule has also set off a change of the face, and E_slab is the changed face's energy. A try doesn't count if it gains over 6 eV, if it only swaps an H with the slab, or if the molecule or a piece of it ends over 4.5 Å from the slab.

### The search

PET-MAD returned −114.7486 eV for the clean slab, and the following for the molecules alone.

| Molecule | Energy (eV) | Bonds (Å) |
| --- | --- | --- |
| H₂O | −15.3019 | O–H 0.96, O–H 0.96 |
| CO₂ | −24.7570 | C–O 1.16, C–O 1.16 |
| CO | −16.0395 | O–C 1.13 |
| NH₃ | −20.7768 | N–H 1.01, N–H 1.01, N–H 1.01 |

#### H₂O

The contacts are the shortest distance from each of the molecule's elements to the slab, and name the molecule's atom first. The height is its mean above the face's outermost atom.

| Started | Ended | Energy (eV) | E_slab (eV) | Adsorption energy (eV) | Its bonds (Å) | Closest contacts (Å) | Height (Å) | Face's largest move (Å) | Counts |
| --- | --- | --- | --- | --- | --- | --- | --- | --- | --- |
| whole | whole | −130.8551 | −114.7486 | −0.805 | O–H 0.97, O–H 0.97 | O–Li 1.88, H–Li 2.48 | 0.24 | 2.45 | yes |
| whole | whole | −130.7664 | −114.7486 | −0.716 | O–H 0.96, O–H 0.97 | O–Li 1.91, H–Li 2.50 | 0.54 | 1.70 | yes |
| whole | whole | −130.7178 | −114.7486 | −0.667 | O–H 0.96, O–H 0.97 | O–Li 1.92, H–Li 2.45 | 0.96 | 1.63 | yes |
| split | whole | −130.4084 | −114.7486 | −0.358 | O–H 0.97, O–H 0.97 | O–In 2.32, H–I 2.70 | −1.26 | 0.86 | yes |
| split | whole | −130.3851 | −114.7486 | −0.335 | O–H 0.96, O–H 0.98 | O–In 2.39, H–I 2.46 | 0.22 | 0.59 | yes |
| whole | whole | −130.3148 | −114.7486 | −0.264 | O–H 0.96, O–H 0.96 | H–I 3.08, O–Li 3.25 | −0.04 | 0.29 | yes, though still falling |
| split | whole | −130.2754 | −114.7486 | −0.225 | O–H 0.96, O–H 0.96 | H–I 3.25, O–I 3.54 | 0.65 | 0.14 | yes |
| whole | whole | −130.2721 | −114.7486 | −0.222 | O–H 0.96, O–H 0.96 | H–I 3.05, O–I 3.54 | 0.47 | 0.13 | yes |
| split | whole | −130.2712 | −114.7486 | −0.221 | O–H 0.96, O–H 0.96 | H–I 3.15, O–I 3.51 | 0.39 | 0.21 | yes |
| whole | whole | −130.2672 | −114.7486 | −0.217 | O–H 0.96, O–H 0.96 | H–I 3.02, O–I 3.60 | 0.47 | 0.17 | yes |
| whole | whole | −130.2601 | −114.7486 | −0.210 | O–H 0.96, O–H 0.96 | H–I 3.34, O–I 3.65 | 0.62 | 0.13 | yes |
| whole | whole | −130.1992 | −114.7486 | −0.149 | O–H 0.96, O–H 0.96 | H–I 3.07, O–I 3.66 | 1.80 | 0.16 | yes |
| whole | whole | −130.1992 | −114.7486 | −0.149 | O–H 0.96, O–H 0.96 | H–I 3.06, O–I 3.56 | 1.89 | 0.16 | yes |
| whole | whole | −130.1784 | −114.7486 | −0.128 | O–H 0.96, O–H 0.96 | H–I 2.94, O–I 3.87 | 1.84 | 0.15 | yes |
| split | whole | −130.1658 | −114.7486 | −0.115 | O–H 0.96, O–H 0.96 | H–I 3.17, O–I 3.71 | 2.02 | 0.14 | yes |
| whole | whole | −130.1615 | −114.7486 | −0.111 | O–H 0.96, O–H 0.96 | H–I 3.03, O–I 3.97 | 3.64 | 0.10 | yes |
| whole | whole | −130.1604 | −114.7486 | −0.110 | O–H 0.96, O–H 0.96 | H–I 3.17, O–I 3.95 | 2.07 | 0.08 | yes |
| whole | whole | −130.1295 | −114.7486 | −0.079 | O–H 0.96, O–H 0.96 | H–I 3.11, O–I 3.98 | 2.77 | 0.07 | yes |
| whole | whole | −130.1045 | −114.7486 | −0.054 | O–H 0.96, O–H 0.96 | H–I 3.51, O–I 4.09 | 2.89 | 0.08 | yes |
| split | split | −129.4314 | −114.7486 | 0.619 | O–H 0.96 | H–I 1.67, O–Li 1.87 | −2.28 | 4.34 | yes |
| split | split | −128.9761 | −114.7486 | 1.074 | O–H 0.96 | H–I 1.73, O–Li 1.81 | −1.57 | 1.31 | yes |
| split | split | −128.6170 | −114.7486 | 1.434 | O–H 0.96 | H–I 1.85, O–In 2.02 | −1.08 | 1.09 | yes |
| split | split | −128.4830 | −114.7486 | 1.567 | O–H 0.96 | H–I 1.67, O–Li 1.79 | −1.39 | 2.42 | yes |
| split | split | −128.3016 | −114.7486 | 1.749 | O–H 0.97 | H–I 1.63, O–In 2.03 | −0.16 | 0.73 | yes, though still falling |
| split | split | −126.8367 | −114.7486 | 3.214 | O–H 0.97 | H–I 1.65, O–I 2.20 | −0.94 | 0.95 | yes |
| split | split | −126.7621 | −114.7486 | 3.288 | O–H 1.05 | H–I 1.95, O–I 2.42 | −0.27 | 1.46 | yes, though still falling |
| split | split | −126.5339 | −114.7486 | 3.517 | O–H 0.97 | H–I 1.65, O–I 2.16 | 0.21 | 0.74 | yes |
| split | split | −126.4822 | −114.7486 | 3.568 | O–H 0.97 | H–I 1.62, O–I 2.18 | 1.10 | 0.55 | yes |

#### CO₂

| Started | Ended | Energy (eV) | E_slab (eV) | Adsorption energy (eV) | Its bonds (Å) | Closest contacts (Å) | Height (Å) | Face's largest move (Å) | Counts |
| --- | --- | --- | --- | --- | --- | --- | --- | --- | --- |
| whole | whole | −139.8084 | −114.7486 | −0.303 | C–O 1.16, C–O 1.16 | O–I 3.66, C–I 3.76 | 1.37 | 0.15 | yes |
| whole | whole | −139.7936 | −114.7486 | −0.288 | C–O 1.16, C–O 1.16 | O–I 3.65, C–I 3.73 | 1.45 | 0.07 | yes |
| whole | whole | −139.7876 | −114.7486 | −0.282 | C–O 1.16, C–O 1.16 | O–I 3.58, C–I 3.85 | 1.10 | 0.10 | yes |
| whole | whole | −139.7858 | −114.7486 | −0.280 | C–O 1.16, C–O 1.16 | C–I 3.66, O–I 3.79 | 1.73 | 0.09 | yes |
| whole | whole | −139.7712 | −114.7486 | −0.266 | C–O 1.16, C–O 1.16 | C–I 3.74, O–I 3.88 | 2.13 | 0.11 | yes |
| whole | whole | −139.7706 | −114.7486 | −0.265 | C–O 1.16, C–O 1.16 | O–I 3.82, C–I 3.93 | 1.78 | 0.09 | yes |
| whole | whole | −139.7664 | −114.7486 | −0.261 | C–O 1.16, C–O 1.16 | O–I 4.13, C–I 4.22 | 4.14 | 0.08 | yes |
| whole | whole | −139.7585 | −114.7486 | −0.253 | C–O 1.16, C–O 1.16 | O–I 4.05, C–I 4.12 | 3.38 | 0.07 | yes |
| whole | whole | −139.7424 | −114.7486 | −0.237 | C–O 1.16, C–O 1.16 | O–I 3.61, C–I 3.92 | 2.66 | 0.05 | yes |
| whole | whole | −139.7411 | −114.7486 | −0.236 | C–O 1.16, C–O 1.16 | O–I 3.86, C–I 3.89 | 2.60 | 0.09 | yes |
| whole | whole | −139.7374 | −114.7486 | −0.232 | C–O 1.16, C–O 1.16 | O–I 3.88, C–I 4.28 | 2.70 | 0.06 | yes |
| whole | whole | −139.7359 | −114.7486 | −0.230 | C–O 1.16, C–O 1.16 | O–I 3.86, C–I 4.24 | 2.73 | 0.06 | yes |
| whole | whole | −139.7348 | −114.7486 | −0.229 | C–O 1.16, C–O 1.16 | C–I 3.78, O–I 3.92 | 2.31 | 0.11 | yes |
| whole | whole | −139.7200 | −114.7486 | −0.214 | C–O 1.16, C–O 1.16 | O–I 3.65, C–I 3.69 | 3.03 | 0.11 | yes |

#### CO

| Started | Ended | Energy (eV) | E_slab (eV) | Adsorption energy (eV) | Its bonds (Å) | Closest contacts (Å) | Height (Å) | Face's largest move (Å) | Counts |
| --- | --- | --- | --- | --- | --- | --- | --- | --- | --- |
| whole | whole | −130.9264 | −114.7486 | −0.138 | O–C 1.13 | O–I 3.70, C–I 3.91 | 0.85 | 0.16 | yes |
| whole | whole | −130.9223 | −114.7486 | −0.134 | O–C 1.13 | O–I 3.76, C–I 3.94 | 0.99 | 0.09 | yes |
| whole | whole | −130.9013 | −114.7486 | −0.113 | O–C 1.13 | O–I 3.87, C–I 3.96 | 1.31 | 0.11 | yes |
| whole | whole | −130.9010 | −114.7486 | −0.113 | O–C 1.13 | C–I 4.12, O–I 4.35 | 2.82 | 0.05 | yes |
| whole | whole | −130.8984 | −114.7486 | −0.110 | O–C 1.13 | C–I 3.80, O–I 4.51 | 1.44 | 0.08 | yes |
| whole | whole | −130.8956 | −114.7486 | −0.108 | O–C 1.13 | C–I 4.20, O–I 4.50 | 3.58 | 0.05 | yes |
| whole | whole | −130.8845 | −114.7486 | −0.097 | O–C 1.13 | O–I 4.19, C–I 4.54 | 4.20 | 0.05 | yes |
| whole | whole | −130.8834 | −114.7486 | −0.095 | O–C 1.13 | O–I 3.89, C–I 4.01 | 2.39 | 0.09 | yes |
| whole | whole | −130.8762 | −114.7486 | −0.088 | O–C 1.13 | C–I 3.79, O–I 4.04 | 3.10 | 0.08 | yes |
| whole | whole | −130.8741 | −114.7486 | −0.086 | O–C 1.13 | C–I 3.87, O–I 4.11 | 2.32 | 0.07 | yes |
| whole | whole | −130.8672 | −114.7486 | −0.079 | O–C 1.13 | C–I 3.71, O–I 4.31 | 2.13 | 0.12 | yes |
| whole | whole | −130.8648 | −114.7486 | −0.077 | O–C 1.13 | C–I 3.87, O–I 4.06 | 2.01 | 0.08 | yes |
| whole | whole | −130.8614 | −114.7486 | −0.073 | O–C 1.13 | C–I 3.84, O–I 4.12 | 2.41 | 0.10 | yes |
| whole | whole | −130.8573 | −114.7486 | −0.069 | O–C 1.13 | C–I 3.84, O–I 4.25 | 2.98 | 0.15 | yes |

#### NH₃

| Started | Ended | Energy (eV) | E_slab (eV) | Adsorption energy (eV) | Its bonds (Å) | Closest contacts (Å) | Height (Å) | Face's largest move (Å) | Counts |
| --- | --- | --- | --- | --- | --- | --- | --- | --- | --- |
| whole | whole | −136.4199 | −114.7486 | −0.895 | N–H 1.01, N–H 1.01, N–H 1.02 | N–Li 2.02, H–Li 2.55 | 0.54 | 2.26 | yes |
| whole | whole | −135.8125 | −114.7486 | −0.287 | N–H 1.01, N–H 1.01, N–H 1.01 | H–I 3.23, N–I 3.51 | 0.50 | 0.16 | yes |
| whole | whole | −135.7585 | −114.7486 | −0.233 | N–H 1.01, N–H 1.01, N–H 1.01 | H–I 3.35, N–I 3.54 | 0.94 | 0.19 | yes |
| whole | whole | −135.7164 | −114.7486 | −0.191 | N–H 1.01, N–H 1.01, N–H 1.01 | H–I 3.22, N–I 3.85 | 0.97 | 0.06 | yes |
| whole | whole | −135.6962 | −114.7486 | −0.171 | N–H 1.01, N–H 1.01, N–H 1.01 | H–I 3.37, N–I 4.07 | 2.07 | 0.03 | yes |
| whole | whole | −135.6785 | −114.7486 | −0.153 | N–H 1.01, N–H 1.01, N–H 1.01 | H–I 3.41, N–I 4.12 | 1.12 | 0.11 | yes |
| whole | whole | −135.6723 | −114.7486 | −0.147 | N–H 1.01, N–H 1.01, N–H 1.01 | H–I 3.51, N–I 4.25 | 2.57 | 0.09 | yes |
| whole | whole | −135.6608 | −114.7486 | −0.135 | N–H 1.01, N–H 1.01, N–H 1.01 | H–I 3.37, N–I 4.05 | 2.29 | 0.09 | yes |
| whole | whole | −135.6466 | −114.7486 | −0.121 | N–H 1.01, N–H 1.01, N–H 1.01 | H–I 3.64, N–I 4.27 | 3.12 | 0.10 | yes |
| whole | whole | −135.6405 | −114.7486 | −0.115 | N–H 1.01, N–H 1.01, N–H 1.01 | H–I 3.63, N–I 4.37 | 2.49 | 0.16 | yes |
| whole | whole | −135.6322 | −114.7486 | −0.107 | N–H 1.01, N–H 1.01, N–H 1.01 | H–I 3.51, N–I 3.71 | 2.19 | 0.15 | yes |
| whole | whole | −135.6178 | −114.7486 | −0.092 | N–H 1.01, N–H 1.01, N–H 1.01 | H–I 3.57, N–I 4.13 | 3.83 | 0.06 | yes |
| whole | whole | −135.6109 | −114.7486 | −0.086 | N–H 1.01, N–H 1.01, N–H 1.01 | H–I 3.15, N–I 4.16 | 3.39 | 0.16 | yes |
| whole | whole | −135.5967 | −114.7486 | −0.071 | N–H 1.01, N–H 1.01, N–H 1.01 | H–I 3.22, N–I 4.23 | 3.47 | 0.07 | yes |

For the most strongly bound try, NH₃, E = −136.4199 − (−114.7486) − (−20.7768) = −0.895 eV. The whole search took 6 minutes on a machine with 60 CPU cores.

### The check in DFT

These lowest tries are run as they are in r²SCAN+rVV10, with a dipole correction, a 600 eV cutoff and a 2×2×1 mesh. Forces remain, since DFT relaxes nothing here and the held atoms never moved. For the clean slab VASP printed:

```
       N       E                     dE             d eps       ncg     rms          rms(c)
DAV:   1    -0.983472494792E+03   -0.98347E+03   -0.88043E+00  3195   0.175E+01    0.751E+00
DAV:   2    -0.983545205530E+03   -0.72711E-01   -0.22005E+00  3825   0.875E+00    0.682E+00
DAV:   3    -0.983501334729E+03    0.43871E-01   -0.17630E-01  3840   0.323E+00    0.547E+00
DAV:   4    -0.983468769407E+03    0.32565E-01   -0.99797E-02  3840   0.385E+00    0.527E-01
DAV:   5    -0.983484049657E+03   -0.15280E-01   -0.16010E-01  3720   0.117E+00    0.122E+00
DAV:   6    -0.983484213245E+03   -0.16359E-03   -0.80157E-03  3825   0.448E-01    0.122E+00
DAV:   7    -0.983484314348E+03   -0.10110E-03   -0.80419E-04  3225   0.148E-01    0.133E+00
DAV:   8    -0.983481602853E+03    0.27115E-02   -0.79438E-03  3330   0.892E-01    0.599E-01
DAV:   9    -0.983482581582E+03   -0.97873E-03   -0.81703E-03  3735   0.242E-01    0.573E-01
DAV:  10    -0.983482603000E+03   -0.21418E-04   -0.30282E-04  2715   0.124E-01
   1 F= -.98348260E+03 E0= -.98348260E+03  d E =-.477506E-96

  FREE ENERGIE OF THE ION-ELECTRON SYSTEM (eV)
  ---------------------------------------------------
  free  energy   TOTEN  =      -983.48260300 eV

  energy  without entropy=     -983.48260300  energy(sigma->0) =     -983.48260300

 dipolmoment           0.000000      0.000000      0.025397 electrons x Angstroem
```

With NH₃:

```
       N       E                     dE             d eps       ncg     rms          rms(c)
DAV:   1    -0.100455467111E+04   -0.10046E+04   -0.95206E+00  3150   0.140E+01    0.803E+00
DAV:   2    -0.100458588085E+04   -0.31210E-01   -0.10278E+00  3840   0.655E+00    0.644E+00
DAV:   3    -0.100457196183E+04    0.13919E-01   -0.16592E-01  3840   0.361E+00    0.316E+00
DAV:   4    -0.100457815255E+04   -0.61907E-02   -0.98718E-02  3690   0.151E+00    0.678E-01
DAV:   5    -0.100457804116E+04    0.11139E-03   -0.14807E-02  3570   0.844E-01    0.544E-01
DAV:   6    -0.100457824917E+04   -0.20801E-03   -0.30341E-03  3780   0.297E-01    0.325E-01
DAV:   7    -0.100457848650E+04   -0.23733E-03   -0.56002E-04  3075   0.183E-01    0.866E-02
DAV:   8    -0.100457866161E+04   -0.17511E-03   -0.38549E-04  2670   0.115E-01    0.872E-02
DAV:   9    -0.100457869127E+04   -0.29660E-04   -0.51748E-05  1530   0.726E-02
   1 F= -.10045787E+04 E0= -.10045787E+04  d E =-.567490E-14

  FREE ENERGIE OF THE ION-ELECTRON SYSTEM (eV)
  ---------------------------------------------------
  free  energy   TOTEN  =     -1004.57869127 eV

  energy  without entropy=    -1004.57869127  energy(sigma->0) =    -1004.57869127

 dipolmoment           0.000000      0.000000     -0.263485 electrons x Angstroem

 POSITION                                       TOTAL-FORCE (eV/Angst)
 -----------------------------------------------------------------------------------
     -2.41141      5.48923     24.55813        -0.039945      0.062399     -0.019371
     -1.83691      4.13210     25.25205        -0.003205     -0.054048      0.104018
     -0.86437      5.03049     24.31423         0.049371      0.041176     -0.039992
     -0.18284      2.82426      9.92188        -0.000340      0.003092     -0.024084
     -3.29392     11.57413     13.06260         0.013004      0.051690      0.064444
     -0.20267      4.45226     13.06260         0.009910      0.003350      0.037288
     -2.34649      3.54092     22.82310         0.017737      0.017352      0.045985
     -1.81421      4.68200     24.40130        -0.022249     -0.074094     -0.043943
     -5.69422      5.93305     16.20878         0.024588     -0.001808     -0.022509
      0.32135      5.93305     16.20878         0.018994     -0.009065      0.003496
     -6.47392      7.02374     18.90822        -0.006937     -0.009392     -0.002958
     -0.45835      7.02374     18.90822         0.083680      0.042735     -0.099499
     -5.86908     10.11939     10.12973        -0.027718      0.026322     -0.014120
     -3.59617      2.97338     10.10652        -0.017999      0.017594      0.021032
     -3.45336      8.47951     21.93548         0.027737     -0.085578     -0.039684
      0.03393      1.31636     21.99223        -0.000079     -0.037034     -0.021956
     -4.95615      4.00186      8.05718        -0.008812     -0.031463     -0.008652
     -7.53103     10.81958      8.04860         0.005381     -0.013179     -0.005089
     -4.49910      7.88542      9.61853        -0.002034      0.051761     -0.048403
      0.94290      7.97092      9.42945         0.000604     -0.053619     -0.025623
     -4.79301     12.47953     10.97865         0.008034     -0.013794      0.018322
     -1.72778      5.00034     10.78811        -0.014441     -0.005443      0.011648
     -1.76834      9.37517     12.51168        -0.004910     -0.012411     -0.023188
     -7.71732      9.39395     12.18550         0.002002      0.006357      0.006237
     -4.84298      6.81432     13.57357         0.033643     -0.047552      0.018834
      1.17258      6.81432     13.57357        -0.024952     -0.023136     -0.067479
     -4.41565     10.69160     15.47187        -0.040042     -0.002112     -0.018059
     -1.32440      3.56973     15.47187         0.031184     -0.012794     -0.068699
     -1.43960      8.31162     16.54135         0.069953      0.020323      0.054041
     -7.45517      8.31162     16.54135        -0.026508      0.014644     -0.038043
     -4.62726      4.80557     18.63695         0.004695     -0.029177      0.032705
      1.38831      4.80557     18.63695        -0.048103      0.056124      0.031604
     -4.73551      9.27365     19.62725         0.027303     -0.067011      0.132729
     -1.60669      2.15236     19.90184        -0.102881      0.041604     -0.039164
     -1.74288      6.35447     21.29729         0.009129      0.073075      0.027093
     -7.72032      6.18304     21.31028        -0.024895      0.087528      0.014952
     -2.15010     10.76810     22.70403         0.009733     -0.013508      0.021875
     -7.65558     10.64982     22.64280        -0.006272     -0.011579      0.021624
     -4.77516      7.52753     24.09090        -0.013241      0.013457      0.011446
      1.16844      7.99194     24.03518         0.024217     -0.016263      0.001071
     -3.16629      5.23235     14.74235        -0.008704      0.010936      0.014219
     -6.25754     12.35422     14.74235        -0.001924     -0.004994      0.012951
     -3.04097      6.50235     17.47686        -0.016344     -0.012857     -0.027610
     -6.13222     13.62422     17.47686        -0.008364      0.000395     -0.009488
 -----------------------------------------------------------------------------------
    total drift:                               -0.040898      0.026298      0.044579
```

For NH₃ alone:

```
  FREE ENERGIE OF THE ION-ELECTRON SYSTEM (eV)
  ---------------------------------------------------
  free  energy   TOTEN  =       -20.19720939 eV

  energy  without entropy=      -20.19720939  energy(sigma->0) =      -20.19720939
```

So E = −1004.5787 − (−983.4826) − (−20.1972) = −0.899 eV, against PET-MAD's −0.895. The largest force on the molecule's atoms is 0.12 eV/Å.

With H₂O:

```
       N       E                     dE             d eps       ncg     rms          rms(c)
DAV:   1    -0.999629638075E+03   -0.99963E+03   -0.77523E+00  3270   0.272E+01    0.774E+00
DAV:   2    -0.999546401479E+03    0.83237E-01   -0.41154E+00  3810   0.122E+01    0.643E+00
DAV:   3    -0.999463590180E+03    0.82811E-01   -0.51494E-01  3825   0.531E+00    0.553E+00
DAV:   4    -0.999355962283E+03    0.10763E+00   -0.21595E-01  3810   0.882E+00    0.110E+00
DAV:   5    -0.999406935715E+03   -0.50973E-01   -0.57308E-01  3690   0.213E+00    0.192E+00
DAV:   6    -0.999399913240E+03    0.70225E-02   -0.40041E-02  3705   0.125E+00    0.175E+00
DAV:   7    -0.999398720264E+03    0.11930E-02   -0.92595E-03  3825   0.450E-01    0.113E+00
DAV:   8    -0.999392030793E+03    0.66895E-02   -0.83056E-03  3780   0.155E+00    0.247E-01
DAV:   9    -0.999394377772E+03   -0.23470E-02   -0.22875E-02  3615   0.353E-01    0.287E-01
DAV:  10    -0.999394435814E+03   -0.58042E-04   -0.11472E-03  3330   0.201E-01    0.225E-01
DAV:  11    -0.999394543924E+03   -0.10811E-03   -0.24691E-05  1500   0.866E-02    0.173E-01
DAV:  12    -0.999394793178E+03   -0.24925E-03   -0.27126E-04  2550   0.733E-02    0.160E-01
DAV:  13    -0.999394944659E+03   -0.15148E-03   -0.27215E-05  1500   0.131E-01    0.617E-02
DAV:  14    -0.999395150210E+03   -0.20555E-03   -0.56668E-04  2610   0.114E-01    0.603E-02
DAV:  15    -0.999395155695E+03   -0.54850E-05   -0.11871E-04  1860   0.832E-02
   1 F= -.99939516E+03 E0= -.99939516E+03  d E =-.698790E-23

  FREE ENERGIE OF THE ION-ELECTRON SYSTEM (eV)
  ---------------------------------------------------
  free  energy   TOTEN  =      -999.39515569 eV

  energy  without entropy=     -999.39515569  energy(sigma->0) =     -999.39515569

 dipolmoment           0.000000      0.000000     -0.249872 electrons x Angstroem

 POSITION                                       TOTAL-FORCE (eV/Angst)
 -----------------------------------------------------------------------------------
     -2.24993      5.53926     24.41959         0.023794      0.030189     -0.028711
     -0.91315      4.76796     24.24922        -0.018985      0.036873     -0.024079
     -0.18284      2.82426      9.92188         0.000642      0.003260     -0.022469
     -3.29392     11.57413     13.06260         0.012171      0.047843      0.058800
     -0.20267      4.45226     13.06260         0.009334     -0.002415      0.028761
     -2.74463      3.12020     23.97721         0.032494      0.013355      0.045697
     -1.83788      4.67046     24.52132        -0.017704     -0.074894      0.024657
     -5.69422      5.93305     16.20878         0.030041     -0.002254     -0.003195
      0.32135      5.93305     16.20878         0.019435     -0.007418      0.018649
     -6.47392      7.02374     18.90822        -0.025151     -0.038134      0.015173
     -0.45835      7.02374     18.90822         0.089867      0.057304     -0.071404
     -5.86908     10.11939     10.12973        -0.023377      0.024171     -0.015476
     -3.59617      2.97338     10.10652        -0.015328      0.019002      0.015893
     -3.36864      8.48836     21.89073         0.008135     -0.072873     -0.062815
     -0.02676      1.40048     22.01606        -0.032369     -0.042663     -0.035086
     -4.95615      4.00186      8.05718        -0.008126     -0.031331     -0.006649
     -7.53103     10.81958      8.04860         0.007365     -0.013219     -0.003703
     -4.49910      7.88542      9.61853        -0.001087      0.052512     -0.048726
      0.94290      7.97092      9.42945         0.000697     -0.052791     -0.025788
     -4.79301     12.47953     10.97865         0.008974     -0.014365      0.016970
     -1.72778      5.00034     10.78811        -0.014063     -0.005709      0.010878
     -1.76834      9.37517     12.51168        -0.004659     -0.011897     -0.024792
     -7.71732      9.39395     12.18550         0.002985      0.007096      0.004858
     -4.84298      6.81432     13.57357         0.034387     -0.045407      0.015037
      1.17258      6.81432     13.57357        -0.023511     -0.021310     -0.067820
     -4.41565     10.69160     15.47187        -0.038843     -0.004147     -0.018350
     -1.32440      3.56973     15.47187         0.033113     -0.012664     -0.063327
     -1.43960      8.31162     16.54135         0.073452      0.022969      0.061418
     -7.45517      8.31162     16.54135        -0.020740      0.014058     -0.032775
     -4.62726      4.80557     18.63695        -0.002406      0.004018      0.008763
      1.38831      4.80557     18.63695        -0.014466      0.034335      0.061733
     -4.73551      9.27365     19.62725         0.042931     -0.020798      0.209552
     -1.60669      2.15236     19.90184        -0.098301     -0.005417     -0.108405
     -1.72110      6.33493     21.30043         0.011976      0.079464     -0.001118
     -7.69533      6.29172     21.36619        -0.011094      0.067972      0.014918
     -2.01806     10.80165     22.54104         0.000737      0.010106      0.023199
      1.35423      3.58701     22.82635        -0.009516     -0.016761      0.021635
     -4.56001      7.58800     24.15207        -0.013316     -0.013038     -0.003171
      1.27482      7.76342     24.15341        -0.017089     -0.012639     -0.032589
     -3.16629      5.23235     14.74235        -0.007341      0.013851      0.026004
     -6.25754     12.35422     14.74235        -0.002912     -0.002888      0.023645
     -3.04097      6.50235     17.47686        -0.016752     -0.014128     -0.020321
     -6.13222     13.62422     17.47686        -0.005397      0.000780      0.014531
 -----------------------------------------------------------------------------------
    total drift:                               -0.077502      0.016006     -0.058079
```

For H₂O alone:

```
  FREE ENERGIE OF THE ION-ELECTRON SYSTEM (eV)
  ---------------------------------------------------
  free  energy   TOTEN  =       -15.06444121 eV

  energy  without entropy=      -15.06444121  energy(sigma->0) =      -15.06444121
```

So E = −999.3952 − (−983.4826) − (−15.0644) = −0.848 eV, against PET-MAD's −0.805. The largest force on the molecule's atoms is 0.08 eV/Å.

With CO₂:

```
       N       E                     dE             d eps       ncg     rms          rms(c)
DAV:   1    -0.100915561581E+04   -0.10092E+04   -0.83120E+00  3255   0.319E+01    0.747E+00
DAV:   2    -0.100887147151E+04    0.28414E+00   -0.42485E+00  3750   0.158E+01    0.647E+00
DAV:   3    -0.100890184402E+04   -0.30373E-01   -0.92339E-01  3750   0.500E+00    0.586E+00
DAV:   4    -0.100885528517E+04    0.46559E-01   -0.14587E-01  3795   0.459E+00    0.261E+00
DAV:   5    -0.100886272160E+04   -0.74364E-02   -0.21021E-01  3780   0.328E+00    0.145E+00
DAV:   6    -0.100886644950E+04   -0.37279E-02   -0.15282E-01  3525   0.218E+00    0.147E+00
DAV:   7    -0.100886783353E+04   -0.13840E-02   -0.19362E-02  3705   0.590E-01    0.135E+00
DAV:   8    -0.100886849156E+04   -0.65803E-03   -0.15252E-03  3390   0.433E-01    0.125E+00
DAV:   9    -0.100886903271E+04   -0.54114E-03   -0.79795E-03  3510   0.709E-01    0.745E-01
DAV:  10    -0.100886771699E+04    0.13157E-02   -0.24904E-03  3510   0.495E-01    0.465E-01
DAV:  11    -0.100886745902E+04    0.25797E-03   -0.25307E-03  3375   0.209E-01    0.356E-01
DAV:  12    -0.100886756541E+04   -0.10639E-03   -0.14647E-04  2160   0.942E-02    0.310E-01
DAV:  13    -0.100886740122E+04    0.16420E-03   -0.79709E-04  2895   0.252E-01    0.171E-01
DAV:  14    -0.100886751284E+04   -0.11162E-03   -0.11747E-03  3345   0.190E-01    0.770E-02
DAV:  15    -0.100886752938E+04   -0.16533E-04   -0.32565E-05  1320   0.579E-02
   1 F= -.10088675E+04 E0= -.10088675E+04  d E =-.197020E-51

  FREE ENERGIE OF THE ION-ELECTRON SYSTEM (eV)
  ---------------------------------------------------
  free  energy   TOTEN  =     -1008.86752938 eV

  energy  without entropy=    -1008.86752938  energy(sigma->0) =    -1008.86752938

 dipolmoment           0.000000      0.000000      0.055384 electrons x Angstroem

 POSITION                                       TOTAL-FORCE (eV/Angst)
 -----------------------------------------------------------------------------------
     -0.18284      2.82426      9.92188         0.001428      0.004424     -0.024541
     -3.29392     11.57413     13.06260         0.014391      0.052391      0.062410
     -0.20267      4.45226     13.06260         0.012897      0.004694      0.037164
     -0.21855      8.62408     22.14663        -0.007265     -0.020286     -0.004921
     -4.10386     11.54566     25.54518         0.007783     -0.040035      0.016351
     -3.49823     11.01923     26.38060         0.132508     -0.093417      0.141492
     -4.71328     12.07820     24.71359        -0.156215      0.117377     -0.169491
     -5.69422      5.93305     16.20878         0.028067      0.001122     -0.008390
      0.32135      5.93305     16.20878         0.030759     -0.010920      0.009616
     -6.47392      7.02374     18.90822         0.001100      0.010126     -0.065893
     -0.45835      7.02374     18.90822         0.014559     -0.035828      0.025679
     -5.86908     10.11939     10.12973        -0.023633      0.025715     -0.008572
     -3.59617      2.97338     10.10652        -0.018789      0.020442      0.022583
     -3.60948      8.54087     22.01335        -0.012261     -0.005917     -0.056822
      0.18243      1.48648     22.02040        -0.001890     -0.054044     -0.012025
     -4.95615      4.00186      8.05718        -0.007688     -0.030970     -0.005986
     -7.53103     10.81958      8.04860         0.007919     -0.012109     -0.005517
     -4.49910      7.88542      9.61853         0.000572      0.051371     -0.046174
      0.94290      7.97092      9.42945         0.000634     -0.055135     -0.023012
     -4.79301     12.47953     10.97865         0.009144     -0.011975      0.021727
     -1.72778      5.00034     10.78811        -0.014957     -0.003170      0.015547
     -1.76834      9.37517     12.51168        -0.003245     -0.012964     -0.017851
     -7.71732      9.39395     12.18550         0.005305      0.005985      0.010258
     -4.84298      6.81432     13.57357         0.034074     -0.042728      0.020870
      1.17258      6.81432     13.57357        -0.027045     -0.017686     -0.072714
     -4.41565     10.69160     15.47187        -0.034547     -0.008293     -0.011614
     -1.32440      3.56973     15.47187         0.033277     -0.019314     -0.065643
     -1.43960      8.31162     16.54135         0.064663      0.025959      0.066069
     -7.45517      8.31162     16.54135        -0.021109      0.025287     -0.050159
     -4.62726      4.80557     18.63695         0.057173     -0.019508      0.025844
      1.38831      4.80557     18.63695        -0.100049      0.102979      0.052788
     -4.73551      9.27365     19.62725        -0.000250      0.018588      0.048707
     -1.60669      2.15236     19.90184         0.009800     -0.074537      0.004941
     -1.79087      6.43797     21.40486        -0.037133      0.029123     -0.019868
     -7.68979      6.27375     21.29608        -0.014681      0.045087      0.000447
     -1.93202     10.65379     22.60194         0.004662      0.000594      0.038966
      1.47910      3.74689     22.57612         0.036165      0.005651      0.009465
     -4.96101      7.75088     24.17403        -0.002264      0.024344      0.011814
      1.47080      7.86962     24.10455         0.008585      0.008486      0.022434
     -3.16629      5.23235     14.74235        -0.007284      0.011495      0.016509
     -6.25754     12.35422     14.74235        -0.000282     -0.003602      0.018752
     -3.04097      6.50235     17.47686        -0.011320     -0.018609     -0.010235
     -6.13222     13.62422     17.47686        -0.013558     -0.000194     -0.021001
 -----------------------------------------------------------------------------------
    total drift:                               -0.104425      0.001119      0.015753
```

For CO₂ alone:

```
  FREE ENERGIE OF THE ION-ELECTRON SYSTEM (eV)
  ---------------------------------------------------
  free  energy   TOTEN  =       -25.19075556 eV

  energy  without entropy=      -25.19075556  energy(sigma->0) =      -25.19075556
```

So E = −1008.8675 − (−983.4826) − (−25.1908) = −0.194 eV, against PET-MAD's −0.303. The largest force on the molecule's atoms is 0.26 eV/Å.

### Result

| Molecule | PET-MAD (eV) | DFT at that geometry, where checked (eV) | Closest contacts (Å) |
| --- | --- | --- | --- |
| NH₃ | −0.89 | −0.90 | N–Li 2.02, H–Li 2.55 |
| H₂O | −0.80 | −0.85 | O–Li 1.88, H–Li 2.48 |
| CO₂ | −0.30 | −0.19 | O–I 3.66, C–I 3.76 |
| CO | −0.14 |  | O–I 3.70, C–I 3.91 |
| H₂O, split | 0.62 |  | H–I 1.67, O–Li 1.87 |

DFT differs from PET-MAD by 0.00, −0.04 and +0.11 eV. The largest in size, 0.11 eV, is taken as PET-MAD's error bar for the molecules that were checked.

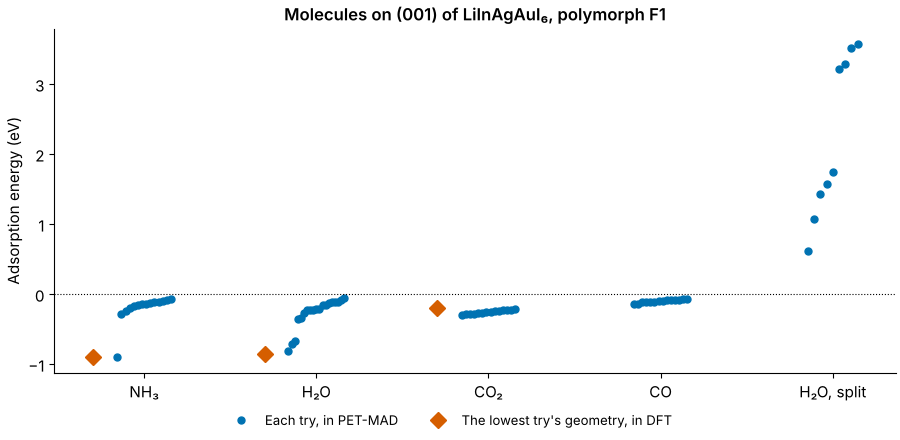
The adsorption energy at the end of each try that counts. Below zero the molecule is bound.

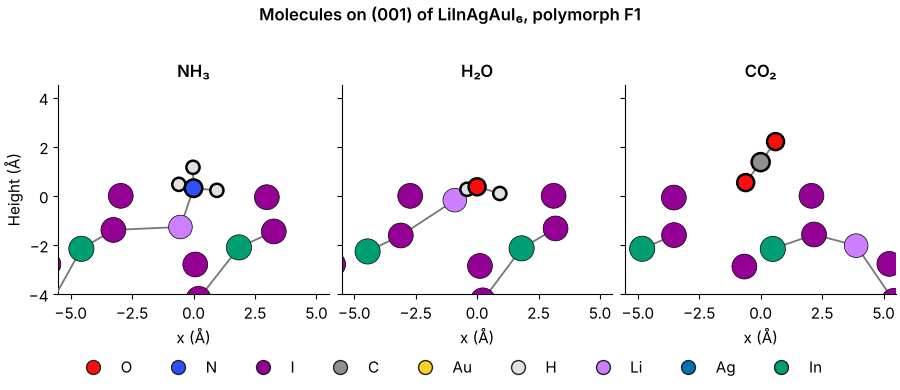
The geometries of the most strongly bound molecules in PET-MAD, seen along y, with a slice of the slab 7.2 Å deep. The molecule's atoms have heavy outlines and are drawn in front, and heights are from the face's outermost atom, which can lie outside the slice.

### Limits

These are static energies at 0 K for one molecule in each cell, with no zero-point energy or entropy. No barrier to splitting was calculated, and a search from random starts can miss the lowest site. Molecules with a spin, such as O₂, were left out, as PET-MAD has none. CO₂ was only started straight, and its lowest try stayed nearly so. Bent and bonded to the face, it might bind far more strongly. Under NH₃ an atom of the face moves 2.3 Å. Under H₂O an atom of the face moves 2.5 Å. Under H₂O, split, an atom of the face moves 4.3 Å. Spin–orbit coupling is left out, though it is strong in Au.
